# Simulated properties of RbMgAuBr4, polymorph S3 (part 1 of 2)

The nominal charges in RbMgAuBr4 are Rb +1, Mg +2, Au +1 and Br -1. A structure search gave the polymorphs and their orderings their names. “The learned potential” is the interatomic potential of that search. PET-MAD and PET-OMat are open learned potentials, and are named wherever they're used. Our DFT code, like VASP, is a plane-wave DFT code. These logs supplement a report on the compound, whose other calculations supply the inputs that aren't derived here.

S3, an ordered state, as relaxed in r²SCAN+rVV10 with no U, in fractional coordinates:
P1; a 6.750, b 9.813, c 13.127, α 105.7, β 91.7, γ 90.4
Rb 0.311 0.618 0.299
Rb 0.730 0.424 0.710
Rb 0.916 0.943 0.701
Rb 0.561 0.066 0.305
Mg 0.878 0.703 0.067
Mg 0.377 0.314 0.966
Mg 0.352 0.807 0.955
Mg 0.863 0.198 0.051
Au 0.362 0.111 0.642
Au 0.199 0.273 0.503
Au 0.961 0.402 0.371
Au 0.235 0.664 0.625
Br 0.775 0.728 0.255
Br 0.229 0.314 0.773
Br 0.498 0.758 0.758
Br 0.024 0.186 0.234
Br 0.936 0.626 0.510
Br 0.484 0.408 0.472
Br 0.903 0.136 0.519
Br 0.481 0.904 0.514
Br 0.056 0.439 0.059
Br 0.545 0.570 0.970
Br 0.186 0.065 0.947
Br 0.692 0.937 0.039
Br 0.023 0.680 0.874
Br 0.549 0.318 0.147
Br 0.214 0.837 0.141
Br 0.690 0.193 0.871
Rb has 6 to 9 Br at 3.26–3.98 Å (uncounted ones from 3.92); Mg has 6 Br at 2.54–2.83 Å; Au has 2 Br at 2.41–2.45 Å.
By those neighbours, the Rb polyhedra share corners, edges and faces with one another and form sheets; the Mg polyhedra share corners and edges with one another and form sheets; the Au polyhedra share corners with one another and form isolated groups. All the bonds between cations and anions together form a three-dimensional network.

A calculation below may use another cell or other axes, or relax the structure again.

## Elastic constants of RbMgAuBr4, polymorph S3

The elastic tensor says how hard the crystal is to deform in each way, and so whether it is mechanically stable, how stiff a polycrystal or a film of it would be, and how fast sound travels in it. It is found here by straining the cell a little, relaxing the atoms and reading the stress.

### The set-up

The calculations are in VASP, with the projector augmented-wave method, plane waves up to 600 eV and r²SCAN+rVV10. The cell has 28 atoms, and its k-mesh is 3×2×2, centred on Γ. There is no spin polarisation or spin–orbit coupling. Every distorted cell keeps that mesh and the same Fourier grids, of which the finer is 144×200×270, so that the errors of the grids cancel between cells. VASP calculates one fixed geometry at a time, which is called a point, and a quasi-Newton optimiser outside it moves the atoms between points, with a first guess at the curvatures that it corrects as it goes. The first point of a run starts from rough orbitals in PBE.

These settings move the minimum a little, so the cell was relaxed again, from where an earlier relaxation had ended, and then the atoms alone. The points' volumes were 836.35, 819.73, 836.51, 836.51, 836.51, 836.51, 836.51, 836.51, 836.51, 836.51, 836.51 and 836.51 Å³. The second is a deliberate change, which tests the stress against the energy. A soft crystal's stress depends strongly on where its atoms sit, so the limit on forces is 3 meV/Å, or 6 after eight points. VASP's input for the last of these points was:

```
ENCUT = 600
PREC = Normal
LASPH = True
GGA_COMPAT = False
LMAXMIX = 6
LREAL = False
ISIF = 2
ALGO = Normal
EDIFF = 1.4e-06
NELM = 100
NELMIN = 14
NBANDS = 142
ISMEAR = 0
SIGMA = 0.03
NGXF = 144
NGYF = 200
NGZF = 270
NGX = 48
NGY = 64
NGZ = 90
AMIX = 0.4
AMIX_MAG = 0.6
BMIX_MAG = 0.3
AMIN = 0.1
METAGGA = R2SCAN
LUSE_VDW = True
IVDW_NL = 2
BPARAM = 11.95
CPARAM = 0.0093
```

At the first point the electrons settled in these cycles, whose columns are the step, the energy in eV, its change, the change of the band energy, the number of evaluations, and the residuals of the orbitals and of the density:

```
DAV:   1    -0.523363445628E+03   -0.52336E+03   -0.64259E+00  3264   0.233E+01    0.291E+01
DAV:   2    -0.523387971382E+03   -0.24526E-01   -0.12114E+00  3912   0.578E+00    0.245E+01
DAV:   3    -0.523370865295E+03    0.17106E-01   -0.85835E-01  4200   0.819E+00    0.452E+01
DAV:   4    -0.523315961990E+03    0.54903E-01   -0.47586E-01  3768   0.491E+00    0.891E+00
DAV:   5    -0.523325517869E+03   -0.95559E-02   -0.18148E-01  4568   0.164E+00    0.709E+00
DAV:   6    -0.523324203252E+03    0.13146E-02   -0.15380E-02  4288   0.894E-01    0.359E+00
DAV:   7    -0.523323588164E+03    0.61509E-03   -0.55126E-03  4512   0.357E-01    0.346E-01
DAV:   8    -0.523323299240E+03    0.28892E-03   -0.12800E-03  4048   0.212E-01    0.128E+00
DAV:   9    -0.523323191374E+03    0.10787E-03   -0.58453E-04  4104   0.126E-01    0.228E+00
DAV:  10    -0.523323027762E+03    0.16361E-03   -0.33640E-04  4272   0.151E-01    0.130E+00
DAV:  11    -0.523322978143E+03    0.49619E-04   -0.51179E-04  4120   0.857E-02    0.522E-02
DAV:  12    -0.523322988772E+03   -0.10629E-04   -0.68597E-05  4376   0.545E-02    0.939E-02
DAV:  13    -0.523322988744E+03    0.27580E-07   -0.10788E-05  2824   0.340E-02
```

For each point the next listing has VASP's last cycle, its energy in eV and its stress, and then the largest force. The stress is in kbar, in the order xx, yy, zz, xy, yz, zx, and is positive in compression. Below, stresses are multiplied by −0.1, to be in GPa and positive in tension, and are put in the order xx, yy, zz, yz, xz, xy.

```
point 1
DAV:  13    -0.523322988744E+03    0.27580E-07   -0.10788E-05  2824   0.340E-02
   1 F= -.52332299E+03 E0= -.52332299E+03  d E =-.299002E-27
  in kB      -0.25590    -0.27186    -0.28967     0.02055     0.27355     0.08861
  largest force 19.5 meV/Å
point 2
DAV:  14    -0.523302569457E+03    0.97498E-08   -0.72520E-06  1936   0.227E-02
   1 F= -.52330257E+03 E0= -.52330257E+03  d E =-.192495E-27
  in kB       3.62142     3.58829     3.58430     0.01125     0.30941     0.14239
  largest force 23.6 meV/Å
point 3
DAV:  17    -0.523323902982E+03    0.84212E-06   -0.97140E-06  1984   0.221E-02
   1 F= -.52332390E+03 E0= -.52332390E+03  d E =-.813115E-18
  in kB      -0.30224    -0.26879    -0.34807     0.00169     0.01461     0.02843
  largest force 4.9 meV/Å
point 4
DAV:   5    -0.523323904786E+03   -0.98280E-07   -0.65644E-07  1344   0.914E-03
   1 F= -.52332390E+03 E0= -.52332390E+03  d E =-.158966E-17
  in kB      -0.40167    -0.36921    -0.44738     0.00243     0.01633     0.03275
  largest force 7.5 meV/Å
point 5
DAV:  10    -0.523323902127E+03    0.41290E-06   -0.49797E-07  1384   0.640E-03
   1 F= -.52332390E+03 E0= -.52332390E+03  d E =-.198273E-17
  in kB      -0.48249    -0.45125    -0.52377     0.00890     0.01898     0.07145
  largest force 5.0 meV/Å
point 6
DAV:   9    -0.523323938961E+03    0.23338E-06   -0.10261E-06  1496   0.763E-03
   1 F= -.52332394E+03 E0= -.52332394E+03  d E =-.514120E-17
  in kB      -0.46593    -0.42095    -0.51672    -0.00068     0.03562     0.05451
  largest force 4.5 meV/Å
point 7
DAV:   9    -0.523323919342E+03    0.15540E-06   -0.37078E-06  1784   0.143E-02
   1 F= -.52332392E+03 E0= -.52332392E+03  d E =-.199386E-16
  in kB      -0.43985    -0.37492    -0.50542    -0.00443     0.05210     0.01719
  largest force 5.8 meV/Å
point 8
DAV:  14    -0.523323949067E+03   -0.54977E-07   -0.55973E-07  1336   0.601E-03
   1 F= -.52332395E+03 E0= -.52332395E+03  d E =-.234079E-16
  in kB      -0.43785    -0.38110    -0.49337     0.00055     0.04272     0.03642
  largest force 6.6 meV/Å
point 9
DAV:  14    -0.523323928351E+03   -0.10867E-07   -0.11703E-07  1344   0.324E-03
   1 F= -.52332393E+03 E0= -.52332393E+03  d E =-.365861E-16
  in kB      -0.45128    -0.37653    -0.50800    -0.00636     0.05653     0.02122
  largest force 2.9 meV/Å
point 10
DAV:  14    -0.523323938455E+03   -0.92405E-08   -0.76070E-08  1336   0.267E-03
   1 F= -.52332394E+03 E0= -.52332394E+03  d E =-.380133E-16
  in kB      -0.44907    -0.39450    -0.50723     0.00080     0.03973     0.03406
  largest force 3.8 meV/Å
point 11
DAV:  14    -0.523323945984E+03   -0.93787E-08   -0.81265E-08  1224   0.304E-03
   1 F= -.52332395E+03 E0= -.52332395E+03  d E =-.441108E-16
  in kB      -0.44722    -0.38539    -0.50096    -0.00224     0.04583     0.03331
  largest force 1.4 meV/Å
point 12
DAV:  14    -0.523323946136E+03   -0.40487E-07   -0.53630E-08  1224   0.222E-03
   1 F= -.52332395E+03 E0= -.52332395E+03  d E =-.472445E-16
  in kB      -0.44808    -0.38555    -0.50169    -0.00179     0.04586     0.03342
  largest force 4.6 meV/Å
```

The last point's cell, and its atoms' positions in Å and forces in eV/Å, follow. The atoms are in the order 4 Mg, 16 Br, 4 Rb and 4 Au.

```
  volume of cell :      836.51
      direct lattice vectors                 reciprocal lattice vectors
     6.749645051  0.000989506  0.007149819     0.148150851  0.001031807  0.004660422
    -0.068750418  9.819310431  0.011543086    -0.000045281  0.101806140  0.028656975
    -0.372153837 -3.551606615 12.616771474    -0.000083914 -0.000093727  0.079230720

 POSITION                                       TOTAL-FORCE (eV/Angst)
 -----------------------------------------------------------------------------------
      5.85750      6.66433      0.85875        -0.000157     -0.000016     -0.000462
      2.16551     -0.34021     12.19220        -0.000141     -0.000069     -0.000503
      1.97004      4.53353     12.06206        -0.000180     -0.000050     -0.000525
      5.79427      1.76386      0.65368        -0.000188     -0.000053     -0.000514
      5.08606      6.23409      3.23926        -0.000049     -0.000238     -0.000357
      1.24342      0.36137      9.76034        -0.000191     -0.000615     -0.000743
      3.03212      4.74246      9.57001        -0.000342      0.000033     -0.000607
      0.06857      0.99979      2.95481        -0.000245     -0.000139     -0.000683
      6.07321      4.31017      6.46801        -0.000187      0.000003     -0.000266
      3.06008      2.31958      5.95633         0.000136      0.000687     -0.000374
      5.87605     -0.51090      6.55969         0.000453     -0.000153     -0.000559
      2.97290      7.04821      6.50962         0.000280     -0.000491     -0.000342
      0.33053      4.10841      0.75325        -0.000358     -0.000190     -0.000666
      3.28303      2.15850     12.25663        -0.000369     -0.000353     -0.000344
      0.90077     -2.71805     11.94457        -0.000088      0.000019     -0.000651
      4.59463      9.06926      0.50046        -0.000106     -0.000239     -0.000498
     -0.20857      3.57832     11.03051        -0.000217      0.000126     -0.000475
      3.62687      2.59920      1.86384        -0.000286      0.000299     -0.000748
      1.33402      7.72381      1.79285        -0.000532     -0.000211     -0.000386
      4.33002     -1.18284     10.98823        -0.000386      0.000087     -0.000508
      1.94324      5.00789      3.78648        -0.000824     -0.000193      0.000523
      4.64106      1.65412      8.95976         0.000605      0.001175     -0.001698
      5.85891      6.75892      8.86582         0.001367      0.000104     -0.001268
      3.67009     -0.44701      3.85595         0.000189      0.000512      0.000563
      2.18313     -1.18523      8.10415         0.000110     -0.002308      0.004033
      1.12692      0.87743      6.34580        -0.002243      0.000138      0.003876
      6.32392      2.62949      4.69434         0.001223      0.000472      0.002431
      1.30919      4.29271      7.89739         0.002725      0.001663      0.001752
 -----------------------------------------------------------------------------------
    total drift:                                0.004012      0.002854      0.012202
```

This is the unstrained structure of polymorph S3. Reduced by its symmetry, with the conventional cell in Å and degrees and one atom of each site, it is:

```
P1; a 6.750, b 9.820, c 13.112, α 105.6, β 91.6, γ 90.4
Rb 0.311 0.618 0.299
Rb 0.731 0.425 0.709
Rb 0.916 0.942 0.701
Rb 0.561 0.065 0.305
Mg 0.879 0.703 0.067
Mg 0.377 0.315 0.966
Mg 0.353 0.807 0.955
Mg 0.863 0.198 0.051
Au 0.360 0.111 0.642
Au 0.197 0.271 0.503
Au 0.961 0.402 0.371
Au 0.235 0.663 0.625
Br 0.775 0.727 0.256
Br 0.230 0.316 0.773
Br 0.499 0.757 0.758
Br 0.025 0.186 0.234
Br 0.934 0.624 0.512
Br 0.484 0.407 0.471
Br 0.901 0.136 0.519
Br 0.478 0.904 0.515
Br 0.057 0.440 0.059
Br 0.546 0.571 0.971
Br 0.186 0.066 0.947
Br 0.692 0.937 0.038
Br 0.024 0.680 0.874
Br 0.549 0.318 0.147
Br 0.214 0.838 0.141
Br 0.691 0.194 0.870
Rb has 7 to 9 Br at 3.26–3.98 Å; Mg has 6 Br at 2.54–2.83 Å; Au has 2 Br at 2.41–2.46 Å.
```

Tensors and directions refer to the frame that has x along a and y in the plane of a and b. In it the conventional cell's vectors, in Å, are:

```
a = 6.7496 0.0010 0.0071
b = -0.0688 9.8193 0.0115
c = -0.3722 -3.5516 12.6168
```

### The strained cells

Hooke's law in Voigt's notation is σ = C ε, where the indices 1 to 6 stand for xx, yy, zz, yz, xz and xy, and a shear is the engineering strain, twice the tensor's entry. The symmetry of this cell leaves 21 independent constants. Each strain gives six stresses, and 6 strains fix them all. Each is taken with both signs, and half the difference of the two stresses is used, which cancels the stress at rest and the term of second order. In each run the first point has the atoms carried along by the strain, and the later ones relax them at a fixed cell. Where a strain needed many points, the run of its opposite may take the atoms' whole moves in it, reversed, as its first step. The last geometry is calculated again, from its own orbitals, since the stress settles later than the energy. The forces' change between such repeats is their noise, and can take them a little over the limit.

Strain 1 is ε₁ = 1%.

```
point 1
DAV:  17    -0.523308312078E+03   -0.42749E-06   -0.85100E-06  2320   0.148E-02
   1 F= -.52330831E+03 E0= -.52330831E+03  d E =-.437125E-18
  in kB      -6.01223    -2.82880    -3.07004    -0.67688    -0.09454    -0.33554
  largest force 140.4 meV/Å
point 2
DAV:  10    -0.523314090412E+03    0.42788E-06   -0.24427E-06  1912   0.134E-02
   1 F= -.52331409E+03 E0= -.52331409E+03  d E =-.233947E-16
  in kB      -3.69068    -1.80488    -1.64398    -0.26081    -0.01947    -0.15732
  largest force 12.2 meV/Å
point 3
DAV:   9    -0.523314122469E+03   -0.25119E-06   -0.77961E-06  2664   0.128E-02
   1 F= -.52331412E+03 E0= -.52331412E+03  d E =-.156467E-15
  in kB      -3.87686    -1.83326    -1.72078    -0.30658    -0.00975    -0.13601
  largest force 2.6 meV/Å
point 4
DAV:   8    -0.523314140387E+03   -0.36390E-06   -0.46661E-06  2104   0.101E-02
   1 F= -.52331414E+03 E0= -.52331414E+03  d E =-.291649E-15
  in kB      -3.85764    -1.84540    -1.72322    -0.30345    -0.02428    -0.13642
  largest force 2.9 meV/Å
point 5
DAV:  14    -0.523313970792E+03   -0.31978E-08   -0.19188E-07  1344   0.427E-03
   1 F= -.52331397E+03 E0= -.52331397E+03  d E =-.421513E-15
  in kB      -3.77729    -1.84370    -1.70386    -0.29204    -0.06915    -0.15186
  largest force 6.4 meV/Å
point 6
DAV:  14    -0.523314144408E+03   -0.53089E-07   -0.53753E-07  1344   0.837E-03
   1 F= -.52331414E+03 E0= -.52331414E+03  d E =-.199472E-14
  in kB      -3.80987    -1.82909    -1.69995    -0.29701    -0.03179    -0.14645
  largest force 1.6 meV/Å
point 7
DAV:  14    -0.523314144533E+03    0.40018E-09   -0.11383E-08  1320   0.109E-03
   1 F= -.52331414E+03 E0= -.52331414E+03  d E =-.334134E-14
  in kB      -3.80757    -1.82357    -1.69548    -0.29708    -0.03080    -0.14661
  largest force 1.4 meV/Å
```

The last point's cell, positions and forces are:

```
  volume of cell :      844.87
      direct lattice vectors                 reciprocal lattice vectors
     6.817141600  0.000989500  0.007149800     0.146684009  0.001031807  0.004660421
    -0.069437900  9.819310400  0.011543100    -0.000044832  0.101806141  0.028656975
    -0.375875300 -3.551606600 12.616771500    -0.000083083 -0.000093727  0.079230720

 POSITION                                       TOTAL-FORCE (eV/Angst)
 -----------------------------------------------------------------------------------
      5.91376      6.66944      0.85381         0.000133      0.000037      0.000017
      2.18151     -0.34753     12.19160         0.000092     -0.000016     -0.000096
      1.98359      4.52572     12.06672         0.000010      0.000085     -0.000026
      5.84501      1.77066      0.65037         0.000003      0.000083     -0.000047
      5.13763      6.23293      3.23013         0.000119      0.000123     -0.000103
      1.25817      0.35336      9.76173         0.000356      0.000496      0.000249
      3.04400      4.74354      9.57248         0.000255     -0.000226     -0.000292
      0.05355      1.00288      2.94991         0.000506      0.000324     -0.000062
      6.14872      4.30706      6.47367         0.000153      0.000109      0.000092
      3.08916      2.31444      5.96056        -0.000492      0.000128     -0.000045
      5.95556     -0.49792      6.55997        -0.000194     -0.000369     -0.000422
      3.02190      7.05907      6.51140        -0.000524     -0.000290      0.000229
      0.33538      4.10563      0.74654         0.000186      0.000014      0.000291
      3.31262      2.15768     12.25960         0.000272      0.000059     -0.000193
      0.90006     -2.71952     11.94950         0.000362      0.000196     -0.000147
      4.63192      9.06652      0.49332         0.000187      0.000182      0.000210
     -0.21018      3.57733     11.03393         0.000164      0.000292      0.000016
      3.66324      2.59614      1.85729         0.000285      0.000237     -0.000071
      1.33856      7.72223      1.79278         0.000375     -0.000032     -0.000514
      4.36125     -1.18455     10.98978         0.000315      0.000151      0.000310
      1.98002      5.00365      3.78063         0.000293      0.000092     -0.000187
      4.68505      1.65431      8.96466        -0.000471      0.000179      0.000627
      5.91027      6.76247      8.87038        -0.000525     -0.000178      0.000501
      3.71826     -0.44885      3.85491         0.000400     -0.000099      0.000112
      2.20741     -1.18489      8.10298        -0.000350     -0.000246      0.000414
      1.14778      0.88032      6.34501        -0.001014     -0.000611     -0.000498
      6.40094      2.63043      4.69757        -0.001156     -0.000709     -0.000165
      1.31684      4.29866      7.90356         0.000261     -0.000012     -0.000200
 -----------------------------------------------------------------------------------
    total drift:                                0.001500     -0.000089     -0.000019
```

Strain 1 reversed is ε₁ = −1%.

```
point 1
DAV:  17    -0.523309428484E+03    0.98303E-06   -0.13611E-05  2472   0.154E-02
   1 F= -.52330943E+03 E0= -.52330943E+03  d E =-.269038E-25
  in kB       5.48362     2.19838     2.18688     0.75754     0.19309     0.43136
  largest force 151.9 meV/Å
point 2
DAV:  11    -0.523315332452E+03   -0.37240E-06   -0.98229E-06  3056   0.127E-02
   1 F= -.52331533E+03 E0= -.52331533E+03  d E =-.298039E-22
  in kB       3.17794     1.17554     0.77637     0.33340     0.11188     0.23806
  largest force 4.6 meV/Å
point 3
DAV:   8    -0.523315358275E+03   -0.48405E-06   -0.30985E-06  1824   0.126E-02
   1 F= -.52331536E+03 E0= -.52331536E+03  d E =-.308971E-21
  in kB       3.15079     1.15340     0.77101     0.32931     0.10594     0.26931
  largest force 3.4 meV/Å
point 4
DAV:   8    -0.523315371864E+03   -0.50868E-06   -0.74936E-06  2320   0.153E-02
   1 F= -.52331537E+03 E0= -.52331537E+03  d E =-.223921E-20
  in kB       3.16915     1.15799     0.79055     0.32450     0.09746     0.26721
  largest force 3.1 meV/Å
point 5
DAV:  14    -0.523315371067E+03   -0.19540E-07   -0.10154E-07  1344   0.254E-03
   1 F= -.52331537E+03 E0= -.52331537E+03  d E =-.564509E-19
  in kB       3.20565     1.17439     0.82043     0.32528     0.08776     0.25297
  largest force 3.0 meV/Å
point 6
DAV:  14    -0.523315379459E+03   -0.41724E-07   -0.42267E-07  1344   0.641E-03
   1 F= -.52331538E+03 E0= -.52331538E+03  d E =-.489788E-18
  in kB       3.20006     1.17797     0.81215     0.32866     0.09534     0.25539
  largest force 2.5 meV/Å
point 7
DAV:  14    -0.523315375441E+03   -0.13933E-07   -0.92026E-08  1344   0.306E-03
   1 F= -.52331538E+03 E0= -.52331538E+03  d E =-.108053E-17
  in kB       3.19350     1.15776     0.80477     0.33453     0.08352     0.26675
  largest force 1.4 meV/Å
point 8
DAV:  14    -0.523315375483E+03   -0.46202E-09   -0.16443E-08  1288   0.104E-03
   1 F= -.52331538E+03 E0= -.52331538E+03  d E =-.193431E-17
  in kB       3.19421     1.15845     0.80538     0.33455     0.08349     0.26676
  largest force 0.9 meV/Å
```

The last point's cell, positions and forces are:

```
  volume of cell :      828.14
      direct lattice vectors                 reciprocal lattice vectors
     6.682148600  0.000989500  0.007149800     0.149647324  0.001031807  0.004660422
    -0.068062900  9.819310400  0.011543100    -0.000045738  0.101806141  0.028656975
    -0.368432300 -3.551606600 12.616771500    -0.000084762 -0.000093727  0.079230720

 POSITION                                       TOTAL-FORCE (eV/Angst)
 -----------------------------------------------------------------------------------
      5.79880      6.65833      0.86306        -0.000015     -0.000005      0.000126
      2.14669     -0.33392     12.19175        -0.000084     -0.000013      0.000096
      1.95453      4.54069     12.05848         0.000023     -0.000025      0.000019
      5.74022      1.75724      0.65763         0.000038      0.000083      0.000104
      5.03178      6.23327      3.24734         0.000163      0.000310      0.000066
      1.22773      0.36502      9.75618         0.000146      0.000343      0.000412
      3.02244      4.74511      9.57143        -0.000437     -0.000377     -0.000373
      0.07919      0.99814      2.96115         0.000258     -0.000334     -0.000327
      6.00231      4.31553      6.46531        -0.000501     -0.000104     -0.000453
      3.03416      2.32693      5.95058         0.000030     -0.000172      0.000221
      5.80173     -0.52355      6.55719        -0.000155      0.000269      0.000172
      2.93201      7.03638      6.50679        -0.000739      0.000380      0.000440
      0.32251      4.11082      0.75822         0.000156      0.000056      0.000189
      3.25001      2.15854     12.25199         0.000059      0.000073      0.000022
      0.89920     -2.71757     11.94115         0.000181      0.000044      0.000016
      4.55589      9.07095      0.50904         0.000047      0.000020     -0.000233
     -0.20815      3.57844     11.02663         0.000152      0.000081     -0.000004
      3.58662      2.60191      1.86978         0.000204     -0.000016     -0.000085
      1.32685      7.72480      1.79361         0.000162      0.000076     -0.000055
      4.29661     -1.18232     10.98638         0.000116     -0.000035      0.000017
      1.90479      5.01190      3.79175         0.000452     -0.000175     -0.000545
      4.59633      1.65425      8.95337        -0.000013     -0.000106      0.000236
      5.81163      6.75929      8.86141        -0.000690     -0.000451      0.000136
      3.62168     -0.44568      3.85692         0.000569      0.000504      0.000051
      2.16346     -1.18741      8.10288        -0.000060     -0.000060      0.000121
      1.11121      0.87484      6.34532        -0.000055     -0.000249     -0.000142
      6.24725      2.62908      4.69487         0.000243     -0.000077     -0.000300
      1.30554      4.29020      7.89458        -0.000252     -0.000040      0.000072
 -----------------------------------------------------------------------------------
    total drift:                               -0.000290     -0.000030      0.000094
```

Strain 2 is ε₂ = 1%.

```
point 1
DAV:  12    -0.523311124310E+03    0.10798E-05   -0.64629E-06  2336   0.226E-02
   1 F= -.52331112E+03 E0= -.52331112E+03  d E =-.580649E-29
  in kB      -2.83681    -4.95581    -3.09094     0.12915    -0.68130     0.38117
  largest force 116.1 meV/Å
point 2
DAV:  10    -0.523315373405E+03    0.10740E-05   -0.29633E-06  2160   0.210E-02
   1 F= -.52331537E+03 E0= -.52331537E+03  d E =-.268291E-21
  in kB      -1.84614    -3.34471    -1.93275     0.00838    -0.10932     0.12474
  largest force 10.5 meV/Å
point 3
DAV:  10    -0.523315219315E+03    0.36453E-08   -0.45628E-06  2408   0.113E-02
   1 F= -.52331522E+03 E0= -.52331522E+03  d E =-.191960E-21
  in kB      -1.82911    -3.43033    -1.93373     0.04764    -0.17804     0.18167
  largest force 13.2 meV/Å
point 4
DAV:   9    -0.523315402543E+03    0.13707E-06   -0.37311E-06  2008   0.135E-02
   1 F= -.52331540E+03 E0= -.52331540E+03  d E =-.235243E-20
  in kB      -1.90283    -3.44603    -2.01938     0.01440    -0.15885     0.14945
  largest force 3.3 meV/Å
point 5
DAV:  14    -0.523315387887E+03   -0.32640E-07   -0.45881E-07  1344   0.533E-03
   1 F= -.52331539E+03 E0= -.52331539E+03  d E =-.793362E-20
  in kB      -1.85467    -3.39647    -1.97282     0.02865    -0.16744     0.17458
  largest force 6.3 meV/Å
point 6
DAV:  14    -0.523315410340E+03   -0.11296E-06   -0.16417E-06  1416   0.879E-03
   1 F= -.52331541E+03 E0= -.52331541E+03  d E =-.315280E-19
  in kB      -1.82289    -3.35665    -1.93691     0.01880    -0.15313     0.15354
  largest force 3.3 meV/Å
point 7
DAV:  14    -0.523315369878E+03   -0.37617E-07   -0.19807E-07  1344   0.344E-03
   1 F= -.52331537E+03 E0= -.52331537E+03  d E =-.225302E-18
  in kB      -1.87431    -3.37842    -1.97010     0.00132    -0.12525     0.12935
  largest force 5.2 meV/Å
point 8
DAV:  14    -0.523315411507E+03   -0.16968E-07   -0.18562E-07  1344   0.337E-03
   1 F= -.52331541E+03 E0= -.52331541E+03  d E =-.151596E-17
  in kB      -1.87033    -3.38705    -1.97543     0.00981    -0.14242     0.14891
  largest force 2.2 meV/Å
point 9
DAV:  14    -0.523315411579E+03   -0.20955E-08   -0.15956E-08  1248   0.109E-03
   1 F= -.52331541E+03 E0= -.52331541E+03  d E =-.923047E-17
  in kB      -1.86966    -3.38631    -1.97502     0.00944    -0.14242     0.14924
  largest force 1.3 meV/Å
```

The last point's cell, positions and forces are:

```
  volume of cell :      844.87
      direct lattice vectors                 reciprocal lattice vectors
     6.749645100  0.000999400  0.007149800     0.148150850  0.001021591  0.004660422
    -0.068750400  9.917503500  0.011543100    -0.000045281  0.100798159  0.028656976
    -0.372153800 -3.587122700 12.616771500    -0.000083914 -0.000092799  0.079230720

 POSITION                                       TOTAL-FORCE (eV/Angst)
 -----------------------------------------------------------------------------------
      5.85315      6.74078      0.85476         0.000086     -0.000154     -0.000045
      2.16490     -0.34962     12.19384         0.000104     -0.000038      0.000050
      1.97610      4.57238     12.06673         0.000124     -0.000118     -0.000056
      5.80322      1.78652      0.64764         0.000097     -0.000032      0.000052
      5.08588      6.30561      3.23484        -0.000593      0.000145     -0.000078
      1.24822      0.36245      9.76644         0.000188     -0.000238      0.000013
      3.03252      4.78389      9.56810         0.000246      0.000086      0.000121
      0.06866      1.01492      2.95225        -0.000223      0.000369      0.000029
      6.07781      4.33702      6.46090         0.000134     -0.001141      0.000659
      3.05211      2.32806      5.96101         0.000299     -0.001160     -0.000004
      5.86752     -0.50195      6.57026         0.000205     -0.000852     -0.000531
      2.95587      7.13336      6.51536         0.000410      0.000259      0.000614
      0.33273      4.14429      0.74997        -0.000017      0.000053     -0.000178
      3.28345      2.18139     12.26096        -0.000133      0.000214     -0.000176
      0.90155     -2.74321     11.94523         0.000039      0.000220      0.000122
      4.59489      9.15990      0.49431        -0.000163      0.000223     -0.000056
     -0.20310      3.61445     11.03435         0.000142      0.000449     -0.000064
      3.63380      2.62221      1.85945         0.000203      0.000094     -0.000115
      1.33162      7.79985      1.79392        -0.000268      0.000022      0.000160
      4.33150     -1.19281     10.98661         0.000030      0.000244     -0.000129
      1.94990      5.05664      3.77793         0.000710      0.000420     -0.000094
      4.63962      1.67131      8.97249        -0.000113     -0.000331      0.000360
      5.85172      6.82878      8.85101        -0.000206     -0.000008     -0.000231
      3.67134     -0.45222      3.85430        -0.000292      0.000536      0.000198
      2.17661     -1.18803      8.10635         0.000351      0.000586      0.000596
      1.12160      0.88185      6.35091        -0.000906      0.000424     -0.000505
      6.33730      2.64676      4.69599        -0.000219     -0.000868     -0.000273
      1.30701      4.33715      7.89889        -0.000237      0.000596     -0.000439
 -----------------------------------------------------------------------------------
    total drift:                                0.001453      0.000400     -0.000390
```

Strain 2 reversed is ε₂ = −1%.

```
point 1
DAV:  14    -0.523311673283E+03   -0.23557E-06   -0.95373E-06  2656   0.174E-02
   1 F= -.52331167E+03 E0= -.52331167E+03  d E =-.292418E-18
  in kB       2.14335     4.58971     2.31736    -0.15607     0.81648    -0.34293
  largest force 122.7 meV/Å
point 2
DAV:   9    -0.523316006011E+03   -0.38811E-06   -0.35165E-06  2168   0.224E-02
   1 F= -.52331601E+03 E0= -.52331601E+03  d E =-.460441E-21
  in kB       1.09219     2.92408     1.09377    -0.02440     0.25864    -0.09870
  largest force 9.8 meV/Å
point 3
DAV:   8    -0.523315729965E+03   -0.61775E-06   -0.10065E-05  2752   0.315E-02
   1 F= -.52331573E+03 E0= -.52331573E+03  d E =-.702563E-19
  in kB       1.16886     3.11429     1.18799    -0.07282     0.29751    -0.11887
  largest force 7.6 meV/Å
point 4
DAV:   9    -0.523316000049E+03    0.23134E-06   -0.14574E-06  1616   0.129E-02
   1 F= -.52331600E+03 E0= -.52331600E+03  d E =-.121757E-18
  in kB       1.13933     3.00299     1.15360    -0.04807     0.26213    -0.08819
  largest force 9.3 meV/Å
point 5
DAV:  14    -0.523316025603E+03   -0.20140E-07   -0.92287E-08  1344   0.324E-03
   1 F= -.52331603E+03 E0= -.52331603E+03  d E =-.751436E-18
  in kB       1.13214     2.98578     1.14427    -0.04959     0.26343    -0.08634
  largest force 3.9 meV/Å
point 6
DAV:  14    -0.523316061863E+03   -0.46726E-07   -0.40826E-07  1344   0.640E-03
   1 F= -.52331606E+03 E0= -.52331606E+03  d E =-.129140E-17
  in kB       1.12452     2.93709     1.12356    -0.03521     0.24452    -0.07808
  largest force 4.7 meV/Å
point 7
DAV:  14    -0.523316060127E+03   -0.44118E-07   -0.48957E-07  1344   0.706E-03
   1 F= -.52331606E+03 E0= -.52331606E+03  d E =-.413846E-17
  in kB       1.11281     2.93598     1.10991    -0.03399     0.25762    -0.09066
  largest force 4.4 meV/Å
point 8
DAV:  14    -0.523316068546E+03   -0.72141E-08   -0.61300E-08  1344   0.253E-03
   1 F= -.52331607E+03 E0= -.52331607E+03  d E =-.728606E-17
  in kB       1.11614     2.93670     1.11965    -0.03402     0.24690    -0.07588
  largest force 2.6 meV/Å
point 9
DAV:  14    -0.523316079948E+03   -0.36598E-08   -0.68659E-08  1296   0.220E-03
   1 F= -.52331608E+03 E0= -.52331608E+03  d E =-.749769E-17
  in kB       1.11732     2.91935     1.11966    -0.03416     0.24294    -0.08003
  largest force 1.2 meV/Å
point 10
DAV:  14    -0.523316079991E+03   -0.22883E-08   -0.18720E-08  1224   0.144E-03
   1 F= -.52331608E+03 E0= -.52331608E+03  d E =-.910533E-17
  in kB       1.11618     2.91809     1.11823    -0.03418     0.24286    -0.08004
  largest force 1.4 meV/Å
```

The last point's cell, positions and forces are:

```
  volume of cell :      828.14
      direct lattice vectors                 reciprocal lattice vectors
     6.749645100  0.000979600  0.007149800     0.148150850  0.001042229  0.004660422
    -0.068750400  9.721117300  0.011543100    -0.000045281  0.102834486  0.028656975
    -0.372153800 -3.516090500 12.616771500    -0.000083914 -0.000094674  0.079230720

 POSITION                                       TOTAL-FORCE (eV/Angst)
 -----------------------------------------------------------------------------------
      5.85983      6.59180      0.86328         0.000181     -0.000275     -0.000010
      2.16439     -0.33429     12.19002         0.000121      0.000240     -0.000031
      1.96448      4.49060     12.05705        -0.000095      0.000287      0.000058
      5.78561      1.74377      0.66084        -0.000089     -0.000218     -0.000095
      5.08631      6.16234      3.24391        -0.000246     -0.000302     -0.000194
      1.23961      0.35895      9.75313        -0.000332     -0.000438     -0.000393
      3.03272      4.70202      9.57303         0.000260      0.000083      0.000223
      0.06700      0.98531      2.95875        -0.000407      0.000380      0.000089
      6.07075      4.28564      6.47546        -0.000006     -0.000166      0.000604
      3.06905      2.31234      5.95187         0.000609      0.000453     -0.000222
      5.88622     -0.51984      6.54813         0.000958     -0.000127     -0.000686
      2.99052      6.96244      6.50210         0.001313     -0.000275      0.000178
      0.32919      4.07196      0.75616        -0.000606      0.000226     -0.000268
      3.28329      2.13510     12.25211        -0.000501     -0.000040     -0.000203
      0.89758     -2.69326     11.94422         0.000073     -0.000139      0.000171
      4.59256      8.97822      0.50724         0.000116      0.000085      0.000300
     -0.21460      3.54131     11.02663        -0.000086      0.000101     -0.000030
      3.61901      2.57641      1.86822        -0.000231     -0.000120      0.000080
      1.33609      7.64819      1.79151        -0.000359      0.000056      0.000096
      4.32780     -1.17397     10.99035        -0.000283      0.000017      0.000007
      1.93532      4.95928      3.79334        -0.000657     -0.000118      0.000162
      4.64295      1.63640      8.94668         0.000406     -0.000129     -0.000272
      5.86579      6.69041      8.88018         0.000680      0.000255      0.000331
      3.66821     -0.44123      3.85762         0.000182     -0.000531      0.000165
      2.19056     -1.18400      8.10094        -0.000270     -0.000136      0.000300
      1.13434      0.87271      6.34020        -0.000598      0.000482      0.000251
      6.31001      2.61238      4.69501         0.000217      0.000317     -0.000356
      1.31290      4.24969      7.89681        -0.000352      0.000033     -0.000257
 -----------------------------------------------------------------------------------
    total drift:                                0.000585      0.000030      0.000324
```

Strain 3 is ε₃ = 1%.

```
point 1
DAV:  15    -0.523306701611E+03    0.29431E-07   -0.43930E-06  1968   0.145E-02
   1 F= -.52330670E+03 E0= -.52330670E+03  d E =-.200343E-20
  in kB      -2.99449    -3.02801    -6.55511     0.34570    -0.70852    -0.18810
  largest force 107.7 meV/Å
point 2
DAV:  10    -0.523314465308E+03    0.10508E-05   -0.47673E-06  2464   0.138E-02
   1 F= -.52331447E+03 E0= -.52331447E+03  d E =-.484600E-18
  in kB      -1.58533    -1.81225    -3.45909     0.03674    -0.21628    -0.24676
  largest force 4.6 meV/Å
point 3
DAV:   8    -0.523314500541E+03   -0.64563E-06   -0.96610E-06  2392   0.156E-02
   1 F= -.52331450E+03 E0= -.52331450E+03  d E =-.853541E-18
  in kB      -1.61860    -1.86354    -3.60262     0.05127    -0.25721    -0.22986
  largest force 3.9 meV/Å
point 4
DAV:  10    -0.523314273339E+03   -0.79057E-07   -0.67395E-07  1632   0.580E-03
   1 F= -.52331427E+03 E0= -.52331427E+03  d E =-.426539E-17
  in kB      -1.71634    -1.95760    -3.85914     0.07464    -0.29727    -0.19690
  largest force 6.1 meV/Å
point 5
DAV:  14    -0.523314479539E+03    0.81082E-06   -0.78595E-07  1344   0.115E-02
   1 F= -.52331448E+03 E0= -.52331448E+03  d E =-.905974E-17
  in kB      -1.64768    -1.88862    -3.68366     0.05701    -0.26659    -0.21806
  largest force 14.2 meV/Å
point 6
DAV:  14    -0.523314383706E+03   -0.10637E-07   -0.85028E-08  1344   0.273E-03
   1 F= -.52331438E+03 E0= -.52331438E+03  d E =-.217331E-16
  in kB      -1.66402    -1.88986    -3.73216     0.06414    -0.26337    -0.21322
  largest force 11.7 meV/Å
point 7
DAV:  14    -0.523314453718E+03   -0.10539E-07   -0.10130E-07  1344   0.277E-03
   1 F= -.52331445E+03 E0= -.52331445E+03  d E =-.215525E-16
  in kB      -1.64606    -1.87822    -3.67674     0.05848    -0.25877    -0.21941
  largest force 4.7 meV/Å
point 8
DAV:  14    -0.523314435108E+03   -0.83674E-08   -0.97559E-08  1336   0.257E-03
   1 F= -.52331444E+03 E0= -.52331444E+03  d E =-.305663E-16
  in kB      -1.65533    -1.88796    -3.69990     0.06277    -0.27262    -0.20675
  largest force 6.9 meV/Å
point 9
DAV:  14    -0.523314467304E+03   -0.98335E-08   -0.10465E-07  1336   0.318E-03
   1 F= -.52331447E+03 E0= -.52331447E+03  d E =-.361818E-16
  in kB      -1.64380    -1.88118    -3.66519     0.06003    -0.25768    -0.20904
  largest force 3.6 meV/Å
point 10
DAV:  14    -0.523314467354E+03   -0.26630E-08   -0.35770E-08  1224   0.182E-03
   1 F= -.52331447E+03 E0= -.52331447E+03  d E =-.374396E-16
  in kB      -1.64064    -1.87777    -3.66237     0.06016    -0.25745    -0.20932
  largest force 3.8 meV/Å
```

The last point's cell, positions and forces are:

```
  volume of cell :      844.87
      direct lattice vectors                 reciprocal lattice vectors
     6.749645100  0.000989500  0.007221300     0.148150850  0.001031807  0.004614279
    -0.068750400  9.819310400  0.011658500    -0.000045281  0.101806141  0.028373243
    -0.372153800 -3.551606600 12.742939200    -0.000083914 -0.000093727  0.078446257

 POSITION                                       TOTAL-FORCE (eV/Angst)
 -----------------------------------------------------------------------------------
      5.85377      6.66392      0.86127         0.000202      0.000037      0.000310
      2.16418     -0.34034     12.30866         0.000268     -0.000136      0.000110
      1.96386      4.53415     12.18645         0.000076      0.000005      0.000235
      5.79090      1.76527      0.66294         0.000238     -0.000125      0.000299
      5.08411      6.23010      3.24688        -0.000137     -0.000140     -0.001731
      1.24799      0.35194      9.85745         0.000921     -0.001784      0.000353
      3.01967      4.74336      9.67634        -0.000182      0.000631      0.000261
      0.06129      1.01478      2.98609         0.000034      0.000485      0.000464
      6.09548      4.30784      6.53081         0.000290      0.000476     -0.000149
      3.06691      2.31548      6.02152        -0.000267      0.000525      0.001071
      5.88230     -0.51163      6.62660        -0.000799      0.001762      0.002155
      2.97004      7.05347      6.58541        -0.000865     -0.000287     -0.000811
      0.33078      4.10904      0.75017         0.000149     -0.000395     -0.000148
      3.28039      2.16075     12.37081         0.000173     -0.000066      0.000689
      0.89377     -2.71721     12.07220         0.000381     -0.000043      0.000309
      4.58969      9.06904      0.51059         0.000123     -0.000166      0.000109
     -0.21347      3.57713     11.15340         0.000370      0.000405      0.000716
      3.62094      2.60214      1.86284         0.000631      0.000225     -0.000911
      1.33083      7.72551      1.79556         0.000605     -0.000463     -0.000672
      4.33062     -1.18661     11.11235         0.000230     -0.000315      0.001135
      1.94169      5.00873      3.80924         0.000843      0.000746      0.000227
      4.64330      1.65192      9.05235         0.000007     -0.000198     -0.000510
      5.85125      6.76134      8.96158        -0.000385      0.000133      0.000032
      3.67520     -0.44835      3.89148        -0.000904      0.000143      0.000156
      2.18333     -1.18442      8.18863        -0.000791     -0.002974     -0.002136
      1.13554      0.87083      6.40901        -0.000767      0.002628      0.002179
      6.33994      2.62611      4.75213        -0.000781     -0.001186     -0.002236
      1.31319      4.29692      7.98626         0.000336      0.000075     -0.001507
 -----------------------------------------------------------------------------------
    total drift:                               -0.001357     -0.001091     -0.006085
```

Strain 3 reversed is ε₃ = −1%.

```
point 1
DAV:  15    -0.523308273774E+03   -0.62363E-06   -0.96100E-06  2856   0.166E-02
   1 F= -.52330827E+03 E0= -.52330827E+03  d E =-.324989E-18
  in kB       2.30039     2.46752     6.02645    -0.38163     0.83368     0.26152
  largest force 114.9 meV/Å
point 2
DAV:  10    -0.523316130707E+03    0.55774E-07   -0.18073E-06  1872   0.974E-03
   1 F= -.52331613E+03 E0= -.52331613E+03  d E =-.343437E-16
  in kB       0.75814     1.15279     2.80412    -0.07366     0.34021     0.28766
  largest force 8.5 meV/Å
point 3
DAV:   9    -0.523316094557E+03   -0.64083E-06   -0.69723E-06  2504   0.159E-02
   1 F= -.52331609E+03 E0= -.52331609E+03  d E =-.203676E-15
  in kB       0.74359     1.14327     2.67456    -0.05192     0.35076     0.33113
  largest force 9.5 meV/Å
point 4
DAV:   9    -0.523316074237E+03   -0.71002E-06   -0.40052E-06  2000   0.119E-02
   1 F= -.52331607E+03 E0= -.52331607E+03  d E =-.471794E-15
  in kB       0.79291     1.16100     2.71881    -0.03217     0.33617     0.39099
  largest force 7.6 meV/Å
point 5
DAV:  14    -0.523316179348E+03   -0.29751E-07   -0.29816E-07  1344   0.567E-03
   1 F= -.52331618E+03 E0= -.52331618E+03  d E =-.869327E-15
  in kB       0.84489     1.19636     2.85031    -0.04361     0.33668     0.39045
  largest force 4.4 meV/Å
point 6
DAV:  14    -0.523316210761E+03   -0.12379E-06   -0.86024E-07  1344   0.104E-02
   1 F= -.52331621E+03 E0= -.52331621E+03  d E =-.125480E-14
  in kB       0.85606     1.24231     2.91285    -0.05674     0.35048     0.33415
  largest force 4.2 meV/Å
point 7
DAV:  14    -0.523316212747E+03   -0.40363E-07   -0.13218E-07  1344   0.302E-03
   1 F= -.52331621E+03 E0= -.52331621E+03  d E =-.139263E-14
  in kB       0.85551     1.21230     2.88882    -0.04327     0.32737     0.36113
  largest force 2.8 meV/Å
point 8
DAV:  14    -0.523316226505E+03   -0.18183E-07   -0.12327E-07  1336   0.384E-03
   1 F= -.52331623E+03 E0= -.52331623E+03  d E =-.180219E-14
  in kB       0.86138     1.22707     2.89279    -0.05086     0.33525     0.34755
  largest force 1.8 meV/Å
point 9
DAV:  14    -0.523316226577E+03   -0.15752E-08   -0.16036E-08  1272   0.976E-04
   1 F= -.52331623E+03 E0= -.52331623E+03  d E =-.195453E-14
  in kB       0.85692     1.22236     2.88814    -0.05073     0.33511     0.34782
  largest force 1.4 meV/Å
```

The last point's cell, positions and forces are:

```
  volume of cell :      828.14
      direct lattice vectors                 reciprocal lattice vectors
     6.749645100  0.000989500  0.007078300     0.148150850  0.001031807  0.004707497
    -0.068750400  9.819310400  0.011427700    -0.000045281  0.101806141  0.028946440
    -0.372153800 -3.551606600 12.490603800    -0.000083914 -0.000093728  0.080031030

 POSITION                                       TOTAL-FORCE (eV/Angst)
 -----------------------------------------------------------------------------------
      5.85879      6.66588      0.85693        -0.000036      0.000050      0.000077
      2.16452     -0.33769     12.07533        -0.000073     -0.000069     -0.000048
      1.97423      4.53394     11.93861        -0.000015     -0.000074      0.000026
      5.79473      1.76478      0.64314        -0.000044     -0.000068      0.000011
      5.08611      6.23778      3.23249         0.000005     -0.000199     -0.000521
      1.23719      0.37390      9.66197         0.000158     -0.000098      0.000084
      3.04732      4.74044      9.46565         0.000089      0.000053      0.000195
      0.07424      0.98825      2.92238         0.000125     -0.000020     -0.000251
      6.05218      4.30762      6.41190        -0.000233     -0.000189      0.000174
      3.05660      2.32216      5.88831         0.000122      0.000054      0.000076
      5.87740     -0.51800      6.48525        -0.000174      0.000508      0.000350
      2.98074      7.04295      6.43950        -0.000377     -0.000113     -0.000224
      0.32721      4.10988      0.75501         0.000092     -0.000065     -0.000236
      3.28375      2.15755     12.14230        -0.000040     -0.000111      0.000047
      0.90629     -2.71691     11.81698        -0.000140     -0.000113      0.000045
      4.59760      9.07083      0.49120         0.000065     -0.000083     -0.000153
     -0.20568      3.58177     10.90806         0.000093     -0.000155      0.000101
      3.63021      2.59818      1.86375        -0.000056     -0.000108     -0.000242
      1.33458      7.72337      1.79103         0.000050      0.000009     -0.000287
      4.32665     -1.17854     10.86266         0.000129      0.000025      0.000170
      1.94118      5.00765      3.76391        -0.000504      0.000270      0.000000
      4.64270      1.65399      8.86345         0.000239     -0.000345     -0.000374
      5.86813      6.75704      8.77050         0.000131      0.000588      0.000428
      3.66636     -0.44665      3.81937         0.000039     -0.000282     -0.000367
      2.18444     -1.18525      8.02247         0.000077     -0.000368     -0.000176
      1.12453      0.87795      6.27570        -0.000067      0.000707      0.001268
      6.30780      2.63084      4.64057         0.000109     -0.000159     -0.000090
      1.30768      4.28750      7.81213         0.000236      0.000353     -0.000083
 -----------------------------------------------------------------------------------
    total drift:                                0.000461      0.000783      0.000426
```

Strain 4 is ε₄ = 1.5%.

```
point 1
DAV:  17    -0.523311268302E+03   -0.98276E-06   -0.77596E-06  1840   0.179E-02
   1 F= -.52331127E+03 E0= -.52331127E+03  d E =-.118251E-20
  in kB      -0.61454    -1.38269    -1.53669     0.62427    -3.26349     0.51787
  largest force 147.1 meV/Å
point 2
DAV:  13    -0.523317243115E+03    0.43103E-06   -0.26004E-06  1776   0.921E-03
   1 F= -.52331724E+03 E0= -.52331724E+03  d E =-.691767E-14
  in kB      -0.46305    -0.52530    -0.78439     0.14666    -1.59949     0.34268
  largest force 12.2 meV/Å
point 3
DAV:  14    -0.523317200354E+03   -0.19357E-06   -0.18506E-06  1648   0.683E-03
   1 F= -.52331720E+03 E0= -.52331720E+03  d E =-.416412E-13
  in kB      -0.48736    -0.63870    -0.83470     0.19200    -1.79491     0.35745
  largest force 8.4 meV/Å
point 4
DAV:   9    -0.523317335601E+03   -0.68030E-06   -0.19778E-06  1848   0.936E-03
   1 F= -.52331734E+03 E0= -.52331734E+03  d E =-.791180E-13
  in kB      -0.51370    -0.64474    -0.89530     0.18541    -1.76408     0.34996
  largest force 3.8 meV/Å
point 5
DAV:  14    -0.523317258801E+03   -0.25580E-06   -0.31743E-06  1696   0.940E-03
   1 F= -.52331726E+03 E0= -.52331726E+03  d E =-.253662E-12
  in kB      -0.50183    -0.56761    -0.88350     0.17606    -1.67779     0.33924
  largest force 8.4 meV/Å
point 6
DAV:  14    -0.523317345342E+03   -0.84001E-08   -0.11311E-07  1344   0.320E-03
   1 F= -.52331735E+03 E0= -.52331735E+03  d E =-.281890E-12
  in kB      -0.49198    -0.59847    -0.85854     0.17630    -1.70045     0.35706
  largest force 1.8 meV/Å
point 7
DAV:  14    -0.523317345385E+03   -0.10878E-08   -0.14602E-08  1296   0.102E-03
   1 F= -.52331735E+03 E0= -.52331735E+03  d E =-.380491E-12
  in kB      -0.49530    -0.60196    -0.86228     0.17629    -1.70051     0.35711
  largest force 1.5 meV/Å
```

The last point's cell, positions and forces are:

```
  volume of cell :      836.46
      direct lattice vectors                 reciprocal lattice vectors
     6.749645100  0.001043100  0.007157200     0.148150850  0.000996910  0.004652945
    -0.068750400  9.819397000  0.085187900    -0.000045280  0.101596928  0.027894998
    -0.372153800 -3.456980800 12.590134500    -0.000083914 -0.000687996  0.079235880

 POSITION                                       TOTAL-FORCE (eV/Angst)
 -----------------------------------------------------------------------------------
      5.85816      6.66723      0.91080        -0.000214     -0.000163     -0.000009
      2.17249     -0.24423     12.18277        -0.000114      0.000100      0.000008
      1.97275      4.62895     12.09690        -0.000123     -0.000140      0.000016
      5.80036      1.76807      0.66620        -0.000147      0.000011      0.000050
      5.08730      6.23717      3.29056         0.000023      0.000188      0.000180
      1.26723      0.46122      9.75276         0.000257      0.000166      0.000005
      3.02354      4.81625      9.59825         0.000303      0.000098      0.000150
      0.06121      1.01730      2.97580         0.000087     -0.000063     -0.000323
      6.07455      4.34716      6.48777        -0.000165      0.000222      0.000336
      3.05806      2.35634      5.96560         0.000046      0.000197     -0.000143
      5.85767     -0.45523      6.57590         0.000603     -0.000310     -0.000423
      2.94116      7.10751      6.57569         0.000173     -0.000780     -0.000641
      0.33530      4.11228      0.77809         0.000096      0.000017      0.000349
      3.28487      2.25480     12.28024         0.000113      0.000051      0.000136
      0.90681     -2.61850     11.92488         0.000139      0.000045     -0.000092
      4.59691      9.07161      0.56596         0.000017      0.000197     -0.000172
     -0.20868      3.68030     11.05837        -0.000002      0.000187      0.000160
      3.62919      2.59769      1.87837        -0.000070      0.000045     -0.000031
      1.33094      7.73371      1.85118        -0.000020      0.000117      0.000022
      4.34191     -1.08648     10.97353         0.000007     -0.000182      0.000005
      1.95328      5.01692      3.81912        -0.000114      0.000238      0.000550
      4.66149      1.74486      8.97013        -0.000092     -0.001008     -0.000519
      5.85470      6.80485      8.92794         0.000677      0.001007      0.000940
      3.66339     -0.42925      3.85427         0.000233      0.000392     -0.000308
      2.18455     -1.11501      8.10683        -0.000801     -0.000627     -0.000142
      1.11783      0.92105      6.35017        -0.000746      0.000391      0.000815
      6.31287      2.66221      4.70796         0.000008      0.000581     -0.000135
      1.30764      4.34561      7.92165        -0.000176     -0.000978     -0.000785
 -----------------------------------------------------------------------------------
    total drift:                               -0.000217      0.000588     -0.000647
```

Strain 4 reversed is ε₄ = −1.5%.

```
point 1
DAV:  16    -0.523310340339E+03    0.89806E-06   -0.18341E-06  1712   0.951E-03
   1 F= -.52331034E+03 E0= -.52331034E+03  d E =-.116675E-20
  in kB      -0.20475     0.84086     0.75533    -0.69726     3.43060    -0.49092
  largest force 161.0 meV/Å
point 2
DAV:  10    -0.523316883986E+03    0.11382E-05   -0.68619E-06  2632   0.219E-02
   1 F= -.52331688E+03 E0= -.52331688E+03  d E =-.478704E-22
  in kB      -0.35549    -0.06514    -0.04206    -0.19030     1.76273    -0.29385
  largest force 11.4 meV/Å
point 3
DAV:   9    -0.523316636286E+03   -0.90548E-06   -0.98721E-06  2816   0.165E-02
   1 F= -.52331664E+03 E0= -.52331664E+03  d E =-.175661E-21
  in kB      -0.35369     0.01562    -0.00110    -0.23061     1.93711    -0.26307
  largest force 8.0 meV/Å
point 4
DAV:   8    -0.523316878875E+03   -0.82270E-06   -0.48087E-06  2224   0.153E-02
   1 F= -.52331688E+03 E0= -.52331688E+03  d E =-.166489E-21
  in kB      -0.33729    -0.02860    -0.00196    -0.20748     1.83345    -0.27854
  largest force 9.8 meV/Å
point 5
DAV:  14    -0.523316875051E+03   -0.25688E-07   -0.18269E-07  1344   0.389E-03
   1 F= -.52331688E+03 E0= -.52331688E+03  d E =-.160631E-21
  in kB      -0.30949    -0.01820     0.03791    -0.21646     1.84676    -0.24513
  largest force 6.6 meV/Å
point 6
DAV:  14    -0.523316931048E+03   -0.41862E-07   -0.47866E-07  1344   0.595E-03
   1 F= -.52331693E+03 E0= -.52331693E+03  d E =-.252045E-21
  in kB      -0.32486    -0.03282     0.00855    -0.20406     1.79605    -0.27305
  largest force 3.8 meV/Å
point 7
DAV:  14    -0.523316934930E+03   -0.29155E-07   -0.97307E-08  1344   0.271E-03
   1 F= -.52331693E+03 E0= -.52331693E+03  d E =-.416365E-21
  in kB      -0.32910    -0.03884    -0.00055    -0.19463     1.77130    -0.25573
  largest force 3.3 meV/Å
point 8
DAV:  14    -0.523316945437E+03   -0.14301E-07   -0.11936E-07  1344   0.373E-03
   1 F= -.52331695E+03 E0= -.52331695E+03  d E =-.324675E-21
  in kB      -0.32224    -0.04012     0.00923    -0.19885     1.77187    -0.26551
  largest force 2.2 meV/Å
point 9
DAV:  14    -0.523316945488E+03   -0.16880E-08   -0.19762E-08  1224   0.113E-03
   1 F= -.52331695E+03 E0= -.52331695E+03  d E =-.347021E-21
  in kB      -0.32200    -0.03992     0.00943    -0.19890     1.77199    -0.26560
  largest force 1.8 meV/Å
```

The last point's cell, positions and forces are:

```
  volume of cell :      836.46
      direct lattice vectors                 reciprocal lattice vectors
     6.749645100  0.000935900  0.007142400     0.148150850  0.001066820  0.004668423
    -0.068750400  9.819223800 -0.062101700    -0.000045281  0.102026807  0.029422177
    -0.372153800 -3.646232400 12.643408500    -0.000083914  0.000500531  0.079234474

 POSITION                                       TOTAL-FORCE (eV/Angst)
 -----------------------------------------------------------------------------------
      5.85572      6.66032      0.80624        -0.000165      0.000066      0.000029
      2.15690     -0.43691     12.20099        -0.000170     -0.000019     -0.000011
      1.96637      4.43802     12.02802        -0.000204     -0.000002      0.000036
      5.78648      1.75890      0.64087        -0.000177     -0.000004     -0.000021
      5.08343      6.22685      3.18676        -0.000112      0.000995      0.000253
      1.21914      0.26189      9.76742        -0.000731     -0.000955      0.000230
      3.04328      4.67046      9.54463        -0.000184     -0.000174     -0.000396
      0.07444      0.98360      2.93381         0.000269      0.000205     -0.000133
      6.07459      4.27171      6.45236        -0.000457      0.000381     -0.000153
      3.06553      2.28280      5.94570        -0.000482      0.000334      0.000371
      5.89688     -0.56457      6.54205         0.000043     -0.000846     -0.000928
      3.00722      6.99110      6.44483         0.000525     -0.000276     -0.000243
      0.32370      4.10403      0.72597        -0.000096     -0.000116      0.000528
      3.27948      2.06175     12.23333        -0.000003     -0.000099     -0.000258
      0.89282     -2.81814     11.96335        -0.000147     -0.000091      0.000314
      4.59126      9.06584      0.43614        -0.000064      0.000089     -0.000055
     -0.20895      3.47600     11.00314        -0.000070     -0.000261     -0.000078
      3.62221      2.59935      1.84833         0.000040      0.000515      0.000331
      1.33523      7.71367      1.73514         0.000089      0.000067     -0.000169
      4.31649     -1.27996     11.00276        -0.000473     -0.000372      0.000047
      1.92995      4.99710      3.75076        -0.000238      0.000622      0.001090
      4.62112      1.56525      8.94896        -0.000335     -0.000684      0.000142
      5.86445      6.71847      8.80083         0.000633     -0.000234     -0.000059
      3.67770     -0.46669      3.85719        -0.000084     -0.000029     -0.000072
      2.18441     -1.25451      8.10312         0.000034     -0.001002     -0.001516
      1.14007      0.83304      6.33917         0.001057      0.001030     -0.000003
      6.33413      2.59582      4.68335         0.000887      0.000926      0.000186
      1.31344      4.24284      7.87668         0.000616     -0.000065      0.000538
 -----------------------------------------------------------------------------------
    total drift:                                0.002169      0.000213      0.000008
```

Strain 5 is ε₅ = 1.5%.

```
point 1
DAV:  12    -0.523312685435E+03   -0.67880E-06   -0.64767E-06  2480   0.398E-02
   1 F= -.52331269E+03 E0= -.52331269E+03  d E =-.325741E-24
  in kB      -0.96701     0.15072    -0.77864    -0.25318     0.58043    -2.89798
  largest force 135.7 meV/Å
point 2
DAV:  14    -0.523319719346E+03    0.40753E-06   -0.30315E-06  1816   0.312E-02
   1 F= -.52331972E+03 E0= -.52331972E+03  d E =-.174998E-21
  in kB      -0.79409    -0.33532    -0.90802    -0.07905     0.33511    -0.94983
  largest force 11.1 meV/Å
point 3
DAV:  10    -0.523319810579E+03    0.11864E-05   -0.10584E-06  1552   0.863E-03
   1 F= -.52331981E+03 E0= -.52331981E+03  d E =-.113014E-20
  in kB      -0.75955    -0.27144    -0.89458    -0.08405     0.31598    -1.05733
  largest force 6.4 meV/Å
point 4
DAV:  14    -0.523315203410E+03   -0.50555E-06   -0.94007E-06  2416   0.138E-02
   1 F= -.52331520E+03 E0= -.52331520E+03  d E =-.197711E-19
  in kB      -0.75305    -0.02313    -1.03727    -0.07686     0.32692    -1.57511
  largest force 52.9 meV/Å
point 5
DAV:  14    -0.523319748427E+03    0.21741E-06   -0.65023E-07  1432   0.650E-03
   1 F= -.52331975E+03 E0= -.52331975E+03  d E =-.391544E-20
  in kB      -0.72991    -0.19026    -0.88832    -0.08672     0.33341    -1.15314
  largest force 14.1 meV/Å
point 6
DAV:  14    -0.523319797430E+03   -0.12395E-07   -0.62719E-08  1344   0.253E-03
   1 F= -.52331980E+03 E0= -.52331980E+03  d E =-.723116E-20
  in kB      -0.72384    -0.16672    -0.88276    -0.08335     0.33863    -1.16226
  largest force 4.6 meV/Å
point 7
DAV:  14    -0.523319869153E+03   -0.56618E-07   -0.50022E-07  1344   0.659E-03
   1 F= -.52331987E+03 E0= -.52331987E+03  d E =-.113055E-19
  in kB      -0.72342    -0.20245    -0.87449    -0.08044     0.34788    -1.08729
  largest force 4.2 meV/Å
point 8
DAV:  14    -0.523319857349E+03   -0.16422E-07   -0.16337E-07  1304   0.418E-03
   1 F= -.52331986E+03 E0= -.52331986E+03  d E =-.130205E-19
  in kB      -0.72460    -0.18692    -0.87013    -0.09179     0.35266    -1.10519
  largest force 4.6 meV/Å
point 9
DAV:  14    -0.523319867188E+03   -0.11885E-07   -0.64823E-08  1272   0.235E-03
   1 F= -.52331987E+03 E0= -.52331987E+03  d E =-.158948E-19
  in kB      -0.72149    -0.19417    -0.87246    -0.08444     0.34722    -1.09924
  largest force 1.0 meV/Å
point 10
DAV:  14    -0.523319867224E+03   -0.23356E-08   -0.13912E-08  1224   0.113E-03
   1 F= -.52331987E+03 E0= -.52331987E+03  d E =-.178353E-19
  in kB      -0.71984    -0.19256    -0.87137    -0.08420     0.34731    -1.09929
  largest force 1.3 meV/Å
```

The last point's cell, positions and forces are:

```
  volume of cell :      836.46
      direct lattice vectors                 reciprocal lattice vectors
     6.749698700  0.000989500  0.057772100     0.148124229  0.001031807  0.003549490
    -0.068663800  9.819310400  0.011027500    -0.000260223  0.101806141  0.028658927
    -0.277528000 -3.551606600 12.613980300    -0.000678182 -0.000093728  0.079235806

 POSITION                                       TOTAL-FORCE (eV/Angst)
 -----------------------------------------------------------------------------------
      5.85314      6.66593      0.90313         0.000071      0.000000      0.000012
      2.25624     -0.33554     12.20703         0.000082      0.000021      0.000005
      2.06198      4.53793     12.07455         0.000087     -0.000016      0.000000
      5.78577      1.76874      0.69529         0.000081      0.000010     -0.000018
      5.08276      6.22625      3.28167        -0.000486     -0.000328     -0.000337
      1.34344      0.38067      9.76817         0.000540      0.000372     -0.000047
      3.12032      4.74266      9.58441         0.000276      0.000112     -0.000090
      0.05761      1.00182      2.95088        -0.000556      0.000141      0.000021
      6.14431      4.29782      6.54461         0.000201      0.000084      0.000491
      3.11068      2.32052      5.98052        -0.000367      0.000127     -0.000588
      5.93391     -0.52838      6.59406         0.000754     -0.001091     -0.000047
      3.02379      7.03503      6.52720         0.000265     -0.000313      0.000534
      0.32317      4.11072      0.75762        -0.000053     -0.000019     -0.000146
      3.37472      2.16315     12.28573         0.000011      0.000046     -0.000182
      0.99254     -2.71238     11.94272        -0.000091      0.000165      0.000067
      4.58983      9.07290      0.53176        -0.000015      0.000167     -0.000166
     -0.11272      3.57829     11.03158         0.000029     -0.000050     -0.000124
      3.61024      2.59687      1.88856        -0.000081      0.000073      0.000176
      1.32381      7.73092      1.80285        -0.000278      0.000299     -0.000175
      4.42743     -1.17227     11.01851         0.000140      0.000361      0.000145
      1.94166      5.01481      3.79543        -0.000011     -0.000354     -0.000119
      4.73438      1.66269      8.98705        -0.000062      0.000147      0.000509
      5.95047      6.75837      8.91180         0.000114      0.000189     -0.000792
      3.68193     -0.45715      3.88746        -0.000201     -0.000246      0.000137
      2.25897     -1.18013      8.11576        -0.000219     -0.000051      0.000626
      1.18006      0.86751      6.34665        -0.000048      0.000100      0.000142
      6.35547      2.61945      4.76196         0.000043      0.000106      0.000173
      1.39478      4.28402      7.91121        -0.000226     -0.000051     -0.000208
 -----------------------------------------------------------------------------------
    total drift:                               -0.001091     -0.000245      0.000411
```

Strain 5 reversed is ε₅ = −1.5%.

```
point 1
DAV:  15    -0.523311952637E+03   -0.66317E-07   -0.75489E-06  2320   0.201E-02
   1 F= -.52331195E+03 E0= -.52331195E+03  d E =-.463533E-21
  in kB       0.22827    -0.88915    -0.06162     0.25070    -0.43425     3.03734
  largest force 149.7 meV/Å
point 2
DAV:  10    -0.523319058982E+03   -0.62949E-06   -0.89094E-06  2568   0.203E-02
   1 F= -.52331906E+03 E0= -.52331906E+03  d E =-.142426E-20
  in kB      -0.09535    -0.56770    -0.04058     0.08725    -0.30618     1.21309
  largest force 10.0 meV/Å
point 3
DAV:   9    -0.523319043951E+03   -0.95296E-06   -0.71997E-06  2296   0.120E-02
   1 F= -.52331904E+03 E0= -.52331904E+03  d E =-.944791E-18
  in kB      -0.14725    -0.54808    -0.02644     0.08624    -0.27079     1.21161
  largest force 3.5 meV/Å
point 4
DAV:   8    -0.523319037809E+03   -0.26255E-07   -0.35707E-06  1864   0.110E-02
   1 F= -.52331904E+03 E0= -.52331904E+03  d E =-.342482E-16
  in kB      -0.13576    -0.53912    -0.00320     0.08928    -0.28745     1.21786
  largest force 5.8 meV/Å
point 5
DAV:  14    -0.523319087366E+03   -0.14628E-07   -0.15152E-07  1344   0.354E-03
   1 F= -.52331909E+03 E0= -.52331909E+03  d E =-.145485E-14
  in kB      -0.12212    -0.53047    -0.00429     0.07854    -0.29133     1.19507
  largest force 2.1 meV/Å
point 6
DAV:  14    -0.523319087403E+03   -0.23647E-08   -0.20855E-08  1344   0.148E-03
   1 F= -.52331909E+03 E0= -.52331909E+03  d E =-.175474E-13
  in kB      -0.12166    -0.53043    -0.00418     0.07869    -0.29153     1.19514
  largest force 2.5 meV/Å
```

The last point's cell, positions and forces are:

```
  volume of cell :      836.46
      direct lattice vectors                 reciprocal lattice vectors
     6.749591500  0.000989500 -0.043472500     0.148194138  0.001031808  0.005771878
    -0.068837000  9.819310400  0.012058700     0.000169656  0.101806141  0.028658248
    -0.466779600 -3.551606600 12.619562700     0.000510344 -0.000093727  0.079234547

 POSITION                                       TOTAL-FORCE (eV/Angst)
 -----------------------------------------------------------------------------------
      5.86095      6.66337      0.81281         0.000024      0.000022      0.000086
      2.07424     -0.34490     12.17720         0.000143     -0.000049      0.000107
      1.87835      4.52953     12.04907        -0.000060     -0.000018     -0.000002
      5.80187      1.76021      0.61304        -0.000329      0.000042     -0.000017
      5.08785      6.24213      3.19449         0.000359     -0.000263      0.000483
      1.14315      0.33774      9.75157        -0.000863      0.001092      0.000641
      2.94715      4.74604      9.55744        -0.001007     -0.000535     -0.000516
      0.07825      1.00066      2.96007         0.000602     -0.001183     -0.001743
      6.00401      4.32189      6.39482         0.000000      0.000785      0.001226
      3.00909      2.31705      5.93429         0.000857      0.000880     -0.000310
      5.81850     -0.49643      6.52272        -0.000695      0.000202      0.000254
      2.92123      7.06024      6.48886         0.000815     -0.000465     -0.000087
      0.33679      4.10726      0.74647         0.000021     -0.000098      0.000111
      3.19062      2.15407     12.22519         0.000177     -0.000013     -0.000172
      0.80891     -2.72359     11.94956        -0.000165      0.000007     -0.000507
      4.59933      9.06619      0.46976        -0.000061     -0.000074      0.000080
     -0.30404      3.57980     11.02771        -0.000347     -0.000637      0.000285
      3.64232      2.60359      1.83923         0.000433     -0.000171     -0.000135
      1.34313      7.71667      1.78172         0.000398      0.000287     -0.000069
      4.23191     -1.19490     10.95837        -0.000359      0.000384      0.000274
      1.94114      5.00300      3.77678         0.001358     -0.000758      0.000021
      4.54857      1.64259      8.93352        -0.000717      0.000835     -0.000417
      5.77325      6.76036      8.82347        -0.001442     -0.000377     -0.001156
      3.65575     -0.43552      3.82138         0.001075     -0.000575      0.001555
      2.10710     -1.19389      8.09107         0.001878      0.001216      0.000009
      1.07419      0.88426      6.34475         0.000098      0.000687     -0.000386
      6.29353      2.63970      4.63053        -0.002116     -0.000952      0.001038
      1.22716      4.30407      7.88551        -0.000075     -0.000270     -0.000653
 -----------------------------------------------------------------------------------
    total drift:                               -0.000178      0.001283      0.001336
```

Strain 6 is ε₆ = 1.5%.

```
point 1
DAV:  14    -0.523312284046E+03   -0.12924E-05   -0.89626E-06  2664   0.192E-02
   1 F= -.52331228E+03 E0= -.52331228E+03  d E =-.113356E-18
  in kB      -1.42656    -0.11395     0.05212    -2.96088     0.71729    -0.22658
  largest force 127.8 meV/Å
point 2
DAV:   9    -0.523317233423E+03    0.97138E-06   -0.61407E-06  2296   0.184E-02
   1 F= -.52331723E+03 E0= -.52331723E+03  d E =-.235096E-18
  in kB      -0.80133    -0.34655    -0.41437    -1.60120     0.18385    -0.04428
  largest force 12.0 meV/Å
point 3
DAV:  10    -0.523317207632E+03    0.11197E-06   -0.38403E-07  1480   0.524E-03
   1 F= -.52331721E+03 E0= -.52331721E+03  d E =-.425148E-18
  in kB      -0.85233    -0.30426    -0.39891    -1.72581     0.26656    -0.03980
  largest force 5.0 meV/Å
point 4
DAV:   8    -0.523317277294E+03   -0.72279E-06   -0.52695E-06  2088   0.104E-02
   1 F= -.52331728E+03 E0= -.52331728E+03  d E =-.137466E-17
  in kB      -0.85558    -0.31054    -0.39336    -1.73059     0.25360    -0.04403
  largest force 5.9 meV/Å
point 5
DAV:  14    -0.523294100842E+03    0.17959E-06   -0.18922E-06  1856   0.165E-02
   1 F= -.52329410E+03 E0= -.52329410E+03  d E =-.646507E-13
  in kB      -1.28456    -0.88955    -0.65942    -1.67635    -0.20013     0.02318
  largest force 133.6 meV/Å
point 6
DAV:  26    -0.523317286291E+03    0.81905E-05   -0.78105E-05  2936   0.336E-02
   1 F= -.52331729E+03 E0= -.52331729E+03  d E =-.262529E-20
  in kB      -0.76905    -0.23590    -0.31801    -1.70218     0.22570    -0.03447
  largest force 12.1 meV/Å
point 7
DAV:  14    -0.523317142470E+03   -0.12660E-07   -0.31942E-07  1344   0.621E-03
   1 F= -.52331714E+03 E0= -.52331714E+03  d E =-.735098E-18
  in kB      -0.83793    -0.31969    -0.38376    -1.67738     0.18616    -0.02031
  largest force 11.0 meV/Å
point 8
DAV:  14    -0.523317278770E+03    0.43838E-08   -0.80752E-07  1344   0.937E-03
   1 F= -.52331728E+03 E0= -.52331728E+03  d E =-.801669E-18
  in kB      -0.85309    -0.32003    -0.39743    -1.70451     0.22448    -0.02736
  largest force 5.6 meV/Å
point 9
DAV:  14    -0.523317243655E+03   -0.14221E-07   -0.92255E-08  1344   0.280E-03
   1 F= -.52331724E+03 E0= -.52331724E+03  d E =-.317039E-17
  in kB      -0.83900    -0.32984    -0.39382    -1.67561     0.19319    -0.01425
  largest force 5.9 meV/Å
point 10
DAV:  14    -0.523317243710E+03   -0.63665E-09   -0.20567E-08  1344   0.129E-03
   1 F= -.52331724E+03 E0= -.52331724E+03  d E =-.678146E-17
  in kB      -0.84069    -0.33142    -0.39561    -1.67572     0.19309    -0.01417
  largest force 5.7 meV/Å
```

The last point's cell, positions and forces are:

```
  volume of cell :      836.46
      direct lattice vectors                 reciprocal lattice vectors
     6.749652500  0.051611800  0.007149800     0.148151445 -0.000079328  0.004660421
     0.004894400  9.818794800  0.011543100    -0.000808872  0.101812207  0.028656976
    -0.398790800 -3.554397800 12.616771500    -0.000083216 -0.000093103  0.079230720

 POSITION                                       TOTAL-FORCE (eV/Angst)
 -----------------------------------------------------------------------------------
      5.90518      6.71320      0.85340        -0.000468     -0.000143     -0.000289
      2.15696     -0.31449     12.19299         0.000109     -0.000364     -0.000029
      1.99627      4.54780     12.06114         0.000175      0.000316     -0.000138
      5.81074      1.80759      0.65656        -0.000405      0.000061     -0.000271
      5.12658      6.26329      3.23172         0.001149      0.000434      0.000686
      1.23880      0.37241      9.76050         0.000736     -0.000498      0.000072
      3.06161      4.77917      9.56742        -0.000283     -0.000251     -0.000241
      0.08151      0.99854      2.95424        -0.000447      0.000274      0.000862
      6.09497      4.34281      6.48392         0.000273      0.001668     -0.001599
      3.07033      2.33159      5.96083         0.001051      0.000898     -0.000112
      5.89571     -0.47133      6.54668        -0.002507     -0.000323      0.000487
      3.05891      7.06979      6.50790        -0.001316      0.000435      0.000632
      0.35141      4.11262      0.75317         0.000132     -0.000052     -0.000339
      3.30290      2.18479     12.24641        -0.000264      0.000156      0.000385
      0.88472     -2.70636     11.94708        -0.000090     -0.000390     -0.000230
      4.64964      9.10705      0.50391         0.000590     -0.000616     -0.000539
     -0.18293      3.58663     11.02392         0.000022     -0.000689      0.000197
      3.64340      2.63811      1.86625        -0.000160     -0.000906     -0.000214
      1.38273      7.72725      1.79067        -0.000041      0.000480     -0.000339
      4.31972     -1.15271     10.99256         0.000089     -0.000337     -0.000305
      1.96461      5.03231      3.80520         0.005128      0.002269     -0.000755
      4.65373      1.68592      8.96304         0.001220      0.001754      0.002337
      5.91595      6.80323      8.86476        -0.001752     -0.000100     -0.001263
      3.67067     -0.42055      3.84715        -0.001973     -0.003171      0.003082
      2.18538     -1.17614      8.10953         0.003212     -0.001438      0.001175
      1.14182      0.87764      6.34277         0.001870     -0.003104     -0.001422
      6.34363      2.68094      4.69342        -0.004606      0.000620     -0.002486
      1.34539      4.29347      7.89764        -0.001443      0.003018      0.000656
 -----------------------------------------------------------------------------------
    total drift:                                0.000995      0.000945     -0.000318
```

Strain 6 reversed is ε₆ = −1.5%.

```
point 1
DAV:  13    -0.523312172135E+03   -0.29391E-06   -0.79638E-06  2384   0.348E-02
   1 F= -.52331217E+03 E0= -.52331217E+03  d E =-.137652E-28
  in kB       0.66654    -0.60049    -1.09284     3.02075    -0.59799     0.27452
  largest force 142.5 meV/Å
point 2
DAV:  10    -0.523317152298E+03    0.28356E-06   -0.25788E-06  1952   0.102E-02
   1 F= -.52331715E+03 E0= -.52331715E+03  d E =-.380095E-27
  in kB       0.00845    -0.40210    -0.60770     1.66035    -0.07126     0.05151
  largest force 8.1 meV/Å
point 3
DAV:  10    -0.523317079554E+03    0.14790E-06   -0.46062E-07  1432   0.595E-03
   1 F= -.52331708E+03 E0= -.52331708E+03  d E =-.159209E-25
  in kB       0.08678    -0.33092    -0.54326     1.60689    -0.08623     0.07015
  largest force 5.3 meV/Å
point 4
DAV:   9    -0.523317161836E+03   -0.34371E-06   -0.35989E-06  2024   0.120E-02
   1 F= -.52331716E+03 E0= -.52331716E+03  d E =-.176240E-23
  in kB       0.09543    -0.35032    -0.53275     1.63425    -0.12497     0.11433
  largest force 7.8 meV/Å
point 5
DAV:  14    -0.523317205335E+03   -0.10394E-06   -0.19230E-06  1440   0.114E-02
   1 F= -.52331721E+03 E0= -.52331721E+03  d E =-.151123E-20
  in kB       0.09246    -0.44492    -0.54382     1.72489    -0.18378     0.17398
  largest force 28.1 meV/Å
point 6
DAV:  16    -0.523292864928E+03    0.86599E-06   -0.38909E-06  2144   0.349E-02
   1 F= -.52329286E+03 E0= -.52329286E+03  d E =-.869364E-16
  in kB       0.00799    -1.20684    -0.54651     2.43227    -0.73560     0.82458
  largest force 122.0 meV/Å
point 7
DAV:  18    -0.523316441428E+03   -0.77076E-06   -0.49501E-06  2176   0.153E-02
   1 F= -.52331644E+03 E0= -.52331644E+03  d E =-.359312E-16
  in kB      -0.09656    -0.68616    -0.73784     1.81807    -0.22513     0.24153
  largest force 13.7 meV/Å
point 8
DAV:  14    -0.523317144984E+03   -0.14648E-06   -0.91460E-07  1344   0.718E-03
   1 F= -.52331714E+03 E0= -.52331714E+03  d E =-.586825E-16
  in kB       0.07721    -0.44568    -0.54941     1.73469    -0.18609     0.17524
  largest force 15.5 meV/Å
point 9
DAV:  14    -0.523316989869E+03   -0.25659E-07   -0.16849E-07  1344   0.418E-03
   1 F= -.52331699E+03 E0= -.52331699E+03  d E =-.326352E-15
  in kB       0.15562    -0.44190    -0.50307     1.75623    -0.20546     0.22980
  largest force 12.7 meV/Å
point 10
DAV:  14    -0.523317196271E+03   -0.31589E-07   -0.22906E-07  1344   0.484E-03
   1 F= -.52331720E+03 E0= -.52331720E+03  d E =-.207917E-15
  in kB       0.10114    -0.41726    -0.54139     1.73091    -0.17336     0.16291
  largest force 5.2 meV/Å
point 11
DAV:  14    -0.523317196352E+03   -0.17535E-08   -0.16924E-08  1344   0.132E-03
   1 F= -.52331720E+03 E0= -.52331720E+03  d E =-.247628E-15
  in kB       0.10240    -0.41638    -0.53989     1.73113    -0.17321     0.16257
  largest force 5.0 meV/Å
```

The last point's cell, positions and forces are:

```
  volume of cell :      836.46
      direct lattice vectors                 reciprocal lattice vectors
     6.749637700 -0.049632800  0.007149800     0.148166922  0.002143059  0.004660422
    -0.142395200  9.819826000  0.011543100     0.000718305  0.101811528  0.028656975
    -0.345516800 -3.548815400 12.616771500    -0.000084622 -0.000094362  0.079230720

 POSITION                                       TOTAL-FORCE (eV/Angst)
 -----------------------------------------------------------------------------------
      5.80559      6.61596      0.86379         0.000277     -0.000028      0.000077
      2.17162     -0.36344     12.19027         0.000022      0.000143     -0.000169
      1.94085      4.52011     12.06338         0.000003      0.000028     -0.000122
      5.77319      1.72431      0.65144        -0.000049      0.000263      0.000162
      5.03828      6.20076      3.24526         0.000967      0.000278     -0.000194
      1.24608      0.34571      9.75563         0.000596      0.000625      0.000494
      3.00864      4.70976      9.57667        -0.001673     -0.000976     -0.001456
      0.05491      1.00809      2.95485         0.000583     -0.000819      0.000105
      6.05213      4.26786      6.46788         0.000219      0.000941     -0.001303
      3.05354      2.30822      5.94779        -0.000654     -0.000350      0.000082
      5.86659     -0.55833      6.56423        -0.001038      0.000906      0.001012
      2.89783      7.02531      6.50995        -0.001017     -0.000443     -0.000038
      0.30593      4.10773      0.74857         0.000367     -0.000621      0.000327
      3.26055      2.13369     12.26180         0.000671     -0.000233      0.000688
      0.91391     -2.72791     11.94594         0.000655     -0.000351     -0.000443
      4.53594      9.03281      0.49979         0.000538     -0.000233     -0.000481
     -0.23680      3.57330     11.03535         0.000964     -0.000082      0.000365
      3.60712      2.56638      1.86126         0.000312     -0.000764     -0.000001
      1.28053      7.72059      1.79512         0.000583     -0.000093     -0.000054
      4.33652     -1.21413     10.98304         0.000624      0.000231      0.000183
      1.90655      4.98616      3.77193         0.001956     -0.000518     -0.000451
      4.63024      1.61962      8.94986        -0.000385     -0.001045      0.000277
      5.81234      6.71832      8.87171        -0.001256     -0.001303     -0.001598
      3.67189     -0.47100      3.86092        -0.000271     -0.000807      0.000855
      2.18601     -1.19771      8.09604        -0.000869      0.000883      0.000789
      1.12084      0.87137      6.34367        -0.003197      0.003688      0.001176
      6.30412      2.57534      4.70439         0.000349     -0.000466     -0.000512
      1.27969      4.28897      7.90428         0.000724      0.001146      0.000230
 -----------------------------------------------------------------------------------
    total drift:                                0.000884     -0.001700      0.000790
```

### From the stresses to their changes

With a finite basis, VASP's normal stresses carry an offset, which its energies don't, and which falls as one over the volume. It can be read from any strain that changes the volume, provided that both its cells settled and stayed in the same state. Between the two signs, Simpson's rule gives the work per volume as (σ₊ + 4σ₀ + σ₋)·ε/3, and the excess of that over the rise in energy per volume, divided by the change in relative volume, is the offset.

| strain | work (MPa) | rise in energy (MPa) | change in relative volume | offset (GPa) |
| --- | --- | --- | --- | --- |
| 1 | 0.80 | 0.24 | 0.020 | 0.028 |
| 2 | 0.67 | 0.13 | 0.020 | 0.027 |
| 3 | 0.93 | 0.34 | 0.020 | 0.030 |

Their median, 0.028 GPa, times the unstrained volume over the cell's own, is taken off every normal stress from here on. The values span 0.002 GPa. That leaves the unstrained cell with a stress of 0.017 0.010 0.022 -0.005 -0.003 0.000 GPa.

Strain 1. Less the offset, the relaxed stress is 0.353 0.154 0.142 0.003 0.015 0.030 GPa, and the opposite strain's -0.348 -0.144 -0.109 -0.008 -0.027 -0.033. Half their difference is 0.350 0.149 0.125 0.006 0.021 0.032 GPa. From the first points, with the atoms clamped, it is 0.575 0.252 0.263 0.014 0.038 0.072 GPa. The atoms relaxed away from where the strain put them. Taking half the difference between the two signs, the root mean square and the largest shift of each element are, in mÅ: Mg 8.8 and 10.0; Br 12.2 and 22.3; Rb 12.9 and 19.5; Au 9.2 and 13.7.

Strain 2. Less the offset, the relaxed stress is 0.159 0.311 0.169 0.014 -0.015 -0.001 GPa, and the opposite strain's -0.140 -0.320 -0.140 -0.024 0.008 0.003. Half their difference is 0.150 0.316 0.155 0.019 -0.011 -0.002 GPa. From the first points, with the atoms clamped, it is 0.249 0.478 0.271 0.075 -0.036 -0.014 GPa. The atoms relaxed away from where the strain put them. Taking half the difference between the two signs, the root mean square and the largest shift of each element are, in mÅ: Mg 9.0 and 11.6; Br 11.7 and 23.8; Rb 11.8 and 16.3; Au 11.4 and 16.4.

Strain 3. Less the offset, the relaxed stress is 0.136 0.160 0.338 0.026 0.021 -0.006 GPa, and the opposite strain's -0.114 -0.151 -0.317 -0.034 -0.035 0.005. Half their difference is 0.125 0.155 0.328 0.030 0.028 -0.006 GPa. From the first points, with the atoms clamped, it is 0.265 0.275 0.629 0.077 0.022 -0.036 GPa. The atoms relaxed away from where the strain put them. Taking half the difference between the two signs, the root mean square and the largest shift of each element are, in mÅ: Mg 5.7 and 7.0; Br 14.6 and 25.5; Rb 10.1 and 15.2; Au 11.1 and 18.5.

Strain 4. Less the offset, the relaxed stress is 0.021 0.032 0.058 0.170 -0.036 -0.018 GPa, and the opposite strain's 0.004 -0.024 -0.029 -0.177 0.027 0.020. Half their difference is 0.009 0.028 0.044 0.174 -0.031 -0.019 GPa. From the first points, with the atoms clamped, it is 0.020 0.111 0.115 0.335 -0.050 -0.066 GPa. The atoms relaxed away from where the strain put them. Taking half the difference between the two signs, the root mean square and the largest shift of each element are, in mÅ: Mg 7.5 and 11.3; Br 19.7 and 37.1; Rb 24.0 and 30.4; Au 12.9 and 14.0.

Strain 5. Less the offset, the relaxed stress is 0.044 -0.009 0.059 -0.035 0.110 0.008 GPa, and the opposite strain's -0.016 0.025 -0.028 0.029 -0.120 -0.008. Half their difference is 0.030 -0.017 0.043 -0.032 0.115 0.008 GPa. From the first points, with the atoms clamped, it is 0.060 -0.052 0.036 -0.051 0.297 0.025 GPa. The atoms relaxed away from where the strain put them. Taking half the difference between the two signs, the root mean square and the largest shift of each element are, in mÅ: Mg 9.3 and 13.8; Br 22.3 and 38.4; Rb 25.3 and 29.2; Au 20.1 and 26.7.

Strain 6. Less the offset, the relaxed stress is 0.056 0.005 0.011 -0.019 0.001 0.168 GPa, and the opposite strain's -0.039 0.013 0.026 0.017 -0.016 -0.173. Half their difference is 0.047 -0.004 -0.007 -0.018 0.009 0.170 GPa. From the first points, with the atoms clamped, it is 0.105 -0.024 -0.057 -0.066 0.025 0.299 GPa. The atoms relaxed away from where the strain put them. Taking half the difference between the two signs, the root mean square and the largest shift of each element are, in mÅ: Mg 7.5 and 9.6; Br 13.2 and 27.7; Rb 11.7 and 20.5; Au 9.0 and 12.3.

### Checks

The energies give a second estimate of each strain's stiffness, ε·Cε/|ε|², which owes nothing to the stresses. It can be much noisier, since the number of plane waves changes in steps with the cell, and so is only a check against gross errors. The sag is the work done on a cell, by the trapezoid rule, less its rise in energy, as a mean over the two signs. It is near zero if the response is linear, and large if the atoms or electrons fell into another state.

| strain | stiffness from the stresses (GPa) | from the energies (GPa) | mean sag (meV/atom) | largest shift of an atom (mÅ) | largest stress that the fit misses (GPa) |
| --- | --- | --- | --- | --- | --- |
| 1 | 35.0 | 35.2 | -0.001 | 24.5 | 0.001 |
| 2 | 31.6 | 31.4 | 0.001 | 24.5 | 0.000 |
| 3 | 32.8 | 32.9 | -0.001 | 25.9 | 0.001 |
| 4 | 11.6 | 11.6 | 0.000 | 37.3 | 0.000 |
| 5 | 7.6 | 7.6 | 0.001 | 40.3 | 0.000 |
| 6 | 11.4 | 11.5 | -0.002 | 33.2 | 0.000 |

To test the k-mesh, strain 1's relaxed cells were calculated again on a 4×3×2 mesh, without relaxing further. Less the offset, the stress came out, in GPa, as:

```
strain 1          0.3533 0.1550 0.1415 0.0025 0.0146 0.0296
strain 1 reversed -0.3476 -0.1439 -0.1094 -0.0090 -0.0267 -0.0334
```

Divided by the strain's smallest component, 1%, the change in half their difference moves a constant by at most 0.01 GPa.

To test the strain's size, strain 6 was repeated at half of it.

For ε₆ = 0.75%, the points were:

```
point 1
DAV:  12    -0.523321011922E+03   -0.12325E-06   -0.75270E-06  2200   0.331E-02
   1 F= -.52332101E+03 E0= -.52332101E+03  d E =-.168617E-25
  in kB      -1.05729    -0.35537    -0.32207    -1.48884     0.38428    -0.09599
  largest force 64.2 meV/Å
point 2
DAV:   9    -0.523322250208E+03   -0.10719E-05   -0.34685E-06  1896   0.131E-02
   1 F= -.52332225E+03 E0= -.52332225E+03  d E =-.168654E-22
  in kB      -0.63116    -0.40289    -0.42809    -0.79380     0.10001    -0.01504
  largest force 4.9 meV/Å
point 3
DAV:   9    -0.523322245784E+03   -0.74360E-06   -0.77969E-06  2264   0.160E-02
   1 F= -.52332225E+03 E0= -.52332225E+03  d E =-.509576E-21
  in kB      -0.65786    -0.42918    -0.46721    -0.78838     0.09280     0.02939
  largest force 3.7 meV/Å
point 4
DAV:   8    -0.523322264702E+03   -0.70816E-06   -0.59504E-06  2168   0.138E-02
   1 F= -.52332226E+03 E0= -.52332226E+03  d E =-.221979E-20
  in kB      -0.65933    -0.38601    -0.45926    -0.84047     0.11521     0.03344
  largest force 8.4 meV/Å
point 5
DAV:  22    -0.523285330540E+03   -0.10619E-05   -0.11950E-05  2784   0.155E-02
   1 F= -.52328533E+03 E0= -.52328533E+03  d E =-.565139E-15
  in kB      -1.61531     0.31232    -1.22740    -2.45323     0.68587     0.16374
  largest force 159.1 meV/Å
point 6
DAV:  15    -0.523322238015E+03   -0.97503E-06   -0.87420E-06  2600   0.164E-02
   1 F= -.52332224E+03 E0= -.52332224E+03  d E =-.254877E-17
  in kB      -0.76979    -0.43504    -0.53810    -0.90487     0.14685     0.00818
  largest force 23.6 meV/Å
point 7
DAV:  14    -0.523322277701E+03   -0.13563E-06   -0.67486E-07  1344   0.102E-02
   1 F= -.52332228E+03 E0= -.52332228E+03  d E =-.834488E-17
  in kB      -0.68606    -0.37727    -0.45949    -0.88626     0.13283     0.01207
  largest force 3.6 meV/Å
point 8
DAV:  14    -0.523322286111E+03   -0.16244E-07   -0.96087E-08  1344   0.290E-03
   1 F= -.52332229E+03 E0= -.52332229E+03  d E =-.991149E-17
  in kB      -0.66147    -0.37253    -0.45300    -0.84444     0.12850     0.00629
  largest force 2.1 meV/Å
point 9
DAV:  14    -0.523322286185E+03   -0.61118E-08   -0.45486E-08  1320   0.226E-03
   1 F= -.52332229E+03 E0= -.52332229E+03  d E =-.140937E-16
  in kB      -0.66139    -0.37264    -0.45270    -0.84455     0.12854     0.00641
  largest force 3.1 meV/Å
```

For ε₆ = −0.75%, the points were:

```
point 1
DAV:  16    -0.523321016780E+03   -0.21024E-06   -0.80110E-07  1592   0.970E-03
   1 F= -.52332102E+03 E0= -.52332102E+03  d E =-.224160E-23
  in kB       0.16432    -0.43069    -0.72367     1.50104    -0.28303     0.15397
  largest force 70.0 meV/Å
point 2
DAV:   9    -0.523322233113E+03   -0.10194E-05   -0.43594E-06  1952   0.134E-02
   1 F= -.52332223E+03 E0= -.52332223E+03  d E =-.983495E-21
  in kB      -0.22719    -0.39626    -0.55214     0.83182    -0.02465     0.05155
  largest force 3.1 meV/Å
point 3
DAV:   9    -0.523322266257E+03    0.67089E-06   -0.10350E-06  1408   0.926E-03
   1 F= -.52332227E+03 E0= -.52332227E+03  d E =-.247581E-19
  in kB      -0.19456    -0.39562    -0.53249     0.85090    -0.05045     0.09156
  largest force 3.2 meV/Å
point 4
DAV:   9    -0.523322256217E+03    0.81131E-06   -0.70041E-07  1368   0.953E-03
   1 F= -.52332226E+03 E0= -.52332226E+03  d E =-.183985E-18
  in kB      -0.19656    -0.43229    -0.53048     0.85898    -0.07901     0.10794
  largest force 1.6 meV/Å
point 5
DAV:  14    -0.523322255782E+03   -0.28158E-08   -0.32466E-08  1344   0.171E-03
   1 F= -.52332226E+03 E0= -.52332226E+03  d E =-.337795E-17
  in kB      -0.19144    -0.42427    -0.52487     0.85679    -0.07671     0.10746
  largest force 2.4 meV/Å
```

Less the offset, the relaxed stress is 0.038 0.009 0.017 -0.013 -0.001 0.084 GPa, and the opposite strain's -0.009 0.014 0.024 0.008 -0.011 -0.086. Half their difference is 0.023 -0.003 -0.004 -0.010 0.005 0.085 GPa. Doubled, that is 0.047 -0.005 -0.007 -0.021 0.010 0.170 GPa, against the whole strain's 0.047 -0.004 -0.007 -0.018 0.009 0.170. The difference has a part of 0.0004 GPa that is common to the three normal stresses, and at most 0.0022 GPa besides. The first is read as noise in the pressure, which any strain would have, and over a normal strain of 1% it is 0.04 GPa in a constant. The second holds noise as well as any curvature, and over the whole strain's smallest component, 1.5%, it is 0.15 GPa.

### The tensor

A least-squares fit of a tensor with the crystal's symmetry to all these stresses has 15 to spare. It leaves at most 0.07 GPa unexplained in a constant, and a standard deviation of 0.04 GPa. With the atoms relaxed it is, in GPa:

```
    35.0     14.9     12.5      0.6      2.0      3.1
    14.9     31.6     15.5      1.9     -1.1     -0.3
    12.5     15.5     32.8      2.9      2.9     -0.5
     0.6      1.9      2.9     11.6     -2.1     -1.2
     2.0     -1.1      2.9     -2.1      7.6      0.6
     3.1     -0.3     -0.5     -1.2      0.6     11.4
```

With the atoms clamped it is:

```
    57.5     25.0     26.4      1.4      3.9      7.0
    25.0     47.8     27.3      7.4     -3.5     -1.6
    26.4     27.3     62.9      7.7      2.3     -3.8
     1.4      7.4      7.7     22.3     -3.4     -4.4
     3.9     -3.5      2.3     -3.4     19.8      1.7
     7.0     -1.6     -3.8     -4.4      1.7     19.9
```

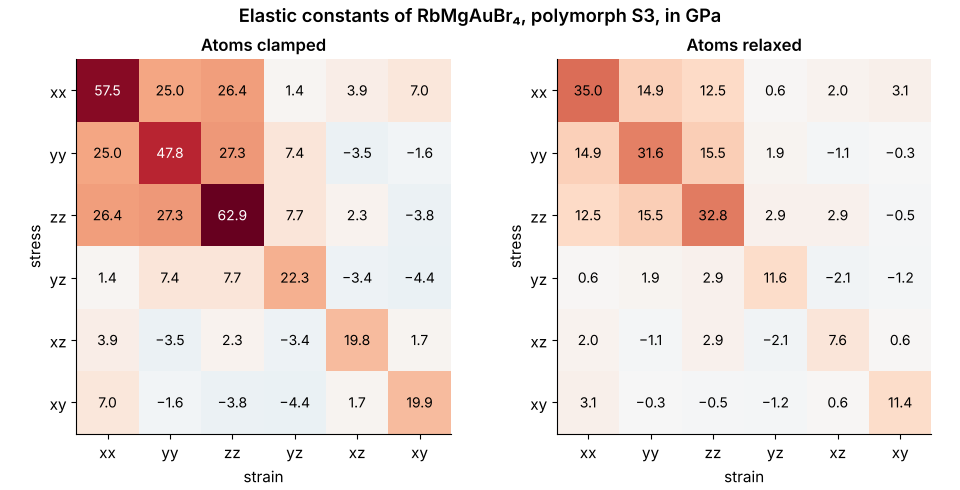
The elastic constants of polymorph S3 in GPa, with the atoms carried along by the strain (left) and after they relax (right). The atoms' own relaxation lowers the six diagonal constants by 34 to 61%.

The error bar of a constant is taken as the root of the summed squares of the fit's scatter, the change with the mesh and the change with the size of the strain, which is √(0.04² + 0.01² + 0.15²) = 0.15 GPa. A constant with an index of 1, 2 or 3 also has the noise in the pressure, which makes √(0.15² + 0.04²) = 0.16 GPa. It covers those alone, as far as the runs here test them. It leaves out the cutoff, the Fourier grids, the limit on forces, the stress left in the unstrained cell, the functional's error and the effect of temperature.

A crystal is mechanically stable if every strain costs energy, which needs all six eigenvalues to be positive in Kelvin's form, where each shear's row and column is multiplied by √2. They are 10.2, 17.3, 19.2, 22.1, 29.2 and 62.5 GPa. It is mechanically stable, since the tensor's least eigenvalue is 10.2 GPa, for a strain in the proportions ε₁ = −0.14, ε₂ = 0.38, ε₃ = −0.36, ε₄ = 0.4, ε₅ = 1. This tests uniform strains only. The atoms relax within each strained cell's own size and symmetry, so an unstable vibration need not show.

### A polycrystal's moduli

The compliance is the tensor's inverse. In 1/TPa it is:

```
   39.21   -15.57    -6.91    -0.56    -9.39   -11.13
  -15.57    48.98   -18.90     1.32    18.50     3.84
   -6.91   -18.90    45.01   -11.43   -21.18     3.29
   -0.56     1.32   -11.43    95.50    30.24     8.56
   -9.39    18.50   -21.18    30.24   152.36    -2.21
  -11.13     3.84     3.29     8.56    -2.21    92.42
```

Voigt's bound gives every grain the same strain. With A = C₁₁ + C₂₂ + C₃₃ = 99.4, B = C₁₂ + C₁₃ + C₂₃ = 43.0 and D = C₄₄ + C₅₅ + C₆₆ = 30.6 GPa, the bulk modulus is (A + 2B)/9 = 20.6 GPa and the shear modulus (A − B + 3D)/15 = 9.9 GPa. Reuss's bound gives every grain the same stress. The same sums of the compliance are A′ = 133.20, B′ = -41.39 and D′ = 340.28 per TPa, so the bulk modulus is 1/(A′ + 2B′) = 19.8 GPa and the shear modulus 15/(4A′ − 4B′ + 3D′) = 8.7 GPa.

Hill's means of the two bounds are K = 20.2 GPa and G = 9.3 GPa. Young's modulus is then 9KG/(3K + G) = 24.2 GPa, and Poisson's ratio (3K − 2G)/(6K + 2G) = 0.301. The universal index of anisotropy comes from the ratios of the bounds, as 5 × 9.875/8.725 + 20.593/19.832 − 6 = 0.70, where an isotropic solid has 0.

Pugh's ratio K/G is 2.17. The larger it is, the more easily the crystal shears for its resistance to compression.

### How it depends on direction

Written with four indices, C_ijkl is the entry of Voigt's matrix, and S_ijkl is that of the compliance above, halved for each of its two pairs of indices that is a shear. Along a unit vector n, Young's modulus is 1/(S_ijkl n_i n_j n_k n_l), and the linear compressibility, by which a pressure shortens that direction, is S_ijkk n_i n_j. The shear modulus and Poisson's ratio also depend on a second direction at right angles, so the table has their ranges. The squares of the three sound speeds are the eigenvalues of C_ijkl n_j n_l over the density. The directions are those of the conventional cell.

| direction | Young's modulus (GPa) | linear compressibility (1/TPa) | shear modulus (GPa) | Poisson's ratio | sound speeds (km/s) |
| --- | --- | --- | --- | --- | --- |
| [1 0 0] | 25.5 | 16.71 | 6.6 to 10.8 | 0.18 to 0.40 | 1.23, 1.48, 2.68 |
| [0 1 0] | 20.4 | 14.53 | 9.7 to 11.7 | 0.16 to 0.54 | 1.43, 1.59, 2.53 |
| [0 0 1] | 20.1 | 21.93 | 6.8 to 10.7 | 0.14 to 0.42 | 1.20, 1.50, 2.49 |
| [1 1 0] | 25.5 | 13.32 | 6.8 to 9.9 | 0.27 to 0.39 | 1.30, 1.43, 2.71 |
| [1 −1 0] | 24.5 | 17.11 | 7.8 to 12.0 | 0.15 to 0.43 | 1.28, 1.56, 2.59 |
| [1 0 1] | 27.3 | 16.55 | 7.1 to 10.0 | 0.24 to 0.31 | 1.27, 1.43, 2.64 |
| [1 0 −1] | 13.9 | 24.93 | 9.7 to 12.0 | 0.23 to 0.42 | 1.43, 1.59, 2.24 |
| [0 1 1] | 30.4 | 14.42 | 5.4 to 11.3 | 0.17 to 0.39 | 1.08, 1.52, 2.81 |
| [0 1 −1] | 23.2 | 22.13 | 6.4 to 10.1 | 0.10 to 0.38 | 1.19, 1.43, 2.48 |
| [1 1 1] | 24.8 | 9.78 | 7.9 to 11.9 | 0.23 to 0.52 | 1.36, 1.59, 2.73 |
| [1 1 −1] | 20.0 | 23.15 | 6.0 to 11.4 | 0.10 to 0.43 | 1.12, 1.51, 2.45 |
| [1 −1 1] | 25.8 | 19.78 | 7.6 to 9.3 | 0.22 to 0.27 | 1.28, 1.38, 2.55 |
| [1 −1 −1] | 23.1 | 19.67 | 6.3 to 9.7 | 0.24 to 0.31 | 1.15, 1.40, 2.72 |

Over all directions, given as Cartesian unit vectors, Young's modulus runs from 13.5 GPa along (-0.60, -0.15, 0.79) to 35.5 GPa along (-0.28, 0.70, 0.66), and the linear compressibility runs from 7.85 per TPa along (0.53, 0.62, 0.58) to 25.06 per TPa along (-0.51, -0.31, 0.80). The shear modulus runs from 5.3 to 14.4 GPa, and Poisson's ratio from 0.09 to 0.68.

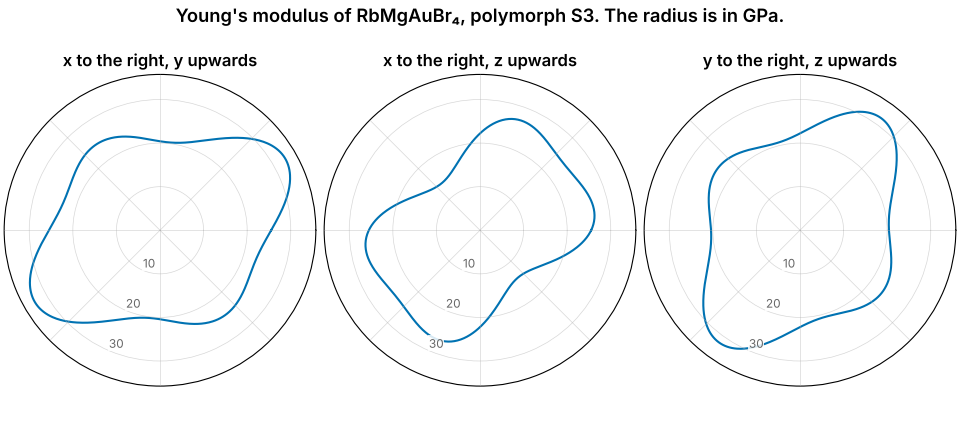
Young's modulus of polymorph S3 along each direction in the three Cartesian planes. An isotropic solid would give three equal circles. Over all directions, in these planes or not, it runs from 13.5 to 35.5 GPa.

### Sound and the Debye temperature

With the standard atomic masses, the cell's 2505.42 u in 836.51 Å³ make a density ρ of 4.973 g/cm³. In a polycrystal the longitudinal speed is √((K + 4G/3)/ρ) = 2.561 km/s and the transverse √(G/ρ) = 1.367 km/s. With these as v_l and v_t, Debye's mean speed is v = [(2/v_t³ + 1/v_l³)/3]^(−1/3) = 1.528 km/s. Averaging the single crystal's own 1/v³ over directions gives 1.513 km/s instead. With 28 atoms in the cell, Debye's wave number is k_D = (6π² N/V)^(1/3) = 1.2562 per Å, and the Debye temperature is ħ k_D v/k_B = 147 K. It governs the lattice's heat capacity at low temperatures, and ignores the optical branches.

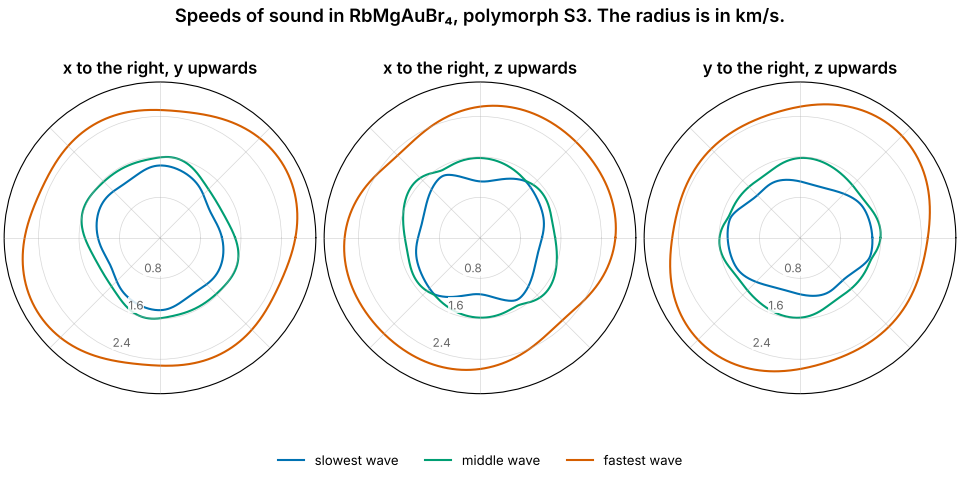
The phase speeds of the three sound waves of polymorph S3 along each direction in the three Cartesian planes. In these planes the slowest falls to 1.08 km/s, and the fastest reaches 2.85 km/s.

For error bars, the working above was repeated on 1,000 tensors. In each, every independent constant was shifted by a Gaussian draw with a standard deviation of 0.15 GPa. The noise in the pressure, 0.04 GPa, was drawn once for all the constants whose indices are both at most 3, and separately for each that has one such index. Half the range that holds the middle 68% of the results gives K = 20.2 ± 0.1 GPa, G = 9.3 ± 0.1 GPa, a Young's modulus of 24.2 ± 0.2 GPa, a Poisson's ratio of 0.301 ± 0.002, a longitudinal speed of 2.56 ± 0.01 km/s, a transverse speed of 1.37 ± 0.01 km/s and a Debye temperature of 147 ± 1 K. These leave out the uncertainty of Hill's mean itself, which the bounds put within ±0.4 GPa for K and ±0.6 GPa for G.

### Films

A film that is held to a substrate has an equal strain e in its plane and no stress on its faces. Its energy per volume is M e², where M is the plane's biaxial modulus, and its strain along the normal is proportional to e. The tensor gives these for the low-index planes:

| plane | biaxial modulus (GPa) | normal strain over e | energy at a misfit of 2% (meV/atom) |
| --- | --- | --- | --- |
| (1 0 0) | 36.5 | -0.80 | 2.7 |
| (0 1 0) | 30.4 | -0.91 | 2.3 |
| (0 0 1) | 36.1 | -0.88 | 2.7 |
| (1 1 0) | 33.7 | -0.71 | 2.5 |
| (1 0 1) | 33.3 | -0.81 | 2.5 |
| (1 0 −1) | 31.6 | -1.09 | 2.4 |
| (1 −1 0) | 36.5 | -0.87 | 2.7 |
| (0 1 1) | 34.0 | -0.70 | 2.5 |
| (0 1 −1) | 37.6 | -0.89 | 2.8 |
| (1 1 1) | 28.2 | -0.86 | 2.1 |
| (1 1 −1) | 41.5 | -0.68 | 3.1 |
| (1 −1 1) | 35.4 | -0.89 | 2.6 |
| (1 −1 −1) | 37.6 | -0.85 | 2.8 |

### How far to trust it

These are the constants of a perfect crystal at 0 K without vibrations. Warming usually softens a crystal, and pores soften a polycrystal much more. No error bar here covers the functional's own error. The cell has no centre of inversion, so a strain may polarise it. These constants are at zero electric field, and the sound speeds leave out the stiffening that such a polarisation would bring.

## Compression and biaxial strain of RbMgAuBr4, polymorph S3

The elastic constants hold for small strains. These calculations go further, to see how the crystal stiffens under pressure, which of its bonds give way, and what it would cost to hold it to a substrate. They also follow its gap.

### The set-up

The settings and the unstrained structure are those of the elastic constants: VASP with plane waves up to 600 eV and r²SCAN+rVV10, in a cell of 28 atoms with a 3×2×2 k-mesh. There is no spin polarisation or spin–orbit coupling. Normal stresses first have the finite basis's offset taken off, which the strained cells put at 0.028 GPa, with tension positive, times the unstrained volume over the cell's own. The unstrained cell keeps a stress of 0.017 0.010 0.022 -0.005 -0.003 0.000 GPa, with tension positive and in the order xx, yy, zz, yz, xz, xy. All pressures, stresses and energies here are counted from the unstrained cell's. A gap is the least over the k-mesh and the two k-points at which an earlier k-mesh had its band edges, so an edge that moved elsewhere, or to another k-point that was equivalent before the strain, would be missed. The k-points are in the calculated cell's reciprocal vectors. A relaxation starts from a guess in the open learned potential PET-OMat, as far as that stays near the start, and DFT takes it to forces under 10 meV/Å, or 20 after eight points. One that doesn't get there may end by repeating its best geometry. For each point the listings have VASP's last cycle, its energy in eV and its stress, and then the largest force. The stress is in kbar, in the order xx, yy, zz, xy, yz, zx, and is positive in compression, so a tenth of the mean of the first three is a pressure in GPa. The unstrained cell's last point was:

```
DAV:  14    -0.523323946136E+03   -0.40487E-07   -0.53630E-08  1224   0.222E-03
   1 F= -.52332395E+03 E0= -.52332395E+03  d E =-.472445E-16
  in kB      -0.44808    -0.38555    -0.50169    -0.00179     0.04586     0.03342
```

The levels, in eV, are:

```
on the mesh  k = 0.3333 0.0000 0.0000  highest filled 0.9648  lowest empty 3.8569
on the mesh  k = 0.0000 0.0000 0.0000  highest filled 0.8157  lowest empty 3.4512
at an edge   k = 0.5000 0.0000 0.0000  highest filled 1.0057  lowest empty 3.9688
at an edge   k = 0.0000 0.0000 0.0000  highest filled 0.8157  lowest empty 3.4512
```

The gap is 3.4512 − 1.0057 = 2.4455 eV.

### Under pressure

At each pressure the cell and the atoms relax to the least enthalpy, E + PV. The cell keeps its atoms and whatever symmetry it has, so a transition that needs a larger or less symmetric one would not show. Space groups are those found within 0.01 Å.

At a target of -0.50 GPa the points were:

```
point 1
DAV:  16    -0.523290237960E+03   -0.19150E-06   -0.24256E-06  1632   0.128E-02
   1 F= -.52329024E+03 E0= -.52329024E+03  d E =-.386763E-19
  in kB      -5.01068    -4.88512    -5.05671     0.01598     0.03690     0.02958
  largest force 8.6 meV/Å
point 2
DAV:  14    -0.523283735167E+03   -0.83272E-06   -0.47470E-06  1776   0.132E-02
   1 F= -.52328374E+03 E0= -.52328374E+03  d E =-.345840E-17
  in kB      -5.37181    -5.29984    -5.40904    -0.00117     0.03245     0.03109
  largest force 2.7 meV/Å
```

The last point's cell, positions and forces are:

```
  volume of cell :      859.80
      direct lattice vectors                 reciprocal lattice vectors
     6.809790867 -0.006970686 -0.014652925     0.146859571  0.001210271  0.005086277
    -0.080964602  9.899226527 -0.017758229     0.000165128  0.101070757  0.028659912
    -0.412178475 -3.618169741 12.762049338     0.000168849  0.000142028  0.078403041

 POSITION                                       TOTAL-FORCE (eV/Angst)
 -----------------------------------------------------------------------------------
      5.89609      6.72314      0.81272        -0.000213      0.000661      0.000289
      2.14026     -0.40048     12.31331        -0.000167     -0.000631      0.000438
      1.93811      4.51530     12.18149         0.000052     -0.000378      0.000497
      5.84609      1.77922      0.63173        -0.000123      0.000367     -0.000079
      5.12444      6.28604      3.19414         0.000125     -0.000437      0.000155
      1.21481      0.29260      9.87096         0.000203      0.000509     -0.000759
      2.98897      4.74433      9.66561        -0.000438      0.000211     -0.001463
      0.05661      1.02361      2.97443        -0.000176     -0.001581      0.001125
      6.13189      4.31181      6.48892        -0.000793     -0.000330     -0.000134
      3.05850      2.29750      6.02269         0.000676     -0.000564     -0.000488
      5.91637     -0.51099      6.62592         0.000393      0.001727      0.001526
      2.96951      7.11176      6.55799        -0.001534      0.000387      0.000189
      0.33843      4.13219      0.72818         0.000424     -0.000491      0.000228
      3.26612      2.13380     12.36217         0.000194      0.000481      0.000533
      0.85665     -2.78381     12.09476         0.000028      0.000634     -0.001390
      4.61714      9.13276      0.45761         0.000436     -0.000771      0.000846
     -0.25406      3.56300     11.15588         0.000245      0.000390     -0.000115
      3.66672      2.61472      1.83585         0.000320     -0.000129      0.000625
      1.33321      7.77774      1.76768         0.000266     -0.000139      0.001246
      4.31754     -1.24468     11.11228         0.000333      0.000167     -0.001121
      1.97393      5.03191      3.77395         0.000881      0.001246      0.001324
      4.62692      1.62156      9.06139        -0.000326     -0.000836     -0.001023
      5.84528      6.79404      8.91732         0.000079      0.000952     -0.002568
      3.71718     -0.45841      3.87776         0.000464     -0.000608      0.001747
      2.16379     -1.21911      8.18684        -0.000167     -0.000065     -0.000230
      1.11986      0.86436      6.41943        -0.001391      0.000924      0.001135
      6.40667      2.62425      4.72334         0.000401      0.000511     -0.001990
      1.27641      4.31942      7.97998        -0.000191     -0.002208     -0.000542
 -----------------------------------------------------------------------------------
    total drift:                               -0.001422      0.000179     -0.003830
```

The levels, in eV, are:

```
on the mesh  k = 0.3333 0.0000 0.0000  highest filled 0.7528  lowest empty 3.6549
on the mesh  k = 0.0000 0.0000 0.0000  highest filled 0.6163  lowest empty 3.2583
at an edge   k = 0.5000 0.0000 0.0000  highest filled 0.7909  lowest empty 3.7644
at an edge   k = 0.0000 0.0000 0.0000  highest filled 0.6163  lowest empty 3.2584
```

The gap is 3.2583 − 0.7909 = 2.4674 eV.

At a target of 0.50 GPa the points were:

```
point 1
DAV:  16    -0.523300534780E+03   -0.83579E-07   -0.55287E-06  1832   0.141E-02
   1 F= -.52330053E+03 E0= -.52330053E+03  d E =-.672862E-21
  in kB       4.20251     4.17203     4.15732    -0.01629     0.04490     0.04177
  largest force 9.9 meV/Å
point 2
DAV:  10    -0.523297155024E+03    0.62773E-07   -0.18723E-06  1632   0.125E-02
   1 F= -.52329716E+03 E0= -.52329716E+03  d E =-.149523E-19
  in kB       4.53578     4.57906     4.48440    -0.00380     0.05574     0.03625
  largest force 7.7 meV/Å
```

The last point's cell, positions and forces are:

```
  volume of cell :      817.24
      direct lattice vectors                 reciprocal lattice vectors
     6.696921595  0.007352621  0.026176173     0.149304661  0.000886999  0.004273619
    -0.058934040  9.754283590  0.034417570    -0.000224496  0.102416554  0.028667338
    -0.336916413 -3.498706842 12.496795605    -0.000312120 -0.000283925  0.079932609

 POSITION                                       TOTAL-FORCE (eV/Angst)
 -----------------------------------------------------------------------------------
      5.82022      6.62152      0.89544         0.000339     -0.000527     -0.000750
      2.18595     -0.29467     12.09111         0.000088      0.000360     -0.000063
      1.99799      4.54427     11.96310         0.000070     -0.000021      0.000162
      5.74949      1.75476      0.67157         0.000331     -0.000283     -0.000089
      5.05013      6.19142      3.27304        -0.000289      0.002102      0.001049
      1.26806      0.41478      9.66905         0.000043      0.001406     -0.000110
      3.06929      4.74222      9.49452         0.000797     -0.000943     -0.001710
      0.07836      0.98376      2.93748         0.001533     -0.000417      0.002010
      6.02587      4.30721      6.45503         0.001951      0.000435     -0.001183
      3.06038      2.33531      5.90253        -0.000921     -0.001578      0.002040
      5.84032     -0.51445      6.50566        -0.000273     -0.002135     -0.002188
      2.97476      6.99452      6.46867         0.000284      0.002482      0.000487
      0.32384      4.08967      0.77041         0.000177     -0.000473      0.002061
      3.29702      2.17750     12.16839         0.000221     -0.000008     -0.000401
      0.93792     -2.66546     11.82311         0.000270     -0.000098     -0.000273
      4.57242      9.01886      0.53498        -0.000231     -0.000126     -0.000808
     -0.16959      3.58921     10.92677         0.000256      0.000364     -0.001553
      3.59175      2.58810      1.88528         0.000497     -0.000724      0.001146
      1.33302      7.68115      1.81227         0.000003     -0.000265     -0.000071
      4.34013     -1.13419     10.88562        -0.000165     -0.000038     -0.000371
      1.91508      4.98815      3.78954        -0.000342     -0.000606      0.000822
      4.64986      1.67833      8.87784         0.001004     -0.002872      0.000725
      5.87365      6.72969      8.82629        -0.002085      0.000622     -0.002414
      3.63224     -0.43775      3.83680        -0.000489      0.001502     -0.001317
      2.20070     -1.15984      8.03660        -0.001287      0.006109      0.004551
      1.13223      0.88515      6.28457        -0.003271     -0.004644      0.000166
      6.25310      2.63347      4.67315         0.000125     -0.005617      0.001980
      1.34050      4.26744      7.83126         0.001360      0.005993     -0.003896
 -----------------------------------------------------------------------------------
    total drift:                               -0.003739     -0.000051      0.002857
```

The levels, in eV, are:

```
on the mesh  k = 0.3333 0.0000 0.0000  highest filled 1.1494  lowest empty 4.0327
on the mesh  k = 0.0000 0.0000 0.0000  highest filled 0.9888  lowest empty 3.6203
at an edge   k = 0.5000 0.0000 0.0000  highest filled 1.1927  lowest empty 4.1465
at an edge   k = 0.0000 0.0000 0.0000  highest filled 0.9888  lowest empty 3.6204
```

The gap is 3.6203 − 1.1927 = 2.4276 eV.

At a target of 1.00 GPa the points were:

```
point 1
DAV:  15    -0.523232410955E+03   -0.65376E-06   -0.14120E-06  1768   0.112E-02
   1 F= -.52323241E+03 E0= -.52323241E+03  d E =-.297329E-24
  in kB       8.86602     8.80849     8.84130    -0.06375     0.02417     0.00384
  largest force 17.2 meV/Å
point 2
DAV:  14    -0.523222192759E+03    0.13217E-05   -0.16578E-06  1368   0.297E-02
   1 F= -.52322219E+03 E0= -.52322219E+03  d E =-.247958E-20
  in kB       9.26804     9.32471     9.21113    -0.00294     0.05646     0.04387
  largest force 9.9 meV/Å
point 3
DAV:  12    -0.523210118389E+03    0.84551E-06   -0.67395E-06  2384   0.128E-02
   1 F= -.52321012E+03 E0= -.52321012E+03  d E =-.381855E-18
  in kB       9.78721     9.91673     9.71959     0.02710     0.06429     0.05279
  largest force 10.0 meV/Å
point 4
DAV:  11    -0.523214765988E+03    0.54410E-06   -0.17201E-06  1344   0.308E-02
   1 F= -.52321477E+03 E0= -.52321477E+03  d E =-.453052E-17
  in kB       9.82558     9.90443     9.77329     0.00080     0.03086     0.02192
  largest force 6.2 meV/Å
point 5
DAV:  17    -0.523251215307E+03    0.13688E-06   -0.15423E-06  1384   0.133E-02
   1 F= -.52325122E+03 E0= -.52325122E+03  d E =-.760599E-16
  in kB       7.56911     7.25667     7.59194    -0.13429    -0.00721    -0.05171
  largest force 43.1 meV/Å
point 6
DAV:  15    -0.523220593526E+03   -0.43080E-06   -0.22464E-06  1576   0.211E-02
   1 F= -.52322059E+03 E0= -.52322059E+03  d E =-.882302E-16
  in kB       9.50923     9.51890     9.46322    -0.01748     0.04196     0.02506
  largest force 3.0 meV/Å
```

The last point's cell, positions and forces are:

```
  volume of cell :      800.32
      direct lattice vectors                 reciprocal lattice vectors
     6.647541643  0.012589275  0.044407302     0.150404119  0.000765299  0.003889527
    -0.050805967  9.702360810  0.055590964    -0.000386423  0.102901387  0.028673490
    -0.302757071 -3.452681237 12.386657326    -0.000537478 -0.000464562  0.080589401

 POSITION                                       TOTAL-FORCE (eV/Angst)
 -----------------------------------------------------------------------------------
      5.78479      6.58952      0.92946         0.000194     -0.000680     -0.000167
      2.20779     -0.25574     11.99897        -0.000000      0.000063     -0.000304
      2.02659      4.55462     11.87288         0.000222      0.000637     -0.000165
      5.71124      1.74744      0.68806         0.000033     -0.000462      0.000496
      5.01498      6.16053      3.30369         0.000181     -0.000652     -0.001810
      1.29430      0.46719      9.58754        -0.000217     -0.001792      0.001708
      3.10294      4.74531      9.42407        -0.001076      0.000163      0.001075
      0.08872      0.96730      2.92277        -0.002342      0.001392     -0.001332
      5.98376      4.30872      6.43892        -0.000062      0.000025     -0.000174
      3.05714      2.34762      5.85816        -0.000482     -0.000134      0.000114
      5.80017     -0.51699      6.45932         0.001041      0.002538      0.001076
      2.96729      6.95490      6.43074         0.000434      0.000568      0.000026
      0.31987      4.07340      0.78821        -0.000079      0.000230     -0.000532
      3.31258      2.19588     12.08838        -0.000569     -0.000467     -0.000070
      0.97560     -2.61935     11.71145        -0.000419     -0.001077      0.000427
      4.55131      8.97939      0.56597        -0.000089     -0.000626     -0.000245
     -0.13140      3.60166     10.83244         0.000612     -0.000295      0.001122
      3.56199      2.57853      1.90530         0.000812      0.000497     -0.000365
      1.33283      7.64618      1.83046        -0.000166     -0.001055     -0.000853
      4.35285     -1.09101     10.79135        -0.000811     -0.000581      0.001503
      1.89014      4.97052      3.79116         0.000268     -0.000136     -0.000976
      4.65836      1.70154      8.80614        -0.002160      0.000461      0.001207
      5.88779      6.70820      8.78751        -0.000589      0.000735     -0.000565
      3.59586     -0.42798      3.81925         0.000874      0.000288      0.000632
      2.21610     -1.13272      7.97529         0.000532     -0.001391      0.000929
      1.13016      0.89440      6.23336         0.002080      0.000005     -0.001715
      6.18655      2.63623      4.65338         0.002144      0.001746     -0.000849
      1.37010      4.24829      7.76727        -0.000368      0.000000     -0.000191
 -----------------------------------------------------------------------------------
    total drift:                               -0.001090      0.008325      0.001986
```

The levels, in eV, are:

```
on the mesh  k = 0.3333 0.0000 0.0000  highest filled 1.3230  lowest empty 4.1923
on the mesh  k = 0.0000 0.0000 0.0000  highest filled 1.1518  lowest empty 3.7735
at an edge   k = 0.5000 0.0000 0.0000  highest filled 1.3684  lowest empty 4.3085
at an edge   k = 0.0000 0.0000 0.0000  highest filled 1.1519  lowest empty 3.7737
```

The gap is 3.7735 − 1.3684 = 2.4051 eV.

At a target of 2.00 GPa the points were:

```
point 1
DAV:  15    -0.522996273488E+03   -0.19466E-06   -0.36676E-06  2000   0.114E-02
   1 F= -.52299627E+03 E0= -.52299627E+03  d E =-.872947E-27
  in kB      18.27859    18.26930    18.29149    -0.14735    -0.03593    -0.05293
  largest force 29.8 meV/Å
point 2
DAV:  13    -0.522967247214E+03    0.54772E-06   -0.19229E-06  1528   0.135E-02
   1 F= -.52296725E+03 E0= -.52296725E+03  d E =-.710260E-19
  in kB      19.39622    19.38707    19.34459    -0.00285     0.03576    -0.01233
  largest force 6.2 meV/Å
```

The last point's cell, positions and forces are:

```
  volume of cell :      772.64
      direct lattice vectors                 reciprocal lattice vectors
     6.563857465  0.021327961  0.070919349     0.152311857  0.000559748  0.003309956
    -0.037242209  9.610741502  0.088471655    -0.000647147  0.103783681  0.028684517
    -0.253010146 -3.377298249 12.213721820    -0.000879716 -0.000755021  0.081648126

 POSITION                                       TOTAL-FORCE (eV/Angst)
 -----------------------------------------------------------------------------------
      5.72439      6.53674      0.97822         0.000226     -0.000560      0.000605
      2.23687     -0.19603     11.85249        -0.000531      0.000399     -0.000838
      2.06652      4.56571     11.73348         0.000176      0.000267     -0.000571
      5.64792      1.73854      0.70955         0.000470      0.000115      0.000129
      4.95545      6.10357      3.34311         0.000403      0.000812      0.001092
      1.32557      0.54427      9.46266         0.000702     -0.000291      0.000321
      3.14477      4.75296      9.31819         0.000017      0.001953     -0.000854
      0.10686      0.94295      2.89542         0.001777      0.000369      0.002429
      5.91114      4.30484      6.41178         0.002442      0.002686     -0.000089
      3.04908      2.35932      5.78537         0.001038      0.002296     -0.000529
      5.72242     -0.51478      6.39358        -0.001254      0.001286     -0.001133
      2.94279      6.88614      6.36816         0.001875     -0.003188     -0.000280
      0.31537      4.04550      0.81176        -0.000323     -0.000665      0.001296
      3.33059      2.22267     11.95944        -0.001134     -0.000171     -0.000869
      1.02984     -2.54466     11.53980         0.000626     -0.001257      0.000698
      4.51481      8.91071      0.61306         0.000175     -0.000448      0.000677
     -0.07502      3.61664     10.68693         0.000026     -0.000248     -0.000698
      3.51498      2.56562      1.93333        -0.000091     -0.000005      0.000153
      1.33364      7.58294      1.85909         0.000701     -0.000072      0.001430
      4.36511     -1.02418     10.63996        -0.001220     -0.000466     -0.000702
      1.85251      4.93756      3.78704         0.000021     -0.000435      0.002022
      4.65472      1.74044      8.69775        -0.001179      0.001118     -0.001419
      5.90951      6.66555      8.72658        -0.000738     -0.000535     -0.001683
      3.54107     -0.41190      3.78877         0.000546      0.000552      0.002121
      2.23457     -1.09005      7.88151         0.001851     -0.003387      0.002009
      1.12206      0.90502      6.15029         0.001769     -0.001634     -0.004514
      6.08091      2.64344      4.61335        -0.005879     -0.000808      0.001807
      1.41298      4.19511      7.67116        -0.002491      0.002318     -0.002609
 -----------------------------------------------------------------------------------
    total drift:                               -0.003543     -0.003379     -0.003423
```

The levels, in eV, are:

```
on the mesh  k = 0.3333 0.0000 0.0000  highest filled 1.6243  lowest empty 4.4693
on the mesh  k = 0.0000 0.0000 0.0000  highest filled 1.4368  lowest empty 4.0432
at an edge   k = 0.5000 0.0000 0.0000  highest filled 1.6722  lowest empty 4.5921
at an edge   k = 0.0000 0.0000 0.0000  highest filled 1.4365  lowest empty 4.0431
```

The gap is 4.0431 − 1.6722 = 2.3709 eV.

At a target of 3.00 GPa the points were:

```
point 1
DAV:  15    -0.522662462383E+03    0.10662E-05   -0.93617E-06  2224   0.127E-02
   1 F= -.52266246E+03 E0= -.52266246E+03  d E =-.778132E-25
  in kB      27.88790    27.90730    27.91192    -0.21659    -0.07153    -0.08372
  largest force 42.3 meV/Å
point 2
DAV:  14    -0.522614428470E+03    0.13657E-06   -0.11777E-05  2432   0.161E-02
   1 F= -.52261443E+03 E0= -.52261443E+03  d E =-.283638E-18
  in kB      29.63938    29.64357    29.57396    -0.01282     0.04162    -0.00100
  largest force 6.1 meV/Å
```

The last point's cell, positions and forces are:

```
  volume of cell :      749.77
      direct lattice vectors                 reciprocal lattice vectors
     6.490022005  0.028836932  0.094716360     0.154040676  0.000379332  0.002762798
    -0.025595157  9.537728916  0.117536988    -0.000882754  0.104491034  0.028673965
    -0.208293354 -3.313518009 12.068406129    -0.001200359 -0.001020639  0.082560038

 POSITION                                       TOTAL-FORCE (eV/Angst)
 -----------------------------------------------------------------------------------
      5.67266      6.49821      1.02197         0.000257     -0.000288      0.000895
      2.26601     -0.14489     11.72852        -0.000744      0.000634     -0.001327
      2.10453      4.57748     11.61893         0.000360      0.000044     -0.000563
      5.59573      1.73256      0.72760         0.000615      0.000543      0.000762
      4.90449      6.06337      3.37727         0.001332      0.001761      0.000595
      1.36195      0.61841      9.35922         0.001525      0.002293      0.000020
      3.17813      4.76659      9.23064         0.002157      0.000346     -0.000499
      0.12325      0.92377      2.87435         0.003184      0.001593      0.001871
      5.84937      4.30664      6.38799         0.005664      0.000370      0.001237
      3.03477      2.36275      5.73064        -0.001567      0.000034      0.000787
      5.64234     -0.51461      6.34500        -0.002065     -0.003197     -0.003266
      2.90051      6.83384      6.31578        -0.000546     -0.001348      0.001914
      0.31378      4.02266      0.83166        -0.000530     -0.000758      0.001535
      3.34947      2.24844     11.85458        -0.000868     -0.000084     -0.000166
      1.08112     -2.47968     11.39609         0.000063      0.000060      0.000108
      4.48407      8.85799      0.65402        -0.000417     -0.000357      0.000367
     -0.02283      3.63232     10.56807        -0.000389     -0.000129     -0.000477
      3.47586      2.55456      1.95540        -0.000961     -0.000660     -0.001672
      1.33662      7.53333      1.88510        -0.000154      0.001915     -0.000718
      4.38033     -0.96709     10.51196        -0.001187     -0.000623      0.000320
      1.82529      4.90761      3.77938        -0.003121     -0.000362     -0.000171
      4.65311      1.77710      8.61164         0.001644     -0.001436      0.000328
      5.93188      6.63093      8.67738        -0.000084      0.001147     -0.002325
      3.49507     -0.39776      3.76397         0.001012     -0.001407      0.000151
      2.25084     -1.04899      7.80543         0.001701     -0.004494      0.002634
      1.10407      0.91081      6.08383         0.002697      0.003396      0.000024
      5.98868      2.65186      4.58083        -0.003808      0.002534     -0.001281
      1.45161      4.14798      7.58928        -0.005768     -0.001527     -0.001083
 -----------------------------------------------------------------------------------
    total drift:                                0.001372     -0.001620     -0.002665
```

The levels, in eV, are:

```
on the mesh  k = 0.3333 0.0000 0.0000  highest filled 1.8912  lowest empty 4.7094
on the mesh  k = 0.0000 0.0000 0.0000  highest filled 1.6902  lowest empty 4.2768
at an edge   k = 0.5000 0.0000 0.0000  highest filled 1.9411  lowest empty 4.8421
at an edge   k = 0.0000 0.0000 0.0000  highest filled 1.6902  lowest empty 4.2767
```

The gap is 4.2767 − 1.9411 = 2.3356 eV.

Together, the points are:

| pressure (GPa) | volume (Å³/atom) | energy (meV/atom) | a, b, c (Å) | space group | gap (eV) | Au–Br (Å) | Mg–Br (Å) | Rb–Br (Å) |
| --- | --- | --- | --- | --- | --- | --- | --- | --- |
| -0.492 | 30.707 | 1.44 | 6.8098, 9.8996, 13.2714 | P1 | 2.467 | 2.4420 | 2.6938 | 3.6234 |
| 0.000 | 29.875 | 0.00 | 6.7496, 9.8196, 13.1124 | P1 | 2.446 | 2.4418 | 2.6793 | 3.5831 |
| 0.498 | 29.187 | 0.96 | 6.6970, 9.7545, 12.9817 | P1 | 2.428 | 2.4415 | 2.6666 | 3.5500 |
| 0.996 | 28.583 | 3.69 | 6.6477, 9.7027, 12.8624 | P1 | 2.405 | 2.4415 | 2.6554 | 3.5206 |
| 1.984 | 27.594 | 12.74 | 6.5643, 9.6112, 12.6746 | P1 | 2.371 | 2.4414 | 2.6353 | 3.4730 |
| 3.010 | 26.777 | 25.34 | 6.4908, 9.5385, 12.5168 | P1 | 2.336 | 2.4419 | 2.6180 | 3.4337 |

By 3.01 GPa the crystal's lengths have changed by -3.58% on average, and its mean bond lengths by 0.00% for Au–Br, -2.29% for Mg–Br and -4.17% for Rb–Br. The columns of bonds follow the same pairs of atoms at every pressure, those that at rest are within 1.2 times an atom's nearest distance and under 1 Å longer than the sum of the covalent radii, or else under 1.1 times that sum, counting only a cation's distances to anions.

The Birch–Murnaghan equation of third order is P = (3K/2)(x⁷ − x⁵)[1 + (3/4)(K′ − 4)(x² − 1)], with x = (V₀/V)^(1/3). With V₀ held at 29.875 Å³/atom, a fit to 6 points gives K = 19.6 ± 0.1 GPa and K′ = 6.22 ± 0.12, where the error bars are the standard errors of the fit. It returns the pressures -0.494 0.000 0.491 0.994 1.990 3.008 GPa, and misses none by more than 0.008. The same equation fitted to the energies, with V₀ free, gives V₀ = 29.849 Å³/atom, K = 20.0 GPa and K′ = 5.96. A single crystal under pressure has the same stress everywhere, so K should equal Reuss's bound from the elastic tensor, which is 19.8 GPa.

The parabola through the three points nearest to zero pressure gives the gap a slope of -40.2 ± 1.7 meV/GPa. Against the logarithm of the volume the slope, which is the gap's deformation potential, is +0.78 ± 0.04 eV. The error bar is the largest change as further points join the fit.

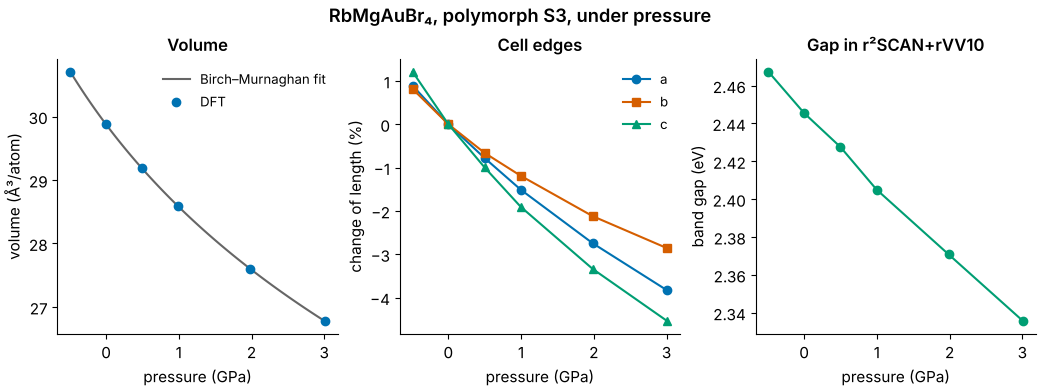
The volume of polymorph S3 against pressure (left), and the change in its cell's edges (middle) and its gap in DFT (right). That is the conventional P1 cell of these runs, whose a, b and c at rest are 6.75, 9.82 and 13.11 Å. At 3.01 GPa the volume is 10.4% smaller than at rest.

### As a strained film

The (0 0 1) planes are the lattice's most widely spaced, with the normal (0.00, 0.00, 1.00), and are the one orientation tried for a film. That plane is stretched or squeezed equally in all directions, as a substrate would hold it, with a positive misfit for a stretch, while the atoms, the thickness and the tilt of the cell's third axis relax. The cell is bulk crystal, with no surface or interface.

At a misfit of -3.0% the points were:

```
point 1
DAV:  15    -0.523135638187E+03    0.31218E-06   -0.78246E-06  2416   0.137E-02
   1 F= -.52313564E+03 E0= -.52313564E+03  d E =-.114449E-19
  in kB      12.52146    10.30055    -1.50662     1.04151    -0.01044    -0.06003
  largest force 21.8 meV/Å
point 2
DAV:  11    -0.523138140929E+03   -0.54482E-06   -0.82692E-06  2440   0.343E-02
   1 F= -.52313814E+03 E0= -.52313814E+03  d E =-.110168E-17
  in kB      12.83723    10.67490    -0.78152     1.11915     0.06016     0.06089
  largest force 19.8 meV/Å
point 3
DAV:  14    -0.523136801908E+03   -0.12425E-05   -0.75709E-06  2936   0.402E-02
   1 F= -.52313680E+03 E0= -.52313680E+03  d E =-.101137E-19
  in kB      13.43246    11.28934     0.09160     1.08881     0.06684     0.07294
  largest force 31.9 meV/Å
point 4
DAV:  12    -0.523138055249E+03   -0.53490E-06   -0.39784E-06  1896   0.160E-02
   1 F= -.52313806E+03 E0= -.52313806E+03  d E =-.352867E-18
  in kB      13.14054    10.98725    -0.39745     1.09536     0.06389     0.06198
  largest force 24.9 meV/Å
point 5
DAV:   9    -0.523138171753E+03    0.17375E-06   -0.10982E-06  1608   0.196E-02
   1 F= -.52313817E+03 E0= -.52313817E+03  d E =-.145901E-18
  in kB      13.23497    11.07557    -0.28585     1.09080     0.06232     0.05144
  largest force 6.3 meV/Å
point 6
DAV:   8    -0.523138171023E+03    0.10435E-05   -0.11432E-06  1528   0.136E-02
   1 F= -.52313817E+03 E0= -.52313817E+03  d E =-.884276E-18
  in kB      13.26613    11.10437    -0.16780     1.12018     0.02925    -0.04135
  largest force 5.0 meV/Å
point 7
DAV:  11    -0.523136814573E+03   -0.13227E-05   -0.42832E-06  2080   0.246E-02
   1 F= -.52313681E+03 E0= -.52313681E+03  d E =-.504062E-16
  in kB      12.69921    10.44942    -1.42778     1.14276     0.07127     0.10443
  largest force 19.3 meV/Å
point 8
DAV:  11    -0.523138041303E+03   -0.91462E-07   -0.14660E-06  1552   0.130E-02
   1 F= -.52313804E+03 E0= -.52313804E+03  d E =-.293165E-17
  in kB      13.04007    10.84052    -0.72235     1.10893     0.07191     0.08052
  largest force 3.3 meV/Å
point 9
DAV:   7    -0.523138036749E+03    0.42633E-06   -0.79387E-06  2432   0.299E-02
   1 F= -.52313804E+03 E0= -.52313804E+03  d E =-.453204E-17
  in kB      13.05882    10.88248    -0.67281     1.10567     0.08321     0.05956
  largest force 7.9 meV/Å
```

The last point's cell, positions and forces are:

```
  volume of cell :      810.29
      direct lattice vectors                 reciprocal lattice vectors
     6.547202424  0.001003931 -0.026292626     0.152758087  0.001068835  0.005293818
    -0.066673653  9.524744699  0.000861772     0.000096177  0.104987834  0.027957945
    -0.426136591 -3.460189916 12.995190928     0.000309063 -0.000004800  0.076960400

 POSITION                                       TOTAL-FORCE (eV/Angst)
 -----------------------------------------------------------------------------------
      5.68245      6.43813      0.86317         0.000281      0.000279     -0.000016
      2.04493     -0.33896     12.52423         0.000350      0.000347     -0.000008
      1.83616      4.39350     12.38757         0.000240      0.000104     -0.000040
      5.62150      1.68855      0.68708         0.000285      0.000069     -0.000049
      4.93195      6.02843      3.27219         0.000210      0.000457      0.000598
      1.13918      0.31240     10.01614         0.000023     -0.000260     -0.000313
      2.88537      4.60531      9.86645         0.001071      0.000497     -0.000144
      0.08402      0.97135      3.08083        -0.000117     -0.000056     -0.000318
      5.86700      4.27296      6.57140         0.001047      0.001041      0.000729
      2.97975      2.30020      6.11418         0.000483      0.000824      0.000034
      5.63955     -0.55973      6.71233         0.000921      0.000213     -0.000084
      2.83511      6.77309      6.67013         0.001494     -0.000327     -0.001065
      0.32533      3.99861      0.77988         0.000240      0.000360      0.000262
      3.12574      2.07206     12.55115         0.000604     -0.000085      0.000001
      0.80550     -2.66319     12.30421         0.000201      0.000092     -0.000315
      4.46288      8.79607      0.53713         0.000251      0.000289      0.000277
     -0.30124      3.43780     11.36868         0.000141     -0.000215     -0.000110
      3.49031      2.54236      1.87697         0.000242      0.000172      0.000624
      1.32921      7.49770      1.78373         0.000344      0.000430      0.000534
      4.16920     -1.18657     11.34075         0.000609      0.000451     -0.000281
      1.82856      4.87018      3.87821         0.000491      0.000142      0.000373
      4.45228      1.58042      9.16081         0.000151      0.000193      0.000256
      5.63776      6.54364      9.13390        -0.001235     -0.001828      0.000543
      3.51842     -0.41678      3.95787         0.000751     -0.000048     -0.000313
      2.08386     -1.19665      8.32882        -0.002365      0.004037      0.003890
      1.06574      0.85081      6.53197        -0.003047     -0.000174      0.001687
      6.08067      2.57186      4.80151         0.001408     -0.001970     -0.003363
      1.24343      4.16087      8.11261        -0.005073     -0.005031     -0.003389
 -----------------------------------------------------------------------------------
    total drift:                               -0.010244     -0.002960     -0.001776
```

The levels, in eV, are:

```
on the mesh  k = 0.3333 0.0000 0.0000  highest filled 1.1723  lowest empty 4.0603
on the mesh  k = 0.0000 0.0000 0.0000  highest filled 1.0073  lowest empty 3.6630
at an edge   k = 0.5000 0.0000 0.0000  highest filled 1.2169  lowest empty 4.1687
at an edge   k = 0.0000 0.0000 0.0000  highest filled 1.0075  lowest empty 3.6631
```

The gap is 3.6630 − 1.2169 = 2.4461 eV.

At a misfit of -1.5% the points were:

```
point 1
DAV:  15    -0.523279291084E+03   -0.50914E-06   -0.65642E-06  2504   0.174E-02
   1 F= -.52327929E+03 E0= -.52327929E+03  d E =-.665801E-20
  in kB       5.68104     4.66068    -0.98001     0.54538     0.02162    -0.02258
  largest force 13.7 meV/Å
point 2
DAV:  10    -0.523279993754E+03    0.72807E-07   -0.16345E-06  1784   0.125E-02
   1 F= -.52327999E+03 E0= -.52327999E+03  d E =-.866189E-18
  in kB       5.82067     4.82380    -0.56755     0.54066     0.04603     0.04354
  largest force 3.8 meV/Å
```

The last point's cell, positions and forces are:

```
  volume of cell :      822.79
      direct lattice vectors                 reciprocal lattice vectors
     6.648414043  0.000988656 -0.005644764     0.150415804  0.001049072  0.004885517
    -0.067715485  9.672024417  0.007948323     0.000008663  0.103367769  0.028307917
    -0.391080899 -3.503390849 12.792925935     0.000066364 -0.000063760  0.078152768

 POSITION                                       TOTAL-FORCE (eV/Angst)
 -----------------------------------------------------------------------------------
      5.77110      6.54826      0.86252         0.000005     -0.000394     -0.000061
      2.11320     -0.33301     12.34678        -0.000138     -0.000435     -0.000232
      1.91032      4.47047     12.21449        -0.000214      0.000346     -0.000009
      5.70456      1.72409      0.67277        -0.000436      0.000010     -0.000238
      5.00692      6.12639      3.25615        -0.000323      0.000101      0.001253
      1.19684      0.33912      9.87816         0.000317      0.000728      0.001174
      2.97237      4.68004      9.71303        -0.001540     -0.001237     -0.000295
      0.07711      0.98839      3.01460         0.000193      0.001160     -0.000311
      5.97315      4.28648      6.52879        -0.000197      0.000319     -0.001179
      3.02504      2.31266      6.02907         0.000674      0.000556      0.000274
      5.76360     -0.53455      6.63175        -0.001456     -0.001377     -0.000360
      2.91181      6.90925      6.58535         0.001438      0.000702     -0.001596
      0.32412      4.05488      0.76215         0.000707      0.000376      0.002391
      3.21049      2.11888     12.39396         0.000476     -0.000314     -0.000539
      0.86249     -2.68724     12.11451        -0.000596     -0.000331     -0.000746
      4.52991      8.93302      0.52310        -0.001202      0.000368      0.000627
     -0.24589      3.51291     11.18736        -0.000638      0.000217     -0.000834
      3.55615      2.57124      1.87199        -0.000518      0.000697      0.000510
      1.32935      7.61133      1.78929         0.000193      0.000066      0.001085
      4.25638     -1.18154     11.15462        -0.000260     -0.000112     -0.001113
      1.87997      4.93883      3.82932        -0.000007      0.001338      0.003119
      4.55184      1.62028      9.05598         0.001142     -0.000969     -0.002836
      5.76014      6.65333      8.99872        -0.000105     -0.000434     -0.002056
      3.59597     -0.43338      3.90277        -0.000144     -0.000405      0.002700
      2.14112     -1.19004      8.20835         0.001782     -0.003123     -0.001332
      1.10277      0.86475      6.43255         0.000196      0.000927     -0.001450
      6.20305      2.60092      4.75128        -0.000565      0.002140      0.000465
      1.28716      4.22768      8.00239         0.001214     -0.000919      0.001589
 -----------------------------------------------------------------------------------
    total drift:                                0.005585     -0.000274      0.001587
```

The levels, in eV, are:

```
on the mesh  k = 0.3333 0.0000 0.0000  highest filled 1.0726  lowest empty 3.9621
on the mesh  k = 0.0000 0.0000 0.0000  highest filled 0.9141  lowest empty 3.5597
at an edge   k = 0.5000 0.0000 0.0000  highest filled 1.1148  lowest empty 4.0722
at an edge   k = 0.0000 0.0000 0.0000  highest filled 0.9134  lowest empty 3.5594
```

The gap is 3.5594 − 1.1148 = 2.4446 eV.

At a misfit of +1.5% the points were:

```
point 1
DAV:  14    -0.523282830128E+03   -0.68220E-06   -0.65361E-06  1984   0.184E-02
   1 F= -.52328283E+03 E0= -.52328283E+03  d E =-.403273E-12
  in kB      -5.67823    -4.43938     0.02727    -0.52005     0.01556    -0.00738
  largest force 17.6 meV/Å
point 2
DAV:  19    -0.523283345236E+03   -0.26936E-06   -0.27975E-06  1816   0.159E-02
   1 F= -.52328335E+03 E0= -.52328335E+03  d E =-.129206E-95
  in kB      -5.97676    -4.83691    -0.52464    -0.48825     0.03351     0.02560
  largest force 7.5 meV/Å
```

The last point's cell, positions and forces are:

```
  volume of cell :      850.79
      direct lattice vectors                 reciprocal lattice vectors
     6.850867202  0.000977012  0.019028729     0.145954386  0.001015468  0.004461266
    -0.069791881  9.966587186  0.014721590    -0.000094828  0.100291762  0.028991203
    -0.355619581 -3.600377364 12.453931699    -0.000222896 -0.000120105  0.080254841

 POSITION                                       TOTAL-FORCE (eV/Angst)
 -----------------------------------------------------------------------------------
      5.93539      6.79942      0.85773        -0.000185     -0.000794     -0.001172
      2.21155     -0.36047     12.04909        -0.000593     -0.000075      0.000261
      2.03110      4.57947     11.92108         0.000547     -0.000839      0.000492
      5.89004      1.81808      0.63735         0.000766      0.001014     -0.000927
      5.16433      6.34787      3.22396         0.000308      0.001326      0.002184
      1.29173      0.38111      9.65211         0.002491      0.001197     -0.005370
      3.08504      4.80189      9.43681         0.001635      0.000827     -0.002204
      0.05313      1.00923      2.89978        -0.000344     -0.001992      0.003416
      6.17715      4.33740      6.40869        -0.000372      0.000779      0.000247
      3.09161      2.32700      5.88715         0.000262     -0.003481      0.002678
      5.98991     -0.49137      6.49584        -0.000270      0.000426     -0.002780
      3.03238      7.18605      6.44025        -0.001993     -0.000241      0.000426
      0.34329      4.16156      0.74900        -0.000606     -0.000170     -0.001427
      3.35714      2.19726     12.12873        -0.001686     -0.000318      0.003313
      0.93125     -2.74820     11.78644         0.000269     -0.000310     -0.000280
      4.65314      9.20626      0.47625         0.000435     -0.001201     -0.000209
     -0.17608      3.64101     10.88725         0.000928     -0.000276     -0.000843
      3.69789      2.62912      1.85534         0.001300     -0.000838     -0.000291
      1.34020      7.83755      1.79583        -0.001201      0.000867      0.001707
      4.40362     -1.18430     10.83502        -0.001483     -0.000660     -0.000250
      2.00965      5.07860      3.74291         0.000998     -0.000844     -0.000045
      4.72933      1.68735      8.86929         0.000040      0.000101      0.000270
      5.95494      6.86235      8.74483        -0.000160     -0.000507     -0.000879
      3.74264     -0.45818      3.81385        -0.000306      0.000995     -0.000311
      2.22479     -1.18033      8.00579         0.002819     -0.002838      0.006309
      1.15094      0.88715      6.26496         0.000890      0.001548     -0.001409
      6.44291      2.65312      4.64570        -0.001725      0.004528     -0.005606
      1.33056      4.35473      7.79837        -0.002763      0.001776      0.002698
 -----------------------------------------------------------------------------------
    total drift:                                0.000156      0.000989     -0.003681
```

The levels, in eV, are:

```
on the mesh  k = 0.3333 0.0000 0.0000  highest filled 0.8610  lowest empty 3.7496
on the mesh  k = 0.0000 0.0000 0.0000  highest filled 0.7210  lowest empty 3.3411
at an edge   k = 0.5000 0.0000 0.0000  highest filled 0.9000  lowest empty 3.8636
at an edge   k = 0.0000 0.0000 0.0000  highest filled 0.7209  lowest empty 3.3411
```

The gap is 3.3411 − 0.9000 = 2.4411 eV.

At a misfit of +3.0% the points were:

```
point 1
DAV:  16    -0.523174773830E+03    0.69316E-06   -0.10635E-05  2016   0.177E-02
   1 F= -.52317477E+03 E0= -.52317477E+03  d E =-.120080E-70
  in kB      -9.92385    -7.00275     0.49918    -0.97388    -0.00784     0.01564
  largest force 21.6 meV/Å
point 2
DAV:  14    -0.523176929702E+03    0.11093E-05   -0.35213E-06  1904   0.187E-02
   1 F= -.52317693E+03 E0= -.52317693E+03  d E =-.565337E-67
  in kB     -10.21084    -7.33667    -0.43255    -0.91954    -0.01122    -0.00425
  largest force 7.6 meV/Å
point 3
DAV:  10    -0.523176904004E+03   -0.31810E-06   -0.68279E-07  1608   0.778E-03
   1 F= -.52317690E+03 E0= -.52317690E+03  d E =-.587162E-64
  in kB     -10.09549    -7.11769    -0.46169    -0.97231     0.06601     0.03833
  largest force 20.1 meV/Å
point 4
DAV:  10    -0.523176974099E+03   -0.93271E-07   -0.86342E-06  2496   0.984E-03
   1 F= -.52317697E+03 E0= -.52317697E+03  d E =-.187897E-62
  in kB     -10.15772    -7.25698    -0.53412    -0.93379     0.04266     0.02899
  largest force 13.2 meV/Å
point 5
DAV:   6    -0.523176875443E+03   -0.23569E-06   -0.74959E-06  2296   0.151E-02
   1 F= -.52317688E+03 E0= -.52317688E+03  d E =-.113397E-61
  in kB     -10.09538    -7.15263    -0.45109    -0.94518    -0.01525     0.00571
  largest force 11.8 meV/Å
point 6
DAV:   8    -0.523176941972E+03   -0.55276E-06   -0.44522E-06  2016   0.113E-02
   1 F= -.52317694E+03 E0= -.52317694E+03  d E =-.288469E-61
  in kB     -10.13513    -7.24023    -0.50025    -0.93694     0.08081     0.04261
  largest force 3.8 meV/Å
```

The last point's cell, positions and forces are:

```
  volume of cell :      865.35
      direct lattice vectors                 reciprocal lattice vectors
     6.952073286  0.000953800  0.028519857     0.143824133  0.000997221  0.004317586
    -0.070859780 10.113839910  0.024461354    -0.000133552  0.098802733  0.029250786
    -0.343907106 -3.640998319 12.296922733    -0.000333301 -0.000198854  0.081252958

 POSITION                                       TOTAL-FORCE (eV/Angst)
 -----------------------------------------------------------------------------------
      6.00287      6.97874      0.86907         0.000099      0.000237      0.000123
      2.24347     -0.40721     11.90756         0.000263     -0.000340     -0.000052
      2.10751      4.57499     11.79012        -0.000073     -0.000016      0.000148
      6.00572      1.90603      0.62250        -0.000026     -0.000368      0.000155
      5.24901      6.48336      3.22216         0.000495      0.000482     -0.000035
      1.35577      0.42492      9.54646        -0.000010      0.001215      0.001149
      3.12516      4.85493      9.30671         0.000718     -0.001766      0.000677
      0.02826      1.01323      2.84938        -0.000147      0.000426     -0.001094
      6.27912      4.37789      6.33590         0.000470     -0.000020     -0.000263
      3.11229      2.33256      5.82988         0.000538      0.000300     -0.000800
      6.09101     -0.47048      6.43531        -0.000411     -0.000342     -0.000553
      3.06932      7.32656      6.38201        -0.000721     -0.000452     -0.000525
      0.37426      4.21594      0.75606         0.000446      0.000525      0.000823
      3.44259      2.23578     12.01982         0.000529     -0.000494     -0.000115
      0.94185     -2.75951     11.62695        -0.000458      0.000727      0.000173
      4.69917      9.33839      0.45311        -0.000135     -0.000214     -0.000072
     -0.14710      3.70795     10.75856        -0.000108     -0.000675      0.000318
      3.77529      2.65711      1.84541         0.000161      0.000979      0.000101
      1.35175      7.95745      1.80395         0.000242      0.000146     -0.000477
      4.47511     -1.18094     10.68745        -0.000358     -0.000109      0.000961
      2.09478      5.15254      3.70170         0.001761     -0.000415     -0.001025
      4.82307      1.72453      8.78246         0.000222      0.000167      0.001723
      6.03806      6.96407      8.63012        -0.000559      0.001120     -0.003325
      3.80504     -0.45611      3.77485        -0.001963     -0.001097      0.000707
      2.26160     -1.16573      7.91383         0.000692     -0.002059      0.002458
      1.15899      0.90132      6.19065         0.001146      0.000100      0.000329
      6.55839      2.68245      4.58991        -0.001013     -0.000822      0.000432
      1.33987      4.41537      7.70122        -0.001802      0.002764     -0.001941
 -----------------------------------------------------------------------------------
    total drift:                               -0.000792      0.000158      0.000510
```

The levels, in eV, are:

```
on the mesh  k = 0.3333 0.0000 0.0000  highest filled 0.7642  lowest empty 3.6431
on the mesh  k = 0.0000 0.0000 0.0000  highest filled 0.6344  lowest empty 3.2341
at an edge   k = 0.5000 0.0000 0.0000  highest filled 0.8011  lowest empty 3.7597
at an edge   k = 0.0000 0.0000 0.0000  highest filled 0.6345  lowest empty 3.2341
```

The gap is 3.2341 − 0.8011 = 2.4330 eV.

The stress that the unstrained cell keeps does work on any strain, which would favour one sign. So the strain energy is the energy less V₀ σ₀:ε, where ε is the whole strain of the relaxed cell. Together, the points are:

| misfit (%) | energy (meV/atom) | strain energy (meV/atom) | from the elastic tensor (meV/atom) | mean tension in the plane (GPa) | strain along the normal (%) | space group | gap (eV) |
| --- | --- | --- | --- | --- | --- | --- | --- |
| -3.0 | 6.64 | 6.66 | 6.05 | -1.240 | 2.95 | P1 | 2.446 |
| -1.5 | 1.57 | 1.59 | 1.51 | -0.574 | 1.38 | P1 | 2.445 |
| 0.0 | 0.00 | 0.00 | 0.00 | 0.000 | 0.00 | P1 | 2.446 |
| 1.5 | 1.45 | 1.43 | 1.51 | 0.499 | -1.28 | P1 | 2.441 |
| 3.0 | 5.25 | 5.21 | 6.05 | 0.828 | -2.49 | P1 | 2.433 |

The elastic tensor gives this plane a biaxial modulus M of 36.1 GPa, an energy of M e² per volume, and a strain along the normal of -0.88 e. The strain energies depart from that as the response stops being linear.

A strain can split a band edge or change which band it is, so the gap's slope is given for each side, from the unstrained point and the nearest other. For each 1% by which the misfit rises it is +1 ± 1 meV when squeezed and -3 ± 1 meV when stretched. The error bar is the change when the further point is used instead.

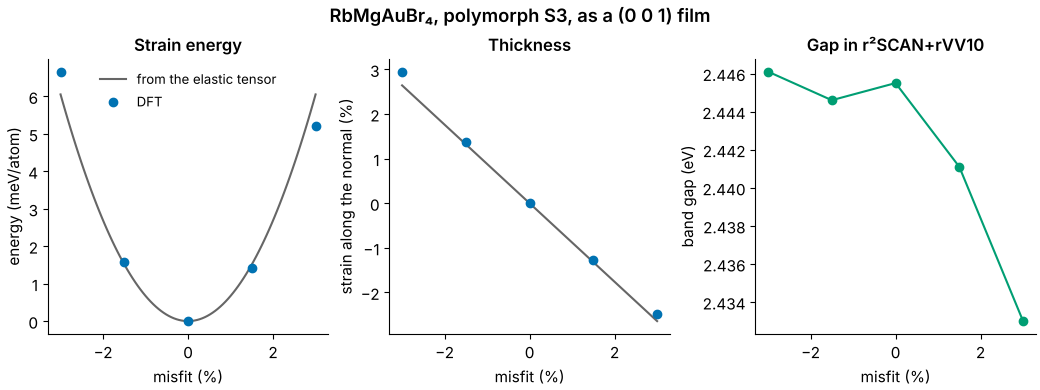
The strain energy of polymorph S3 when its (0 0 1) plane is stretched or squeezed equally in all directions (left), and its strain along the normal (middle) and its gap in DFT (right). The grey lines are what the elastic tensor predicts.

### How far to trust it

The error bars are those of the fits, and leave out the functional's error and the effect of temperature. These runs follow this polymorph alone, in its own cell and symmetry, so they would miss most transitions. These gaps are those of r²SCAN+rVV10, which are usually too small, so their changes mean more than their sizes.

## Ideal strength of RbMgAuBr4, polymorph S3

The ideal strength is the highest stress that a perfect crystal bears before it gives way. A real one fails at its flaws far sooner, but the ideal strength sets the limit, and shows which bonds go first and whether shear or tension is the easier way to fail.

The settings and the unstrained structure are those of the elastic constants: VASP with plane waves up to 600 eV and r²SCAN+rVV10, in a cell of 28 atoms with a 3×2×2 k-mesh. There is no spin polarisation or spin–orbit coupling. A load is applied in steps, each to the last one's relaxed cell. One strain is imposed, and the other five and the atoms relax until those stresses match the unstrained cell's, to forces under 10 meV/Å, or 20 after eight points. A relaxation starts from a guess in the open learned potential PET-OMat, where that stays near the start. That guess could break a bond too soon, so where the stress falls by over 3% straight after its highest, the step is done again without it. A load ends once its stress has fallen by about 2% from its highest, or after twelve steps, or at a step that doesn't settle. So only the first peak is found, which may be a slip or a change of structure rather than a fracture. The first pull is across the most widely spaced planes. The shear slides the most widely spaced planes along their shortest repeat, in one sense only. The cell keeps whatever symmetry the load leaves it, so a weaker way of failing that breaks that symmetry, or needs a larger cell, would be missed. The numbers of k-points and of points in the Fourier grids stay as they were, so along a stretch the k-mesh gets finer and the grids coarser.

For each point the listings have VASP's last cycle, its energy in eV and its stress, and then the largest force. The stress is in kbar, in the order xx, yy, zz, xy, yz, zx, and is positive in compression. In the tables it is multiplied by −0.1 and resolved on the load. It is the true stress, and the strain is the engineering one. Normal stresses first have the finite basis's offset taken off, which is 0.028 GPa, with tension positive, times the unstrained volume over the cell's own. The unstrained cell keeps a stress of 0.017 0.010 0.022 -0.005 -0.003 0.000 GPa, with tension positive and in the order xx, yy, zz, yz, xz, xy. Indices are the conventional cell's, and Cartesian directions refer to the frame that has x along a and y in the plane of a and b. The unstrained cell's last point was:

```
DAV:  14    -0.523323946136E+03   -0.40487E-07   -0.53630E-08  1224   0.222E-03
   1 F= -.52332395E+03 E0= -.52332395E+03  d E =-.472445E-16
  in kB      -0.44808    -0.38555    -0.50169    -0.00179     0.04586     0.03342
```

Gaps are followed on the k-mesh alone, whose points are in the calculated cell's reciprocal vectors, so the true one may be smaller.

The levels, in eV, are:

```
on the mesh  k = 0.3333 0.0000 0.0000  highest filled 0.9648  lowest empty 3.8569
on the mesh  k = 0.0000 0.0000 0.0000  highest filled 0.8157  lowest empty 3.4512
```

The gap is 3.4512 − 0.9648 = 2.4864 eV.

### The pull across (0 0 1)

In Cartesian axes the pull is along (0.00, 0.00, 1.00). Each step adds a strain of 3% to the last cell.

Step 1:

```
point 1
DAV:  17    -0.523271603478E+03    0.21894E-06   -0.10179E-06  1536   0.117E-02
   1 F= -.52327160E+03 E0= -.52327160E+03  d E =-.183937E-19
  in kB      -0.09572    -0.10774    -6.45673    -0.04618     0.04927     0.06718
  largest force 16.0 meV/Å
point 2
DAV:  23    -0.523272410801E+03    0.70372E-06   -0.12113E-06  1416   0.100E-02
   1 F= -.52327241E+03 E0= -.52327241E+03  d E =-.421844E-16
  in kB      -0.41951    -0.38907    -6.60257     0.00362     0.04893     0.05310
  largest force 7.1 meV/Å
```

The last point's cell, positions and forces are:

```
  volume of cell :      847.94
      direct lattice vectors                 reciprocal lattice vectors
     6.719491669  0.006376977 -0.045363035     0.148858308  0.000947245  0.005691844
    -0.060641778  9.707868266 -0.029638222     0.000092979  0.103096102  0.028265593
    -0.474874383 -3.567319919 13.013027465     0.000519127  0.000238112  0.076930287

 POSITION                                       TOTAL-FORCE (eV/Angst)
 -----------------------------------------------------------------------------------
      5.83796      6.57715      0.79621         0.000045     -0.000310     -0.000225
      2.05340     -0.39722     12.52997         0.000454     -0.000674      0.000326
      1.84470      4.42601     12.39492         0.000017      0.000333     -0.000309
      5.76434      1.73205      0.64147        -0.000657      0.000350     -0.000683
      5.07017      6.15515      3.19461        -0.000694     -0.001043     -0.000223
      1.12566      0.24664     10.04240         0.000244     -0.000065     -0.000692
      2.89667      4.65633      9.85632        -0.000075      0.000496     -0.000452
      0.06891      1.00567      3.05102        -0.000070      0.000731     -0.000724
      6.03963      4.29660      6.54454        -0.001223      0.002068     -0.000279
      3.02235      2.28641      6.12913         0.000600     -0.000137     -0.000441
      5.80622     -0.51724      6.71876         0.000280     -0.003043      0.000083
      2.92289      6.94439      6.66256         0.001340      0.000565     -0.001258
      0.33740      4.05864      0.73464         0.000068      0.000219     -0.000361
      3.16516      2.07488     12.55169         0.000210     -0.000061     -0.000049
      0.77648     -2.75628     12.33764        -0.000215     -0.000179     -0.001458
      4.57539      8.96079      0.46838        -0.000571      0.000537      0.000048
     -0.32587      3.46538     11.37709         0.000163      0.000829     -0.001020
      3.60615      2.58431      1.83449        -0.000019      0.000425      0.000428
      1.34739      7.62896      1.75565        -0.000512      0.000392      0.000685
      4.20673     -1.25303     11.34169        -0.000528     -0.000154     -0.000702
      1.92645      4.94473      3.82991        -0.000864     -0.000135      0.001590
      4.50790      1.56938      9.20255         0.000996      0.000003     -0.002076
      5.72304      6.65945      9.08190         0.000376      0.001347     -0.002024
      3.64923     -0.43294      3.93426        -0.000513     -0.000412      0.002491
      2.09296     -1.22976      8.33636        -0.000508     -0.000240      0.002817
      1.09013      0.85270      6.54192        -0.000751      0.003979      0.003430
      6.30122      2.60323      4.77855         0.002168      0.000751     -0.001600
      1.23539      4.24202      8.11699         0.000239     -0.006573      0.002679
 -----------------------------------------------------------------------------------
    total drift:                               -0.002389     -0.001036      0.003913
```

The levels, in eV, are:

```
on the mesh  k = 0.3333 0.0000 0.0000  highest filled 0.8347  lowest empty 3.7386
on the mesh  k = 0.0000 0.0000 0.0000  highest filled 0.6942  lowest empty 3.3488
```

The gap is 3.3488 − 0.8347 = 2.5141 eV.

Step 2:

```
point 1
DAV:  13    -0.523129611675E+03    0.26237E-06   -0.10194E-05  2488   0.378E-02
   1 F= -.52312961E+03 E0= -.52312961E+03  d E =-.236158E-26
  in kB      -0.04812     0.02142   -11.50138     0.01583     0.08120     0.10829
  largest force 11.7 meV/Å
point 2
DAV:  16    -0.523130404973E+03   -0.19349E-06   -0.14521E-06  1360   0.117E-02
   1 F= -.52313040E+03 E0= -.52313040E+03  d E =-.312753E-19
  in kB      -0.36065    -0.31774   -11.73526     0.00277     0.06007     0.07543
  largest force 7.2 meV/Å
```

The last point's cell, positions and forces are:

```
  volume of cell :      860.61
      direct lattice vectors                 reciprocal lattice vectors
     6.690273507  0.008836630 -0.115719096     0.149591715  0.000949619  0.007067796
    -0.056850655  9.610427918 -0.087984196     0.000347770  0.104312696  0.028071833
    -0.611554729 -3.611870343 13.428998928     0.001291326  0.000691620  0.074710540

 POSITION                                       TOTAL-FORCE (eV/Angst)
 -----------------------------------------------------------------------------------
      5.81680      6.49535      0.70976         0.000376     -0.000470     -0.000214
      1.90439     -0.49205     12.88132         0.001023      0.000099      0.000421
      1.68011      4.28820     12.73326         0.000039     -0.000438      0.000440
      5.73941      1.69508      0.60493         0.000098      0.001020     -0.000105
      5.05703      6.09505      3.12554         0.000417      0.001095      0.002212
      0.95877      0.10243     10.34588         0.000847     -0.000502     -0.002853
      2.71011      4.53034     10.13150         0.000631      0.001962      0.000126
      0.07740      0.99730      3.14240        -0.000391      0.000312      0.000434
      6.01154      4.31935      6.54012        -0.000186     -0.001274      0.001554
      2.97443      2.25147      6.31817         0.000962     -0.001997     -0.003210
      5.72037     -0.52111      6.87793        -0.000995     -0.003028     -0.001608
      2.84392      6.85591      6.81696         0.000697      0.000280     -0.000862
      0.34511      4.00428      0.72022         0.000981      0.000477     -0.000641
      3.00848      1.96022     12.85497         0.000294      0.001093     -0.000825
      0.61724     -2.83090     12.73936        -0.000351      0.000761     -0.000869
      4.55329      8.85824      0.40216        -0.000255      0.000422      0.000379
     -0.48569      3.32071     11.73927         0.000678      0.000382     -0.000563
      3.59519      2.56626      1.79133        -0.000384      0.000242      0.000628
      1.36286      7.54035      1.70612        -0.000589      0.000777      0.000307
      4.04328     -1.36110     11.69735         0.000715     -0.000043     -0.001396
      1.92649      4.88870      3.86023        -0.002098     -0.000252      0.000406
      4.32760      1.44600      9.45917         0.001832      0.000368     -0.001333
      5.53028      6.53371      9.27009         0.001647      0.000021     -0.001178
      3.63061     -0.40739      4.00964        -0.000498     -0.000566      0.000557
      1.95726     -1.28859      8.58478        -0.000101     -0.002802      0.001480
      1.03401      0.83662      6.75101        -0.001732      0.004179      0.005573
      6.29088      2.57748      4.82271        -0.001217      0.001091     -0.001006
      1.12680      4.19355      8.30762        -0.002440     -0.003206      0.002146
 -----------------------------------------------------------------------------------
    total drift:                               -0.002732      0.002526      0.002450
```

The levels, in eV, are:

```
on the mesh  k = 0.3333 0.0000 0.0000  highest filled 0.6933  lowest empty 3.6296
on the mesh  k = 0.0000 0.0000 0.0000  highest filled 0.5655  lowest empty 3.2560
```

The gap is 3.2560 − 0.6933 = 2.5627 eV.

Step 3:

```
point 1
DAV:  17    -0.522906478901E+03    0.73880E-07   -0.68357E-06  2392   0.137E-02
   1 F= -.52290648E+03 E0= -.52290648E+03  d E =-.612477E-25
  in kB       0.00832     0.07952   -15.66015    -0.07199     0.12500     0.15338
  largest force 30.8 meV/Å
point 2
DAV:  23    -0.522909076367E+03   -0.54235E-07   -0.11929E-06  1360   0.140E-02
   1 F= -.52290908E+03 E0= -.52290908E+03  d E =-.248084E-21
  in kB      -0.40784    -0.31426   -15.99368     0.05629     0.11362     0.07980
  largest force 8.8 meV/Å
point 3
DAV:  14    -0.522909757950E+03    0.79627E-06   -0.49079E-06  1848   0.146E-02
   1 F= -.52290976E+03 E0= -.52290976E+03  d E =-.183658E-19
  in kB      -0.57321    -0.49897   -16.18846     0.02315     0.07297     0.04069
  largest force 9.7 meV/Å
point 4
DAV:  15    -0.522901354671E+03   -0.23765E-06   -0.69572E-06  2448   0.374E-02
   1 F= -.52290135E+03 E0= -.52290135E+03  d E =-.267394E-11
  in kB      -1.01120    -0.88240   -16.95616     0.00901    -0.32372    -0.03756
  largest force 61.4 meV/Å
point 5
DAV:  17    -0.522910080230E+03   -0.16969E-06   -0.75931E-07  1424   0.110E-02
   1 F= -.52291008E+03 E0= -.52291008E+03  d E =-.941244E-17
  in kB      -0.47409    -0.44490   -16.22131    -0.02069     0.06203     0.01550
  largest force 9.7 meV/Å
point 6
DAV:  10    -0.522910218302E+03   -0.63117E-06   -0.22218E-06  2072   0.706E-03
   1 F= -.52291022E+03 E0= -.52291022E+03  d E =-.245237E-17
  in kB      -0.57453    -0.52690   -16.33061    -0.00066     0.01008    -0.01735
  largest force 6.8 meV/Å
```

The last point's cell, positions and forces are:

```
  volume of cell :      874.91
      direct lattice vectors                 reciprocal lattice vectors
     6.660356089  0.010036451 -0.184599492     0.150371684  0.001000335  0.008336955
    -0.054965761  9.532849046 -0.152423066     0.000615810  0.105350824  0.027946228
    -0.743978980 -3.672159788 13.859587846     0.002009612  0.001171936  0.072570603

 POSITION                                       TOTAL-FORCE (eV/Angst)
 -----------------------------------------------------------------------------------
      5.79666      6.43290      0.62452        -0.000172      0.000034     -0.000240
      1.76629     -0.58887     13.24221        -0.000355      0.000090      0.000297
      1.52187      4.15408     13.09171         0.000340     -0.000102     -0.000587
      5.71949      1.67319      0.55491         0.000371     -0.000356      0.000755
      5.04707      6.05328      3.05705         0.000830      0.001466      0.000738
      0.80066     -0.04108     10.65791         0.001975      0.001037     -0.000008
      2.51969      4.39335     10.40086         0.001360      0.000913     -0.000132
      0.09583      1.00593      3.22882        -0.000669     -0.001420     -0.001892
      5.96428      4.30891      6.56803        -0.002854     -0.002331      0.001394
      2.91053      2.20206      6.51480         0.002497      0.001906     -0.001013
      5.62203     -0.54485      7.04745        -0.000022      0.000172     -0.000957
      2.74771      6.76440      6.99156        -0.000720     -0.000341     -0.000145
      0.35799      3.96531      0.70011        -0.000228      0.000311     -0.000616
      2.85832      1.84864     13.17206         0.000255      0.000639      0.000082
      0.47084     -2.91169     13.15126         0.000906      0.000347      0.000404
      4.53636      8.78140      0.32510         0.000200      0.000085     -0.000427
     -0.63753      3.17625     12.12029         0.000162      0.000819      0.000154
      3.59223      2.56154      1.73950        -0.000100     -0.000453      0.000396
      1.37900      7.47793      1.65861        -0.000383      0.000379     -0.000018
      3.88916     -1.47248     12.05717         0.000571      0.001267     -0.000067
      1.91713      4.84271      3.88114         0.001703      0.002373      0.000087
      4.16185      1.32745      9.71456        -0.001655     -0.001833      0.002428
      5.33946      6.39658      9.46902        -0.001591     -0.001470      0.001786
      3.62660     -0.37333      4.08161        -0.000272      0.001373     -0.000641
      1.81652     -1.36015      8.85024         0.002461      0.000746     -0.000678
      0.96242      0.80574      6.96805         0.001395      0.000050     -0.001868
      6.27849      2.54709      4.87692        -0.005059     -0.004182      0.001743
      1.01193      4.12831      8.50297        -0.000947     -0.001520     -0.000974
 -----------------------------------------------------------------------------------
    total drift:                               -0.004928     -0.004461     -0.001412
```

The levels, in eV, are:

```
on the mesh  k = 0.3333 0.0000 0.0000  highest filled 0.5498  lowest empty 3.5173
on the mesh  k = 0.0000 0.0000 0.0000  highest filled 0.4311  lowest empty 3.1567
```

The gap is 3.1567 − 0.5498 = 2.6069 eV.

Step 4:

```
point 1
DAV:  15    -0.522623223381E+03    0.13344E-05   -0.61463E-06  2456   0.198E-02
   1 F= -.52262322E+03 E0= -.52262322E+03  d E =-.118629E-16
  in kB       0.00777    -0.00720   -19.19505    -0.10520     0.01463     0.12823
  largest force 20.2 meV/Å
point 2
DAV:  21    -0.522624363759E+03    0.18503E-07   -0.53723E-07  1344   0.672E-03
   1 F= -.52262436E+03 E0= -.52262436E+03  d E =-.165822E-15
  in kB      -0.42972    -0.34956   -19.33454    -0.00258     0.05842     0.04442
  largest force 3.5 meV/Å
```

The last point's cell, positions and forces are:

```
  volume of cell :      889.73
      direct lattice vectors                 reciprocal lattice vectors
     6.627889844  0.010786978 -0.284043649     0.151314528  0.001122036  0.010238316
    -0.053732756  9.466623246 -0.243335462     0.001032016  0.106362968  0.028120401
    -0.940828270 -3.776442753 14.318594180     0.003019225  0.001829830  0.070520248

 POSITION                                       TOTAL-FORCE (eV/Angst)
 -----------------------------------------------------------------------------------
      5.77526      6.38556      0.49261         0.000123      0.000207      0.001158
      1.55931     -0.71899     13.60887        -0.000415      0.000687      0.000817
      1.29734      3.98383     13.45775         0.000705      0.000397      0.001024
      5.70046      1.66447      0.46002        -0.000169      0.000110     -0.000749
      5.04462      6.03321      2.94185        -0.001672      0.000122      0.001801
      0.55729     -0.22114     10.99276        -0.000363     -0.001275     -0.001727
      2.25960      4.20385     10.65186        -0.000806     -0.001301     -0.000870
      0.14539      1.03559      3.29228         0.002118      0.001152      0.000105
      5.85007      4.26452      6.56188         0.001888      0.001355      0.000611
      2.80061      2.12796      6.70868        -0.001524     -0.001306     -0.001155
      5.48395     -0.60425      7.18194        -0.001093     -0.000295      0.000866
      2.61117      6.63540      7.21014         0.001198      0.001847     -0.000795
      0.37318      3.94090      0.66221         0.001160     -0.000302      0.000502
      2.64114      1.70394     13.48717         0.001561      0.000425     -0.001854
      0.26391     -3.03269     13.58719        -0.001091      0.001577     -0.002052
      4.52286      8.72311      0.19508        -0.000655      0.000556      0.002239
     -0.85841      3.00284     12.50911        -0.000601     -0.000835     -0.000055
      3.59999      2.57141      1.65866         0.000117      0.001279      0.000614
      1.40017      7.43156      1.58654         0.000477      0.000813      0.001252
      3.66042     -1.62024     12.41412        -0.000446     -0.001586     -0.001094
      1.90969      4.81154      3.87379        -0.001922      0.001634      0.001947
      3.93023      1.16068      9.94394         0.001092      0.001574     -0.001737
      5.10116      6.17777      9.69810        -0.000337     -0.002455     -0.002369
      3.64749     -0.30686      4.10526         0.001075     -0.000176      0.000699
      1.60438     -1.47428      9.15465        -0.001919      0.000354      0.000853
      0.84588      0.74669      7.17459        -0.001210      0.000843      0.000293
      6.25861      2.51962      4.87984         0.001372     -0.002652      0.001415
      0.83739      4.02789      8.67859         0.001337     -0.002748     -0.001736
 -----------------------------------------------------------------------------------
    total drift:                               -0.000298      0.000634     -0.002104
```

The levels, in eV, are:

```
on the mesh  k = 0.3333 0.5000 0.0000  highest filled 0.4047  lowest empty 3.5642
on the mesh  k = 0.0000 0.0000 0.0000  highest filled 0.2891  lowest empty 3.0809
```

The gap is 3.0809 − 0.4047 = 2.6762 eV.

Step 5:

```
point 1
DAV:  14    -0.522187398844E+03    0.37287E-06   -0.12145E-05  2488   0.278E-02
   1 F= -.52218740E+03 E0= -.52218740E+03  d E =-.751891E-95
  in kB      -6.83409    -6.11807   -33.10272     1.10743    -2.21655    -0.39007
  largest force 393.0 meV/Å
point 2
DAV:  13    -0.522289549422E+03   -0.16241E-06   -0.30121E-06  2000   0.139E-02
   1 F= -.52228955E+03 E0= -.52228955E+03  d E =-.380142E-97
  in kB      -0.09131    -0.15824   -19.99795    -0.22447     0.26792    -0.03651
  largest force 67.1 meV/Å
point 3
DAV:  19    -0.522293660017E+03   -0.73276E-07   -0.26020E-06  1664   0.142E-02
   1 F= -.52229366E+03 E0= -.52229366E+03  d E =-.409532E-89
  in kB      -0.09088     0.01566   -21.34549    -0.01981     0.08605    -0.04455
  largest force 24.0 meV/Å
point 4
DAV:  28    -0.522300621491E+03    0.36070E-06   -0.18334E-06  1520   0.961E-03
   1 F= -.52230062E+03 E0= -.52230062E+03  d E =-.183740E-92
  in kB      -0.74692    -0.43557   -22.24449     0.21559    -0.28215     0.15431
  largest force 80.3 meV/Å
point 5
DAV:  18    -0.522315471158E+03    0.56415E-06   -0.60885E-06  2112   0.187E-02
   1 F= -.52231547E+03 E0= -.52231547E+03  d E =-.310107E-15
  in kB      -0.96087    -0.57781   -21.61337     0.35278    -0.52089     0.32188
  largest force 125.8 meV/Å
point 6
DAV:  16    -0.522347660458E+03   -0.89306E-06   -0.92776E-06  2304   0.174E-02
   1 F= -.52234766E+03 E0= -.52234766E+03  d E =-.181884E-23
  in kB      -0.98195    -0.67472   -19.60435     0.23456    -0.49286     0.25238
  largest force 121.6 meV/Å
point 7
DAV:  17    -0.522395891459E+03    0.10665E-05   -0.26953E-06  1704   0.120E-02
   1 F= -.52239589E+03 E0= -.52239589E+03  d E =-.551298E-14
  in kB      -0.93855    -0.70744   -17.70211     0.19756    -0.48410     0.11995
  largest force 118.0 meV/Å
point 8
DAV:  19    -0.522458577688E+03   -0.60380E-06   -0.53223E-06  2256   0.123E-02
   1 F= -.52245858E+03 E0= -.52245858E+03  d E =-.471622E-14
  in kB      -0.75980    -0.51048   -16.09142     0.17368    -0.47404     0.07325
  largest force 170.5 meV/Å
point 9
DAV:  24    -0.522521839066E+03   -0.79512E-07   -0.17654E-06  1576   0.972E-03
   1 F= -.52252184E+03 E0= -.52252184E+03  d E =-.658968E-19
  in kB      -0.71443    -0.64694   -15.14337     0.15143    -0.42707    -0.06969
  largest force 96.2 meV/Å
point 10
DAV:  20    -0.522592366106E+03    0.13732E-05   -0.20607E-06  1608   0.102E-02
   1 F= -.52259237E+03 E0= -.52259237E+03  d E =-.240995E-17
  in kB      -0.94092    -0.60349   -14.73951     0.25694    -0.34146     0.12518
  largest force 133.8 meV/Å
point 11
DAV:  22    -0.522656276612E+03   -0.11676E-05   -0.64221E-06  1896   0.138E-02
   1 F= -.52265628E+03 E0= -.52265628E+03  d E =-.625538E-13
  in kB      -0.74127    -0.31697   -14.63240     0.20332     0.13846    -0.03518
  largest force 110.2 meV/Å
point 12
DAV:  29    -0.522696902865E+03    0.55981E-05   -0.10058E-05  1368   0.499E-02
   1 F= -.52269690E+03 E0= -.52269690E+03  d E =-.819769E-33
  in kB      -1.49973    -0.24230   -14.73141     0.36286     0.10323     0.77379
  largest force 144.0 meV/Å
point 13
DAV:  17    -0.522713297887E+03    0.94104E-07   -0.69378E-07  1480   0.117E-02
   1 F= -.52271330E+03 E0= -.52271330E+03  d E =-.244207E-19
  in kB       1.38816     0.87081   -12.67504    -0.23620     0.74364    -0.14736
  largest force 254.5 meV/Å
point 14
DAV:  23    -0.522663806802E+03   -0.27224E-06   -0.12179E-06  1376   0.854E-03
   1 F= -.52266381E+03 E0= -.52266381E+03  d E =-.412819E-25
  in kB      -0.89755    -0.29529   -13.77607     0.00460     2.18047     0.04831
  largest force 538.1 meV/Å
point 15
DAV:  22    -0.522727030483E+03   -0.48067E-06   -0.14097E-06  1440   0.110E-02
   1 F= -.52272703E+03 E0= -.52272703E+03  d E =-.212660E-26
  in kB      -0.19882    -0.01730   -13.30270    -0.10390     0.27050     0.50466
  largest force 113.8 meV/Å
point 16
DAV:  12    -0.522731066339E+03    0.13000E-05   -0.90229E-07  1560   0.908E-03
   1 F= -.52273107E+03 E0= -.52273107E+03  d E =-.577355E-26
  in kB      -1.22012    -0.99744   -13.96440     0.38549     0.45309     0.15078
  largest force 166.2 meV/Å
point 17
DAV:  25    -0.522724233952E+03    0.99028E-06   -0.77630E-06  1544   0.294E-02
   1 F= -.52272423E+03 E0= -.52272423E+03  d E =-.306393E-25
  in kB      -0.65481    -0.54897   -12.32280     0.42254     0.77032     0.59377
  largest force 170.9 meV/Å
point 18
DAV:  15    -0.522733885678E+03    0.44002E-06   -0.86008E-06  2856   0.163E-02
   1 F= -.52273389E+03 E0= -.52273389E+03  d E =-.782328E-24
  in kB      -0.74056    -0.73788   -12.75433    -0.19722     0.66054     0.52324
  largest force 52.7 meV/Å
```

The last point's cell, positions and forces are:

```
  volume of cell :      890.49
      direct lattice vectors                 reciprocal lattice vectors
     6.559933768  0.056619290 -0.809729280     0.155168018  0.002735839  0.022287478
    -0.006555681  9.491445676 -1.119455272     0.003709716  0.109810867  0.037732244
    -2.087470801 -5.140057592 15.164168486     0.008559450  0.008252589  0.069920509

 POSITION                                       TOTAL-FORCE (eV/Angst)
 -----------------------------------------------------------------------------------
      5.64463      6.26500     -0.49190        -0.000965      0.001019     -0.001124
      0.23671     -2.27229     14.00717         0.002081      0.000453      0.001564
      0.00250      2.40187     13.71629         0.000136      0.003130      0.003491
      5.58650      1.57054     -0.08817         0.000610     -0.006280      0.010231
      5.05062      6.12123      2.00236         0.000773      0.001751     -0.000287
     -1.08085     -2.30230     11.57559        -0.016927     -0.010343     -0.002455
      0.74099      2.58039     10.32090        -0.010031      0.000160     -0.013874
      0.30855      1.10622      3.09788        -0.001048      0.000137      0.005602
      5.39243      4.55571      5.42043         0.008685      0.016057      0.004772
      2.66986      2.20026      6.36672        -0.016216     -0.005934      0.020741
      5.47018     -0.56596      6.72831         0.037992      0.035802     -0.007429
      2.29389      6.15314      7.11318         0.006984     -0.014174     -0.027273
      0.30662      3.81723      0.30222         0.001392      0.000502     -0.002634
      1.32487      0.15189     13.46432        -0.002828     -0.008874     -0.001749
     -0.99412     -4.66196     14.48607        -0.000746     -0.008198      0.001972
      4.43490      8.60969     -0.85565        -0.000221     -0.004646     -0.003444
      4.40801      1.43497     12.00534        -0.002270     -0.002466     -0.001301
      3.59839      2.62411      1.17983         0.000050     -0.001782     -0.006855
      1.40222      7.29958      0.99203         0.003821     -0.001402     -0.005089
      2.24618     -3.33556     12.82173        -0.004936     -0.007401     -0.000395
      2.04089      4.86986      3.47604         0.003129     -0.003511     -0.005890
      2.94631     -0.19193      9.34277         0.000642     -0.005550     -0.005146
      3.78642      4.11975      9.51836        -0.031956     -0.020869     -0.002700
      3.75205     -0.11285      3.71399         0.021508      0.000097      0.016112
      0.52811     -3.02025      9.86940        -0.005390      0.037855      0.019283
      0.62121      0.97259      6.89465        -0.004507      0.012195      0.009731
     -0.49830      2.72822      4.71452         0.019052     -0.000081     -0.009765
     -0.08146      3.56347      8.24033        -0.008812     -0.007647      0.003913
 -----------------------------------------------------------------------------------
    total drift:                                0.007394      0.024978      0.004115
```

The levels, in eV, are:

```
on the mesh  k = 0.3333 0.0000 0.5000  highest filled 0.3855  lowest empty 3.5036
on the mesh  k = 0.0000 0.0000 0.0000  highest filled 0.3791  lowest empty 3.0748
```

The gap is 3.0748 − 0.3855 = 2.6893 eV.

The table follows the longest of each kind of bond that the unstrained crystal has, which are the contacts within 1.2 times an atom's nearest distance and under 1 Å longer than the sum of the covalent radii, or else under 1.1 times that sum, counting only a cation's distances to anions. Together, the steps are:

| strain (%) | stress (GPa) | energy (meV/atom) | volume (Å³/atom) | space group | gap on the mesh (eV) | longest Au–Br (Å) | longest Mg–Br (Å) | longest Rb–Br (Å) |
| --- | --- | --- | --- | --- | --- | --- | --- | --- |
| 0.00 | 0.022 | 0.00 | 29.875 | P1 | 2.486 | 2.456 | 2.834 | 3.984 |
| 3.00 | 0.632 | 1.84 | 30.284 | P1 | 2.514 | 2.461 | 2.794 | 4.105 |
| 6.10 | 1.146 | 6.91 | 30.736 | P1 | 2.563 | 2.462 | 2.809 | 4.429 |
| 9.30 | 1.606 | 14.78 | 31.247 | P1 | 2.607 | 2.462 | 2.880 | 4.695 |
| 12.63 | 1.907 | 24.99 | 31.776 | P1 | 2.676 | 2.459 | 2.974 | 4.976 |
| 16.62 | 1.249 | 21.07 | 31.803 | P1 | 2.689 | 2.469 | 3.479 | 6.626 |

At step 5 the atoms were still moving when the relaxation stopped, with a force of 53 meV/Å, so that row is no relaxed state. In the relaxed steps the other five stresses stay within 0.015 GPa of the unstrained cell's. The first step's rise in stress over its strain is 20.4 GPa, where the elastic tensor, calculated separately, gives 22.2 for a very small one. The work of a step is the mean of stress times volume at its two ends, times its logarithmic strain, summed over the components. Up to step 4 that comes to 24.7 meV per atom, against a rise in energy of 25.0.

The stress was at its highest in the last relaxed step, and the next step did not settle, so that stress, 1.91 GPa at a strain of 12.6%, is only a lower bound on this path's strength.

### The pull along [0 1 0]

In Cartesian axes the pull is along (-0.01, 1.00, 0.00). Each step adds a strain of 3% to the last cell. At step 7 the stress fell when the relaxation started from the guess, so that run is set aside, and from that step on the listings are of runs without one.

Step 1:

```
point 1
DAV:  16    -0.523280610032E+03    0.23867E-06   -0.39465E-06  2088   0.148E-02
   1 F= -.52328061E+03 E0= -.52328061E+03  d E =-.394429E-11
  in kB      -0.14002    -5.45492    -0.23977     0.05868     0.06073     0.00021
  largest force 17.9 meV/Å
point 2
DAV:  20    -0.523281259550E+03    0.45956E-06   -0.15942E-06  1360   0.148E-02
   1 F= -.52328126E+03 E0= -.52328126E+03  d E =-.410660E-93
  in kB      -0.42183    -5.70995    -0.50381     0.05721     0.01609     0.03573
  largest force 7.9 meV/Å
point 3
DAV:   8    -0.523281322808E+03   -0.67880E-06   -0.44434E-06  2008   0.143E-02
   1 F= -.52328132E+03 E0= -.52328132E+03  d E =-.854483E-93
  in kB      -0.45554    -5.62806    -0.52601     0.01644     0.05582     0.05792
  largest force 7.1 meV/Å
```

The last point's cell, positions and forces are:

```
  volume of cell :      844.46
      direct lattice vectors                 reciprocal lattice vectors
     6.691807022  0.004915945  0.048171941     0.149408495  0.000911433  0.003792788
    -0.062140246 10.113940776  0.017427153    -0.000280813  0.098821864  0.028924330
    -0.294250856 -3.650275612 12.468548307    -0.000576844 -0.000141644  0.080146718

 POSITION                                       TOTAL-FORCE (eV/Angst)
 -----------------------------------------------------------------------------------
      5.79710      6.90979      0.89432         0.000132      0.000319     -0.000162
      2.22160     -0.35629     12.07229         0.000096      0.000388      0.000226
      2.06453      4.65637     11.94304         0.000296      0.000038      0.000431
      5.77767      1.84350      0.66093         0.000157      0.000042     -0.000113
      5.04767      6.45462      3.27049         0.000045      0.000645     -0.000237
      1.32814      0.42378      9.67302        -0.003204     -0.002911     -0.000476
      3.11501      4.86778      9.45520        -0.003231      0.000351     -0.002531
      0.07769      1.02926      2.91072         0.002285     -0.000871      0.000212
      6.05792      4.38306      6.44137        -0.003182      0.000067     -0.001715
      3.04459      2.34938      5.91339         0.001209      0.002255     -0.000478
      5.82044     -0.51019      6.53779         0.003468      0.000332     -0.000013
      2.91757      7.28489      6.47173         0.004287     -0.000231     -0.000634
      0.33002      4.22057      0.76007         0.000719      0.001180      0.001137
      3.34071      2.24070     12.16819         0.000280      0.000221     -0.002386
      0.98198     -2.77430     11.78600         0.001018     -0.000066      0.001450
      4.56707      9.35162      0.50749         0.000424      0.000211      0.000242
     -0.10619      3.69877     10.90451        -0.000658      0.000054     -0.001038
      3.60833      2.66721      1.87615         0.001471      0.001616      0.001130
      1.32250      7.96426      1.80774         0.000547     -0.001440      0.000321
      4.38715     -1.18578     10.85973        -0.000320      0.000312     -0.000025
      1.93909      5.16525      3.75007        -0.001348      0.001188      0.002235
      4.68365      1.72442      8.90859        -0.004318     -0.001767     -0.000948
      5.87945      6.96815      8.74161         0.000687      0.000894      0.005532
      3.63512     -0.46449      3.83707         0.001548      0.000521      0.000129
      2.20164     -1.17644      8.03304        -0.000403     -0.000178     -0.001926
      1.12386      0.88311      6.28394         0.003228      0.001483      0.001449
      6.30644      2.68179      4.68541         0.001152     -0.002162     -0.000047
      1.36777      4.40984      7.80995        -0.006385     -0.002492     -0.001766
 -----------------------------------------------------------------------------------
    total drift:                               -0.000264     -0.001405     -0.000720
```

The levels, in eV, are:

```
on the mesh  k = 0.3333 0.0000 0.0000  highest filled 0.9031  lowest empty 3.7872
on the mesh  k = 0.0000 0.0000 0.0000  highest filled 0.7480  lowest empty 3.3662
```

The gap is 3.3662 − 0.9031 = 2.4631 eV.

Step 2:

```
point 1
DAV:  16    -0.523179103873E+03    0.10432E-05   -0.26960E-06  1840   0.134E-02
   1 F= -.52317910E+03 E0= -.52317910E+03  d E =-.870398E-97
  in kB      -0.19935    -7.36728    -0.19625     0.06118     0.02001     0.07679
  largest force 28.4 meV/Å
point 2
DAV:  18    -0.523179972006E+03   -0.19657E-06   -0.22130E-06  1568   0.140E-02
   1 F= -.52317997E+03 E0= -.52317997E+03  d E =-.410639E-83
  in kB      -0.29120    -7.11449    -0.36408     0.06228    -0.01022     0.02739
  largest force 17.7 meV/Å
point 3
DAV:   8    -0.523179758682E+03   -0.11615E-05   -0.79427E-06  2576   0.165E-02
   1 F= -.52317976E+03 E0= -.52317976E+03  d E =-.116746E-78
  in kB      -0.33722    -7.06177    -0.43334    -0.03177    -0.00900    -0.01855
  largest force 19.7 meV/Å
point 4
DAV:   9    -0.523179976000E+03   -0.42097E-06   -0.50455E-06  2280   0.128E-02
   1 F= -.52317998E+03 E0= -.52317998E+03  d E =-.104361E-77
  in kB      -0.63862    -7.35956    -0.69010     0.05659     0.04880     0.02511
  largest force 8.4 meV/Å
point 5
DAV:   6    -0.523180066549E+03    0.22726E-07   -0.54811E-06  2056   0.224E-02
   1 F= -.52318007E+03 E0= -.52318007E+03  d E =-.107050E-77
  in kB      -0.89552    -7.42911    -1.07640     0.11637    -0.13085    -0.13030
  largest force 18.6 meV/Å
point 6
DAV:   8    -0.523180068082E+03   -0.49366E-06   -0.57543E-06  2160   0.128E-02
   1 F= -.52318007E+03 E0= -.52318007E+03  d E =-.472610E-77
  in kB      -0.42734    -7.21096    -0.45037     0.02653     0.07998     0.05284
  largest force 5.8 meV/Å
```

The last point's cell, positions and forces are:

```
  volume of cell :      855.28
      direct lattice vectors                 reciprocal lattice vectors
     6.671338803 -0.005654842  0.086268607     0.149857601  0.001120773  0.002961797
    -0.078586076 10.417222917  0.034228400    -0.000295801  0.095896827  0.029160877
    -0.214969447 -3.738301344 12.291387897    -0.001050970 -0.000274915  0.081255784

 POSITION                                       TOTAL-FORCE (eV/Angst)
 -----------------------------------------------------------------------------------
      5.73566      7.25101      0.95521         0.000294      0.000185      0.000319
      2.25536     -0.44507     11.91409        -0.000085     -0.000257     -0.000327
      2.20286      4.64135     11.79719         0.000230      0.000038      0.000084
      5.80359      1.99130      0.67359        -0.000012     -0.000407     -0.000055
      5.03184      6.71286      3.31922         0.000409      0.000108      0.001367
      1.43246      0.52158      9.57006        -0.000615      0.001378     -0.000026
      3.18731      4.96198      9.30617         0.001187      0.004612      0.001144
      0.06476      1.05152      2.85320         0.001749     -0.000653     -0.001133
      6.06834      4.45884      6.37424        -0.001664     -0.002437      0.002825
      3.04027      2.37778      5.86170         0.000437     -0.000107      0.000785
      5.80222     -0.51413      6.50179        -0.000925     -0.000859     -0.002446
      2.83398      7.54124      6.45295        -0.000050     -0.000127     -0.002372
      0.35371      4.33840      0.78272        -0.000695      0.000686      0.000145
      3.45024      2.31184     12.07972         0.000940     -0.001128     -0.001820
      1.02496     -2.78900     11.59355        -0.001022      0.001078     -0.000005
      4.51465      9.62302      0.50130        -0.000720     -0.001512      0.002404
     -0.01821      3.83146     10.76537         0.000054     -0.000168     -0.000912
      3.60472      2.72461      1.88581         0.000901      0.001934      0.001362
      1.31518      8.21787      1.82457         0.000771     -0.001854      0.000963
      4.45422     -1.18444     10.70232        -0.002310     -0.003968     -0.000847
      1.96129      5.33352      3.70792        -0.000449     -0.000557      0.002016
      4.76098      1.78411      8.83295         0.001395     -0.000357      0.001447
      5.90173      7.17043      8.61097         0.000676      0.001270     -0.005569
      3.61399     -0.47175      3.81665        -0.002012      0.001005     -0.000420
      2.21983     -1.14461      7.95246        -0.000671     -0.000624      0.000630
      1.12041      0.90163      6.20986        -0.000822      0.000029     -0.000164
      6.32126      2.72064      4.65500        -0.000380      0.001130     -0.000179
      1.40187      4.51850      7.69676         0.003386      0.001563      0.000785
 -----------------------------------------------------------------------------------
    total drift:                               -0.001341      0.001363      0.001656
```

The levels, in eV, are:

```
on the mesh  k = 0.3333 0.0000 0.0000  highest filled 0.8390  lowest empty 3.7048
on the mesh  k = 0.0000 0.0000 0.0000  highest filled 0.6821  lowest empty 3.2695
```

The gap is 3.2695 − 0.8390 = 2.4305 eV.

Step 3:

```
point 1
DAV:  15    -0.523072545201E+03   -0.28029E-06   -0.83647E-07  1552   0.983E-03
   1 F= -.52307255E+03 E0= -.52307255E+03  d E =-.454801E-67
  in kB      -0.08907    -7.13130    -0.04665     0.07178     0.09161     0.06894
  largest force 19.5 meV/Å
point 2
DAV:  31    -0.523073310940E+03    0.13028E-05   -0.38867E-06  1736   0.164E-02
   1 F= -.52307331E+03 E0= -.52307331E+03  d E =-.179903E-51
  in kB      -0.48977    -7.29640    -0.56616     0.05428    -0.00100     0.03282
  largest force 10.9 meV/Å
point 3
DAV:   9    -0.523073235226E+03   -0.93897E-06   -0.73775E-06  2496   0.139E-02
   1 F= -.52307324E+03 E0= -.52307324E+03  d E =-.595864E-51
  in kB      -0.42346    -7.17200    -0.48588     0.04245     0.03005     0.02045
  largest force 7.1 meV/Å
```

The last point's cell, positions and forces are:

```
  volume of cell :      867.30
      direct lattice vectors                 reciprocal lattice vectors
     6.668469358 -0.021316939  0.122049621     0.149924586  0.001434984  0.002155515
    -0.103548642 10.729591530  0.059242606    -0.000240215  0.093035688  0.029374150
    -0.137370180 -3.819956270 12.097686737    -0.001511364 -0.000470075  0.082494839

 POSITION                                       TOTAL-FORCE (eV/Angst)
 -----------------------------------------------------------------------------------
      5.69334      7.59557      1.03245        -0.000810      0.000331     -0.000590
      2.30228     -0.52115     11.73424        -0.000226     -0.000811     -0.001058
      2.32116      4.65484     11.64292         0.000206      0.000276      0.000183
      5.82659      2.13193      0.68934        -0.000227     -0.001367     -0.000899
      5.02994      7.00424      3.39237        -0.000963     -0.001102     -0.000609
      1.54855      0.63295      9.46329        -0.000512     -0.001217     -0.001625
      3.26326      5.04268      9.14582        -0.000344      0.001270     -0.002972
      0.04374      1.06978      2.78548        -0.001746      0.000152      0.001122
      6.10687      4.53703      6.28325         0.001154     -0.000626      0.000605
      3.04461      2.40290      5.81036         0.001448     -0.001224     -0.002196
      5.79559     -0.50850      6.45459        -0.000859      0.000818     -0.000641
      2.72047      7.81162      6.44889         0.000158      0.000152     -0.001770
      0.38441      4.43851      0.81557         0.000791      0.001712     -0.000118
      3.57548      2.40219     12.00214         0.000540     -0.002899     -0.000445
      1.05465     -2.78810     11.36424        -0.001259     -0.002828     -0.000029
      4.45749      9.88358      0.49532         0.000728      0.002763     -0.001294
      0.06428      3.96398     10.62470        -0.000726      0.000293     -0.000207
      3.60195      2.77695      1.89349        -0.000818      0.001213     -0.000504
      1.31091      8.47651      1.85047        -0.000419     -0.000400     -0.000441
      4.52735     -1.18462     10.52810         0.000058     -0.000627     -0.000724
      2.01204      5.51437      3.66022         0.000299     -0.001392      0.003151
      4.85849      1.84595      8.75504         0.000482      0.000738      0.000185
      5.90157      7.38086      8.43680         0.004840      0.001347      0.005003
      3.59419     -0.47365      3.79367        -0.001024     -0.000213     -0.000004
      2.23071     -1.10266      7.86903        -0.000692      0.003983      0.001768
      1.11588      0.92873      6.12952        -0.000850     -0.001020     -0.000620
      6.35900      2.75916      4.60518         0.000543     -0.001833     -0.000417
      1.44250      4.63000      7.56758         0.000230      0.002510      0.005145
 -----------------------------------------------------------------------------------
    total drift:                                0.005766      0.002405     -0.003807
```

The levels, in eV, are:

```
on the mesh  k = 0.3333 0.0000 0.0000  highest filled 0.7764  lowest empty 3.6186
on the mesh  k = 0.0000 0.0000 0.0000  highest filled 0.6234  lowest empty 3.1702
```

The gap is 3.1702 − 0.7764 = 2.3938 eV.

Step 4:

```
point 1
DAV:  16    -0.522956548662E+03    0.26067E-06   -0.31350E-06  1824   0.144E-02
   1 F= -.52295655E+03 E0= -.52295655E+03  d E =-.223074E-47
  in kB      -0.11743    -7.54971    -0.00962     0.03277    -0.01560     0.00317
  largest force 22.7 meV/Å
point 2
DAV:  20    -0.522957909563E+03    0.10630E-05   -0.26107E-06  1680   0.140E-02
   1 F= -.52295791E+03 E0= -.52295791E+03  d E =-.273757E-43
  in kB      -0.50153    -7.97195    -0.45831     0.06952    -0.03123     0.03440
  largest force 11.1 meV/Å
point 3
DAV:  23    -0.522954166533E+03    0.74765E-06   -0.27456E-06  2144   0.119E-02
   1 F= -.52295417E+03 E0= -.52295417E+03  d E =-.515077E-39
  in kB      -0.55161    -8.38496    -0.75646     0.16518     0.05565     0.10481
  largest force 37.4 meV/Å
point 4
DAV:  26    -0.522957962854E+03    0.32109E-05   -0.37583E-05  2224   0.358E-02
   1 F= -.52295796E+03 E0= -.52295796E+03  d E =-.838202E-42
  in kB      -0.41244    -7.90083    -0.45551     0.06235     0.04956     0.04853
  largest force 14.8 meV/Å
point 5
DAV:  15    -0.522957933169E+03   -0.12924E-06   -0.77923E-07  1416   0.798E-03
   1 F= -.52295793E+03 E0= -.52295793E+03  d E =-.252462E-36
  in kB      -0.55285    -8.05925    -0.64289     0.04593     0.06897     0.03474
  largest force 10.7 meV/Å
point 6
DAV:   7    -0.522958092858E+03    0.23763E-07   -0.91939E-06  2832   0.306E-02
   1 F= -.52295809E+03 E0= -.52295809E+03  d E =-.487201E-35
  in kB      -0.60930    -8.08687    -0.80746     0.04374     0.14303     0.09278
  largest force 6.7 meV/Å
point 7
DAV:  11    -0.522953208272E+03    0.84030E-07   -0.11977E-05  3000   0.439E-02
   1 F= -.52295321E+03 E0= -.52295321E+03  d E =-.752569E-32
  in kB       0.18747    -7.42615     0.56953     0.10978    -0.29968    -0.10053
  largest force 59.4 meV/Å
point 8
DAV:  15    -0.522958302737E+03    0.10920E-05   -0.40630E-06  1896   0.104E-02
   1 F= -.52295830E+03 E0= -.52295830E+03  d E =-.321451E-34
  in kB       0.20991    -7.31136     0.25041     0.07102    -0.01316     0.00325
  largest force 6.8 meV/Å
point 9
DAV:   8    -0.522958016793E+03    0.11417E-05   -0.54692E-06  2120   0.253E-02
   1 F= -.52295802E+03 E0= -.52295802E+03  d E =-.527149E-33
  in kB      -0.45574    -7.84360    -0.40505     0.04024     0.00639    -0.00073
  largest force 12.1 meV/Å
```

The last point's cell, positions and forces are:

```
  volume of cell :      878.73
      direct lattice vectors                 reciprocal lattice vectors
     6.660911359 -0.029150336  0.154589244     0.150103944  0.001556957  0.001399337
    -0.115424205 11.051500247  0.084980623    -0.000291956  0.090254803  0.029598766
    -0.070485641 -3.904472381 11.905118085    -0.001947032 -0.000664470  0.083768036

 POSITION                                       TOTAL-FORCE (eV/Angst)
 -----------------------------------------------------------------------------------
      5.67049      7.92018      1.10232         0.000154      0.000441      0.000239
      2.34446     -0.60230     11.54792        -0.000076      0.000747      0.000084
      2.41589      4.75939     11.48991        -0.000378     -0.000243     -0.000175
      5.82581      2.22007      0.70616         0.000191      0.000640     -0.000164
      5.03566      7.30965      3.46671        -0.000043      0.000871     -0.004364
      1.65951      0.71607      9.35883        -0.003081     -0.000217      0.003017
      3.34202      5.16306      8.98562         0.001427      0.000620      0.002337
      0.01620      1.08573      2.73562         0.002074     -0.001219     -0.004993
      6.15553      4.64146      6.18337        -0.002962     -0.000639      0.001228
      3.04506      2.42954      5.76400         0.002997      0.001636      0.000083
      5.77919     -0.48788      6.41533         0.000410     -0.000241     -0.001824
      2.62199      8.09648      6.43222         0.003751     -0.002274     -0.001466
      0.40100      4.50287      0.84065        -0.001120     -0.001080     -0.000722
      3.67276      2.54251     11.92139        -0.001715      0.000929     -0.002073
      1.09015     -2.82487     11.13706         0.000651      0.000687      0.002691
      4.43393     10.16436      0.49650        -0.000957      0.001033      0.003013
      0.15085      4.08991     10.48417        -0.001102      0.000836      0.000453
      3.58857      2.83212      1.89791         0.001026      0.000313     -0.001325
      1.31386      8.75763      1.87903        -0.000503      0.002544     -0.002537
      4.59456     -1.19415     10.35374        -0.001344     -0.000802      0.002727
      2.07091      5.71393      3.58958        -0.000251     -0.000762     -0.000540
      4.94326      1.92202      8.68631        -0.002127      0.000048      0.000004
      5.90217      7.61838      8.25931         0.001580     -0.000516     -0.004832
      3.57009     -0.47413      3.77596         0.001586      0.001955     -0.002675
      2.24303     -1.06767      7.77485        -0.003805      0.000659      0.002722
      1.10657      0.95942      6.05400        -0.002089      0.001384     -0.000834
      6.38474      2.81213      4.55848         0.007272     -0.004089      0.008838
      1.49635      4.76786      7.43438        -0.001566     -0.003260      0.001089
 -----------------------------------------------------------------------------------
    total drift:                               -0.005839      0.004368     -0.008634
```

The levels, in eV, are:

```
on the mesh  k = 0.3333 0.0000 0.0000  highest filled 0.7233  lowest empty 3.5376
on the mesh  k = 0.0000 0.0000 0.0000  highest filled 0.5733  lowest empty 3.0762
```

The gap is 3.0762 − 0.7233 = 2.3529 eV.

Step 5:

```
point 1
DAV:  15    -0.522825162059E+03   -0.57396E-06   -0.78172E-06  2224   0.255E-02
   1 F= -.52282516E+03 E0= -.52282516E+03  d E =-.433475E-36
  in kB      -0.11919    -8.59610     0.00379     0.00334    -0.00388    -0.03841
  largest force 19.0 meV/Å
point 2
DAV:  25    -0.522826377490E+03   -0.65386E-06   -0.49339E-06  2024   0.134E-02
   1 F= -.52282638E+03 E0= -.52282638E+03  d E =-.218475E-30
  in kB      -0.43588    -8.96540    -0.46327     0.07632     0.01050     0.04380
  largest force 4.9 meV/Å
point 3
DAV:  10    -0.522826470809E+03    0.13177E-05   -0.14436E-06  1680   0.129E-02
   1 F= -.52282647E+03 E0= -.52282647E+03  d E =-.186166E-29
  in kB      -0.19981    -8.74423    -0.22769     0.08757     0.03007     0.04572
  largest force 11.2 meV/Å
point 4
DAV:  10    -0.522826415714E+03   -0.27040E-06   -0.53936E-07  1464   0.646E-03
   1 F= -.52282642E+03 E0= -.52282642E+03  d E =-.106670E-27
  in kB      -0.44144    -8.93095    -0.46461     0.06810     0.03449     0.04308
  largest force 19.6 meV/Å
point 5
DAV:   6    -0.522826403813E+03   -0.89295E-06   -0.71203E-06  2240   0.137E-02
   1 F= -.52282640E+03 E0= -.52282640E+03  d E =-.110894E-26
  in kB      -0.40545    -8.87482    -0.39170     0.07546     0.05809     0.03518
  largest force 9.2 meV/Å
```

The last point's cell, positions and forces are:

```
  volume of cell :      891.55
      direct lattice vectors                 reciprocal lattice vectors
     6.642437149 -0.029123091  0.170344843     0.150527615  0.001485884  0.001015891
    -0.112813348 11.382979145  0.066675390    -0.000387378  0.087670350  0.030094034
    -0.039537984 -4.039075790 11.766181810    -0.002177068 -0.000518313  0.084804096

 POSITION                                       TOTAL-FORCE (eV/Angst)
 -----------------------------------------------------------------------------------
      5.65407      8.22429      1.12043        -0.000474     -0.001603     -0.001997
      2.35146     -0.72153     11.40308         0.001125      0.002601      0.000805
      2.46260      4.86649     11.35023         0.000717     -0.001358     -0.000861
      5.81099      2.28678      0.70611         0.000039      0.000912      0.001914
      5.04758      7.59494      3.49057         0.001238      0.000215      0.001684
      1.71156      0.71793      9.28425         0.001891      0.000931      0.003692
      3.38541      5.28425      8.84717         0.000083     -0.001238      0.001331
      0.01141      1.09778      2.69059        -0.001647      0.000001     -0.009085
      6.18128      4.73647      6.07070         0.001208     -0.000169     -0.000127
      3.05030      2.45037      5.73828        -0.003462      0.000076     -0.001283
      5.76637     -0.47504      6.36586        -0.002101      0.000488      0.002669
      2.56100      8.37392      6.36501         0.003608     -0.006393     -0.004057
      0.40305      4.55535      0.85190        -0.001123     -0.000824      0.000640
      3.70504      2.66036     11.83830         0.001091      0.000532      0.000338
      1.09531     -2.91797     10.95934         0.002873      0.000609      0.000970
      4.42880     10.44638      0.47069        -0.000330      0.000209      0.000305
      0.20536      4.15102     10.36336         0.000496      0.001113     -0.001990
      3.57326      2.89286      1.89239        -0.001072     -0.001311     -0.000815
      1.31665      9.06703      1.86972         0.000523      0.001170     -0.000018
      4.61326     -1.26529     10.21522         0.000052     -0.000201      0.001990
      2.09928      5.94932      3.49309        -0.001360     -0.001357     -0.002517
      4.96898      1.94741      8.63599         0.001557      0.001307     -0.000075
      5.85326      7.86210      8.02686         0.001438     -0.002845     -0.008085
      3.55244     -0.46215      3.75150        -0.002506      0.000635      0.001969
      2.23049     -1.08395      7.69471        -0.004052      0.000748      0.004977
      1.10875      0.98105      6.00178         0.003210     -0.000189     -0.001679
      6.41761      2.85717      4.50589         0.001341      0.004601      0.007471
      1.52734      4.88995      7.31601        -0.004362      0.001340      0.001832
 -----------------------------------------------------------------------------------
    total drift:                               -0.000287      0.004122      0.001251
```

The levels, in eV, are:

```
on the mesh  k = 0.3333 0.0000 0.0000  highest filled 0.6498  lowest empty 3.4692
on the mesh  k = 0.0000 0.0000 0.0000  highest filled 0.5067  lowest empty 2.9984
```

The gap is 2.9984 − 0.6498 = 2.3486 eV.

Step 6:

```
point 1
DAV:  17    -0.522677246250E+03   -0.22697E-06   -0.30488E-06  1736   0.150E-02
   1 F= -.52267725E+03 E0= -.52267725E+03  d E =-.902789E-35
  in kB      -0.09457    -9.26979    -0.07060     0.04080     0.11063    -0.00882
  largest force 14.2 meV/Å
point 2
DAV:  21    -0.522678211513E+03   -0.75170E-06   -0.10386E-06  1392   0.154E-02
   1 F= -.52267821E+03 E0= -.52267821E+03  d E =-.420887E-24
  in kB      -0.35774    -9.43466    -0.40496     0.06913     0.03520     0.03682
  largest force 6.2 meV/Å
```

The last point's cell, positions and forces are:

```
  volume of cell :      904.01
      direct lattice vectors                 reciprocal lattice vectors
     6.626453823 -0.030249009  0.187685487     0.150900265  0.001436679  0.000585145
    -0.111735286 11.724371679  0.028573916    -0.000482412  0.085212839  0.030765754
    -0.005117919 -4.197197988 11.625026044    -0.002435092 -0.000232645  0.085936244

 POSITION                                       TOTAL-FORCE (eV/Angst)
 -----------------------------------------------------------------------------------
      5.65714      8.48039      1.12765        -0.000281      0.000981     -0.000713
      2.38038     -0.83898     11.26055        -0.001232      0.000126     -0.000558
      2.51545      4.96161     11.20212        -0.000485      0.000076     -0.000916
      5.80695      2.36407      0.70043         0.000362      0.001751      0.000634
      5.11415      7.77500      3.49575        -0.000008     -0.000577     -0.000529
      1.76545      0.68078      9.19647         0.000774      0.000685     -0.001098
      3.41373      5.43656      8.70891        -0.001023      0.001565     -0.002061
      0.00956      1.12439      2.63941         0.000565     -0.000752      0.001649
      6.19117      4.81696      5.97675        -0.001485     -0.000042     -0.000325
      3.03197      2.47110      5.72275         0.000574     -0.000369      0.000802
      5.74554     -0.48202      6.29625         0.000961      0.000573     -0.000493
      2.51845      8.66776      6.21823        -0.003501     -0.000595      0.003994
      0.41193      4.61888      0.86586         0.001157      0.001045      0.000625
      3.72768      2.75164     11.73125        -0.000623      0.002458      0.002014
      1.12064     -3.01546     10.78286        -0.001169     -0.000168     -0.000159
      4.45598     10.69412      0.44983         0.001221      0.000504     -0.004215
      0.27820      4.14424     10.24019         0.002996     -0.005072      0.001812
      3.56967      2.95734      1.88811        -0.000680     -0.000460     -0.000613
      1.31621      9.40888      1.84427        -0.001459      0.003231     -0.002627
      4.64346     -1.36007     10.06947         0.001734     -0.000062     -0.000137
      2.06988      6.24330      3.40444         0.001844     -0.000362      0.002526
      4.99430      1.94925      8.57002        -0.000454     -0.000990     -0.001594
      5.80317      8.11179      7.74327        -0.000934      0.000273      0.000592
      3.52914     -0.40738      3.70637         0.000840     -0.003296      0.000245
      2.22279     -1.12137      7.58775         0.001185     -0.001491     -0.000001
      1.09574      0.98988      5.94142        -0.000468      0.000128      0.002191
      6.43773      2.90328      4.45823        -0.000018      0.001221     -0.002216
      1.54843      5.01780      7.19900        -0.000394     -0.000380      0.001173
 -----------------------------------------------------------------------------------
    total drift:                               -0.000260     -0.003093     -0.001598
```

The levels, in eV, are:

```
on the mesh  k = 0.3333 0.0000 0.0000  highest filled 0.5705  lowest empty 3.4068
on the mesh  k = 0.0000 0.0000 0.0000  highest filled 0.4337  lowest empty 2.9291
```

The gap is 2.9291 − 0.5705 = 2.3586 eV.

Step 7:

```
point 1
DAV:  15    -0.522421162901E+03    0.18250E-06   -0.95764E-07  1552   0.879E-03
   1 F= -.52242116E+03 E0= -.52242116E+03  d E =-.109722E-25
  in kB      -6.19603   -20.95870    -6.55740     0.03421    -2.49002    -0.06037
  largest force 444.2 meV/Å
point 2
DAV:  13    -0.522521550967E+03    0.64269E-06   -0.30545E-06  2048   0.131E-02
   1 F= -.52252155E+03 E0= -.52252155E+03  d E =-.121564E-19
  in kB      -0.09330    -8.57663    -0.15018    -0.07396     0.31344     0.12912
  largest force 59.1 meV/Å
point 3
DAV:   9    -0.522524666096E+03   -0.10407E-05   -0.52369E-06  2176   0.198E-02
   1 F= -.52252467E+03 E0= -.52252467E+03  d E =-.515379E-19
  in kB      -0.35563    -9.72118    -0.37060    -0.01827     0.02359     0.06336
  largest force 17.0 meV/Å
point 4
DAV:  13    -0.522525341694E+03   -0.10387E-06   -0.70606E-07  1392   0.906E-03
   1 F= -.52252534E+03 E0= -.52252534E+03  d E =-.158872E-19
  in kB      -0.41268    -9.54227    -0.52533     0.06452     0.02997     0.01043
  largest force 11.7 meV/Å
point 5
DAV:  33    -0.522515982869E+03    0.10940E-05   -0.26909E-06  1824   0.824E-03
   1 F= -.52251598E+03 E0= -.52251598E+03  d E =-.414090E-26
  in kB      -0.67496    -8.11944    -1.35830     0.13238    -0.14805    -0.03901
  largest force 77.2 meV/Å
point 6
DAV:  24    -0.522525974880E+03    0.38320E-05   -0.44583E-06  1536   0.186E-02
   1 F= -.52252597E+03 E0= -.52252597E+03  d E =-.542562E-32
  in kB      -1.06831    -9.67697    -1.25563     0.18648     0.05836    -0.00696
  largest force 20.5 meV/Å
point 7
DAV:  12    -0.522525581398E+03    0.21539E-06   -0.38137E-06  2040   0.156E-02
   1 F= -.52252558E+03 E0= -.52252558E+03  d E =-.329547E-30
  in kB      -0.16651    -8.32784    -0.28830     0.27607     0.13570    -0.05612
  largest force 51.5 meV/Å
point 8
DAV:  16    -0.522526686621E+03   -0.23623E-06   -0.17335E-06  1496   0.120E-02
   1 F= -.52252669E+03 E0= -.52252669E+03  d E =-.108081E-27
  in kB      -0.21692    -8.65490    -0.42167     0.19714     0.09933    -0.04512
  largest force 27.4 meV/Å
point 9
DAV:  13    -0.522527132173E+03    0.93584E-06   -0.10345E-05  2256   0.158E-02
   1 F= -.52252713E+03 E0= -.52252713E+03  d E =-.289269E-24
  in kB      -0.43467    -9.29335    -0.55726     0.07965     0.00227    -0.00249
  largest force 12.4 meV/Å
```

The last point's cell, positions and forces are:

```
  volume of cell :      917.30
      direct lattice vectors                 reciprocal lattice vectors
     6.624359055 -0.056901750  0.204397543     0.150970037  0.001963360  0.000156507
    -0.157023446 12.075912852 -0.022563095    -0.000262184  0.082865044  0.031565763
     0.044953134 -4.371412895 11.476013060    -0.002689420  0.000127953  0.087197551

 POSITION                                       TOTAL-FORCE (eV/Angst)
 -----------------------------------------------------------------------------------
      5.65230      8.67905      1.13311        -0.000114      0.002658     -0.003487
      2.42607     -0.94491     11.11083        -0.006352     -0.006328     -0.000510
      2.55594      5.01986     11.04414         0.000085     -0.003963      0.004221
      5.80871      2.44346      0.68512         0.006151      0.007402      0.002452
      5.21154      7.83678      3.48212        -0.003856     -0.006255     -0.003440
      1.81570      0.62514      9.08978         0.000213     -0.007385     -0.007147
      3.39575      5.60195      8.56650         0.001367      0.003731      0.003104
     -0.00314      1.16133      2.57105         0.002202      0.004818      0.005289
      6.16661      4.84844      5.89619        -0.002454     -0.004746     -0.001105
      2.99138      2.49596      5.71833        -0.004245     -0.002081      0.003426
      5.73121     -0.53530      6.17816         0.000995      0.004331     -0.000669
      2.47005      8.98277      6.02192        -0.001573      0.011781      0.003466
      0.42452      4.70108      0.88849         0.000209     -0.007834     -0.001263
      3.69204      7.17384      0.12765         0.000497      0.004471      0.000885
      1.15270     -3.09764     10.59380         0.003210      0.004615      0.000183
      4.47831     10.89083      0.42994         0.000208     -0.005900      0.006040
      0.34355      4.08318     10.11387        -0.001597      0.001021      0.010419
      3.57187      3.01789      1.88085         0.000281     -0.000760     -0.005373
      1.28222      9.75115      1.80578         0.002935     -0.005292     -0.006525
      4.68549     -1.46283      9.91148         0.001206     -0.000951     -0.000786
      2.02680      6.52188      3.34689         0.003187      0.002553     -0.002150
      5.02731      1.89308      8.48218        -0.000175      0.001687     -0.001134
      5.74675      8.35165      7.45212        -0.002917      0.001408     -0.006436
      3.47891     -0.27994      3.61901        -0.000847      0.000833     -0.000095
      2.23326     -1.16142      7.45408        -0.003901     -0.001490     -0.004276
      1.06504      0.99254      5.86856         0.003139     -0.001716      0.003757
      6.44153      2.91889      4.40606         0.000890     -0.002650     -0.001045
      1.52620      5.13328      7.08358         0.001260      0.006042      0.002200
 -----------------------------------------------------------------------------------
    total drift:                               -0.002675      0.004581     -0.003496
```

The levels, in eV, are:

```
on the mesh  k = 0.3333 0.0000 0.0000  highest filled 0.4772  lowest empty 3.3468
on the mesh  k = 0.0000 0.0000 0.0000  highest filled 0.3453  lowest empty 2.8665
```

The gap is 2.8665 − 0.4772 = 2.3893 eV.

Step 8:

```
point 1
DAV:  15    -0.522271033676E+03    0.80212E-06   -0.14624E-06  1712   0.123E-02
   1 F= -.52227103E+03 E0= -.52227103E+03  d E =-.578690E-20
  in kB      -6.09497   -20.53941    -6.54984    -0.14374    -2.56817    -0.19663
  largest force 444.9 meV/Å
point 2
DAV:  25    -0.522379123092E+03    0.15805E-05   -0.19902E-05  2064   0.588E-02
   1 F= -.52237912E+03 E0= -.52237912E+03  d E =-.990030E-16
  in kB       0.05675    -7.53098     0.03989    -0.15022     0.34591     0.09952
  largest force 67.4 meV/Å
point 3
DAV:  15    -0.522383428052E+03    0.39137E-07   -0.34251E-06  1904   0.151E-02
   1 F= -.52238343E+03 E0= -.52238343E+03  d E =-.421341E-13
  in kB      -0.53876    -8.84034    -0.56291     0.08109     0.05214     0.04323
  largest force 57.7 meV/Å
point 4
DAV:  16    -0.522381744322E+03    0.23781E-06   -0.80446E-06  1968   0.132E-02
   1 F= -.52238174E+03 E0= -.52238174E+03  d E =-.806344E-14
  in kB      -0.58848    -9.28958    -0.67568     0.10515    -0.05573     0.02807
  largest force 20.9 meV/Å
point 5
DAV:   9    -0.522382155853E+03   -0.75170E-06   -0.68555E-06  2816   0.220E-02
   1 F= -.52238216E+03 E0= -.52238216E+03  d E =-.572482E-15
  in kB      -0.48345    -8.96451    -0.56861     0.09457     0.02265     0.02353
  largest force 19.3 meV/Å
point 6
DAV:  16    -0.522382853401E+03   -0.11231E-05   -0.14504E-06  1496   0.138E-02
   1 F= -.52238285E+03 E0= -.52238285E+03  d E =-.569105E-15
  in kB      -0.21405    -8.05619    -0.22652     0.01468     0.19953     0.05014
  largest force 38.1 meV/Å
point 7
DAV:  15    -0.522384103650E+03   -0.84219E-06   -0.17775E-06  1600   0.113E-02
   1 F= -.52238410E+03 E0= -.52238410E+03  d E =-.623632E-16
  in kB      -0.20319    -7.89186    -0.20173    -0.00856     0.23297     0.03054
  largest force 41.7 meV/Å
point 8
DAV:  17    -0.522384710182E+03   -0.12122E-06   -0.36093E-06  1824   0.104E-02
   1 F= -.52238471E+03 E0= -.52238471E+03  d E =-.890327E-19
  in kB       0.13088    -7.60947     0.11794     0.03330     0.14228     0.02145
  largest force 29.4 meV/Å
point 9
DAV:  27    -0.522384887891E+03   -0.11345E-05   -0.79437E-06  2632   0.136E-02
   1 F= -.52238489E+03 E0= -.52238489E+03  d E =-.189024E-19
  in kB      -0.32525    -9.31478    -0.63905     0.25425    -0.18500     0.03676
  largest force 49.0 meV/Å
point 10
DAV:  11    -0.522386683976E+03    0.11297E-06   -0.25961E-06  2008   0.162E-02
   1 F= -.52238668E+03 E0= -.52238668E+03  d E =-.851702E-20
  in kB      -0.53925    -8.53405    -0.71019     0.03177     0.06048     0.04603
  largest force 9.7 meV/Å
point 11
DAV:  10    -0.522383477080E+03   -0.91449E-06   -0.89548E-06  2352   0.161E-02
   1 F= -.52238348E+03 E0= -.52238348E+03  d E =-.798684E-21
  in kB      -0.52371    -7.75521    -0.47462    -0.10820     0.15495     0.05342
  largest force 37.8 meV/Å
point 12
DAV:  11    -0.522386817803E+03    0.41163E-06   -0.54337E-06  2464   0.126E-02
   1 F= -.52238682E+03 E0= -.52238682E+03  d E =-.111322E-19
  in kB      -0.37896    -8.27812    -0.37355     0.06995     0.11111     0.02284
  largest force 9.2 meV/Å
```

The last point's cell, positions and forces are:

```
  volume of cell :      931.79
      direct lattice vectors                 reciprocal lattice vectors
     6.640131445 -0.099988748  0.209577019     0.150641822  0.002810206 -0.000002430
    -0.232041186 12.438522356 -0.119711728     0.000182806  0.080713683  0.032716398
     0.085851760 -4.592309360 11.329074469    -0.002784798  0.000800897  0.088614215

 POSITION                                       TOTAL-FORCE (eV/Angst)
 -----------------------------------------------------------------------------------
      5.65789      8.84426      1.10489         0.002693     -0.002437      0.000938
      2.45902     -1.11552     10.92606         0.001484      0.003155     -0.000551
      2.57201      5.03205     10.87544        -0.000433      0.001102     -0.000530
      5.82110      2.50655      0.63256        -0.001822     -0.003651     -0.000203
      5.31993      7.82266      3.40603        -0.001981      0.000206     -0.000500
      1.84897      0.50600      8.95454        -0.000110      0.004668      0.006468
      3.28304      5.86434      8.44002        -0.001979     -0.006053     -0.000160
     -0.01843      1.21983      2.48837        -0.001271     -0.003453     -0.004522
      6.08364      4.82491      5.84296        -0.001928      0.004437      0.004737
      2.91844      2.53146      5.73035         0.003515      0.003819      0.000158
      5.72819     -0.61889      6.00126        -0.001113      0.004565      0.000169
      2.42860      9.31311      5.70247         0.000791     -0.005208     -0.005031
      0.44079      4.77111      0.87680         0.000449      0.006017      0.002263
      3.65126      7.39582      0.09324         0.001351     -0.005297      0.002981
      1.16153     -3.23441     10.38083        -0.000236     -0.001334     -0.000747
      4.50047     11.05643      0.42010        -0.002405      0.001487     -0.000597
      0.38931      3.97417      9.97216         0.000187      0.000371      0.000641
      3.58190      3.07019      1.83476         0.001459      0.008934      0.001745
      1.23849     10.05134      1.75304         0.000214     -0.004435      0.002392
      4.71806     -1.62674      9.72027        -0.001431     -0.001468      0.000270
      2.04787      6.68517      3.26243        -0.000466     -0.001667      0.002008
      5.06113      1.75604      8.37136        -0.002276      0.001770      0.000772
      5.69864      8.59491      7.07393         0.001890     -0.005379     -0.001581
      3.41769     -0.13228      3.50407         0.001427     -0.002317     -0.001635
      2.24917     -1.22951      7.26816         0.000213      0.000649      0.004810
      1.02265      0.98403      5.78282         0.005285      0.006624     -0.001898
      6.43102      2.91185      4.35339        -0.001802     -0.000552     -0.007564
      1.42886      5.28442      6.98730        -0.001706     -0.004555     -0.004833
 -----------------------------------------------------------------------------------
    total drift:                                0.002927      0.008405      0.000481
```

The levels, in eV, are:

```
on the mesh  k = 0.3333 0.0000 0.0000  highest filled 0.3576  lowest empty 3.2806
on the mesh  k = 0.0000 0.0000 0.0000  highest filled 0.2334  lowest empty 2.8047
```

The gap is 2.8047 − 0.3576 = 2.4471 eV.

The table follows the longest of each kind of bond that the unstrained crystal has, which are the contacts within 1.2 times an atom's nearest distance and under 1 Å longer than the sum of the covalent radii, or else under 1.1 times that sum, counting only a cation's distances to anions. Together, the steps are:

| strain (%) | stress (GPa) | energy (meV/atom) | volume (Å³/atom) | space group | gap on the mesh (eV) | longest Au–Br (Å) | longest Mg–Br (Å) | longest Rb–Br (Å) |
| --- | --- | --- | --- | --- | --- | --- | --- | --- |
| 0.00 | 0.010 | 0.00 | 29.875 | P1 | 2.486 | 2.456 | 2.834 | 3.984 |
| 3.00 | 0.535 | 1.52 | 30.159 | P1 | 2.463 | 2.458 | 2.952 | 4.006 |
| 6.09 | 0.693 | 5.14 | 30.546 | P1 | 2.430 | 2.458 | 3.245 | 4.095 |
| 9.27 | 0.690 | 8.95 | 30.975 | P1 | 2.394 | 2.458 | 3.568 | 4.225 |
| 12.55 | 0.757 | 13.07 | 31.383 | P1 | 2.353 | 2.457 | 3.764 | 4.376 |
| 15.93 | 0.861 | 17.77 | 31.841 | P1 | 2.349 | 2.458 | 3.952 | 4.611 |
| 19.40 | 0.917 | 23.06 | 32.286 | P1 | 2.359 | 2.459 | 4.130 | 4.940 |
| 22.99 | 0.904 | 28.46 | 32.761 | P1 | 2.389 | 2.458 | 4.281 | 5.331 |
| 26.68 | 0.802 | 33.47 | 33.278 | P1 | 2.447 | 2.453 | 4.526 | 5.806 |

In the relaxed steps the other five stresses stay within 0.010 GPa of the unstrained cell's. The first step's rise in stress over its strain is 17.5 GPa, where the elastic tensor, calculated separately, gives 20.4 for a very small one. The work of a step is the mean of stress times volume at its two ends, times its logarithmic strain, summed over the components. Up to step 6 that comes to 22.6 meV per atom, against a rise in energy of 23.1.

The highest stress is 0.92 GPa, at step 6, so the peak lies at a strain between 15.9 and 23.0%. The curve doesn't bend steadily downwards before it, so the steps set no upper limit, and the strength is at least that. At step 7 the bond that has stretched most in proportion, which need not be the longest, is Mg–Br, from 2.81 Å at rest to 4.28. By the last relaxed step a new bond has formed, Rb–Br, from 4.54 Å at rest to 3.62, so the structure is rearranging and not only stretching. A contact that was no bond at rest counts as a new one once it comes from beyond 1.25 to within 1.15 times its atom's nearest distance at rest, or from beyond 1.5 to within 1.2, if it is then under 1 Å longer than the sum of the covalent radii.

### The pull along [1 0 0]

In Cartesian axes the pull is along (1.00, 0.00, 0.00). Each step adds a strain of 3% to the last cell. At step 5 the stress fell when the relaxation started from the guess, so that run is set aside, and from that step on the listings are of runs without one.

Step 1:

```
point 1
DAV:  15    -0.523265709334E+03    0.13675E-05   -0.10268E-05  1904   0.187E-02
   1 F= -.52326571E+03 E0= -.52326571E+03  d E =-.635980E-19
  in kB      -7.22156     0.11366    -0.05218     0.00992    -0.00667     0.08685
  largest force 11.4 meV/Å
point 2
DAV:  23    -0.523265990939E+03   -0.30491E-05   -0.20423E-05  1960   0.499E-02
   1 F= -.52326599E+03 E0= -.52326599E+03  d E =-.654800E-15
  in kB      -7.32657    -0.17708    -0.35468    -0.00725     0.00354     0.01709
  largest force 10.2 meV/Å
point 3
DAV:   8    -0.523265543882E+03    0.62883E-06   -0.27975E-06  1856   0.228E-02
   1 F= -.52326554E+03 E0= -.52326554E+03  d E =-.251708E-12
  in kB      -7.52496    -0.00681    -0.54566    -0.04314    -0.18281     0.07953
  largest force 31.7 meV/Å
point 4
DAV:   9    -0.523265898912E+03    0.84365E-08   -0.72082E-07  1528   0.113E-02
   1 F= -.52326590E+03 E0= -.52326590E+03  d E =-.276056E-97
  in kB      -7.77535    -0.69830    -0.78328    -0.01302     0.08103     0.02309
  largest force 12.2 meV/Å
point 5
DAV:   8    -0.523265939431E+03   -0.74724E-06   -0.42856E-07  1392   0.645E-03
   1 F= -.52326594E+03 E0= -.52326594E+03  d E =-.408571E-96
  in kB      -7.82180    -0.71545    -0.83973     0.00180     0.07389     0.03962
  largest force 5.6 meV/Å
point 6
DAV:  14    -0.523265987048E+03    0.60884E-06   -0.59087E-07  1344   0.801E-03
   1 F= -.52326599E+03 E0= -.52326599E+03  d E =-.162411E-96
  in kB      -7.44779    -0.22453    -0.25331     0.01292     0.09234     0.01233
  largest force 6.4 meV/Å
point 7
DAV:   7    -0.523266032620E+03    0.93401E-06   -0.47867E-06  2232   0.313E-02
   1 F= -.52326603E+03 E0= -.52326603E+03  d E =-.112663E-95
  in kB      -7.37014    -0.16067    -0.08860     0.02163     0.08703    -0.01600
  largest force 3.9 meV/Å
point 8
DAV:  10    -0.523265516643E+03    0.13241E-05   -0.10313E-05  2576   0.222E-02
   1 F= -.52326552E+03 E0= -.52326552E+03  d E =-.812376E-94
  in kB      -8.03092    -0.91232    -1.21664    -0.03767    -0.08885     0.05681
  largest force 13.5 meV/Å
point 9
DAV:   8    -0.523265981005E+03   -0.12161E-05   -0.66743E-06  2448   0.408E-02
   1 F= -.52326598E+03 E0= -.52326598E+03  d E =-.136417E-93
  in kB      -8.29347    -1.20515    -1.66788    -0.05743    -0.03320     0.10976
  largest force 9.4 meV/Å
point 10
DAV:   8    -0.523266011274E+03   -0.35560E-06   -0.23211E-06  1472   0.262E-02
   1 F= -.52326601E+03 E0= -.52326601E+03  d E =-.254023E-94
  in kB      -7.46255    -0.26858    -0.40998    -0.01170     0.03394     0.03737
  largest force 4.8 meV/Å
```

The last point's cell, positions and forces are:

```
  volume of cell :      847.07
      direct lattice vectors                 reciprocal lattice vectors
     6.952153880 -0.029527110 -0.015013463     0.143858586  0.001685057  0.005146818
    -0.113922101  9.706426507  0.006371818     0.000499855  0.103011442  0.028869843
    -0.407892484 -3.515847039 12.552072555     0.000171815 -0.000050276  0.079659619

 POSITION                                       TOTAL-FORCE (eV/Angst)
 -----------------------------------------------------------------------------------
      6.01037      6.56462      0.82819         0.000271     -0.000242     -0.000387
      2.18406     -0.37307     12.11872         0.000260     -0.000134     -0.000316
      1.95245      4.44906     11.99515         0.000279     -0.000054     -0.000315
      5.93019      1.73194      0.62683         0.000220     -0.000159     -0.000221
      5.22080      6.13621      3.19477         0.000438     -0.000211      0.000706
      1.24220      0.32327      9.70157         0.000132     -0.000109     -0.000692
      3.01844      4.66806      9.51319        -0.000081      0.000347     -0.000610
      0.02696      0.98353      2.92597         0.000153     -0.000894      0.000719
      6.23496      4.25080      6.41774        -0.000222      0.000004     -0.000356
      3.12024      2.28057      5.91318        -0.000215     -0.000070      0.000438
      6.08203     -0.50809      6.50483         0.000792      0.000790     -0.000914
      3.06441      6.96588      6.45906        -0.000442      0.000052     -0.000353
      0.33323      4.05529      0.73596         0.000621      0.000082     -0.000566
      3.32171      2.10618     12.19073         0.000180     -0.000580      0.000399
      0.87876     -2.70965     11.88915         0.000238     -0.000538      0.000395
      4.68258      8.93436      0.45951         0.000460      0.000004     -0.000394
     -0.27377      3.52281     10.97146         0.000891     -0.000284     -0.000359
      3.72868      2.54165      1.83730         0.000504     -0.000513      0.000181
      1.33258      7.62533      1.78353        -0.000160      0.000033      0.000235
      4.38966     -1.20017     10.91296        -0.000156     -0.000296     -0.000379
      2.03133      4.92008      3.74950        -0.000151      0.000029     -0.000193
      4.72307      1.60857      8.89151        -0.000051      0.000281     -0.000066
      5.95456      6.65625      8.82512         0.000300     -0.000898      0.000450
      3.81238     -0.46087      3.82543         0.000575     -0.000003     -0.000325
      2.22800     -1.19410      8.04518        -0.000085     -0.000961     -0.000799
      1.15515      0.88000      6.30282        -0.002940      0.002457      0.002814
      6.50501      2.58368      4.64256        -0.002185      0.001590      0.000881
      1.27305      4.25382      7.85754         0.000373      0.000280      0.000029
 -----------------------------------------------------------------------------------
    total drift:                               -0.003076      0.006765      0.001590
```

The levels, in eV, are:

```
on the mesh  k = 0.3333 0.0000 0.0000  highest filled 0.8853  lowest empty 3.7909
on the mesh  k = 0.0000 0.0000 0.0000  highest filled 0.7537  lowest empty 3.3927
```

The gap is 3.3927 − 0.8853 = 2.5074 eV.

Step 2:

```
point 1
DAV:  13    -0.523103229378E+03   -0.90182E-06   -0.43416E-06  2336   0.193E-02
   1 F= -.52310323E+03 E0= -.52310323E+03  d E =-.180614E-94
  in kB     -13.21017     0.23349     0.01196    -0.01274    -0.00994     0.06183
  largest force 16.4 meV/Å
point 2
DAV:  26    -0.523103953827E+03   -0.10730E-05   -0.95879E-06  2144   0.151E-02
   1 F= -.52310395E+03 E0= -.52310395E+03  d E =-.710701E-78
  in kB     -14.08311    -0.88977    -0.99479     0.00663     0.02826     0.00457
  largest force 14.8 meV/Å
point 3
DAV:  11    -0.523100909107E+03   -0.28267E-06   -0.20120E-06  1832   0.961E-03
   1 F= -.52310091E+03 E0= -.52310091E+03  d E =-.151079E-75
  in kB     -13.66150    -0.55116    -0.55131     0.01126     0.10831    -0.02417
  largest force 28.5 meV/Å
point 4
DAV:  16    -0.523103779847E+03    0.82901E-06   -0.39172E-06  2040   0.129E-02
   1 F= -.52310378E+03 E0= -.52310378E+03  d E =-.754539E-77
  in kB     -13.44951    -0.21352    -0.30696    -0.00880     0.06424     0.01198
  largest force 4.8 meV/Å
```

The last point's cell, positions and forces are:

```
  volume of cell :      858.53
      direct lattice vectors                 reciprocal lattice vectors
     7.160970778 -0.065332509 -0.036371153     0.139696417  0.002422911  0.005599717
    -0.166326392  9.605130339 -0.006638494     0.001098404  0.104150215  0.029178204
    -0.440008408 -3.494153182 12.488778009     0.000407423  0.000062418  0.080103703

 POSITION                                       TOTAL-FORCE (eV/Angst)
 -----------------------------------------------------------------------------------
      6.17513      6.47227      0.79287         0.000296     -0.000676     -0.000606
      2.21713     -0.41622     12.04200         0.000337     -0.000185     -0.000254
      1.93557      4.36407     11.91944         0.000564      0.000208      0.000151
      6.06264      1.70445      0.60679         0.000576      0.000567     -0.000992
      5.36211      6.04541      3.14237         0.000199      0.000291      0.001566
      1.24944      0.28155      9.64726         0.000208     -0.001536     -0.003084
      2.99522      4.58333      9.44428        -0.000648     -0.001993     -0.001860
     -0.01092      0.96483      2.89115        -0.000275     -0.000596      0.001424
      6.38880      4.17993      6.36282         0.000986     -0.001319     -0.000059
      3.16768      2.22682      5.86320        -0.001924     -0.000958      0.000257
      6.28113     -0.51520      6.46497         0.000635      0.000782     -0.000289
      3.13718      6.88706      6.40656         0.000204     -0.001957     -0.000074
      0.33312      4.00357      0.71777         0.002430     -0.000409     -0.000505
      3.35668      2.04827     12.12389         0.000761      0.000913      0.003560
      0.89013     -2.72000     11.82737        -0.001184      0.000846      0.002449
      4.78579      8.81089      0.40404        -0.000956     -0.001133     -0.001515
     -0.34086      3.45633     10.90719         0.001024      0.000214     -0.000096
      3.83364      2.48421      1.81213        -0.000906     -0.000542     -0.000401
      1.33920      7.53559      1.76864        -0.000318     -0.000687      0.000924
      4.46875     -1.22147     10.83720        -0.000152      0.000646      0.000944
      2.12232      4.83520      3.70407        -0.000701      0.000372      0.001273
      4.78741      1.56034      8.81935         0.002789      0.002457     -0.000764
      6.05244      6.54109      8.78717         0.001316      0.003591     -0.002371
      3.97490     -0.48458      3.79422         0.001141      0.000271      0.000102
      2.27201     -1.20785      7.99013        -0.001809      0.002819      0.002389
      1.16973      0.87461      6.26398        -0.003595     -0.001523      0.002859
      6.69073      2.52838      4.58596         0.000932     -0.002024     -0.000970
      1.22326      4.20077      7.81196        -0.001929      0.001564     -0.004058
 -----------------------------------------------------------------------------------
    total drift:                               -0.006158      0.000422      0.000552
```

The levels, in eV, are:

```
on the mesh  k = 0.3333 0.0000 0.0000  highest filled 0.7988  lowest empty 3.7210
on the mesh  k = 0.0000 0.0000 0.0000  highest filled 0.6840  lowest empty 3.3242
```

The gap is 3.3242 − 0.7988 = 2.5254 eV.

Step 3:

```
point 1
DAV:  15    -0.522859385529E+03   -0.91272E-06   -0.65535E-06  1880   0.187E-02
   1 F= -.52285939E+03 E0= -.52285939E+03  d E =-.273331E-95
  in kB     -17.06162     0.26187     0.16079     0.04772     0.04956     0.07867
  largest force 15.2 meV/Å
point 2
DAV:  15    -0.522860270336E+03    0.70812E-06   -0.33320E-06  1952   0.125E-02
   1 F= -.52286027E+03 E0= -.52286027E+03  d E =-.240265E-72
  in kB     -17.18656    -0.35801    -0.47041    -0.00293     0.03534     0.01345
  largest force 3.6 meV/Å
```

The last point's cell, positions and forces are:

```
  volume of cell :      870.98
      direct lattice vectors                 reciprocal lattice vectors
     7.376324988 -0.113655044 -0.050670964     0.135661348  0.003371067  0.005901887
    -0.235175021  9.506766293 -0.024362118     0.001825384  0.105309038  0.029518284
    -0.454662995 -3.478442327 12.437760477     0.000556255  0.000220005  0.080482188

 POSITION                                       TOTAL-FORCE (eV/Angst)
 -----------------------------------------------------------------------------------
      6.35610      6.37497      0.76675        -0.000088      0.001022      0.000338
      2.27099     -0.47371     11.96176        -0.000180     -0.000350      0.000649
      1.92763      4.27527     11.84863        -0.000530      0.000601      0.000304
      6.13219      1.69392      0.63097        -0.000865     -0.000304      0.000410
      5.50387      5.93460      3.09069         0.000664     -0.000025      0.000546
      1.28608      0.23081      9.58651        -0.001018     -0.000478     -0.000865
      2.98790      4.47366      9.37818        -0.000309     -0.001831     -0.001739
     -0.07428      0.94866      2.85841         0.000993     -0.000118      0.000900
      6.55967      4.10712      6.32198         0.000170     -0.000441      0.000318
      3.21054      2.15646      5.80944         0.000757     -0.000935     -0.000419
      6.47449     -0.52481      6.44956         0.001203      0.001139     -0.000301
      3.20861      6.78600      6.35577        -0.000187     -0.000060      0.000281
      0.31308      3.93743      0.69172         0.000187      0.000522      0.000164
      3.38002      1.97934     12.08576        -0.000103      0.000364     -0.000392
      0.98144     -2.75991     11.75525        -0.001073      0.000272      0.001534
      4.90019      8.68255      0.34484         0.000632     -0.001192     -0.001736
     -0.40113      3.37427     10.85260         0.001773     -0.000524     -0.000468
      3.89483      2.41049      1.80295         0.000786      0.000563     -0.000013
      1.34082      7.45081      1.75704        -0.001211     -0.000368     -0.000770
      4.57649     -1.24218     10.78098        -0.000545      0.000066     -0.000383
      2.19204      4.75288      3.65653        -0.001361     -0.002732      0.001871
      4.84853      1.51899      8.75614         0.000668     -0.000628     -0.000399
      6.19230      6.43977      8.77070        -0.000927     -0.000955      0.000418
      4.15120     -0.53416      3.77419        -0.001366      0.002152     -0.002175
      2.33977     -1.23186      7.92747         0.000556      0.001920      0.002623
      1.17728      0.86431      6.23308        -0.000241      0.002194      0.000041
      6.87981      2.46143      4.54780         0.000960     -0.000514     -0.001283
      1.18422      4.14307      7.77251         0.000657      0.000641      0.000546
 -----------------------------------------------------------------------------------
    total drift:                                0.002691     -0.000952     -0.001777
```

The levels, in eV, are:

```
on the mesh  k = 0.3333 0.0000 0.0000  highest filled 0.6909  lowest empty 3.6391
on the mesh  k = 0.0000 0.0000 0.0000  highest filled 0.5876  lowest empty 3.2415
```

The gap is 3.2415 − 0.6909 = 2.5506 eV.

Step 4:

```
point 1
DAV:  16    -0.522576505024E+03   -0.10646E-05   -0.29870E-06  1736   0.125E-02
   1 F= -.52257651E+03 E0= -.52257651E+03  d E =-.380035E-74
  in kB     -18.07282     0.09514     0.00144     0.07334     0.04835     0.08708
  largest force 19.6 meV/Å
point 2
DAV:  13    -0.522577369812E+03    0.11321E-05   -0.98515E-06  2896   0.154E-02
   1 F= -.52257737E+03 E0= -.52257737E+03  d E =-.196644E-63
  in kB     -17.95446    -0.13436    -0.24840    -0.04023     0.03803    -0.00212
  largest force 14.2 meV/Å
point 3
DAV:  12    -0.522576839299E+03   -0.60625E-06   -0.92328E-06  2648   0.183E-02
   1 F= -.52257684E+03 E0= -.52257684E+03  d E =-.365836E-63
  in kB     -17.42670     0.03037    -0.09295    -0.02263     0.05050    -0.01307
  largest force 13.5 meV/Å
point 4
DAV:  27    -0.522573777597E+03   -0.79986E-06   -0.76579E-06  2800   0.548E-02
   1 F= -.52257378E+03 E0= -.52257378E+03  d E =-.130967E-60
  in kB     -18.34066    -1.55426    -1.62344     0.03063     0.05436    -0.00091
  largest force 33.4 meV/Å
point 5
DAV:  20    -0.522576546927E+03    0.85260E-06   -0.17732E-06  1592   0.157E-02
   1 F= -.52257655E+03 E0= -.52257655E+03  d E =-.357591E-61
  in kB     -18.45979    -1.10128    -1.17911     0.01517     0.05289     0.01801
  largest force 19.2 meV/Å
point 6
DAV:  11    -0.522576863862E+03   -0.10006E-05   -0.21043E-06  1696   0.905E-03
   1 F= -.52257686E+03 E0= -.52257686E+03  d E =-.156442E-60
  in kB     -18.36087    -0.82618    -0.94549     0.03467     0.04555     0.04114
  largest force 11.2 meV/Å
point 7
DAV:  11    -0.522577000462E+03   -0.16183E-06   -0.53117E-07  1480   0.113E-02
   1 F= -.52257700E+03 E0= -.52257700E+03  d E =-.244544E-60
  in kB     -18.46661    -0.65427    -0.82270     0.03297     0.04728     0.05059
  largest force 8.7 meV/Å
point 8
DAV:  12    -0.522576172861E+03    0.87085E-06   -0.70225E-06  2432   0.181E-02
   1 F= -.52257617E+03 E0= -.52257617E+03  d E =-.307921E-62
  in kB     -18.19041     0.04972    -0.10843    -0.09136     0.08860    -0.02900
  largest force 18.1 meV/Å
point 9
DAV:  13    -0.522577179869E+03   -0.62780E-06   -0.57721E-06  2216   0.229E-02
   1 F= -.52257718E+03 E0= -.52257718E+03  d E =-.904867E-61
  in kB     -18.44991    -0.57906    -0.67172    -0.01898     0.03093     0.03009
  largest force 30.8 meV/Å
point 10
DAV:  12    -0.522577048746E+03    0.54403E-06   -0.16066E-06  1440   0.162E-02
   1 F= -.52257705E+03 E0= -.52257705E+03  d E =-.173887E-61
  in kB     -18.16660    -0.18940    -0.25602    -0.04938     0.03393    -0.04038
  largest force 9.5 meV/Å
```

The last point's cell, positions and forces are:

```
  volume of cell :      882.61
      direct lattice vectors                 reciprocal lattice vectors
     7.598396132 -0.155933221 -0.067096072     0.131747874  0.004192248  0.006242163
    -0.296855280  9.405102393 -0.051019788     0.002451741  0.106565337  0.029990225
    -0.476142158 -3.473808181 12.382531875     0.000723992  0.000461798  0.080916321

 POSITION                                       TOTAL-FORCE (eV/Angst)
 -----------------------------------------------------------------------------------
      6.61690      6.31052      0.75785        -0.000366      0.000845      0.001038
      2.33937     -0.53584     11.86509        -0.000638      0.001256      0.000851
      1.92939      4.14899     11.74662        -0.000534     -0.004571      0.003091
      6.19390      1.69904      0.66037         0.000768      0.001309     -0.000208
      5.67140      5.82675      3.02476        -0.001959     -0.001506     -0.003707
      1.29695      0.16142      9.52231        -0.002235      0.002796     -0.000688
      2.98080      4.34013      9.27911         0.001157     -0.001535     -0.001553
     -0.13231      0.94133      2.82326         0.000564     -0.003394     -0.000020
      6.70587      4.02643      6.28884         0.005181     -0.002393      0.007549
      3.23933      2.06992      5.74873        -0.004621     -0.002683      0.001892
      6.65986     -0.53825      6.42722         0.002662      0.004470     -0.002433
      3.26927      6.68502      6.28495        -0.000018      0.002377      0.003899
      0.28000      3.87189      0.66372         0.000066     -0.002079     -0.001794
      3.36931      1.90028     12.03174         0.003680      0.002294      0.005091
      1.11837     -2.81936     11.66767        -0.000970     -0.000434      0.000234
      5.06255      8.55510      0.26561         0.001190     -0.003764     -0.002474
     -0.45542      3.27878     10.78523         0.000827      0.003114      0.001516
      3.95697      2.34077      1.79681        -0.003915      0.002656     -0.000092
      1.37722      7.37905      1.74451         0.000228     -0.000095     -0.003997
      4.67958     -1.26079     10.71513         0.000802     -0.003243     -0.000934
      2.23568      4.66011      3.61065         0.001299      0.003444     -0.000260
      4.91692      1.47101      8.68076        -0.008682     -0.000804     -0.001156
      6.36798      6.34764      8.75632        -0.004666     -0.002084      0.003176
      4.34109     -0.58062      3.74165         0.001655     -0.001444      0.002695
      2.38977     -1.26490      7.86157         0.005964     -0.001470     -0.005478
      1.16719      0.84971      6.20310         0.001894      0.002570     -0.002523
      7.05742      2.39767      4.50884        -0.000014      0.004086      0.003216
      1.12811      4.05659      7.72356         0.000678      0.000282     -0.006929
 -----------------------------------------------------------------------------------
    total drift:                               -0.005843     -0.003716      0.003590
```

The levels, in eV, are:

```
on the mesh  k = 0.3333 0.0000 0.0000  highest filled 0.5916  lowest empty 3.5625
on the mesh  k = 0.0000 0.0000 0.0000  highest filled 0.4983  lowest empty 3.1643
```

The gap is 3.1643 − 0.5916 = 2.5727 eV.

Step 5:

```
point 1
DAV:  14    -0.522178455587E+03   -0.91944E-06   -0.10997E-05  2864   0.141E-02
   1 F= -.52217846E+03 E0= -.52217846E+03  d E =-.361033E-64
  in kB     -30.12652    -6.00312    -6.88099    -1.06916    -0.61522    -0.74723
  largest force 440.5 meV/Å
point 2
DAV:  16    -0.522288007053E+03   -0.26692E-06   -0.66377E-06  2080   0.156E-02
   1 F= -.52228801E+03 E0= -.52228801E+03  d E =-.815035E-44
  in kB     -16.36901    -0.27028    -0.30803     0.15639     0.04188     0.19705
  largest force 74.5 meV/Å
point 3
DAV:  10    -0.522291228059E+03    0.83677E-07   -0.27590E-06  1744   0.150E-02
   1 F= -.52229123E+03 E0= -.52229123E+03  d E =-.957261E-44
  in kB     -17.57848    -0.27315    -0.13159    -0.08527     0.05937    -0.04862
  largest force 54.4 meV/Å
point 4
DAV:  17    -0.522293902333E+03   -0.46442E-06   -0.87996E-06  1840   0.128E-02
   1 F= -.52229390E+03 E0= -.52229390E+03  d E =-.169590E-43
  in kB     -17.15997    -0.35627    -0.48311    -0.10508     0.06038    -0.04835
  largest force 41.2 meV/Å
point 5
DAV:  16    -0.522294783614E+03    0.47419E-06   -0.19606E-06  1440   0.110E-02
   1 F= -.52229478E+03 E0= -.52229478E+03  d E =-.313125E-43
  in kB     -16.26106    -0.43745    -0.54593     0.02352     0.05159    -0.00083
  largest force 16.7 meV/Å
point 6
DAV:  10    -0.522294890826E+03    0.45846E-06   -0.84769E-07  1528   0.729E-03
   1 F= -.52229489E+03 E0= -.52229489E+03  d E =-.551140E-42
  in kB     -15.89565    -0.37214    -0.46238     0.07900     0.05195     0.07700
  largest force 20.5 meV/Å
point 7
DAV:   8    -0.522294931170E+03   -0.10461E-05   -0.10111E-05  2592   0.197E-02
   1 F= -.52229493E+03 E0= -.52229493E+03  d E =-.116681E-42
  in kB     -16.18294    -0.37972    -0.51137     0.06802     0.02907     0.04664
  largest force 4.8 meV/Å
```

The last point's cell, positions and forces are:

```
  volume of cell :      897.82
      direct lattice vectors                 reciprocal lattice vectors
     7.827239625 -0.188375264 -0.085029380     0.127946268  0.004828188  0.006545840
    -0.347121908  9.288131141 -0.065979790     0.002926654  0.107987981  0.030170255
    -0.503859119 -3.448529956 12.392152764     0.000893492  0.000608091  0.080901780

 POSITION                                       TOTAL-FORCE (eV/Angst)
 -----------------------------------------------------------------------------------
      6.89847      6.22625      0.77632         0.001020      0.002506      0.001690
      2.47967     -0.61347     11.80691         0.001123     -0.000550      0.000073
      1.80802      3.98100     11.67951         0.001571      0.001421      0.001625
      6.34580      1.66390      0.68092         0.000826      0.000243     -0.000739
      5.82925      5.70038      2.97281        -0.000158      0.000604      0.001233
      1.35769      0.09263      9.50693        -0.000458      0.001069      0.000926
      2.96345      4.26178      9.28019         0.003251      0.000417      0.003060
     -0.16603      0.95483      2.85969         0.000764     -0.000866      0.000754
      6.90381      4.01990      6.28879         0.000458      0.001103     -0.001454
      3.23915      1.98196      5.71733         0.004395      0.001346     -0.001187
      6.82287     -0.51262      6.48446        -0.002263     -0.000405      0.000733
      3.31115      6.56086      6.22708        -0.000758      0.000649     -0.001360
      0.21852      3.82239      0.65253        -0.000008      0.000788      0.000563
      3.30917      1.84882     12.06654         0.000861      0.001127      0.000205
      1.19461     -2.83821     11.67428        -0.000141     -0.000451      0.000541
      5.33708      8.41210      0.21073         0.000738     -0.000537     -0.000010
     -0.53998      3.17022     10.75655        -0.003169     -0.001595     -0.002564
      4.07309      2.24245      1.76546        -0.000490     -0.000406      0.000129
      1.40356      7.30464      1.73874        -0.000921      0.000303     -0.000289
      4.80833     -1.25948     10.70757        -0.000838      0.000581      0.000655
      2.31585      4.54603      3.52897         0.000380      0.000619     -0.000193
      4.91237      1.45079      8.65078        -0.000711     -0.000333      0.000086
      6.55078      6.26328      8.81776        -0.001850     -0.001102     -0.001082
      4.56128     -0.61963      3.73052        -0.000287      0.000157     -0.000822
      2.44312     -1.30426      7.81775        -0.002206      0.001052      0.000632
      1.13555      0.83830      6.22595        -0.001040     -0.003508     -0.001492
      7.27281      2.38764      4.51988        -0.002553     -0.002201     -0.001565
      1.10423      4.04840      7.72304         0.002464     -0.002030     -0.000146
 -----------------------------------------------------------------------------------
    total drift:                               -0.001323     -0.005587     -0.002131
```

The levels, in eV, are:

```
on the mesh  k = 0.3333 0.0000 0.0000  highest filled 0.4807  lowest empty 3.4784
on the mesh  k = 0.0000 0.0000 0.0000  highest filled 0.4000  lowest empty 3.0783
```

The gap is 3.0783 − 0.4807 = 2.5976 eV.

The table follows the longest of each kind of bond that the unstrained crystal has, which are the contacts within 1.2 times an atom's nearest distance and under 1 Å longer than the sum of the covalent radii, or else under 1.1 times that sum, counting only a cation's distances to anions. Together, the steps are:

| strain (%) | stress (GPa) | energy (meV/atom) | volume (Å³/atom) | space group | gap on the mesh (eV) | longest Au–Br (Å) | longest Mg–Br (Å) | longest Rb–Br (Å) |
| --- | --- | --- | --- | --- | --- | --- | --- | --- |
| 0.00 | 0.016 | 0.00 | 29.875 | P1 | 2.486 | 2.456 | 2.834 | 3.984 |
| 3.00 | 0.718 | 2.07 | 30.252 | P1 | 2.507 | 2.453 | 2.843 | 4.150 |
| 6.09 | 1.317 | 7.86 | 30.662 | P1 | 2.525 | 2.452 | 2.931 | 4.336 |
| 9.28 | 1.691 | 16.56 | 31.106 | P1 | 2.551 | 2.454 | 3.199 | 4.571 |
| 12.57 | 1.790 | 26.67 | 31.522 | P1 | 2.573 | 2.457 | 3.538 | 4.814 |
| 15.96 | 1.592 | 36.75 | 32.065 | P1 | 2.598 | 2.459 | 3.722 | 5.058 |

In the relaxed steps the other five stresses stay within 0.023 GPa of the unstrained cell's. The first step's rise in stress over its strain is 23.4 GPa, where the elastic tensor, calculated separately, gives 25.5 for a very small one. The work of a step is the mean of stress times volume at its two ends, times its logarithmic strain, summed over the components. Up to step 4 that comes to 26.4 meV per atom, against a rise in energy of 26.7.

The highest stress is 1.79 GPa, at step 4, so the peak lies at a strain between 9.3 and 16.0%. If the curve bends downwards, no step rises by more than the one before it, so the peak is at most 2 × 1.691 − 1.317 = 2.07 GPa. The strength is then 1.79 to 2.07 GPa. At step 5 the bond that has stretched most in proportion, which need not be the longest, is Mg–Br, from 2.75 Å at rest to 3.72.

### The shear on (0 0 −1) along [1 0 0]

In Cartesian axes the plane's normal is (0.00, 0.00, -1.00), and the side that it faces slides along (1.00, 0.00, 0.00). Each step adds a strain of 4% to the last cell. Step 5, where the stress falls, started without a guess.

Step 1:

```
point 1
DAV:  16    -0.523295523154E+03    0.10191E-06   -0.10655E-06  1536   0.100E-02
   1 F= -.52329552E+03 E0= -.52329552E+03  d E =-.134270E-12
  in kB      -0.42179    -0.29610    -0.30939     0.00469     0.05664     2.37795
  largest force 14.5 meV/Å
point 2
DAV:  12    -0.523295981921E+03    0.56276E-07   -0.58693E-07  1472   0.768E-03
   1 F= -.52329598E+03 E0= -.52329598E+03  d E =-.152791E-11
  in kB      -0.46346    -0.41444    -0.49037    -0.00693     0.04100     2.51985
  largest force 5.8 meV/Å
```

The last point's cell, positions and forces are:

```
  volume of cell :      839.80
      direct lattice vectors                 reciprocal lattice vectors
     6.764331787  0.001905482  0.007166465     0.147822816  0.001056297  0.010523254
    -0.067521989  9.772798575 -0.032469848    -0.000059499  0.102420535  0.028927489
    -0.879468850 -3.591612752 12.714638578    -0.000083471  0.000260960  0.078717445

 POSITION                                       TOTAL-FORCE (eV/Angst)
 -----------------------------------------------------------------------------------
      5.86586      6.62493      0.82559         0.000024     -0.000821     -0.000212
      1.67685     -0.41164     12.27631        -0.000131     -0.000248      0.000338
      1.47930      4.44204     12.12516        -0.000124      0.000047      0.000233
      5.80686      1.73989      0.66219        -0.000036      0.000216      0.000239
      5.04479      6.21883      3.19653         0.000110      0.000322      0.000746
      0.77074      0.23516      9.83225        -0.000302     -0.001342     -0.000242
      2.60544      4.68152      9.64799        -0.000962      0.000842     -0.000993
      0.03493      0.99104      2.97937         0.001429     -0.000799     -0.001196
      5.79590      4.32113      6.40574        -0.001513     -0.000630     -0.001169
      2.81912      2.28560      5.99963         0.001247     -0.000312     -0.000005
      5.61837     -0.49446      6.61771         0.000347     -0.000369      0.000118
      2.72630      7.01821      6.52397         0.000270      0.000343      0.000289
      0.33297      4.08117      0.72867         0.000280      0.000280      0.000039
      2.79618      2.07682     12.30353         0.000163      0.000057     -0.000036
      0.40675     -2.78309     12.06739         0.000334     -0.000093     -0.000219
      4.60358      9.01434      0.47669        -0.000168      0.000267      0.000211
     -0.69031      3.49712     11.08345         0.000033      0.000920     -0.000250
      3.63319      2.59651      1.86214         0.000687      0.000294     -0.000546
      1.32972      7.66365      1.75655         0.000127     -0.000119      0.000384
      3.84891     -1.27155     11.08730        -0.000283     -0.000592      0.000158
      1.87497      4.96107      3.78970        -0.000038      0.001401      0.002315
      4.20494      1.55899      9.04048         0.000214     -0.000320     -0.001760
      5.45652      6.69867      8.90106        -0.000012     -0.000447     -0.002097
      3.57793     -0.42399      3.86159        -0.000395     -0.000899      0.003846
      1.81961     -1.24101      8.16920        -0.001926      0.000759     -0.002292
      0.87009      0.87230      6.40643        -0.001228      0.003696      0.004227
      6.17923      2.63070      4.67251         0.002881      0.000022     -0.003662
      0.93707      4.27526      7.92391        -0.001027     -0.002478      0.001535
 -----------------------------------------------------------------------------------
    total drift:                               -0.000207      0.000055     -0.000804
```

The levels, in eV, are:

```
on the mesh  k = 0.3333 0.0000 0.0000  highest filled 0.9417  lowest empty 3.8504
on the mesh  k = 0.0000 0.0000 0.0000  highest filled 0.8108  lowest empty 3.4651
```

The gap is 3.4651 − 0.9417 = 2.5234 eV.

Step 2:

```
point 1
DAV:  15    -0.523220274830E+03    0.76408E-06   -0.85451E-06  2120   0.177E-02
   1 F= -.52322027E+03 E0= -.52322027E+03  d E =-.764058E-14
  in kB      -0.36828    -0.23465    -0.30278    -0.00617     0.07711     4.51302
  largest force 8.5 meV/Å
point 2
DAV:   9    -0.523220454375E+03   -0.51701E-06   -0.34831E-06  2024   0.124E-02
   1 F= -.52322045E+03 E0= -.52322045E+03  d E =-.208369E-12
  in kB      -0.12857    -0.03661     0.11546     0.00022     0.07670     4.52413
  largest force 40.2 meV/Å
point 3
DAV:   9    -0.523220362934E+03   -0.13837E-05   -0.83741E-06  2696   0.174E-02
   1 F= -.52322036E+03 E0= -.52322036E+03  d E =-.956541E-12
  in kB      -0.48578    -0.41911    -0.49268     0.00011     0.03704     4.52805
  largest force 14.9 meV/Å
point 4
DAV:  12    -0.523220397154E+03    0.51286E-06   -0.28558E-06  1640   0.273E-02
   1 F= -.52322040E+03 E0= -.52322040E+03  d E =-.151963E-11
  in kB      -0.52158    -0.46007    -0.54861     0.00678     0.02258     4.54564
  largest force 7.7 meV/Å
point 5
DAV:  10    -0.523220250275E+03   -0.65991E-06   -0.60524E-06  2240   0.160E-02
   1 F= -.52322025E+03 E0= -.52322025E+03  d E =-.225697E-11
  in kB      -0.58167    -0.51931    -0.70550    -0.00926     0.02513     4.55953
  largest force 9.6 meV/Å
point 6
DAV:   8    -0.523220399640E+03    0.13734E-05   -0.10202E-05  2512   0.222E-02
   1 F= -.52322040E+03 E0= -.52322040E+03  d E =-.298091E-11
  in kB      -0.60538    -0.53631    -0.68155    -0.01738     0.03954     4.52926
  largest force 4.0 meV/Å
point 7
DAV:  11    -0.523220303955E+03    0.30526E-07   -0.70537E-07  1416   0.969E-03
   1 F= -.52322030E+03 E0= -.52322030E+03  d E =-.121894E-11
  in kB      -0.21039    -0.10162    -0.20041    -0.01433     0.10894     4.51837
  largest force 11.3 meV/Å
point 8
DAV:  10    -0.523220490307E+03    0.28245E-07   -0.17166E-06  1536   0.111E-02
   1 F= -.52322049E+03 E0= -.52322049E+03  d E =-.185423E-11
  in kB      -0.33343    -0.24913    -0.37169    -0.00540     0.05703     4.54877
  largest force 1.2 meV/Å
```

The last point's cell, positions and forces are:

```
  volume of cell :      843.68
      direct lattice vectors                 reciprocal lattice vectors
     6.772561887  0.000630842  0.007168373     0.147637243  0.001177979  0.016306686
    -0.067611771  9.724341150 -0.090334345    -0.000040602  0.103106506  0.029286549
    -1.389391365 -3.648441320 12.842811480    -0.000082691  0.000724578  0.078061466

 POSITION                                       TOTAL-FORCE (eV/Angst)
 -----------------------------------------------------------------------------------
      5.87229      6.58001      0.78286        -0.000020      0.000060     -0.000165
      1.18530     -0.50619     12.38563         0.000023     -0.000118     -0.000042
      0.98301      4.32796     12.20507         0.000109     -0.000041     -0.000193
      5.81838      1.71023      0.66997         0.000065     -0.000002     -0.000259
      5.00905      6.20734      3.14485         0.000033     -0.000207      0.001027
      0.29057      0.08875      9.93189        -0.000277     -0.000044     -0.000154
      2.15859      4.59168      9.73801        -0.000038     -0.000138     -0.000368
      0.01164      0.98095      3.00601         0.000534      0.000264      0.000050
      5.53097      4.33872      6.31780        -0.000702     -0.000852      0.000159
      2.56907      2.24823      6.07677        -0.000171      0.000528     -0.000173
      5.34058     -0.48167      6.69423         0.000302      0.000586     -0.000412
      2.44481      6.98386      6.54304        -0.000577     -0.000155     -0.000284
      0.33853      4.04966      0.70255        -0.000273      0.000399     -0.000272
      2.30402      1.97238     12.37423        -0.000032     -0.000221     -0.000099
     -0.09034     -2.86885     12.21712         0.000208     -0.000277      0.000018
      4.60888      8.95544      0.43969         0.000558      0.000054      0.000710
     -1.17849      3.39187     11.15683         0.000680      0.000184      0.000102
      3.63932      2.59130      1.85730         0.000695     -0.000088      0.000589
      1.32994      7.60021      1.70922        -0.000099      0.000136      0.000604
      3.36295     -1.38503     11.21396        -0.000378      0.000085     -0.000036
      1.81963      4.91497      3.78941        -0.000689     -0.000296     -0.000215
      3.75063      1.43009      9.14929        -0.000396      0.000006     -0.000024
      5.03909      6.60624      8.94668         0.000549     -0.000680      0.000871
      3.48758     -0.39380      3.87172         0.000991     -0.000128     -0.000036
      1.43141     -1.30644      8.25272        -0.000827      0.000439     -0.000548
      0.59475      0.87269      6.49382         0.000217      0.000528     -0.000229
      6.04813      2.62839      4.64593         0.000312      0.000127     -0.000505
      0.55811      4.24072      7.94857        -0.000797     -0.000149     -0.000115
 -----------------------------------------------------------------------------------
    total drift:                               -0.002023      0.000528      0.000514
```

The levels, in eV, are:

```
on the mesh  k = 0.3333 0.0000 0.0000  highest filled 0.8983  lowest empty 3.8349
on the mesh  k = 0.0000 0.0000 0.0000  highest filled 0.7829  lowest empty 3.4679
```

The gap is 3.4679 − 0.8983 = 2.5696 eV.

Step 3:

```
point 1
DAV:  15    -0.523105932786E+03    0.25062E-06   -0.50608E-06  1792   0.136E-02
   1 F= -.52310593E+03 E0= -.52310593E+03  d E =-.272181E-25
  in kB      -0.24605    -0.13805    -0.22153    -0.01442     0.05307     6.04998
  largest force 11.5 meV/Å
point 2
DAV:  10    -0.523106208001E+03   -0.23076E-06   -0.26800E-06  1776   0.133E-02
   1 F= -.52310621E+03 E0= -.52310621E+03  d E =-.928866E-22
  in kB      -0.31862    -0.27079    -0.23346    -0.02299     0.04160     6.10946
  largest force 7.2 meV/Å
point 3
DAV:  10    -0.523106051264E+03   -0.10877E-05   -0.36490E-06  1664   0.194E-02
   1 F= -.52310605E+03 E0= -.52310605E+03  d E =-.157129E-19
  in kB      -0.56949    -0.49658    -0.67091     0.00211     0.03656     6.01641
  largest force 6.1 meV/Å
```

The last point's cell, positions and forces are:

```
  volume of cell :      849.46
      direct lattice vectors                 reciprocal lattice vectors
     6.779112784 -0.001246801  0.007175575     0.147488893  0.001361574  0.021998949
    -0.066222334  9.683846730 -0.155380755    -0.000012323  0.103740700  0.029668123
    -1.904302914 -3.717211003 12.997202389    -0.000081574  0.001239462  0.077282170

 POSITION                                       TOTAL-FORCE (eV/Angst)
 -----------------------------------------------------------------------------------
      5.88866      6.54541      0.73883         0.000797      0.000037     -0.000324
      0.69620     -0.60287     12.51113         0.000836     -0.000183      0.000941
      0.48940      4.21128     12.30505         0.000455      0.000013      0.000555
      5.83916      1.69247      0.66973        -0.000238      0.000131      0.001197
      4.99813      6.19956      3.09444         0.000790      0.000439      0.000553
     -0.18852     -0.05373     10.05148         0.000135     -0.001815     -0.001184
      1.69305      4.48676      9.83768        -0.000203      0.000921     -0.000700
      0.00361      0.99726      3.02893        -0.000264      0.000840      0.003137
      5.24279      4.32109      6.25492         0.000340      0.000006     -0.001695
      2.28633      2.20052      6.17968        -0.000182     -0.002631      0.001593
      5.03079     -0.48574      6.78703        -0.000161     -0.000819     -0.000192
      2.12060      6.93660      6.58389        -0.000144     -0.000152      0.001015
      0.35482      4.02901      0.66982         0.001097     -0.000471     -0.000326
      1.81577      1.86666     12.46929        -0.000054      0.000509     -0.000101
     -0.58401     -2.95911     12.38829         0.000027      0.000449      0.000429
      4.62572      8.91094      0.39039         0.000214     -0.000388      0.000450
     -1.66723      3.28266     11.25561        -0.000332     -0.001857     -0.000542
      3.65369      2.59636      1.84188         0.000592      0.000018     -0.000584
      1.34374      7.55127      1.65859         0.001130      0.000473      0.000773
      2.87984     -1.50012     11.35881         0.000404      0.000499     -0.000832
      1.77623      4.87270      3.78725        -0.000151     -0.000202      0.001541
      3.29274      1.29600      9.27331         0.000815     -0.000195     -0.001199
      4.60805      6.48389      9.01816        -0.000140      0.000399     -0.000698
      3.42626     -0.34846      3.86595         0.000562      0.000138      0.002422
      1.01992     -1.38310      8.36067        -0.002550      0.003826     -0.003983
      0.28905      0.85257      6.58838        -0.003354      0.002399      0.002710
      5.91781      2.62216      4.63166         0.002693     -0.001971     -0.002565
      0.16372      4.18771      7.98309        -0.003112     -0.000415     -0.002391
 -----------------------------------------------------------------------------------
    total drift:                               -0.004043     -0.002229     -0.003893
```

The levels, in eV, are:

```
on the mesh  k = 0.3333 0.0000 0.0000  highest filled 0.8353  lowest empty 3.7974
on the mesh  k = 0.0000 0.0000 0.0000  highest filled 0.7318  lowest empty 3.4454
```

The gap is 3.4454 − 0.8353 = 2.6101 eV.

Step 4:

```
point 1
DAV:  16    -0.522965378585E+03    0.99237E-07   -0.51856E-06  1840   0.137E-02
   1 F= -.52296538E+03 E0= -.52296538E+03  d E =-.567028E-20
  in kB      -0.42954    -0.24710    -0.53048    -0.05166     0.00719     6.78435
  largest force 17.2 meV/Å
point 2
DAV:   9    -0.522965895647E+03    0.25218E-06   -0.45919E-06  2048   0.152E-02
   1 F= -.52296590E+03 E0= -.52296590E+03  d E =-.765096E-18
  in kB      -0.46733    -0.34950    -0.50523    -0.01424     0.06133     6.94103
  largest force 6.1 meV/Å
```

The last point's cell, positions and forces are:

```
  volume of cell :      853.63
      direct lattice vectors                 reciprocal lattice vectors
     6.776080369 -0.004352289  0.007186684     0.147549699  0.001657661  0.027633764
    -0.063877466  9.639795504 -0.237188548     0.000035048  0.104480649  0.030228487
    -2.421819435 -3.806534982 13.159577887    -0.000079948  0.001882256  0.076520027

 POSITION                                       TOTAL-FORCE (eV/Angst)
 -----------------------------------------------------------------------------------
      5.90124      6.51122      0.68941        -0.000243     -0.000270     -0.000361
      0.19958     -0.71230     12.62956         0.000271     -0.000261     -0.000081
     -0.00871      4.07424     12.40105        -0.000116     -0.000793     -0.000101
      5.85074      1.68568      0.66196        -0.000335     -0.000015     -0.000323
      4.99732      6.18887      3.04271         0.001263      0.001466      0.000123
     -0.67862     -0.20462     10.16437        -0.000145     -0.002779     -0.000589
      1.21549      4.34404      9.93405        -0.001751      0.000630     -0.000495
      0.00598      1.03676      3.04314         0.004786      0.002731     -0.001395
      4.94158      4.28051      6.19271        -0.001235     -0.001582      0.000488
      1.98411      2.13877      6.29557        -0.000678      0.000979     -0.000061
      4.70211     -0.52879      6.85870        -0.002593      0.002008      0.000749
      1.77461      6.82651      6.64936         0.000760      0.003334     -0.002774
      0.37211      4.01704      0.62699         0.001047     -0.000175     -0.001989
      1.32153      1.74313     12.56575         0.001073     -0.000303     -0.000661
     -1.08140     -3.06301     12.56338         0.000186      0.000409     -0.000592
      4.64206      8.86935      0.32516        -0.000243      0.001301     -0.000374
     -2.16125      3.15175     11.35386         0.000010     -0.000354      0.002118
      3.65981      2.61081      1.81263         0.002509      0.002201     -0.001299
      1.36170      7.51255      1.59946         0.001405     -0.000410     -0.000915
      2.38673     -1.62998     11.50147         0.000054     -0.002981     -0.000090
      1.73474      4.83999      3.77987        -0.001754      0.000340      0.001541
      2.83690      1.13286      9.38550        -0.001416     -0.000935      0.000291
      4.16087      6.30064      9.10639        -0.000499     -0.000316     -0.001217
      3.39438     -0.28434      3.83853         0.000409      0.001079      0.001389
      0.58428     -1.48419      8.47075        -0.001498     -0.000934      0.001011
     -0.03630      0.80994      6.66944        -0.001074      0.003670      0.003550
      5.78806      2.61754      4.61643         0.000164     -0.002455     -0.000348
     -0.23408      4.10565      8.01026        -0.000356     -0.005585      0.002404
 -----------------------------------------------------------------------------------
    total drift:                               -0.000239      0.003195      0.007149
```

The levels, in eV, are:

```
on the mesh  k = 0.3333 0.0000 0.0000  highest filled 0.7696  lowest empty 3.7731
on the mesh  k = 0.0000 0.0000 0.0000  highest filled 0.6718  lowest empty 3.4322
```

The gap is 3.4322 − 0.7696 = 2.6626 eV.

Step 5:

```
point 1
DAV:  15    -0.522726262781E+03   -0.35400E-06   -0.25987E-06  1904   0.118E-02
   1 F= -.52272626E+03 E0= -.52272626E+03  d E =-.296764E-19
  in kB       0.34570    -1.67978     2.83981     1.18468    -1.40410    15.57469
  largest force 553.6 meV/Å
point 2
DAV:  19    -0.522810437241E+03   -0.12621E-05   -0.92738E-06  2200   0.159E-02
   1 F= -.52281044E+03 E0= -.52281044E+03  d E =-.234971E-11
  in kB       0.04996    -0.16339     0.24744    -0.14110    -0.15741     8.20334
  largest force 31.8 meV/Å
point 3
DAV:  17    -0.522815830066E+03   -0.19238E-06   -0.52424E-06  1992   0.134E-02
   1 F= -.52281583E+03 E0= -.52281583E+03  d E =-.477182E-13
  in kB      -0.60876    -0.46225    -0.61552    -0.08789    -0.08232     7.26091
  largest force 30.0 meV/Å
point 4
DAV:  12    -0.522816637147E+03    0.57659E-06   -0.24340E-06  1920   0.166E-02
   1 F= -.52281664E+03 E0= -.52281664E+03  d E =-.128271E-16
  in kB      -0.55772    -0.29860    -0.78819    -0.04538    -0.08319     6.46661
  largest force 38.6 meV/Å
point 5
DAV:  13    -0.522818355774E+03   -0.43213E-06   -0.42900E-06  2304   0.981E-03
   1 F= -.52281836E+03 E0= -.52281836E+03  d E =-.143476E-17
  in kB      -0.35072    -0.16160    -0.44687    -0.01674    -0.02412     6.62047
  largest force 23.0 meV/Å
point 6
DAV:   5    -0.522820120209E+03    0.30770E-07   -0.64089E-07  1504   0.125E-02
   1 F= -.52282012E+03 E0= -.52282012E+03  d E =-.122822E-28
  in kB      -0.57936    -0.40937    -0.54815     0.25031    -0.03040     6.65894
  largest force 81.6 meV/Å
point 7
DAV:  13    -0.522828130923E+03    0.79748E-06   -0.83156E-06  2728   0.185E-02
   1 F= -.52282813E+03 E0= -.52282813E+03  d E =-.120024E-13
  in kB      -0.49944    -0.28001    -0.51658     0.32295    -0.06360     6.47476
  largest force 81.5 meV/Å
point 8
DAV:  16    -0.522854467743E+03    0.13288E-06   -0.21574E-06  1872   0.167E-02
   1 F= -.52285447E+03 E0= -.52285447E+03  d E =-.158938E-19
  in kB      -0.46748    -0.22730    -0.56290     0.02454    -0.23291     5.75989
  largest force 115.0 meV/Å
point 9
DAV:  26    -0.522885021384E+03   -0.16799E-05   -0.12737E-05  1488   0.316E-02
   1 F= -.52288502E+03 E0= -.52288502E+03  d E =-.122639E-28
  in kB      -0.05596     0.49914    -0.48769    -0.04738    -0.46755     4.95389
  largest force 248.1 meV/Å
point 10
DAV:  16    -0.522923598139E+03    0.17733E-06   -0.29957E-06  2048   0.132E-02
   1 F= -.52292360E+03 E0= -.52292360E+03  d E =-.123404E-24
  in kB      -1.36422    -0.99500    -2.04727    -0.36415    -0.76152     3.93863
  largest force 222.9 meV/Å
point 11
DAV:  13    -0.522973135917E+03    0.10307E-05   -0.61569E-06  2640   0.208E-02
   1 F= -.52297314E+03 E0= -.52297314E+03  d E =-.242192E-31
  in kB      -1.95178    -3.06755    -2.73398    -1.02847    -0.96891     2.43825
  largest force 278.3 meV/Å
point 12
DAV:  20    -0.523032876233E+03   -0.39654E-06   -0.64403E-06  1960   0.110E-02
   1 F= -.52303288E+03 E0= -.52303288E+03  d E =-.164480E-36
  in kB      -1.88969    -2.97096    -2.21431    -0.93049    -1.19637     1.85114
  largest force 516.4 meV/Å
point 13
DAV:  23    -0.523081768682E+03   -0.44139E-06   -0.95088E-06  2496   0.136E-02
   1 F= -.52308177E+03 E0= -.52308177E+03  d E =-.137452E-44
  in kB      -0.75470    -0.41063     0.01573     0.05324    -0.23523     1.50368
  largest force 311.8 meV/Å
point 14
DAV:  15    -0.523081770498E+03   -0.13924E-05   -0.10029E-05  2424   0.170E-02
   1 F= -.52308177E+03 E0= -.52308177E+03  d E =-.466528E-54
  in kB      -0.79785    -0.45290    -0.02764     0.05243    -0.23905     1.50290
  largest force 315.5 meV/Å
point 15
DAV:  22    -0.523146002569E+03   -0.53920E-06   -0.65122E-06  2216   0.154E-02
   1 F= -.52314600E+03 E0= -.52314600E+03  d E =-.351297E-28
  in kB      -0.58527    -0.31235    -0.83066     0.31013    -0.16532     1.76129
  largest force 103.9 meV/Å
point 16
DAV:  15    -0.523166622476E+03   -0.10305E-05   -0.23992E-06  2048   0.950E-03
   1 F= -.52316662E+03 E0= -.52316662E+03  d E =-.814379E-18
  in kB      -0.79446    -0.43052    -1.05512     0.30136     0.07815     2.07357
  largest force 109.6 meV/Å
point 17
DAV:  12    -0.523170394033E+03    0.51338E-06   -0.64490E-06  2360   0.278E-02
   1 F= -.52317039E+03 E0= -.52317039E+03  d E =-.750474E-17
  in kB      -0.41776    -0.40329    -0.54226    -0.04150    -0.06006     2.31998
  largest force 24.6 meV/Å
point 18
DAV:   9    -0.523170808881E+03   -0.49091E-06   -0.51753E-06  2072   0.209E-02
   1 F= -.52317081E+03 E0= -.52317081E+03  d E =-.113641E-14
  in kB      -0.38577    -0.26946    -0.44895    -0.02235     0.09731     2.12110
  largest force 28.3 meV/Å
point 19
DAV:  13    -0.523171135195E+03   -0.50659E-07   -0.23565E-06  1464   0.107E-02
   1 F= -.52317114E+03 E0= -.52317114E+03  d E =-.817002E-15
  in kB      -0.45751    -0.36569    -0.47703    -0.00911     0.07445     2.24863
  largest force 6.9 meV/Å
point 20
DAV:  10    -0.523171260891E+03   -0.88308E-06   -0.51745E-06  1992   0.166E-02
   1 F= -.52317126E+03 E0= -.52317126E+03  d E =-.255542E-13
  in kB      -0.51952    -0.46543    -0.55295     0.01779     0.05145     2.44937
  largest force 20.7 meV/Å
point 21
DAV:  10    -0.523171320314E+03   -0.37864E-06   -0.32710E-06  2128   0.105E-02
   1 F= -.52317132E+03 E0= -.52317132E+03  d E =-.199563E-14
  in kB      -0.44666    -0.36919    -0.49546    -0.00884     0.04875     2.29233
  largest force 13.7 meV/Å
point 22
DAV:   8    -0.523171438124E+03   -0.47358E-06   -0.48653E-06  2384   0.176E-02
   1 F= -.52317144E+03 E0= -.52317144E+03  d E =-.959977E-14
  in kB      -0.46920    -0.38800    -0.53519    -0.00350     0.02905     2.34146
  largest force 9.5 meV/Å
```

The last point's cell, positions and forces are:

```
  volume of cell :      851.23
      direct lattice vectors                 reciprocal lattice vectors
     6.762537901  0.039002143  0.007613726     0.147817427  0.003138304  0.033708873
     0.008262825  9.667299396 -0.936261386    -0.000660494  0.107116311  0.037938109
    -2.972254991 -4.792589062 13.479883797    -0.000129366  0.007438118  0.076800613

 POSITION                                       TOTAL-FORCE (eV/Angst)
 -----------------------------------------------------------------------------------
      5.75985      6.39155      0.18402        -0.001219     -0.000833      0.001107
     -0.54875     -1.92072     12.70492        -0.001464     -0.000274      0.000304
     -0.70383      2.89902     12.27051        -0.001594     -0.000702      0.001795
      5.66205      1.55930      0.55568        -0.001885     -0.000623      0.001090
      4.79610      6.24724      2.52238         0.001834     -0.000448     -0.000043
     -1.66803     -1.93187     10.23475        -0.000572      0.002985     -0.000597
      0.48376      3.04394      9.74557         0.002581     -0.000154      0.002495
     -0.13543      0.98207      2.97602         0.002789      0.001614      0.000350
      5.32438      4.86123      5.64298        -0.000735     -0.001413     -0.000315
      2.46463      2.50128      6.11078        -0.006750     -0.002839      0.006097
     -1.48804     -0.19128      6.88159        -0.005332     -0.003645     -0.000394
      2.07415      6.72017      6.36012        -0.000913      0.000935      0.000618
      0.21502      3.85689      0.36856         0.002156      0.000547      0.000377
      0.60274      0.55087     12.36910         0.001174      0.001699      0.000207
     -1.81999     -4.31836     12.93407         0.001511      0.000950      0.000301
      4.51682      8.74542     -0.26983         0.001885      0.001241     -0.001278
      3.94633      1.88382     11.23819         0.001178      0.001317     -0.000415
      3.49201      2.55556      1.62296         0.001897      0.000597     -0.000783
      1.22377      7.42728      1.13625         0.001466      0.000135     -0.000617
      1.64776     -2.86296     11.68820         0.001435      0.000897     -0.000281
      1.73584      4.91117      3.42562         0.001523     -0.000346      0.000330
      2.32198     -0.02184      9.08479        -0.000190     -0.002545     -0.000727
      3.34738      4.63497      8.89839        -0.001392      0.000545     -0.000975
      3.37394     -0.23452      3.97623        -0.000014      0.001357     -0.002280
      0.09291     -2.67803      8.70505        -0.001901     -0.005523      0.001226
      0.35660      1.31983      6.47931         0.001809      0.000463     -0.002599
     -0.92350      2.83787      4.32305         0.001720      0.000806     -0.000267
     -0.36498      3.98379      7.66908        -0.000995      0.003255     -0.004725
 -----------------------------------------------------------------------------------
    total drift:                               -0.002053     -0.000451     -0.000697
```

The levels, in eV, are:

```
on the mesh  k = 0.3333 0.0000 0.5000  highest filled 0.6321  lowest empty 3.7931
on the mesh  k = 0.0000 0.0000 0.0000  highest filled 0.6228  lowest empty 3.3652
```

The gap is 3.3652 − 0.6321 = 2.7331 eV.

The table follows the longest of each kind of bond that the unstrained crystal has, which are the contacts within 1.2 times an atom's nearest distance and under 1 Å longer than the sum of the covalent radii, or else under 1.1 times that sum, counting only a cation's distances to anions. Together, the steps are:

| strain (%) | stress (GPa) | energy (meV/atom) | volume (Å³/atom) | space group | gap on the mesh (eV) | longest Au–Br (Å) | longest Mg–Br (Å) | longest Rb–Br (Å) |
| --- | --- | --- | --- | --- | --- | --- | --- | --- |
| 0.00 | 0.003 | 0.00 | 29.875 | P1 | 2.486 | 2.456 | 2.834 | 3.984 |
| 4.01 | 0.252 | 1.00 | 29.993 | P1 | 2.523 | 2.459 | 2.826 | 4.136 |
| 8.04 | 0.455 | 3.69 | 30.131 | P1 | 2.570 | 2.463 | 2.818 | 4.433 |
| 12.12 | 0.602 | 7.78 | 30.338 | P1 | 2.610 | 2.467 | 2.809 | 4.697 |
| 16.21 | 0.694 | 12.79 | 30.487 | P1 | 2.663 | 2.470 | 2.793 | 4.953 |
| 20.37 | 0.234 | 5.45 | 30.401 | P1 | 2.733 | 2.449 | 2.794 | 6.686 |

In the relaxed steps the other five stresses stay within 0.019 GPa of the unstrained cell's. The first step's rise in stress over its strain is 6.2 GPa, where the elastic tensor, calculated separately, gives 6.6 for a very small one. The work of a step is the mean of stress times volume at its two ends, times its logarithmic strain, summed over the components. Up to step 4 that comes to 12.6 meV per atom, against a rise in energy of 12.8.

The highest stress is 0.69 GPa, at step 4, so the peak lies at a strain between 12.1 and 20.4%. If the curve bends downwards, no step rises by more than the one before it, so the peak is at most 2 × 0.694 − 0.602 = 0.79 GPa. The strength is then 0.69 to 0.79 GPa. At step 5 the bond that has stretched most in proportion, which need not be the longest, is Rb–Br, from 3.43 Å at rest to 6.02. By the last relaxed step a new bond has formed, Rb–Br, from 5.31 Å at rest to 3.44, so the structure is rearranging and not only stretching. A contact that was no bond at rest counts as a new one once it comes from beyond 1.25 to within 1.15 times its atom's nearest distance at rest, or from beyond 1.5 to within 1.2, if it is then under 1 Å longer than the sum of the covalent radii.

### All the loads

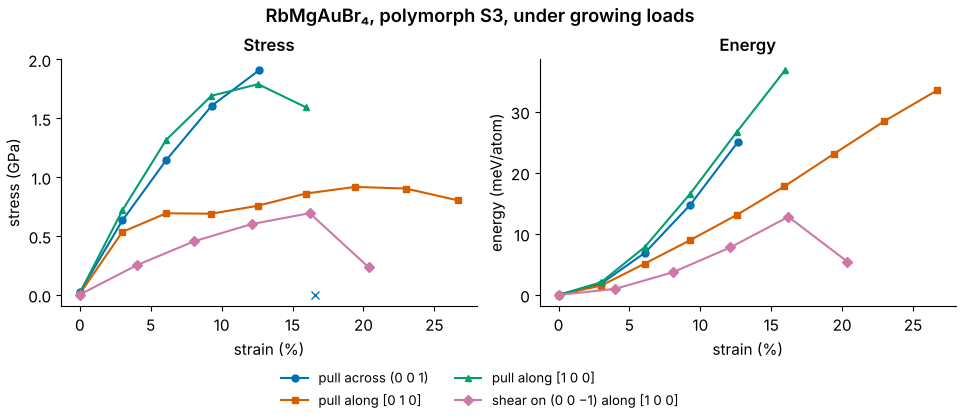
The stress (left) and the energy (right) of polymorph S3 along each load, with the other strains and the atoms relaxed at every step. A curve's peak, which lies near its highest point, is its ideal strength. A curve that ends without a peak gives only a lower bound on its strength. A cross at zero stress marks the strain of a further step, which isn't drawn since its atoms didn't settle.

In the pull across (0 0 1), the atoms were still moving when the last step stopped, with a force of 53 meV/Å. By then one Rb–Br contact had come from 5.31 Å at rest to a bond's 3.40, so the structure may have been changing into another. These strengths are for a perfect crystal at 0 K, with its symmetry kept, and along these loads alone. The weakest direction may be another, and vibrations and flaws would lower them all. Their ranges come from the steps' size alone, and leave out the k-mesh and the functional's error.

## Vibrations at the zone centre, in DFT: polymorph S3 of RbMgAuBr4

### The relaxed cell

Frequencies are curvatures of the energy at its minimum, and a low one moves a lot with a small error in the structure. So the cell and the atoms were relaxed again with the settings that give the forces: r²SCAN+rVV10 in our DFT code, with projector-augmented waves up to 500 eV and a mesh of 4×3×2 k-points through Γ. All the runs here are without spin polarisation or spin–orbit coupling. Our DFT code's steps follow, between which the energy can also shift slightly as the basis follows the cell. The aim was forces under 0.004 eV/Å and stresses under 0.01 GPa.

| Step | Energy above the lowest (meV/atom) | Largest force component (eV/Å) | Pressure (GPa) |
| --- | --- | --- | --- |
| 1 | 0.089 | 0.0314 | -0.003 |
| 2 | 0.036 | 0.0165 | -0.009 |
| 3 | 0.018 | 0.0070 | -0.006 |
| 4 | 0.010 | 0.0043 | 0.000 |
| 5 | 0.004 | 0.0034 | 0.001 |
| 6 | 0.002 | 0.0071 | 0.000 |
| 7 | 0.000 | 0.0050 | 0.000 |
| 8 | 0.000 | 0.0013 | 0.001 |
| 9 | 0.010 | 0.0013 | 0.001 |

The volume went from 29.870 to 29.809 Å³ per atom. The total energy at rest is -4219.7230 eV per atom, which compares only with runs of the same build and settings. The space group is P1 and the point group 1. The gap on this mesh is 2.44 eV. The primitive cell that it returned, averaged over that symmetry, has these vectors, as rows in Å. They fix the Cartesian axes x, y and z of every tensor below:

```
 6.7472   0.0009   0.0130
-0.0689   9.8198   0.0163
-0.3610  -3.5456  12.5909
```

| Atom | Fractional coordinates in the primitive cell |
| --- | --- |
| Mg1 | 0.87852 0.70262 0.06731 |
| Mg2 | 0.37727 0.31483 0.96581 |
| Mg3 | 0.35272 0.80728 0.95483 |
| Mg4 | 0.86290 0.19787 0.05117 |
| Br1 | 0.77400 0.72745 0.25660 |
| Br2 | 0.23014 0.31700 0.77281 |
| Br3 | 0.49988 0.75632 0.75677 |
| Br4 | 0.02472 0.18619 0.23434 |
| Br5 | 0.93418 0.62375 0.51191 |
| Br6 | 0.48401 0.40664 0.47115 |
| Br7 | 0.90081 0.13569 0.51917 |
| Br8 | 0.47841 0.90399 0.51477 |
| Br9 | 0.05625 0.44012 0.05977 |
| Br10 | 0.54563 0.57081 0.97061 |
| Br11 | 0.18651 0.06535 0.94600 |
| Br12 | 0.69242 0.93755 0.03852 |
| Br13 | 0.02406 0.68038 0.87318 |
| Br14 | 0.54786 0.31787 0.14769 |
| Br15 | 0.21387 0.83778 0.14172 |
| Br16 | 0.69198 0.19433 0.86976 |
| Rb1 | 0.30996 0.61837 0.29990 |
| Rb2 | 0.73141 0.42491 0.70902 |
| Rb3 | 0.91687 0.94182 0.70096 |
| Rb4 | 0.56094 0.06486 0.30547 |
| Au1 | 0.36019 0.11173 0.64180 |
| Au2 | 0.19786 0.27112 0.50246 |
| Au3 | 0.96135 0.40181 0.37151 |
| Au4 | 0.23547 0.66317 0.62499 |

### Displaced cells and force constants

Each atom that symmetry doesn't relate to an earlier one was moved by 0.015 Å, in as many directions as its site's symmetry needs, and in both senses unless symmetry turns one into the other. That takes 168 cells, where there would be 168 without symmetry. Our DFT code returned these energies in eV (at zero smearing) and forces along x, y and z in eV/Å, with the shifts in Å:

```
at rest; energy -118152.245277
Mg1 -0.00009 0.00045 0.00024
Mg2 0.00004 -0.00009 -0.00012
Mg3 -0.00085 -0.00017 -0.00038
Mg4 0.00046 0.00072 0.00036
Br1 0.00065 -0.00011 -0.00074
Br2 -0.00006 0.00058 -0.00026
Br3 0.00076 0.00013 0.00027
Br4 0.00035 -0.00037 0.00131
Br5 -0.00003 -0.00036 -0.00026
Br6 0.00078 -0.00055 0.00035
Br7 -0.00069 -0.00037 -0.00031
Br8 0.00011 0.00031 -0.00068
Br9 -0.00062 0.00025 0.00002
Br10 0.00038 -0.00063 -0.00004
Br11 -0.00025 -0.00026 0.00006
Br12 -0.00012 -0.00021 0.00045
Br13 0.00045 -0.00034 -0.00077
Br14 0.00032 0.00036 -0.00052
Br15 -0.00008 0.00025 0.00074
Br16 -0.00118 0.00080 0.00112
Rb1 -0.00019 0.00032 -0.00055
Rb2 0.00001 0.00053 -0.00027
Rb3 0.00076 -0.00055 -0.00082
Rb4 -0.00028 -0.00038 -0.00031
Au1 0.00102 -0.00041 0.00062
Au2 -0.00048 0.00029 -0.00016
Au3 -0.00080 -0.00016 -0.00022
Au4 -0.00038 -0.00002 0.00082

Mg1 moved by 0.01500 0.00000 0.00003; energy -118152.244789
Mg1 -0.06508 -0.01080 0.00308
Mg2 0.00613 0.00576 -0.00138
Mg3 0.01282 -0.00242 -0.00501
Mg4 -0.00531 -0.00464 -0.00080
Br1 0.00792 0.00232 -0.01413
Br2 -0.00083 -0.00025 -0.00120
Br3 -0.00008 0.00048 -0.00060
Br4 0.00063 0.00030 0.00076
Br5 0.00020 -0.00040 0.00000
Br6 0.00077 -0.00046 0.00023
Br7 -0.00074 -0.00029 -0.00056
Br8 0.00012 0.00039 -0.00092
Br9 0.00177 -0.00052 0.00105
Br10 0.01179 0.00426 0.00766
Br11 -0.00067 -0.00047 0.00076
Br12 0.00491 -0.00402 0.00188
Br13 0.00489 0.00104 -0.00503
Br14 -0.00005 0.00028 0.00044
Br15 0.01911 0.00976 0.01154
Br16 -0.00024 0.00076 0.00057
Rb1 0.00166 -0.00093 0.00089
Rb2 -0.00111 0.00009 0.00063
Rb3 0.00039 0.00011 -0.00105
Rb4 0.00150 -0.00045 -0.00033
Au1 0.00065 -0.00046 0.00072
Au2 -0.00051 0.00023 -0.00005
Au3 -0.00076 0.00012 0.00034
Au4 0.00012 0.00021 0.00045

Mg1 moved by -0.01500 0.00000 -0.00003; energy -118152.244795
Mg1 0.06431 0.01121 -0.00246
Mg2 -0.00608 -0.00598 0.00114
Mg3 -0.01451 0.00218 0.00414
Mg4 0.00624 0.00608 0.00152
Br1 -0.00648 -0.00255 0.01272
Br2 0.00071 0.00141 0.00068
Br3 0.00161 -0.00022 0.00115
Br4 0.00007 -0.00105 0.00185
Br5 -0.00025 -0.00032 -0.00052
Br6 0.00080 -0.00065 0.00048
Br7 -0.00065 -0.00045 -0.00005
Br8 0.00010 0.00023 -0.00045
Br9 -0.00294 0.00089 -0.00102
Br10 -0.01215 -0.00607 -0.00844
Br11 0.00018 -0.00006 -0.00064
Br12 -0.00524 0.00385 -0.00104
Br13 -0.00395 -0.00166 0.00333
Br14 0.00069 0.00045 -0.00148
Br15 -0.01772 -0.00842 -0.00930
Br16 -0.00213 0.00085 0.00168
Rb1 -0.00202 0.00155 -0.00196
Rb2 0.00114 0.00097 -0.00118
Rb3 0.00113 -0.00121 -0.00059
Rb4 -0.00204 -0.00032 -0.00027
Au1 0.00138 -0.00037 0.00052
Au2 -0.00045 0.00034 -0.00027
Au3 -0.00085 -0.00043 -0.00078
Au4 -0.00090 -0.00024 0.00120

Mg1 moved by -0.00011 0.01500 0.00002; energy -118152.244967
Mg1 -0.01057 -0.04199 0.00522
Mg2 -0.00568 0.00558 0.00465
Mg3 -0.00301 -0.00643 -0.00712
Mg4 0.00620 0.01555 0.00208
Br1 0.00266 0.00578 -0.00896
Br2 0.00003 -0.00011 -0.00150
Br3 0.00109 0.00069 0.00074
Br4 0.00025 -0.00211 0.00148
Br5 0.00013 -0.00036 -0.00017
Br6 0.00075 -0.00047 0.00037
Br7 -0.00090 -0.00041 -0.00053
Br8 0.00004 0.00030 -0.00072
Br9 -0.00107 0.00250 -0.00242
Br10 0.00537 0.00782 0.00318
Br11 0.00103 -0.00578 -0.00062
Br12 -0.00565 0.01245 0.00028
Br13 0.00135 0.00347 -0.00271
Br14 0.00204 -0.00327 -0.00029
Br15 0.00950 0.00842 0.00540
Br16 -0.00147 -0.00175 0.00108
Rb1 -0.00092 -0.00083 -0.00230
Rb2 -0.00027 0.00009 0.00068
Rb3 0.00090 -0.00004 -0.00144
Rb4 -0.00037 0.00048 0.00250
Au1 0.00077 0.00000 0.00085
Au2 -0.00050 0.00031 -0.00011
Au3 -0.00116 0.00008 0.00005
Au4 -0.00057 0.00004 0.00032

Mg1 moved by 0.00011 -0.01500 -0.00002; energy -118152.244956
Mg1 0.01048 0.04246 -0.00442
Mg2 0.00582 -0.00574 -0.00494
Mg3 0.00125 0.00601 0.00635
Mg4 -0.00529 -0.01413 -0.00137
Br1 -0.00130 -0.00586 0.00726
Br2 -0.00017 0.00127 0.00099
Br3 0.00044 -0.00042 -0.00020
Br4 0.00045 0.00137 0.00112
Br5 -0.00018 -0.00035 -0.00035
Br6 0.00082 -0.00063 0.00034
Br7 -0.00049 -0.00033 -0.00009
Br8 0.00018 0.00033 -0.00064
Br9 0.00023 -0.00288 0.00244
Br10 -0.00475 -0.00910 -0.00333
Br11 -0.00152 0.00527 0.00075
Br12 0.00478 -0.01161 0.00045
Br13 -0.00049 -0.00418 0.00126
Br14 -0.00141 0.00399 -0.00075
Br15 -0.00939 -0.00791 -0.00382
Br16 -0.00088 0.00334 0.00118
Rb1 0.00056 0.00149 0.00121
Rb2 0.00028 0.00099 -0.00122
Rb3 0.00063 -0.00107 -0.00020
Rb4 -0.00019 -0.00126 -0.00310
Au1 0.00126 -0.00084 0.00040
Au2 -0.00046 0.00026 -0.00021
Au3 -0.00045 -0.00038 -0.00049
Au4 -0.00021 -0.00007 0.00134

Mg1 moved by -0.00041 -0.00406 0.01443; energy -118152.244618
Mg1 0.00790 0.01713 -0.08679
Mg2 0.00265 0.00206 -0.00246
Mg3 -0.00454 -0.00457 -0.00752
Mg4 -0.00093 -0.00307 -0.00173
Br1 -0.01374 -0.00901 0.04840
Br2 0.00006 0.00001 -0.00152
Br3 0.00208 0.00061 -0.00175
Br4 0.00046 -0.00013 0.00186
Br5 -0.00066 -0.00092 -0.00199
Br6 0.00088 -0.00078 -0.00060
Br7 -0.00085 -0.00058 -0.00130
Br8 0.00039 -0.00031 -0.00261
Br9 -0.00198 -0.00057 0.00300
Br10 0.00608 -0.00049 0.00630
Br11 -0.00054 0.00250 0.00155
Br12 0.00219 -0.00522 0.00398
Br13 -0.00334 -0.00143 0.01788
Br14 -0.00003 0.00155 0.00164
Br15 0.00437 0.00136 0.01073
Br16 -0.00089 0.00069 0.00167
Rb1 0.00006 -0.00217 0.00112
Rb2 0.00088 0.00229 0.00256
Rb3 0.00092 -0.00211 0.00113
Rb4 -0.00122 0.00265 0.00002
Au1 0.00058 0.00068 0.00215
Au2 -0.00019 0.00022 0.00006
Au3 -0.00046 -0.00048 0.00069
Au4 -0.00012 0.00010 0.00350

Mg1 moved by 0.00041 0.00406 -0.01443; energy -118152.244623
Mg1 -0.00738 -0.01600 0.08549
Mg2 -0.00257 -0.00223 0.00223
Mg3 0.00290 0.00424 0.00682
Mg4 0.00186 0.00452 0.00245
Br1 0.01376 0.00821 -0.04638
Br2 -0.00019 0.00116 0.00100
Br3 -0.00056 -0.00035 0.00230
Br4 0.00025 -0.00061 0.00078
Br5 0.00061 0.00021 0.00147
Br6 0.00068 -0.00033 0.00131
Br7 -0.00054 -0.00017 0.00068
Br8 -0.00016 0.00093 0.00124
Br9 0.00071 0.00113 -0.00298
Br10 -0.00538 -0.00081 -0.00632
Br11 0.00005 -0.00304 -0.00144
Br12 -0.00248 0.00487 -0.00304
Br13 0.00500 0.00106 -0.02115
Br14 0.00067 -0.00083 -0.00267
Br15 -0.00463 -0.00090 -0.00935
Br16 -0.00148 0.00091 0.00057
Rb1 -0.00041 0.00278 -0.00220
Rb2 -0.00087 -0.00123 -0.00312
Rb3 0.00060 0.00101 -0.00276
Rb4 0.00066 -0.00341 -0.00063
Au1 0.00145 -0.00150 -0.00090
Au2 -0.00077 0.00036 -0.00038
Au3 -0.00115 0.00017 -0.00115
Au4 -0.00065 -0.00014 -0.00186

Mg2 moved by 0.01500 0.00000 0.00003; energy -118152.244714
Mg1 0.00599 -0.00524 0.00151
Mg2 -0.07517 0.00941 0.00227
Mg3 -0.00658 0.00560 -0.00075
Mg4 0.01633 0.00265 0.00479
Br1 -0.00092 0.00084 -0.00022
Br2 0.00600 -0.00387 0.00587
Br3 0.00154 -0.00031 0.00073
Br4 -0.00018 -0.00084 0.00189
Br5 -0.00004 -0.00018 -0.00006
Br6 0.00118 -0.00024 -0.00020
Br7 -0.00129 -0.00065 -0.00020
Br8 0.00036 -0.00005 -0.00067
Br9 0.01517 -0.00594 -0.00966
Br10 0.00444 0.00316 -0.00011
Br11 0.00622 0.00546 0.00041
Br12 -0.00072 -0.00005 -0.00012
Br13 -0.00008 -0.00059 -0.00159
Br14 0.00718 -0.00302 0.01053
Br15 0.00101 0.00037 0.00097
Br16 0.02065 -0.00774 -0.01267
Rb1 -0.00155 0.00074 -0.00122
Rb2 0.00067 0.00175 -0.00187
Rb3 0.00227 -0.00140 -0.00137
Rb4 -0.00032 -0.00130 0.00028
Au1 -0.00046 0.00155 0.00077
Au2 -0.00049 0.00034 0.00018
Au3 -0.00048 -0.00036 -0.00021
Au4 -0.00073 -0.00008 0.00070

Mg2 moved by -0.01500 0.00000 -0.00003; energy -118152.244714
Mg1 -0.00622 0.00617 -0.00104
Mg2 0.07505 -0.00925 -0.00256
Mg3 0.00488 -0.00595 -0.00001
Mg4 -0.01538 -0.00133 -0.00398
Br1 0.00222 -0.00105 -0.00126
Br2 -0.00608 0.00508 -0.00652
Br3 -0.00002 0.00057 -0.00019
Br4 0.00090 0.00011 0.00073
Br5 -0.00001 -0.00053 -0.00045
Br6 0.00038 -0.00086 0.00091
Br7 -0.00010 -0.00009 -0.00042
Br8 -0.00013 0.00067 -0.00070
Br9 -0.01777 0.00707 0.01052
Br10 -0.00364 -0.00424 0.00005
Br11 -0.00681 -0.00628 -0.00031
Br12 0.00048 -0.00035 0.00102
Br13 0.00099 -0.00010 0.00006
Br14 -0.00652 0.00364 -0.01127
Br15 -0.00118 0.00011 0.00051
Br16 -0.02146 0.00862 0.01392
Rb1 0.00119 -0.00011 0.00012
Rb2 -0.00065 -0.00067 0.00131
Rb3 -0.00074 0.00030 -0.00027
Rb4 -0.00024 0.00053 -0.00090
Au1 0.00248 -0.00238 0.00049
Au2 -0.00047 0.00023 -0.00050
Au3 -0.00113 0.00005 -0.00023
Au4 -0.00003 0.00005 0.00094

Mg2 moved by -0.00011 0.01500 0.00002; energy -118152.244881
Mg1 0.00575 0.00619 0.00425
Mg2 0.00997 -0.05274 0.00166
Mg3 -0.00639 0.01498 -0.00051
Mg4 0.00172 -0.00420 -0.00626
Br1 0.00045 -0.00052 -0.00261
Br2 -0.00418 0.00636 -0.00605
Br3 0.00098 -0.00126 0.00078
Br4 0.00044 0.00038 0.00210
Br5 0.00004 -0.00032 -0.00023
Br6 0.00075 -0.00067 0.00072
Br7 -0.00032 -0.00020 0.00010
Br8 -0.00028 0.00043 -0.00067
Br9 -0.00760 0.00971 0.00482
Br10 0.00441 0.01041 -0.00118
Br11 0.00610 0.01394 0.00264
Br12 -0.00149 -0.00623 0.00035
Br13 -0.00112 -0.00405 -0.00007
Br14 -0.00210 0.00531 -0.00685
Br15 0.00033 -0.00226 0.00082
Br16 -0.01009 0.00711 0.00585
Rb1 0.00003 -0.00025 0.00082
Rb2 0.00078 -0.00033 -0.00202
Rb3 0.00114 0.00024 0.00166
Rb4 -0.00039 0.00041 -0.00078
Au1 0.00287 -0.00175 0.00075
Au2 -0.00047 0.00018 -0.00030
Au3 -0.00099 -0.00061 -0.00054
Au4 -0.00034 -0.00026 0.00071

Mg2 moved by 0.00011 -0.01500 -0.00002; energy -118152.244884
Mg1 -0.00589 -0.00530 -0.00374
Mg2 -0.00969 0.05249 -0.00174
Mg3 0.00468 -0.01530 -0.00026
Mg4 -0.00083 0.00573 0.00700
Br1 0.00085 0.00031 0.00110
Br2 0.00404 -0.00526 0.00551
Br3 0.00053 0.00152 -0.00022
Br4 0.00028 -0.00113 0.00052
Br5 -0.00009 -0.00039 -0.00028
Br6 0.00081 -0.00044 -0.00001
Br7 -0.00107 -0.00055 -0.00072
Br8 0.00050 0.00019 -0.00070
Br9 0.00622 -0.00921 -0.00470
Br10 -0.00301 -0.01032 0.00113
Br11 -0.00736 -0.01591 -0.00270
Br12 0.00125 0.00581 0.00055
Br13 0.00201 0.00336 -0.00146
Br14 0.00272 -0.00451 0.00576
Br15 -0.00048 0.00275 0.00065
Br16 0.00784 -0.00544 -0.00365
Rb1 -0.00040 0.00087 -0.00191
Rb2 -0.00076 0.00138 0.00146
Rb3 0.00038 -0.00133 -0.00330
Rb4 -0.00016 -0.00117 0.00017
Au1 -0.00083 0.00094 0.00051
Au2 -0.00049 0.00039 -0.00001
Au3 -0.00062 0.00030 0.00010
Au4 -0.00043 0.00022 0.00093

Mg2 moved by -0.00041 -0.00406 0.01443; energy -118152.244711
Mg1 -0.00306 0.00367 -0.00197
Mg2 0.00172 0.01568 -0.07393
Mg3 -0.00028 -0.00261 -0.00192
Mg4 0.00427 -0.00472 -0.00936
Br1 0.00101 -0.00123 -0.00133
Br2 0.00906 -0.00792 0.01550
Br3 0.00038 0.00033 0.00090
Br4 -0.00141 0.00069 -0.00154
Br5 -0.00022 -0.00019 -0.00083
Br6 0.00130 0.00050 -0.00157
Br7 -0.00176 -0.00008 -0.00248
Br8 0.00053 -0.00099 -0.00268
Br9 -0.00785 0.00117 0.00735
Br10 0.00068 -0.00442 0.00255
Br11 -0.00070 -0.00247 0.00307
Br12 0.00006 0.00213 0.00179
Br13 0.00055 0.00032 0.00115
Br14 0.01039 -0.00560 0.03311
Br15 -0.00044 -0.00008 0.00178
Br16 -0.01133 0.00374 0.01470
Rb1 -0.00090 0.00248 0.00275
Rb2 -0.00051 -0.00166 0.00104
Rb3 0.00072 0.00125 -0.00079
Rb4 -0.00027 -0.00231 0.00223
Au1 -0.00118 0.00323 0.00566
Au2 -0.00066 -0.00067 0.00151
Au3 0.00005 -0.00004 0.00226
Au4 -0.00016 -0.00017 0.00103

Mg2 moved by 0.00041 0.00406 -0.01443; energy -118152.244716
Mg1 0.00288 -0.00278 0.00244
Mg2 -0.00221 -0.01585 0.07327
Mg3 -0.00142 0.00227 0.00117
Mg4 -0.00330 0.00616 0.01000
Br1 0.00029 0.00101 -0.00014
Br2 -0.00994 0.00962 -0.01773
Br3 0.00114 -0.00007 -0.00038
Br4 0.00212 -0.00142 0.00417
Br5 0.00017 -0.00053 0.00032
Br6 0.00027 -0.00161 0.00228
Br7 0.00037 -0.00066 0.00186
Br8 -0.00031 0.00161 0.00132
Br9 0.00648 -0.00059 -0.00735
Br10 0.00006 0.00311 -0.00259
Br11 0.00027 0.00206 -0.00296
Br12 -0.00030 -0.00252 -0.00087
Br13 0.00035 -0.00100 -0.00270
Br14 -0.00860 0.00574 -0.03192
Br15 0.00027 0.00057 -0.00028
Br16 0.00918 -0.00226 -0.01243
Rb1 0.00052 -0.00183 -0.00384
Rb2 0.00054 0.00275 -0.00159
Rb3 0.00080 -0.00236 -0.00083
Rb4 -0.00028 0.00154 -0.00285
Au1 0.00323 -0.00407 -0.00447
Au2 -0.00030 0.00125 -0.00184
Au3 -0.00165 -0.00027 -0.00271
Au4 -0.00061 0.00014 0.00062

Mg3 moved by 0.01500 0.00000 0.00003; energy -118152.244699
Mg1 0.01357 -0.00164 -0.00377
Mg2 -0.00569 -0.00566 -0.00126
Mg3 -0.07624 -0.01294 -0.00035
Mg4 0.00638 0.00661 -0.00067
Br1 -0.00019 0.00055 -0.00173
Br2 0.00052 0.00128 -0.00089
Br3 0.00909 0.00238 -0.00698
Br4 -0.00021 -0.00121 0.00046
Br5 0.00039 -0.00017 -0.00039
Br6 0.00064 -0.00020 0.00055
Br7 -0.00067 -0.00030 -0.00044
Br8 0.00014 -0.00025 -0.00038
Br9 -0.00093 0.00004 0.00062
Br10 0.00672 -0.00631 0.00122
Br11 0.00244 -0.00104 0.00155
Br12 0.01528 0.00636 0.00817
Br13 0.02470 0.01039 0.01236
Br14 0.00126 0.00014 -0.00100
Br15 0.00716 0.00248 -0.01173
Br16 -0.00151 0.00076 0.00222
Rb1 -0.00067 0.00126 -0.00091
Rb2 0.00156 0.00094 0.00016
Rb3 0.00196 -0.00120 0.00015
Rb4 -0.00141 -0.00088 0.00078
Au1 0.00093 -0.00017 0.00125
Au2 -0.00060 0.00018 -0.00007
Au3 -0.00114 -0.00015 -0.00024
Au4 -0.00346 -0.00124 0.00131

Mg3 moved by -0.01500 0.00000 -0.00003; energy -118152.244722
Mg1 -0.01376 0.00244 0.00435
Mg2 0.00577 0.00548 0.00102
Mg3 0.07492 0.01315 -0.00028
Mg4 -0.00540 -0.00513 0.00138
Br1 0.00148 -0.00076 0.00024
Br2 -0.00065 -0.00011 0.00038
Br3 -0.00754 -0.00209 0.00732
Br4 0.00091 0.00047 0.00217
Br5 -0.00044 -0.00055 -0.00013
Br6 0.00092 -0.00090 0.00016
Br7 -0.00072 -0.00045 -0.00017
Br8 0.00009 0.00087 -0.00098
Br9 -0.00031 0.00047 -0.00058
Br10 -0.00583 0.00474 -0.00126
Br11 -0.00299 0.00065 -0.00142
Br12 -0.01419 -0.00612 -0.00657
Br13 -0.02562 -0.01200 -0.01491
Br14 -0.00062 0.00056 -0.00004
Br15 -0.00729 -0.00204 0.01346
Br16 -0.00086 0.00083 0.00003
Rb1 0.00029 -0.00062 -0.00019
Rb2 -0.00155 0.00013 -0.00070
Rb3 -0.00045 0.00011 -0.00179
Rb4 0.00085 0.00011 -0.00139
Au1 0.00111 -0.00065 -0.00001
Au2 -0.00037 0.00040 -0.00026
Au3 -0.00046 -0.00017 -0.00021
Au4 0.00269 0.00120 0.00034

Mg3 moved by -0.00011 0.01500 0.00002; energy -118152.244957
Mg1 -0.00245 -0.00573 -0.00613
Mg2 0.00586 0.01513 0.00178
Mg3 -0.01346 -0.04265 -0.00118
Mg4 -0.00496 0.00657 0.00529
Br1 0.00122 0.00052 0.00042
Br2 -0.00016 -0.00138 0.00004
Br3 0.00222 0.00232 -0.00085
Br4 0.00034 -0.00119 0.00012
Br5 -0.00002 -0.00054 -0.00053
Br6 0.00057 -0.00051 0.00037
Br7 -0.00061 -0.00040 -0.00052
Br8 0.00025 0.00055 -0.00073
Br9 0.00038 -0.00526 -0.00080
Br10 -0.00542 0.01201 0.00010
Br11 -0.00126 0.00411 -0.00334
Br12 0.00636 0.00857 0.00339
Br13 0.01177 0.00794 0.00471
Br14 0.00007 -0.00217 -0.00060
Br15 0.00180 0.00369 -0.00349
Br16 0.00045 -0.00283 0.00130
Rb1 0.00002 0.00093 -0.00140
Rb2 -0.00018 0.00172 0.00208
Rb3 -0.00005 -0.00129 -0.00269
Rb4 -0.00054 -0.00087 0.00060
Au1 0.00060 -0.00039 0.00070
Au2 -0.00053 0.00033 -0.00019
Au3 -0.00102 0.00049 -0.00004
Au4 -0.00125 0.00034 0.00156

Mg3 moved by 0.00011 -0.01500 -0.00002; energy -118152.244961
Mg1 0.00233 0.00671 0.00664
Mg2 -0.00576 -0.01530 -0.00202
Mg3 0.01149 0.04244 0.00044
Mg4 0.00584 -0.00515 -0.00453
Br1 0.00007 -0.00074 -0.00192
Br2 0.00003 0.00254 -0.00054
Br3 -0.00077 -0.00211 0.00152
Br4 0.00037 0.00046 0.00250
Br5 -0.00004 -0.00018 0.00001
Br6 0.00099 -0.00060 0.00034
Br7 -0.00077 -0.00034 -0.00009
Br8 -0.00003 0.00008 -0.00063
Br9 -0.00162 0.00576 0.00084
Br10 0.00691 -0.01462 -0.00008
Br11 0.00032 -0.00360 0.00341
Br12 -0.00642 -0.00897 -0.00241
Br13 -0.01110 -0.00856 -0.00634
Br14 0.00055 0.00289 -0.00045
Br15 -0.00187 -0.00312 0.00474
Br16 -0.00281 0.00442 0.00095
Rb1 -0.00039 -0.00028 0.00032
Rb2 0.00021 -0.00064 -0.00263
Rb3 0.00156 0.00017 0.00103
Rb4 -0.00002 0.00009 -0.00122
Au1 0.00144 -0.00044 0.00054
Au2 -0.00043 0.00025 -0.00014
Au3 -0.00058 -0.00079 -0.00040
Au4 0.00050 -0.00036 0.00010

Mg3 moved by -0.00041 -0.00406 0.01443; energy -118152.244705
Mg1 -0.00426 -0.00431 -0.00707
Mg2 -0.00171 -0.00417 -0.00219
Mg3 0.00521 0.01122 -0.07593
Mg4 0.00339 0.00261 -0.00193
Br1 0.00220 0.00191 -0.00319
Br2 0.00020 0.00064 0.00041
Br3 -0.00858 -0.00364 0.01413
Br4 0.00006 -0.00067 -0.00003
Br5 -0.00044 -0.00152 -0.00218
Br6 0.00109 -0.00165 -0.00129
Br7 -0.00082 -0.00033 -0.00102
Br8 0.00010 0.00135 -0.00248
Br9 -0.00094 0.00310 0.00154
Br10 0.00213 -0.00453 0.00293
Br11 -0.00127 -0.00192 0.00423
Br12 0.00462 -0.00061 0.00559
Br13 0.00858 0.00237 0.01123
Br14 0.00063 0.00033 0.00012
Br15 -0.01317 -0.00343 0.04126
Br16 -0.00157 0.00175 0.00307
Rb1 0.00000 -0.00225 0.00238
Rb2 -0.00046 0.00270 -0.00065
Rb3 0.00071 -0.00274 -0.00019
Rb4 0.00087 0.00150 0.00302
Au1 0.00120 -0.00044 0.00075
Au2 -0.00007 0.00038 -0.00006
Au3 -0.00096 0.00081 0.00196
Au4 0.00327 0.00155 0.00558

Mg3 moved by 0.00041 0.00406 -0.01443; energy -118152.244720
Mg1 0.00402 0.00520 0.00749
Mg2 0.00180 0.00399 0.00195
Mg3 -0.00632 -0.01129 0.07403
Mg4 -0.00246 -0.00118 0.00263
Br1 -0.00090 -0.00212 0.00171
Br2 -0.00033 0.00053 -0.00094
Br3 0.01085 0.00399 -0.01511
Br4 0.00065 -0.00007 0.00267
Br5 0.00038 0.00081 0.00167
Br6 0.00047 0.00055 0.00201
Br7 -0.00057 -0.00041 0.00041
Br8 0.00012 -0.00074 0.00111
Br9 -0.00030 -0.00258 -0.00149
Br10 -0.00136 0.00326 -0.00305
Br11 0.00078 0.00141 -0.00407
Br12 -0.00488 0.00019 -0.00476
Br13 -0.00766 -0.00306 -0.01265
Br14 0.00000 0.00038 -0.00114
Br15 0.01175 0.00358 -0.03707
Br16 -0.00079 -0.00016 -0.00083
Rb1 -0.00037 0.00288 -0.00347
Rb2 0.00049 -0.00164 0.00012
Rb3 0.00080 0.00166 -0.00144
Rb4 -0.00141 -0.00226 -0.00363
Au1 0.00083 -0.00039 0.00051
Au2 -0.00089 0.00020 -0.00026
Au3 -0.00064 -0.00113 -0.00241
Au4 -0.00404 -0.00159 -0.00399

Mg4 moved by 0.01500 0.00000 0.00003; energy -118152.244786
Mg1 -0.00587 0.00616 0.00023
Mg2 0.01589 0.00134 0.00458
Mg3 0.00506 -0.00554 0.00133
Mg4 -0.06589 0.00609 -0.00779
Br1 0.00175 -0.00051 -0.00057
Br2 -0.00077 0.00024 0.00028
Br3 -0.00019 0.00082 0.00063
Br4 0.00761 -0.00719 0.01188
Br5 -0.00001 -0.00068 -0.00052
Br6 0.00031 -0.00068 0.00086
Br7 -0.00039 0.00010 -0.00106
Br8 0.00005 0.00031 -0.00066
Br9 0.00640 0.00821 -0.00002
Br10 -0.00033 -0.00052 -0.00058
Br11 0.00705 -0.00256 -0.00528
Br12 0.00290 0.00248 0.00062
Br13 0.00164 -0.00015 -0.00053
Br14 0.02003 -0.00679 -0.01391
Br15 -0.00062 0.00012 0.00002
Br16 0.00581 -0.00283 0.01200
Rb1 0.00140 -0.00067 -0.00089
Rb2 -0.00021 -0.00032 0.00030
Rb3 -0.00067 0.00016 -0.00122
Rb4 -0.00007 0.00083 -0.00215
Au1 0.00147 -0.00068 0.00095
Au2 -0.00043 0.00033 0.00001
Au3 -0.00176 0.00202 0.00078
Au4 -0.00014 -0.00007 0.00069

Mg4 moved by -0.01500 0.00000 -0.00003; energy -118152.244768
Mg1 0.00569 -0.00526 0.00026
Mg2 -0.01582 -0.00139 -0.00492
Mg3 -0.00671 0.00516 -0.00207
Mg4 0.06751 -0.00527 0.00820
Br1 -0.00044 0.00029 -0.00092
Br2 0.00063 0.00092 -0.00079
Br3 0.00170 -0.00056 -0.00009
Br4 -0.00695 0.00637 -0.00899
Br5 -0.00004 -0.00003 0.00001
Br6 0.00126 -0.00042 -0.00015
Br7 -0.00100 -0.00084 0.00045
Br8 0.00018 0.00030 -0.00071
Br9 -0.00751 -0.00733 0.00007
Br10 0.00110 -0.00076 0.00050
Br11 -0.00667 0.00165 0.00486
Br12 -0.00319 -0.00306 0.00026
Br13 -0.00074 -0.00051 -0.00101
Br14 -0.02096 0.00821 0.01388
Br15 0.00045 0.00038 0.00146
Br16 -0.00820 0.00452 -0.01005
Rb1 -0.00179 0.00131 -0.00021
Rb2 0.00022 0.00138 -0.00085
Rb3 0.00218 -0.00126 -0.00041
Rb4 -0.00048 -0.00161 0.00155
Au1 0.00057 -0.00015 0.00030
Au2 -0.00054 0.00025 -0.00033
Au3 0.00018 -0.00233 -0.00123
Au4 -0.00063 0.00004 0.00096

Mg4 moved by -0.00011 0.01500 0.00002; energy -118152.244889
Mg1 -0.00541 0.01521 0.00031
Mg2 0.00197 -0.00509 -0.00718
Mg3 0.00495 0.00578 0.00338
Mg4 0.00638 -0.05252 0.00864
Br1 0.00125 -0.00288 -0.00057
Br2 -0.00011 0.00118 0.00071
Br3 0.00041 -0.00044 -0.00080
Br4 -0.00530 0.00719 -0.00733
Br5 -0.00034 -0.00007 -0.00014
Br6 0.00114 -0.00052 0.00018
Br7 -0.00060 -0.00058 0.00022
Br8 0.00015 0.00051 -0.00054
Br9 0.00802 0.01943 0.00225
Br10 -0.00108 -0.00684 -0.00015
Br11 -0.00311 0.00745 0.00261
Br12 0.00182 0.00764 -0.00050
Br13 0.00081 -0.00280 -0.00067
Br14 -0.00834 0.00709 0.00446
Br15 -0.00162 -0.00303 0.00142
Br16 -0.00392 0.00515 -0.00513
Rb1 0.00013 0.00159 0.00162
Rb2 -0.00010 0.00132 -0.00099
Rb3 0.00115 -0.00134 0.00011
Rb4 0.00051 -0.00080 -0.00235
Au1 0.00083 -0.00086 0.00007
Au2 -0.00047 0.00022 -0.00024
Au3 0.00088 -0.00206 -0.00052
Au4 -0.00002 0.00007 0.00114

Mg4 moved by 0.00011 -0.01500 -0.00002; energy -118152.244868
Mg1 0.00524 -0.01432 0.00018
Mg2 -0.00183 0.00483 0.00691
Mg3 -0.00670 -0.00611 -0.00418
Mg4 -0.00581 0.05378 -0.00803
Br1 0.00006 0.00267 -0.00094
Br2 -0.00003 0.00000 -0.00122
Br3 0.00111 0.00069 0.00135
Br4 0.00604 -0.00783 0.01001
Br5 0.00029 -0.00064 -0.00037
Br6 0.00042 -0.00058 0.00053
Br7 -0.00079 -0.00017 -0.00083
Br8 0.00008 0.00011 -0.00083
Br9 -0.00838 -0.01735 -0.00210
Br10 0.00185 0.00558 0.00008
Br11 0.00273 -0.00801 -0.00255
Br12 -0.00263 -0.00928 0.00133
Br13 0.00008 0.00212 -0.00085
Br14 0.00885 -0.00644 -0.00545
Br15 0.00145 0.00353 0.00006
Br16 0.00158 -0.00366 0.00745
Rb1 -0.00049 -0.00096 -0.00271
Rb2 0.00011 -0.00027 0.00044
Rb3 0.00037 0.00025 -0.00174
Rb4 -0.00107 0.00004 0.00176
Au1 0.00121 0.00004 0.00118
Au2 -0.00049 0.00035 -0.00008
Au3 -0.00250 0.00173 0.00007
Au4 -0.00075 -0.00011 0.00050

Mg4 moved by -0.00041 -0.00406 0.01443; energy -118152.244655
Mg1 0.00041 -0.00206 -0.00144
Mg2 0.00328 -0.00511 -0.00967
Mg3 -0.00358 0.00310 -0.00243
Mg4 -0.00666 0.02311 -0.08010
Br1 0.00029 -0.00007 0.00032
Br2 -0.00158 0.00187 -0.00318
Br3 0.00059 -0.00029 -0.00081
Br4 0.01377 -0.01349 0.02495
Br5 -0.00005 -0.00097 -0.00175
Br6 0.00049 -0.00047 -0.00113
Br7 -0.00065 0.00088 -0.00269
Br8 0.00000 0.00018 -0.00205
Br9 -0.00201 -0.00369 0.00267
Br10 0.00044 0.00176 0.00115
Br11 -0.00366 -0.00129 0.00624
Br12 0.00113 -0.00299 0.00315
Br13 0.00009 -0.00064 -0.00011
Br14 -0.00943 0.00289 0.01379
Br15 0.00006 0.00084 0.00283
Br16 0.00920 -0.00526 0.03244
Rb1 -0.00022 0.00169 -0.00064
Rb2 -0.00005 -0.00149 0.00220
Rb3 -0.00010 0.00151 0.00296
Rb4 -0.00126 -0.00292 0.00148
Au1 0.00181 0.00007 0.00324
Au2 -0.00047 -0.00059 0.00117
Au3 -0.00215 0.00342 0.00541
Au4 0.00030 0.00005 0.00197

Mg4 moved by 0.00041 0.00406 -0.01443; energy -118152.244650
Mg1 -0.00059 0.00296 0.00191
Mg2 -0.00324 0.00494 0.00949
Mg3 0.00189 -0.00344 0.00168
Mg4 0.00789 -0.02157 0.08102
Br1 0.00101 -0.00014 -0.00179
Br2 0.00145 -0.00070 0.00266
Br3 0.00093 0.00055 0.00134
Br4 -0.01205 0.01207 -0.02038
Br5 -0.00001 0.00026 0.00123
Br6 0.00108 -0.00063 0.00183
Br7 -0.00075 -0.00162 0.00208
Br8 0.00022 0.00044 0.00069
Br9 0.00072 0.00410 -0.00259
Br10 0.00032 -0.00305 -0.00124
Br11 0.00330 0.00070 -0.00614
Br12 -0.00134 0.00264 -0.00227
Br13 0.00081 -0.00002 -0.00144
Br14 0.00985 -0.00206 -0.01483
Br15 -0.00023 -0.00033 -0.00133
Br16 -0.01274 0.00743 -0.03244
Rb1 -0.00015 -0.00105 -0.00047
Rb2 0.00007 0.00256 -0.00274
Rb3 0.00162 -0.00262 -0.00461
Rb4 0.00068 0.00213 -0.00208
Au1 0.00023 -0.00089 -0.00199
Au2 -0.00049 0.00116 -0.00150
Au3 0.00055 -0.00373 -0.00579
Au4 -0.00106 -0.00009 -0.00032

Br1 moved by 0.01500 0.00000 0.00003; energy -118152.245043
Mg1 0.00707 0.00251 -0.01327
Mg2 -0.00153 -0.00031 0.00014
Mg3 -0.00170 0.00040 0.00137
Mg4 0.00156 0.00133 0.00019
Br1 -0.03185 -0.00598 0.01958
Br2 0.00013 0.00042 -0.00072
Br3 0.00084 0.00009 0.00004
Br4 0.00033 -0.00060 0.00162
Br5 0.00016 -0.00089 0.00085
Br6 0.00092 -0.00066 0.00023
Br7 -0.00073 -0.00036 -0.00014
Br8 0.00085 -0.00069 -0.00207
Br9 0.00228 -0.00331 -0.00313
Br10 0.00115 -0.00041 0.00267
Br11 -0.00013 -0.00038 -0.00021
Br12 0.00020 -0.00039 0.00085
Br13 0.00037 -0.00035 -0.00131
Br14 0.00046 0.00105 0.00022
Br15 0.01191 0.00559 -0.00461
Br16 -0.00139 0.00079 0.00099
Rb1 0.00810 0.00375 -0.00242
Rb2 0.00015 0.00058 -0.00019
Rb3 0.00083 -0.00062 -0.00059
Rb4 0.00088 -0.00222 -0.00102
Au1 0.00086 0.00041 0.00079
Au2 -0.00059 0.00030 -0.00024
Au3 -0.00066 -0.00003 -0.00067
Au4 -0.00050 -0.00002 0.00105

Br1 moved by -0.01500 0.00000 -0.00003; energy -118152.245022
Mg1 -0.00734 -0.00157 0.01353
Mg2 0.00161 0.00012 -0.00039
Mg3 -0.00002 -0.00073 -0.00211
Mg4 -0.00063 0.00012 0.00053
Br1 0.03346 0.00584 -0.02084
Br2 -0.00026 0.00075 0.00021
Br3 0.00068 0.00017 0.00051
Br4 0.00037 -0.00014 0.00100
Br5 -0.00022 0.00017 -0.00137
Br6 0.00065 -0.00045 0.00048
Br7 -0.00066 -0.00039 -0.00047
Br8 -0.00064 0.00132 0.00074
Br9 -0.00352 0.00379 0.00314
Br10 -0.00036 -0.00085 -0.00274
Br11 -0.00036 -0.00014 0.00033
Br12 -0.00042 -0.00007 0.00008
Br13 0.00053 -0.00033 -0.00023
Br14 0.00017 -0.00033 -0.00126
Br15 -0.01191 -0.00495 0.00591
Br16 -0.00097 0.00080 0.00126
Rb1 -0.00887 -0.00338 0.00145
Rb2 -0.00013 0.00049 -0.00036
Rb3 0.00068 -0.00048 -0.00105
Rb4 -0.00146 0.00151 0.00043
Au1 0.00117 -0.00125 0.00046
Au2 -0.00037 0.00028 -0.00008
Au3 -0.00094 -0.00029 0.00023
Au4 -0.00027 -0.00001 0.00059

Br1 moved by -0.00011 0.01500 0.00002; energy -118152.245112
Mg1 0.00227 0.00621 -0.00677
Mg2 0.00100 -0.00051 -0.00137
Mg3 -0.00019 0.00046 0.00189
Mg4 0.00005 -0.00206 -0.00039
Br1 -0.00490 -0.02196 0.00896
Br2 -0.00011 0.00073 -0.00009
Br3 0.00048 -0.00003 -0.00006
Br4 0.00020 0.00028 0.00161
Br5 -0.00117 0.00003 -0.00274
Br6 0.00067 -0.00017 0.00049
Br7 -0.00034 0.00023 -0.00005
Br8 -0.00018 0.00041 -0.00013
Br9 -0.00381 0.00300 0.00333
Br10 0.00088 -0.00200 0.00091
Br11 -0.00030 0.00087 0.00021
Br12 -0.00081 0.00411 -0.00344
Br13 0.00049 -0.00060 -0.00146
Br14 0.00071 0.00283 0.00084
Br15 0.00430 0.00136 -0.00279
Br16 -0.00122 0.00132 0.00112
Rb1 0.00365 0.00277 -0.00111
Rb2 0.00002 0.00043 -0.00018
Rb3 0.00070 -0.00043 -0.00059
Rb4 -0.00281 0.00434 -0.00023
Au1 0.00101 -0.00067 0.00070
Au2 -0.00077 -0.00011 0.00003
Au3 -0.00020 -0.00088 0.00043
Au4 0.00037 0.00006 0.00086

Br1 moved by 0.00011 -0.01500 -0.00002; energy -118152.245117
Mg1 -0.00248 -0.00543 0.00735
Mg2 -0.00091 0.00030 0.00113
Mg3 -0.00150 -0.00079 -0.00266
Mg4 0.00087 0.00350 0.00112
Br1 0.00641 0.02157 -0.01057
Br2 -0.00001 0.00044 -0.00042
Br3 0.00104 0.00029 0.00060
Br4 0.00051 -0.00102 0.00101
Br5 0.00114 -0.00074 0.00229
Br6 0.00090 -0.00093 0.00022
Br7 -0.00105 -0.00097 -0.00055
Br8 0.00041 0.00021 -0.00124
Br9 0.00261 -0.00249 -0.00333
Br10 -0.00009 0.00075 -0.00094
Br11 -0.00020 -0.00140 -0.00009
Br12 0.00056 -0.00449 0.00428
Br13 0.00041 -0.00008 -0.00007
Br14 -0.00011 -0.00217 -0.00192
Br15 -0.00446 -0.00090 0.00426
Br16 -0.00114 0.00027 0.00113
Rb1 -0.00406 -0.00213 0.00004
Rb2 -0.00001 0.00064 -0.00037
Rb3 0.00082 -0.00067 -0.00104
Rb4 0.00207 -0.00477 -0.00031
Au1 0.00102 -0.00015 0.00055
Au2 -0.00020 0.00069 -0.00036
Au3 -0.00141 0.00057 -0.00089
Au4 -0.00115 -0.00010 0.00078

Br1 moved by -0.00041 -0.00406 0.01443; energy -118152.244738
Mg1 -0.01331 -0.00888 0.04560
Mg2 0.00034 -0.00175 -0.00088
Mg3 -0.00194 0.00076 -0.00323
Mg4 0.00071 0.00163 0.00167
Br1 0.02207 0.01533 -0.06845
Br2 0.00004 0.00131 0.00168
Br3 0.00111 0.00007 0.00190
Br4 0.00019 -0.00058 -0.00008
Br5 0.00206 -0.00164 0.00354
Br6 0.00079 -0.00067 0.00044
Br7 -0.00062 -0.00008 0.00017
Br8 -0.00094 0.00217 0.00190
Br9 -0.00351 0.00406 0.00210
Br10 0.00434 0.00138 0.00664
Br11 -0.00034 -0.00039 0.00036
Br12 0.00042 -0.00611 0.00420
Br13 0.00013 -0.00059 0.00101
Br14 0.00031 0.00035 -0.00189
Br15 -0.00710 -0.00321 0.00259
Br16 -0.00107 0.00052 0.00213
Rb1 -0.00257 -0.00060 0.00181
Rb2 0.00019 0.00049 -0.00182
Rb3 0.00080 -0.00059 -0.00242
Rb4 0.00031 -0.00154 0.00178
Au1 0.00132 -0.00207 -0.00051
Au2 -0.00061 0.00036 -0.00028
Au3 -0.00128 0.00068 0.00007
Au4 -0.00183 -0.00042 -0.00002

Br1 moved by 0.00041 0.00406 -0.01443; energy -118152.244741
Mg1 0.01445 0.01035 -0.04861
Mg2 -0.00024 0.00157 0.00062
Mg3 0.00025 -0.00111 0.00243
Mg4 0.00022 -0.00020 -0.00097
Br1 -0.02211 -0.01612 0.07044
Br2 -0.00017 -0.00014 -0.00219
Br3 0.00042 0.00020 -0.00135
Br4 0.00051 -0.00016 0.00270
Br5 -0.00205 0.00085 -0.00392
Br6 0.00077 -0.00044 0.00027
Br7 -0.00077 -0.00066 -0.00079
Br8 0.00113 -0.00152 -0.00322
Br9 0.00228 -0.00357 -0.00205
Br10 -0.00364 -0.00268 -0.00684
Br11 -0.00015 -0.00014 -0.00024
Br12 -0.00067 0.00579 -0.00336
Br13 0.00078 -0.00008 -0.00253
Br14 0.00033 0.00038 0.00087
Br15 0.00700 0.00373 -0.00107
Br16 -0.00129 0.00108 0.00013
Rb1 0.00219 0.00121 -0.00290
Rb2 -0.00017 0.00058 0.00128
Rb3 0.00072 -0.00051 0.00078
Rb4 -0.00086 0.00076 -0.00238
Au1 0.00071 0.00122 0.00176
Au2 -0.00035 0.00021 -0.00004
Au3 -0.00032 -0.00099 -0.00050
Au4 0.00104 0.00037 0.00167

Br2 moved by 0.01500 0.00000 0.00003; energy -118152.244910
Mg1 -0.00085 0.00055 0.00037
Mg2 0.00605 -0.00423 0.00890
Mg3 -0.00028 -0.00026 -0.00011
Mg4 -0.00023 0.00069 -0.00126
Br1 0.00084 -0.00016 -0.00064
Br2 -0.04892 0.03830 0.01450
Br3 0.00075 0.00004 0.00019
Br4 0.00043 -0.00039 0.00149
Br5 -0.00006 -0.00033 -0.00022
Br6 0.00077 -0.00048 0.00040
Br7 0.00073 0.00016 0.00222
Br8 -0.00312 -0.00231 -0.00452
Br9 0.00035 0.00025 -0.00236
Br10 0.00266 0.00229 0.00330
Br11 -0.00030 0.00024 -0.00043
Br12 -0.00005 -0.00031 0.00052
Br13 0.00130 -0.00215 -0.00186
Br14 0.00023 0.00035 -0.00022
Br15 -0.00017 0.00032 0.00067
Br16 0.01047 -0.00383 0.00614
Rb1 -0.00003 0.00046 -0.00047
Rb2 0.00534 0.00068 0.00042
Rb3 0.00031 -0.00118 -0.00070
Rb4 -0.00033 -0.00051 -0.00055
Au1 0.02692 -0.02900 -0.02488
Au2 -0.00166 0.00067 -0.00125
Au3 -0.00091 0.00001 -0.00040
Au4 -0.00024 0.00014 0.00073

Br2 moved by -0.01500 0.00000 -0.00003; energy -118152.244912
Mg1 0.00069 0.00036 0.00011
Mg2 -0.00602 0.00396 -0.00893
Mg3 -0.00144 -0.00008 -0.00065
Mg4 0.00116 0.00077 0.00196
Br1 0.00046 -0.00006 -0.00085
Br2 0.04887 -0.03648 -0.01465
Br3 0.00077 0.00022 0.00034
Br4 0.00028 -0.00035 0.00115
Br5 0.00000 -0.00039 -0.00030
Br6 0.00079 -0.00064 0.00032
Br7 -0.00212 -0.00092 -0.00289
Br8 0.00332 0.00286 0.00309
Br9 -0.00158 0.00026 0.00243
Br10 -0.00193 -0.00356 -0.00336
Br11 -0.00018 -0.00072 0.00052
Br12 -0.00019 -0.00012 0.00039
Br13 -0.00041 0.00154 0.00036
Br14 0.00040 0.00037 -0.00081
Br15 0.00001 0.00017 0.00082
Br16 -0.01268 0.00526 -0.00373
Rb1 -0.00034 0.00018 -0.00063
Rb2 -0.00530 0.00055 -0.00106
Rb3 0.00120 0.00008 -0.00093
Rb4 -0.00022 -0.00026 -0.00006
Au1 -0.02502 0.02762 0.02549
Au2 0.00070 -0.00012 0.00099
Au3 -0.00069 -0.00032 -0.00004
Au4 -0.00053 -0.00017 0.00092

Br2 moved by -0.00011 0.01500 0.00002; energy -118152.244739
Mg1 -0.00092 -0.00024 -0.00058
Mg2 -0.00442 0.00577 -0.00772
Mg3 -0.00017 -0.00212 -0.00085
Mg4 0.00013 0.00130 0.00186
Br1 0.00049 0.00003 0.00005
Br2 0.03698 -0.07180 -0.04210
Br3 0.00088 0.00061 0.00047
Br4 0.00030 -0.00049 0.00109
Br5 0.00002 -0.00035 -0.00033
Br6 0.00098 -0.00040 -0.00008
Br7 0.00014 -0.00111 0.00043
Br8 -0.00251 0.00090 0.00597
Br9 -0.00139 -0.00053 0.00176
Br10 0.00410 0.00208 0.00391
Br11 0.00034 0.00628 -0.00451
Br12 -0.00008 0.00051 0.00051
Br13 -0.00091 0.00370 0.00143
Br14 0.00029 0.00017 -0.00079
Br15 -0.00007 0.00071 0.00066
Br16 -0.00607 0.00234 -0.00240
Rb1 -0.00035 0.00000 -0.00082
Rb2 -0.00051 0.00119 -0.00036
Rb3 0.00091 -0.00057 -0.00119
Rb4 -0.00029 -0.00007 -0.00030
Au1 -0.02642 0.05385 0.04217
Au2 -0.00013 -0.00110 0.00072
Au3 -0.00071 -0.00021 -0.00002
Au4 -0.00060 -0.00045 0.00101

Br2 moved by 0.00011 -0.01500 -0.00002; energy -118152.244713
Mg1 0.00073 0.00115 0.00105
Mg2 0.00456 -0.00585 0.00756
Mg3 -0.00154 0.00178 0.00009
Mg4 0.00080 0.00013 -0.00113
Br1 0.00082 -0.00025 -0.00154
Br2 -0.03874 0.07455 0.04382
Br3 0.00065 -0.00033 0.00008
Br4 0.00040 -0.00024 0.00154
Br5 -0.00007 -0.00037 -0.00019
Br6 0.00059 -0.00071 0.00078
Br7 -0.00152 0.00036 -0.00104
Br8 0.00283 -0.00037 -0.00754
Br9 0.00017 0.00100 -0.00176
Br10 -0.00329 -0.00335 -0.00394
Br11 -0.00085 -0.00696 0.00477
Br12 -0.00016 -0.00092 0.00040
Br13 0.00174 -0.00422 -0.00289
Br14 0.00035 0.00055 -0.00025
Br15 -0.00010 -0.00022 0.00083
Br16 0.00374 -0.00073 0.00466
Rb1 -0.00002 0.00064 -0.00028
Rb2 0.00054 -0.00012 -0.00019
Rb3 0.00058 -0.00057 -0.00045
Rb4 -0.00026 -0.00070 -0.00031
Au1 0.02991 -0.05619 -0.04335
Au2 -0.00082 0.00165 -0.00097
Au3 -0.00089 -0.00011 -0.00042
Au4 -0.00017 0.00041 0.00064

Br2 moved by -0.00041 -0.00406 0.01443; energy -118152.244668
Mg1 -0.00075 -0.00057 -0.00117
Mg2 0.00740 -0.00734 0.01775
Mg3 -0.00167 0.00064 0.00048
Mg4 0.00110 0.00150 -0.00264
Br1 0.00024 0.00001 0.00101
Br2 0.00461 -0.02074 -0.08991
Br3 0.00076 -0.00012 -0.00118
Br4 0.00100 -0.00044 0.00400
Br5 0.00012 -0.00100 -0.00058
Br6 -0.00061 -0.00260 0.00184
Br7 0.00472 0.00132 0.00390
Br8 -0.00139 0.00494 -0.00075
Br9 -0.00373 0.00145 0.00605
Br10 0.00443 0.00371 0.00330
Br11 -0.00077 -0.00845 0.00416
Br12 0.00008 0.00008 0.00092
Br13 -0.00007 0.00116 -0.00109
Br14 0.00069 0.00002 0.00096
Br15 -0.00016 0.00002 0.00186
Br16 0.00393 -0.00214 0.00185
Rb1 -0.00035 0.00047 -0.00210
Rb2 0.00025 -0.00016 0.00237
Rb3 0.00090 -0.00044 0.00129
Rb4 -0.00037 -0.00064 -0.00191
Au1 -0.01928 0.03226 0.04132
Au2 0.00020 -0.00318 0.00789
Au3 -0.00106 -0.00001 -0.00152
Au4 -0.00021 0.00028 0.00188

Br2 moved by 0.00041 0.00406 -0.01443; energy -118152.244686
Mg1 0.00057 0.00147 0.00164
Mg2 -0.00657 0.00668 -0.01632
Mg3 -0.00004 -0.00098 -0.00123
Mg4 -0.00016 -0.00006 0.00336
Br1 0.00106 -0.00022 -0.00249
Br2 -0.00621 0.02396 0.08872
Br3 0.00077 0.00038 0.00171
Br4 -0.00030 -0.00030 -0.00137
Br5 -0.00018 0.00028 0.00007
Br6 0.00222 0.00153 -0.00117
Br7 -0.00622 -0.00213 -0.00460
Br8 0.00167 -0.00447 -0.00061
Br9 0.00241 -0.00091 -0.00585
Br10 -0.00361 -0.00492 -0.00335
Br11 0.00026 0.00775 -0.00396
Br12 -0.00031 -0.00049 -0.00002
Br13 0.00097 -0.00182 -0.00048
Br14 -0.00005 0.00069 -0.00200
Br15 0.00000 0.00047 -0.00037
Br16 -0.00626 0.00372 0.00035
Rb1 -0.00002 0.00016 0.00100
Rb2 -0.00022 0.00125 -0.00289
Rb3 0.00061 -0.00068 -0.00291
Rb4 -0.00019 -0.00013 0.00129
Au1 0.02205 -0.03440 -0.04094
Au2 -0.00118 0.00382 -0.00843
Au3 -0.00054 -0.00032 0.00108
Au4 -0.00056 -0.00031 -0.00023

Br3 moved by 0.01500 0.00000 0.00003; energy -118152.244575
Mg1 -0.00094 0.00077 0.00166
Mg2 0.00083 0.00014 -0.00042
Mg3 0.00746 0.00137 -0.00961
Mg4 -0.00048 0.00036 0.00005
Br1 0.00073 -0.00039 -0.00046
Br2 -0.00007 0.00070 -0.00024
Br3 -0.09386 -0.01936 -0.04469
Br4 0.00020 -0.00018 0.00126
Br5 0.00240 0.00178 0.00679
Br6 0.00050 0.00014 0.00112
Br7 -0.00062 -0.00025 -0.00060
Br8 -0.00106 -0.00027 -0.00038
Br9 -0.00062 0.00035 -0.00002
Br10 0.00015 -0.00117 0.00060
Br11 0.00127 -0.00213 -0.00142
Br12 0.00123 0.00016 0.00369
Br13 0.01189 0.00314 -0.00609
Br14 0.00023 0.00034 -0.00030
Br15 -0.00030 0.00019 0.00053
Br16 -0.00114 0.00113 0.00165
Rb1 -0.00011 0.00035 -0.00036
Rb2 0.00097 -0.00196 -0.00079
Rb3 0.00440 0.00262 -0.00207
Rb4 -0.00022 -0.00043 -0.00035
Au1 0.00118 -0.00072 0.00058
Au2 -0.00052 0.00020 -0.00005
Au3 0.00037 -0.00031 0.00051
Au4 0.06614 0.01342 0.04939

Br3 moved by -0.01500 0.00000 -0.00003; energy -118152.244538
Mg1 0.00076 0.00014 -0.00120
Mg2 -0.00074 -0.00033 0.00018
Mg3 -0.00919 -0.00177 0.00915
Mg4 0.00141 0.00108 0.00066
Br1 0.00057 0.00017 -0.00103
Br2 -0.00006 0.00047 -0.00028
Br3 0.09819 0.02061 0.04833
Br4 0.00051 -0.00057 0.00136
Br5 -0.00260 -0.00252 -0.00756
Br6 0.00105 -0.00122 -0.00039
Br7 -0.00077 -0.00049 -0.00002
Br8 0.00126 0.00085 -0.00097
Br9 -0.00062 0.00015 0.00007
Br10 0.00059 -0.00005 -0.00072
Br11 -0.00177 0.00162 0.00156
Br12 -0.00150 -0.00057 -0.00276
Br13 -0.01110 -0.00394 0.00473
Br14 0.00040 0.00038 -0.00073
Br15 0.00013 0.00030 0.00096
Br16 -0.00123 0.00047 0.00061
Rb1 -0.00026 0.00029 -0.00074
Rb2 -0.00094 0.00297 0.00024
Rb3 -0.00273 -0.00355 0.00039
Rb4 -0.00033 -0.00035 -0.00027
Au1 0.00085 -0.00011 0.00067
Au2 -0.00045 0.00037 -0.00027
Au3 -0.00199 0.00001 -0.00097
Au4 -0.06949 -0.01444 -0.05103

Br3 moved by -0.00011 0.01500 0.00002; energy -118152.245078
Mg1 0.00026 0.00101 0.00090
Mg2 -0.00040 -0.00149 -0.00032
Mg3 0.00136 0.00209 -0.00361
Mg4 0.00116 0.00016 -0.00022
Br1 0.00061 -0.00026 -0.00086
Br2 -0.00015 0.00105 -0.00039
Br3 -0.01895 -0.02688 -0.00457
Br4 0.00044 -0.00029 0.00158
Br5 -0.00016 -0.00402 -0.00025
Br6 0.00009 0.00086 0.00219
Br7 -0.00089 -0.00016 -0.00021
Br8 0.00025 0.00239 -0.00437
Br9 -0.00067 0.00078 0.00014
Br10 -0.00040 0.00352 -0.00501
Br11 -0.00233 0.00182 0.00206
Br12 0.00079 -0.00029 0.00198
Br13 0.00340 0.00001 -0.00324
Br14 0.00028 0.00070 -0.00049
Br15 -0.00012 0.00005 0.00067
Br16 -0.00113 0.00163 0.00136
Rb1 -0.00023 0.00048 -0.00043
Rb2 -0.00296 0.00636 0.00075
Rb3 0.00442 0.00160 -0.00146
Rb4 -0.00026 -0.00061 -0.00039
Au1 0.00125 -0.00027 0.00061
Au2 -0.00066 0.00017 -0.00001
Au3 -0.00126 -0.00008 -0.00035
Au4 0.01623 0.00966 0.01389

Br3 moved by 0.00011 -0.01500 -0.00002; energy -118152.245075
Mg1 -0.00045 -0.00010 -0.00040
Mg2 0.00048 0.00130 0.00007
Mg3 -0.00298 -0.00235 0.00276
Mg4 -0.00023 0.00128 0.00094
Br1 0.00070 0.00005 -0.00063
Br2 0.00003 0.00011 -0.00012
Br3 0.01978 0.02701 0.00504
Br4 0.00026 -0.00044 0.00105
Br5 0.00007 0.00335 -0.00026
Br6 0.00148 -0.00195 -0.00148
Br7 -0.00050 -0.00058 -0.00041
Br8 -0.00004 -0.00175 0.00291
Br9 -0.00057 -0.00027 -0.00009
Br10 0.00119 -0.00483 0.00502
Br11 0.00181 -0.00233 -0.00191
Br12 -0.00103 -0.00013 -0.00105
Br13 -0.00248 -0.00066 0.00168
Br14 0.00035 0.00002 -0.00055
Br15 -0.00005 0.00044 0.00080
Br16 -0.00122 -0.00001 0.00090
Rb1 -0.00014 0.00016 -0.00066
Rb2 0.00317 -0.00563 -0.00137
Rb3 -0.00280 -0.00267 -0.00020
Rb4 -0.00030 -0.00016 -0.00022
Au1 0.00078 -0.00054 0.00064
Au2 -0.00030 0.00040 -0.00031
Au3 -0.00033 -0.00024 -0.00008
Au4 -0.01667 -0.00946 -0.01207

Br3 moved by -0.00041 -0.00406 0.01443; energy -118152.244616
Mg1 -0.00101 0.00074 -0.00190
Mg2 0.00059 0.00077 0.00074
Mg3 -0.00896 -0.00206 0.01557
Mg4 0.00065 -0.00015 -0.00083
Br1 0.00043 -0.00038 0.00081
Br2 -0.00011 0.00064 -0.00162
Br3 -0.03420 0.00367 -0.09192
Br4 0.00055 -0.00012 0.00272
Br5 0.00378 0.00249 0.00117
Br6 -0.00021 0.00262 0.00342
Br7 -0.00074 -0.00038 -0.00046
Br8 -0.00074 -0.00614 0.00506
Br9 -0.00071 0.00020 0.00027
Br10 0.00126 -0.00876 0.00635
Br11 -0.00207 0.00228 0.00139
Br12 0.00292 0.00152 0.00569
Br13 -0.00408 -0.00279 0.00037
Br14 0.00044 -0.00010 0.00052
Br15 -0.00031 0.00019 0.00190
Br16 -0.00120 0.00100 0.00044
Rb1 -0.00013 0.00053 -0.00200
Rb2 0.00047 0.00011 0.00139
Rb3 -0.00151 -0.00209 0.00141
Rb4 -0.00016 -0.00055 -0.00180
Au1 0.00065 -0.00012 0.00182
Au2 -0.00089 0.00008 0.00009
Au3 -0.00041 -0.00055 -0.00097
Au4 0.04569 0.00736 0.05037

Br3 moved by 0.00041 0.00406 -0.01443; energy -118152.244611
Mg1 0.00081 0.00016 0.00238
Mg2 -0.00049 -0.00094 -0.00096
Mg3 0.00655 0.00166 -0.01489
Mg4 0.00027 0.00158 0.00154
Br1 0.00087 0.00017 -0.00228
Br2 -0.00002 0.00053 0.00110
Br3 0.03879 -0.00254 0.09245
Br4 0.00016 -0.00062 -0.00009
Br5 -0.00402 -0.00323 -0.00174
Br6 0.00178 -0.00375 -0.00272
Br7 -0.00065 -0.00037 -0.00015
Br8 0.00095 0.00692 -0.00660
Br9 -0.00053 0.00031 -0.00023
Br10 -0.00047 0.00727 -0.00625
Br11 0.00156 -0.00278 -0.00127
Br12 -0.00309 -0.00189 -0.00464
Br13 0.00494 0.00210 -0.00193
Br14 0.00019 0.00080 -0.00155
Br15 0.00014 0.00030 -0.00042
Br16 -0.00116 0.00059 0.00180
Rb1 -0.00024 0.00011 0.00090
Rb2 -0.00047 0.00098 -0.00191
Rb3 0.00304 0.00101 -0.00302
Rb4 -0.00039 -0.00022 0.00118
Au1 0.00138 -0.00069 -0.00057
Au2 -0.00007 0.00049 -0.00041
Au3 -0.00119 0.00024 0.00053
Au4 -0.04866 -0.00818 -0.05027

Br4 moved by 0.01500 0.00000 0.00003; energy -118152.245008
Mg1 0.00020 0.00036 0.00033
Mg2 -0.00049 -0.00001 -0.00195
Mg3 -0.00142 -0.00020 -0.00071
Mg4 0.00777 -0.00487 0.01226
Br1 0.00064 -0.00026 -0.00096
Br2 0.00001 0.00053 0.00041
Br3 0.00061 0.00022 0.00050
Br4 -0.03634 0.02615 0.00499
Br5 -0.00413 0.00066 0.00022
Br6 0.00270 0.00018 0.00058
Br7 -0.00130 -0.00043 -0.00029
Br8 0.00006 0.00014 -0.00077
Br9 -0.00065 0.00045 -0.00021
Br10 0.00043 -0.00067 0.00012
Br11 0.00040 -0.00038 -0.00174
Br12 0.00202 0.00233 0.00325
Br13 0.00037 -0.00027 -0.00059
Br14 0.01145 -0.00331 0.00279
Br15 0.00084 -0.00228 -0.00063
Br16 -0.00122 0.00075 0.00164
Rb1 -0.00052 0.00005 -0.00009
Rb2 0.00004 0.00052 -0.00067
Rb3 0.00080 -0.00055 -0.00111
Rb4 0.00517 0.00148 -0.00090
Au1 0.00095 -0.00033 0.00034
Au2 -0.00069 -0.00012 0.00107
Au3 0.01255 -0.01940 -0.01813
Au4 -0.00026 -0.00071 0.00022

Br4 moved by -0.01500 0.00000 -0.00003; energy -118152.244998
Mg1 -0.00037 0.00055 0.00015
Mg2 0.00058 -0.00017 0.00172
Mg3 -0.00031 -0.00016 -0.00004
Mg4 -0.00678 0.00643 -0.01187
Br1 0.00067 0.00005 -0.00053
Br2 -0.00014 0.00063 -0.00092
Br3 0.00092 0.00004 0.00005
Br4 0.03690 -0.02672 -0.00183
Br5 0.00411 -0.00134 -0.00071
Br6 -0.00112 -0.00127 0.00014
Br7 -0.00009 -0.00030 -0.00034
Br8 0.00016 0.00048 -0.00059
Br9 -0.00061 0.00001 0.00028
Br10 0.00033 -0.00059 -0.00020
Br11 -0.00090 -0.00014 0.00185
Br12 -0.00224 -0.00274 -0.00236
Br13 0.00052 -0.00040 -0.00095
Br14 -0.01092 0.00419 -0.00397
Br15 -0.00100 0.00272 0.00208
Br16 -0.00114 0.00084 0.00061
Rb1 0.00015 0.00058 -0.00101
Rb2 -0.00002 0.00055 0.00012
Rb3 0.00072 -0.00055 -0.00052
Rb4 -0.00597 -0.00242 0.00040
Au1 0.00108 -0.00049 0.00091
Au2 -0.00030 0.00071 -0.00143
Au3 -0.01375 0.01884 0.01753
Au4 -0.00051 0.00068 0.00143

Br4 moved by -0.00011 0.01500 0.00002; energy -118152.244590
Mg1 0.00059 -0.00128 0.00002
Mg2 -0.00043 0.00067 0.00118
Mg3 -0.00168 -0.00101 -0.00094
Mg4 -0.00637 0.00816 -0.01111
Br1 0.00042 0.00054 -0.00078
Br2 -0.00008 0.00046 -0.00037
Br3 0.00096 0.00021 0.00056
Br4 0.02775 -0.09134 -0.05343
Br5 -0.00149 -0.00019 0.00507
Br6 0.00095 -0.00093 0.00067
Br7 -0.00039 -0.00027 -0.00179
Br8 0.00014 0.00039 -0.00077
Br9 -0.00006 0.00644 -0.00453
Br10 0.00043 0.00004 -0.00001
Br11 -0.00112 -0.00088 0.00198
Br12 0.00342 0.00241 0.00384
Br13 0.00048 0.00013 -0.00084
Br14 -0.00345 0.00172 -0.00324
Br15 -0.00234 0.00680 0.00401
Br16 -0.00123 0.00060 0.00091
Rb1 -0.00027 0.00016 -0.00089
Rb2 -0.00001 0.00071 -0.00011
Rb3 0.00071 -0.00085 -0.00098
Rb4 0.00147 0.00019 -0.00054
Au1 0.00111 -0.00053 0.00078
Au2 0.00071 -0.00119 0.00178
Au3 -0.01973 0.06876 0.05824
Au4 -0.00049 0.00007 0.00126

Br4 moved by 0.00011 -0.01500 -0.00002; energy -118152.244612
Mg1 -0.00076 0.00218 0.00046
Mg2 0.00052 -0.00084 -0.00143
Mg3 -0.00001 0.00066 0.00019
Mg4 0.00722 -0.00685 0.01171
Br1 0.00088 -0.00076 -0.00070
Br2 -0.00004 0.00070 -0.00015
Br3 0.00056 0.00005 -0.00002
Br4 -0.02589 0.08853 0.05297
Br5 0.00143 -0.00040 -0.00534
Br6 0.00061 -0.00018 0.00004
Br7 -0.00101 -0.00047 0.00121
Br8 0.00008 0.00024 -0.00059
Br9 -0.00117 -0.00579 0.00444
Br10 0.00033 -0.00131 -0.00007
Br11 0.00060 0.00038 -0.00181
Br12 -0.00371 -0.00284 -0.00299
Br13 0.00042 -0.00079 -0.00070
Br14 0.00405 -0.00101 0.00218
Br15 0.00229 -0.00656 -0.00265
Br16 -0.00113 0.00099 0.00134
Rb1 -0.00009 0.00049 -0.00020
Rb2 0.00003 0.00036 -0.00043
Rb3 0.00081 -0.00026 -0.00066
Rb4 -0.00206 -0.00096 -0.00007
Au1 0.00093 -0.00029 0.00047
Au2 -0.00171 0.00177 -0.00217
Au3 0.01711 -0.06695 -0.05543
Au4 -0.00029 -0.00010 0.00040

Br4 moved by -0.00041 -0.00406 0.01443; energy -118152.244625
Mg1 -0.00080 0.00109 0.00086
Mg2 0.00074 0.00047 -0.00304
Mg3 -0.00142 -0.00109 -0.00191
Mg4 0.01160 -0.00915 0.02278
Br1 0.00102 0.00001 -0.00202
Br2 0.00010 0.00040 0.00238
Br3 0.00066 0.00036 0.00166
Br4 -0.00158 -0.02902 -0.09983
Br5 -0.00170 0.00369 -0.00023
Br6 0.00264 0.00060 0.00150
Br7 -0.00287 -0.00403 0.00494
Br8 0.00003 -0.00047 -0.00074
Br9 -0.00119 -0.00723 0.00397
Br10 0.00047 -0.00036 0.00048
Br11 -0.00324 0.00102 0.00626
Br12 0.00368 0.00355 0.00360
Br13 0.00037 -0.00058 0.00050
Br14 0.00441 -0.00229 0.00028
Br15 -0.00094 0.00242 0.00080
Br16 -0.00086 0.00052 0.00275
Rb1 -0.00011 0.00035 0.00111
Rb2 -0.00006 0.00025 -0.00182
Rb3 0.00069 -0.00032 -0.00241
Rb4 -0.00239 -0.00108 0.00244
Au1 0.00088 -0.00066 -0.00042
Au2 0.00405 -0.00127 0.00695
Au3 -0.01412 0.04351 0.04936
Au4 -0.00007 -0.00069 -0.00023

Br4 moved by 0.00041 0.00406 -0.01443; energy -118152.244578
Mg1 0.00063 -0.00019 -0.00039
Mg2 -0.00067 -0.00066 0.00279
Mg3 -0.00027 0.00075 0.00116
Mg4 -0.01169 0.01123 -0.02394
Br1 0.00028 -0.00023 0.00055
Br2 -0.00023 0.00077 -0.00290
Br3 0.00086 -0.00010 -0.00113
Br4 0.00378 0.02575 0.10305
Br5 0.00163 -0.00422 -0.00023
Br6 -0.00104 -0.00168 -0.00079
Br7 0.00140 0.00321 -0.00540
Br8 0.00019 0.00109 -0.00063
Br9 -0.00004 0.00791 -0.00400
Br10 0.00029 -0.00092 -0.00056
Br11 0.00283 -0.00157 -0.00631
Br12 -0.00398 -0.00403 -0.00272
Br13 0.00053 -0.00009 -0.00205
Br14 -0.00379 0.00301 -0.00127
Br15 0.00077 -0.00194 0.00073
Br16 -0.00151 0.00107 -0.00051
Rb1 -0.00025 0.00029 -0.00222
Rb2 0.00007 0.00082 0.00128
Rb3 0.00083 -0.00078 0.00078
Rb4 0.00180 0.00029 -0.00306
Au1 0.00115 -0.00015 0.00167
Au2 -0.00495 0.00184 -0.00713
Au3 0.01204 -0.04213 -0.04866
Au4 -0.00069 0.00065 0.00187

Br5 moved by 0.01500 0.00000 0.00003; energy -118152.244529
Mg1 0.00014 0.00061 -0.00035
Mg2 0.00003 -0.00003 -0.00030
Mg3 -0.00043 -0.00016 -0.00078
Mg4 0.00048 0.00041 0.00026
Br1 0.00085 -0.00127 0.00107
Br2 -0.00009 0.00063 -0.00009
Br3 0.00329 0.00007 0.00448
Br4 -0.00376 -0.00186 -0.00100
Br5 -0.10033 0.01533 -0.04517
Br6 0.01074 0.00059 -0.00164
Br7 -0.00047 -0.00030 -0.00037
Br8 0.00191 0.00134 -0.00125
Br9 -0.00067 0.00023 0.00010
Br10 0.00044 -0.00079 0.00011
Br11 -0.00024 -0.00020 0.00013
Br12 -0.00017 -0.00034 0.00071
Br13 0.00033 -0.00048 0.00012
Br14 0.00040 0.00033 -0.00035
Br15 -0.00010 0.00032 0.00089
Br16 -0.00114 0.00084 0.00115
Rb1 0.00144 0.00086 -0.00182
Rb2 0.00010 0.00031 -0.00008
Rb3 -0.00031 -0.00062 -0.00094
Rb4 -0.00037 -0.00032 -0.00004
Au1 0.00121 -0.00049 0.00058
Au2 0.00009 -0.00352 0.00022
Au3 0.01009 -0.01057 -0.00845
Au4 0.07655 -0.00090 0.05277

Br5 moved by -0.01500 0.00000 -0.00003; energy -118152.244551
Mg1 -0.00032 0.00030 0.00087
Mg2 0.00006 -0.00016 0.00007
Mg3 -0.00126 -0.00018 0.00005
Mg4 0.00045 0.00103 0.00048
Br1 0.00048 0.00105 -0.00257
Br2 -0.00003 0.00054 -0.00042
Br3 -0.00172 0.00027 -0.00372
Br4 0.00447 0.00109 0.00353
Br5 0.09610 -0.01589 0.04063
Br6 -0.00928 -0.00188 0.00231
Br7 -0.00094 -0.00045 -0.00023
Br8 -0.00171 -0.00069 -0.00009
Br9 -0.00057 0.00028 -0.00007
Br10 0.00032 -0.00047 -0.00020
Br11 -0.00025 -0.00033 -0.00002
Br12 -0.00007 -0.00008 0.00019
Br13 0.00058 -0.00018 -0.00169
Br14 0.00024 0.00038 -0.00069
Br15 -0.00007 0.00017 0.00058
Br16 -0.00122 0.00076 0.00109
Rb1 -0.00176 -0.00021 0.00065
Rb2 -0.00008 0.00075 -0.00047
Rb3 0.00183 -0.00050 -0.00074
Rb4 -0.00018 -0.00044 -0.00058
Au1 0.00082 -0.00033 0.00065
Au2 -0.00106 0.00410 -0.00058
Au3 -0.01188 0.01050 0.00847
Au4 -0.07294 0.00059 -0.04751

Br5 moved by -0.00011 0.01500 0.00002; energy -118152.244714
Mg1 -0.00013 0.00045 -0.00035
Mg2 0.00022 -0.00006 0.00006
Mg3 -0.00066 -0.00034 -0.00164
Mg4 0.00015 0.00100 -0.00022
Br1 0.00012 0.00028 -0.00197
Br2 -0.00003 0.00060 -0.00092
Br3 0.00291 -0.00353 0.00227
Br4 0.00138 -0.00028 0.00539
Br5 0.01630 -0.07421 -0.05935
Br6 0.00258 0.00182 0.00088
Br7 -0.00001 0.00140 -0.00097
Br8 0.00032 0.00256 -0.00064
Br9 -0.00061 0.00012 0.00003
Br10 0.00031 -0.00093 0.00011
Br11 -0.00037 0.00001 0.00042
Br12 0.00011 0.00004 0.00080
Br13 0.00051 -0.00053 -0.00024
Br14 0.00039 0.00028 -0.00034
Br15 -0.00016 0.00055 0.00112
Br16 -0.00144 0.00096 0.00118
Rb1 -0.00054 0.00025 -0.00029
Rb2 0.00048 0.00210 -0.00049
Rb3 0.00007 0.00365 0.00479
Rb4 -0.00014 -0.00055 -0.00063
Au1 0.00118 -0.00066 0.00046
Au2 -0.00430 0.00519 -0.00084
Au3 -0.01255 0.05105 0.05052
Au4 -0.00610 0.00882 0.00085

Br5 moved by 0.00011 -0.01500 -0.00002; energy -118152.244714
Mg1 -0.00005 0.00046 0.00083
Mg2 -0.00013 -0.00013 -0.00032
Mg3 -0.00103 0.00000 0.00086
Mg4 0.00079 0.00043 0.00091
Br1 0.00117 -0.00049 0.00045
Br2 -0.00010 0.00057 0.00040
Br3 -0.00137 0.00381 -0.00167
Br4 -0.00065 -0.00053 -0.00298
Br5 -0.01642 0.07557 0.06222
Br6 -0.00104 -0.00292 -0.00019
Br7 -0.00139 -0.00216 0.00036
Br8 -0.00011 -0.00191 -0.00071
Br9 -0.00063 0.00039 0.00002
Br10 0.00045 -0.00034 -0.00019
Br11 -0.00012 -0.00052 -0.00030
Br12 -0.00035 -0.00045 0.00012
Br13 0.00039 -0.00015 -0.00131
Br14 0.00024 0.00043 -0.00067
Br15 -0.00001 -0.00006 0.00037
Br16 -0.00093 0.00064 0.00108
Rb1 0.00017 0.00040 -0.00079
Rb2 -0.00050 -0.00107 0.00000
Rb3 0.00143 -0.00459 -0.00621
Rb4 -0.00042 -0.00023 0.00001
Au1 0.00085 -0.00016 0.00078
Au2 0.00339 -0.00470 0.00053
Au3 0.01145 -0.05346 -0.05395
Au4 0.00492 -0.00884 0.00033

Br5 moved by -0.00041 -0.00406 0.01443; energy -118152.244722
Mg1 0.00017 0.00054 -0.00129
Mg2 0.00019 -0.00008 -0.00073
Mg3 -0.00104 -0.00038 -0.00203
Mg4 0.00030 0.00077 -0.00095
Br1 0.00183 -0.00256 0.00256
Br2 -0.00003 0.00051 -0.00043
Br3 0.00710 0.00121 0.00132
Br4 0.00067 0.00456 0.00163
Br5 -0.04371 -0.03853 -0.08887
Br6 0.00247 -0.00002 -0.00145
Br7 -0.00055 0.00008 -0.00058
Br8 0.00040 0.00077 -0.00108
Br9 -0.00063 0.00010 0.00029
Br10 0.00036 -0.00072 0.00034
Br11 -0.00029 -0.00004 0.00042
Br12 0.00004 -0.00009 0.00102
Br13 0.00019 -0.00069 0.00149
Br14 0.00040 0.00031 0.00001
Br15 -0.00014 0.00076 0.00166
Br16 -0.00134 0.00087 0.00161
Rb1 -0.00135 -0.00019 0.00076
Rb2 -0.00024 0.00030 0.00065
Rb3 0.00006 0.00333 0.00231
Rb4 -0.00032 -0.00040 -0.00005
Au1 0.00099 -0.00029 0.00071
Au2 -0.00121 -0.00017 -0.00111
Au3 -0.00757 0.02939 0.04080
Au4 0.04323 0.00066 0.04096

Br5 moved by 0.00041 0.00406 -0.01443; energy -118152.244727
Mg1 -0.00035 0.00037 0.00175
Mg2 -0.00010 -0.00011 0.00049
Mg3 -0.00066 0.00004 0.00127
Mg4 0.00063 0.00068 0.00167
Br1 -0.00057 0.00241 -0.00415
Br2 -0.00010 0.00065 -0.00010
Br3 -0.00540 -0.00088 -0.00069
Br4 0.00009 -0.00548 0.00092
Br5 0.04148 0.03904 0.08850
Br6 -0.00089 -0.00104 0.00217
Br7 -0.00083 -0.00082 -0.00005
Br8 -0.00018 -0.00016 -0.00028
Br9 -0.00061 0.00040 -0.00025
Br10 0.00040 -0.00055 -0.00042
Br11 -0.00020 -0.00048 -0.00030
Br12 -0.00028 -0.00033 -0.00012
Br13 0.00070 0.00002 -0.00301
Br14 0.00023 0.00040 -0.00105
Br15 -0.00003 -0.00027 -0.00018
Br16 -0.00103 0.00073 0.00064
Rb1 0.00105 0.00084 -0.00192
Rb2 0.00022 0.00071 -0.00113
Rb3 0.00145 -0.00433 -0.00388
Rb4 -0.00023 -0.00037 -0.00057
Au1 0.00104 -0.00053 0.00054
Au2 0.00021 0.00078 0.00078
Au3 0.00604 -0.03118 -0.04218
Au4 -0.04208 -0.00054 -0.03849

Br6 moved by 0.01500 0.00000 0.00003; energy -118152.244533
Mg1 -0.00011 0.00042 0.00033
Mg2 0.00044 -0.00012 0.00042
Mg3 -0.00099 -0.00038 -0.00012
Mg4 -0.00001 0.00108 0.00014
Br1 0.00079 -0.00022 -0.00076
Br2 -0.00007 0.00078 -0.00167
Br3 0.00049 -0.00056 -0.00096
Br4 0.00227 -0.00021 0.00330
Br5 0.01004 0.00164 0.00236
Br6 -0.09936 -0.05449 0.01076
Br7 0.00386 0.00188 -0.00149
Br8 0.00065 0.00104 -0.00033
Br9 -0.00060 0.00018 -0.00011
Br10 0.00032 -0.00053 -0.00002
Br11 -0.00031 -0.00025 0.00002
Br12 0.00001 -0.00013 0.00040
Br13 0.00062 -0.00017 -0.00081
Br14 0.00042 0.00036 -0.00126
Br15 -0.00015 0.00026 0.00066
Br16 -0.00114 0.00063 0.00094
Rb1 0.00096 -0.00172 0.00110
Rb2 0.00150 -0.00018 0.00296
Rb3 0.00073 -0.00056 -0.00059
Rb4 -0.00056 -0.00043 -0.00057
Au1 0.00079 0.00148 -0.00055
Au2 0.07667 0.05501 -0.01360
Au3 0.00354 -0.00276 0.00160
Au4 -0.00080 -0.00202 -0.00219

Br6 moved by -0.01500 0.00000 -0.00003; energy -118152.244489
Mg1 -0.00008 0.00049 0.00015
Mg2 -0.00035 -0.00007 -0.00065
Mg3 -0.00071 0.00004 -0.00064
Mg4 0.00094 0.00036 0.00058
Br1 0.00052 0.00001 -0.00073
Br2 -0.00006 0.00039 0.00115
Br3 0.00103 0.00082 0.00151
Br4 -0.00155 -0.00056 -0.00074
Br5 -0.00996 -0.00212 -0.00277
Br6 0.10506 0.05719 -0.01124
Br7 -0.00542 -0.00294 0.00093
Br8 -0.00043 -0.00040 -0.00103
Br9 -0.00064 0.00033 0.00015
Br10 0.00044 -0.00074 -0.00006
Br11 -0.00018 -0.00027 0.00010
Br12 -0.00025 -0.00029 0.00051
Br13 0.00028 -0.00050 -0.00073
Br14 0.00021 0.00036 0.00023
Br15 -0.00001 0.00023 0.00082
Br16 -0.00123 0.00096 0.00131
Rb1 -0.00132 0.00238 -0.00221
Rb2 -0.00147 0.00123 -0.00342
Rb3 0.00078 -0.00054 -0.00105
Rb4 0.00001 -0.00032 -0.00004
Au1 0.00125 -0.00231 0.00180
Au2 -0.08169 -0.05821 0.01431
Au3 -0.00525 0.00244 -0.00214
Au4 0.00004 0.00205 0.00388

Br6 moved by -0.00011 0.01500 0.00002; energy -118152.244794
Mg1 0.00001 0.00053 0.00003
Mg2 0.00035 -0.00021 0.00095
Mg3 -0.00050 -0.00012 -0.00151
Mg4 0.00034 0.00075 0.00044
Br1 0.00055 0.00027 -0.00076
Br2 0.00001 0.00074 -0.00235
Br3 0.00144 0.00155 0.00404
Br4 0.00106 -0.00074 0.00242
Br5 0.00115 0.00201 0.00097
Br6 -0.05299 -0.06409 0.01037
Br7 0.00165 -0.00011 -0.00240
Br8 0.00015 0.00250 -0.00015
Br9 -0.00058 0.00003 -0.00028
Br10 0.00027 -0.00101 -0.00007
Br11 -0.00038 0.00012 0.00004
Br12 0.00008 0.00002 0.00094
Br13 0.00022 -0.00067 -0.00021
Br14 0.00050 0.00019 -0.00094
Br15 0.00011 0.00051 0.00076
Br16 -0.00134 0.00093 0.00062
Rb1 -0.00156 0.00243 -0.00241
Rb2 -0.00112 0.00207 -0.00218
Rb3 0.00074 -0.00189 -0.00056
Rb4 -0.00148 0.00451 0.00264
Au1 0.00123 0.00173 -0.00095
Au2 0.05128 0.04789 -0.00916
Au3 -0.00063 -0.00060 -0.00010
Au4 -0.00055 0.00069 -0.00021

Br6 moved by 0.00011 -0.01500 -0.00002; energy -118152.244804
Mg1 -0.00019 0.00037 0.00045
Mg2 -0.00026 0.00002 -0.00119
Mg3 -0.00120 -0.00022 0.00074
Mg4 0.00059 0.00070 0.00027
Br1 0.00076 -0.00049 -0.00073
Br2 -0.00015 0.00043 0.00183
Br3 0.00009 -0.00127 -0.00343
Br4 -0.00036 0.00001 0.00024
Br5 -0.00117 -0.00271 -0.00146
Br6 0.05720 0.06422 -0.01000
Br7 -0.00319 -0.00070 0.00182
Br8 0.00008 -0.00186 -0.00121
Br9 -0.00066 0.00047 0.00032
Br10 0.00050 -0.00026 -0.00001
Br11 -0.00011 -0.00063 0.00008
Br12 -0.00031 -0.00043 -0.00003
Br13 0.00067 0.00000 -0.00133
Br14 0.00013 0.00052 -0.00009
Br15 -0.00027 -0.00001 0.00072
Br16 -0.00103 0.00067 0.00162
Rb1 0.00113 -0.00167 0.00120
Rb2 0.00113 -0.00097 0.00163
Rb3 0.00078 0.00079 -0.00107
Rb4 0.00099 -0.00551 -0.00347
Au1 0.00080 -0.00256 0.00220
Au2 -0.05478 -0.04848 0.00935
Au3 -0.00094 0.00029 -0.00034
Au4 -0.00025 -0.00069 0.00187

Br6 moved by -0.00041 -0.00406 0.01443; energy -118152.245015
Mg1 -0.00023 0.00044 -0.00066
Mg2 -0.00058 0.00029 -0.00226
Mg3 -0.00075 -0.00016 -0.00172
Mg4 0.00100 0.00055 -0.00117
Br1 0.00056 -0.00008 -0.00062
Br2 -0.00005 0.00011 0.00174
Br3 0.00131 0.00155 0.00290
Br4 0.00032 0.00003 0.00220
Br5 -0.00253 -0.00056 -0.00237
Br6 0.02949 0.02850 -0.02800
Br7 -0.00110 -0.00096 -0.00428
Br8 0.00012 -0.00054 -0.00135
Br9 -0.00069 0.00020 0.00058
Br10 0.00044 -0.00071 0.00042
Br11 -0.00031 -0.00017 0.00057
Br12 0.00009 0.00006 0.00102
Br13 0.00057 -0.00022 -0.00016
Br14 -0.00004 0.00017 0.00265
Br15 0.00000 0.00016 0.00146
Br16 -0.00126 0.00071 0.00233
Rb1 0.00103 -0.00152 0.00157
Rb2 0.00447 -0.00169 0.00837
Rb3 0.00082 -0.00040 -0.00086
Rb4 -0.00059 0.00092 0.00157
Au1 0.00104 -0.00222 0.00191
Au2 -0.03224 -0.02539 0.01223
Au3 0.00016 0.00023 0.00014
Au4 -0.00103 0.00070 0.00177

Br6 moved by 0.00041 0.00406 -0.01443; energy -118152.245001
Mg1 0.00005 0.00046 0.00114
Mg2 0.00068 -0.00048 0.00203
Mg3 -0.00094 -0.00018 0.00096
Mg4 -0.00008 0.00091 0.00189
Br1 0.00075 -0.00014 -0.00086
Br2 -0.00008 0.00105 -0.00226
Br3 0.00023 -0.00126 -0.00232
Br4 0.00039 -0.00078 0.00043
Br5 0.00248 -0.00018 0.00189
Br6 -0.02763 -0.02939 0.02873
Br7 -0.00035 0.00019 0.00359
Br8 0.00010 0.00117 -0.00001
Br9 -0.00055 0.00030 -0.00054
Br10 0.00032 -0.00056 -0.00051
Br11 -0.00018 -0.00035 -0.00046
Br12 -0.00032 -0.00047 -0.00011
Br13 0.00033 -0.00045 -0.00138
Br14 0.00069 0.00054 -0.00378
Br15 -0.00016 0.00034 0.00002
Br16 -0.00110 0.00089 -0.00009
Rb1 -0.00147 0.00230 -0.00277
Rb2 -0.00419 0.00267 -0.00848
Rb3 0.00069 -0.00070 -0.00076
Rb4 0.00004 -0.00173 -0.00220
Au1 0.00099 0.00139 -0.00066
Au2 0.03084 0.02574 -0.01279
Au3 -0.00176 -0.00056 -0.00057
Au4 0.00022 -0.00071 -0.00014

Br7 moved by 0.01500 0.00000 0.00003; energy -118152.244453
Mg1 -0.00014 0.00024 0.00001
Mg2 -0.00055 0.00029 -0.00115
Mg3 -0.00083 -0.00009 -0.00048
Mg4 0.00076 0.00082 0.00044
Br1 0.00062 0.00025 -0.00056
Br2 0.00136 0.00143 0.00575
Br3 0.00083 -0.00007 0.00017
Br4 -0.00025 -0.00006 -0.00082
Br5 0.00021 0.00033 0.00009
Br6 0.00550 0.00206 0.00074
Br7 -0.10994 -0.06137 0.00156
Br8 0.00802 0.00266 -0.00126
Br9 -0.00077 0.00043 0.00035
Br10 0.00067 -0.00037 0.00007
Br11 -0.00023 -0.00052 0.00001
Br12 -0.00021 -0.00027 0.00055
Br13 0.00030 -0.00027 -0.00084
Br14 0.00026 0.00029 -0.00043
Br15 0.00005 0.00033 0.00096
Br16 -0.00068 0.00075 0.00146
Rb1 -0.00016 0.00019 -0.00054
Rb2 0.00061 -0.00118 -0.00179
Rb3 0.00039 -0.00159 0.00041
Rb4 0.00220 -0.00051 0.00312
Au1 0.00756 -0.00424 0.00501
Au2 0.08627 0.05803 -0.01185
Au3 -0.00135 0.00232 -0.00191
Au4 -0.00053 0.00011 0.00090

Br7 moved by -0.01500 0.00000 -0.00003; energy -118152.244498
Mg1 -0.00004 0.00066 0.00047
Mg2 0.00064 -0.00047 0.00090
Mg3 -0.00087 -0.00025 -0.00028
Mg4 0.00016 0.00063 0.00027
Br1 0.00068 -0.00047 -0.00093
Br2 -0.00148 -0.00023 -0.00618
Br3 0.00069 0.00033 0.00038
Br4 0.00095 -0.00068 0.00346
Br5 -0.00026 -0.00106 -0.00061
Br6 -0.00377 -0.00283 -0.00010
Br7 0.10390 0.05661 -0.00153
Br8 -0.00795 -0.00229 -0.00014
Br9 -0.00047 0.00007 -0.00031
Br10 0.00009 -0.00089 -0.00015
Br11 -0.00027 0.00000 0.00011
Br12 -0.00002 -0.00015 0.00035
Br13 0.00060 -0.00040 -0.00070
Br14 0.00037 0.00042 -0.00060
Br15 -0.00022 0.00017 0.00052
Br16 -0.00169 0.00084 0.00079
Rb1 -0.00021 0.00044 -0.00055
Rb2 -0.00058 0.00228 0.00127
Rb3 0.00111 0.00054 -0.00209
Rb4 -0.00284 -0.00026 -0.00389
Au1 -0.00540 0.00335 -0.00365
Au2 -0.08263 -0.05356 0.01094
Au3 -0.00028 -0.00266 0.00148
Au4 -0.00023 -0.00013 0.00074

Br7 moved by -0.00011 0.01500 0.00002; energy -118152.244785
Mg1 -0.00001 0.00041 0.00002
Mg2 -0.00023 0.00008 0.00023
Mg3 -0.00077 -0.00020 -0.00035
Mg4 0.00093 0.00052 0.00161
Br1 0.00067 0.00049 -0.00028
Br2 0.00046 -0.00016 0.00130
Br3 0.00088 0.00034 0.00033
Br4 0.00031 -0.00027 -0.00241
Br5 0.00005 0.00142 0.00071
Br6 0.00322 -0.00022 -0.00012
Br7 -0.06006 -0.06589 0.01038
Br8 0.00349 0.00396 -0.00039
Br9 -0.00069 0.00039 -0.00010
Br10 0.00037 -0.00062 0.00007
Br11 -0.00020 -0.00040 -0.00042
Br12 -0.00026 -0.00033 0.00037
Br13 0.00053 -0.00020 -0.00083
Br14 0.00025 0.00038 -0.00094
Br15 -0.00004 0.00016 0.00076
Br16 -0.00101 0.00067 0.00052
Rb1 -0.00036 -0.00051 -0.00071
Rb2 -0.00257 0.00574 0.00468
Rb3 0.00063 0.00458 -0.00590
Rb4 -0.00073 0.00014 -0.00154
Au1 0.00161 -0.00133 0.00112
Au2 0.05537 0.04759 -0.00596
Au3 -0.00129 0.00357 -0.00273
Au4 -0.00055 -0.00032 0.00058

Br7 moved by 0.00011 -0.01500 -0.00002; energy -118152.244800
Mg1 -0.00017 0.00049 0.00047
Mg2 0.00032 -0.00026 -0.00046
Mg3 -0.00093 -0.00014 -0.00042
Mg4 0.00000 0.00093 -0.00090
Br1 0.00064 -0.00071 -0.00122
Br2 -0.00060 0.00132 -0.00183
Br3 0.00064 -0.00008 0.00021
Br4 0.00041 -0.00047 0.00502
Br5 -0.00010 -0.00212 -0.00122
Br6 -0.00153 -0.00081 0.00078
Br7 0.05638 0.06431 -0.01113
Br8 -0.00339 -0.00342 -0.00097
Br9 -0.00055 0.00011 0.00014
Br10 0.00039 -0.00065 -0.00016
Br11 -0.00029 -0.00012 0.00055
Br12 0.00003 -0.00009 0.00054
Br13 0.00036 -0.00048 -0.00071
Br14 0.00039 0.00033 -0.00009
Br15 -0.00012 0.00034 0.00073
Br16 -0.00136 0.00093 0.00173
Rb1 -0.00002 0.00115 -0.00038
Rb2 0.00248 -0.00456 -0.00502
Rb3 0.00088 -0.00591 0.00453
Rb4 0.00021 -0.00093 0.00096
Au1 0.00037 0.00052 0.00010
Au2 -0.05394 -0.04616 0.00544
Au3 -0.00031 -0.00381 0.00223
Au4 -0.00022 0.00029 0.00106

Br7 moved by -0.00041 -0.00406 0.01443; energy -118152.244972
Mg1 -0.00035 0.00026 -0.00075
Mg2 0.00024 0.00025 -0.00224
Mg3 -0.00100 -0.00037 -0.00116
Mg4 -0.00039 0.00128 -0.00225
Br1 0.00081 -0.00004 -0.00033
Br2 0.00224 0.00150 0.00369
Br3 0.00044 0.00018 0.00012
Br4 0.00042 -0.00183 0.00708
Br5 -0.00012 -0.00150 -0.00098
Br6 -0.00113 -0.00272 -0.00406
Br7 0.01979 0.02950 -0.03334
Br8 -0.00118 -0.00161 -0.00173
Br9 -0.00075 0.00008 0.00062
Br10 0.00064 -0.00019 0.00055
Br11 -0.00041 -0.00034 0.00088
Br12 0.00008 -0.00006 0.00091
Br13 0.00059 -0.00027 -0.00022
Br14 0.00042 0.00020 0.00041
Br15 0.00006 0.00042 0.00132
Br16 -0.00114 0.00063 0.00235
Rb1 0.00007 0.00065 -0.00050
Rb2 -0.00174 0.00317 0.00372
Rb3 0.00098 -0.00726 0.00584
Rb4 0.00388 -0.00120 0.00497
Au1 0.00311 -0.00096 0.00141
Au2 -0.02490 -0.01707 0.01111
Au3 -0.00052 -0.00290 0.00118
Au4 -0.00015 0.00023 0.00139

Br7 moved by 0.00041 0.00406 -0.01443; energy -118152.244979
Mg1 0.00017 0.00065 0.00123
Mg2 -0.00015 -0.00043 0.00200
Mg3 -0.00070 0.00003 0.00040
Mg4 0.00132 0.00017 0.00297
Br1 0.00050 -0.00018 -0.00116
Br2 -0.00230 -0.00029 -0.00415
Br3 0.00108 0.00008 0.00042
Br4 0.00032 0.00115 -0.00459
Br5 0.00007 0.00078 0.00046
Br6 0.00275 0.00164 0.00480
Br7 -0.02113 -0.03007 0.03235
Br8 0.00136 0.00221 0.00035
Br9 -0.00049 0.00043 -0.00058
Br10 0.00013 -0.00107 -0.00063
Br11 -0.00008 -0.00019 -0.00076
Br12 -0.00032 -0.00035 0.00000
Br13 0.00031 -0.00040 -0.00132
Br14 0.00022 0.00052 -0.00144
Br15 -0.00023 0.00008 0.00016
Br16 -0.00123 0.00096 -0.00009
Rb1 -0.00044 -0.00001 -0.00059
Rb2 0.00171 -0.00200 -0.00419
Rb3 0.00054 0.00578 -0.00721
Rb4 -0.00463 0.00042 -0.00577
Au1 -0.00107 0.00015 -0.00018
Au2 0.02401 0.01758 -0.01112
Au3 -0.00108 0.00264 -0.00162
Au4 -0.00062 -0.00026 0.00026

Br8 moved by 0.01500 0.00000 0.00003; energy -118152.245026
Mg1 -0.00008 0.00038 0.00051
Mg2 0.00029 -0.00048 0.00021
Mg3 -0.00082 -0.00003 -0.00036
Mg4 0.00040 0.00076 0.00025
Br1 0.00140 -0.00039 -0.00189
Br2 -0.00327 -0.00207 -0.00266
Br3 -0.00039 0.00027 -0.00060
Br4 0.00030 -0.00034 0.00123
Br5 0.00178 -0.00015 0.00015
Br6 0.00133 -0.00051 0.00039
Br7 0.00736 0.00320 -0.00041
Br8 -0.03376 0.02951 0.03338
Br9 -0.00054 0.00026 -0.00008
Br10 0.00018 -0.00072 -0.00020
Br11 -0.00018 -0.00024 0.00015
Br12 -0.00012 -0.00032 0.00037
Br13 0.00050 -0.00050 -0.00093
Br14 0.00031 0.00041 -0.00051
Br15 -0.00008 0.00027 0.00069
Br16 -0.00127 0.00084 0.00125
Rb1 0.00059 0.00150 0.00128
Rb2 -0.00008 0.00032 -0.00032
Rb3 0.00138 -0.00061 0.00021
Rb4 -0.00008 0.00001 -0.00072
Au1 0.02676 -0.03064 -0.03247
Au2 -0.00151 -0.00180 0.00061
Au3 -0.00061 -0.00019 -0.00010
Au4 0.00021 0.00127 0.00056

Br8 moved by -0.01500 0.00000 -0.00003; energy -118152.245026
Mg1 -0.00010 0.00052 -0.00002
Mg2 -0.00020 0.00030 -0.00045
Mg3 -0.00088 -0.00031 -0.00040
Mg4 0.00053 0.00069 0.00047
Br1 -0.00008 0.00018 0.00037
Br2 0.00317 0.00329 0.00222
Br3 0.00192 0.00001 0.00112
Br4 0.00040 -0.00040 0.00139
Br5 -0.00184 -0.00060 -0.00068
Br6 0.00025 -0.00059 0.00032
Br7 -0.00861 -0.00380 -0.00020
Br8 0.03338 -0.02956 -0.03539
Br9 -0.00070 0.00024 0.00012
Br10 0.00058 -0.00054 0.00012
Br11 -0.00031 -0.00028 -0.00003
Br12 -0.00012 -0.00009 0.00054
Br13 0.00040 -0.00018 -0.00061
Br14 0.00032 0.00030 -0.00052
Br15 -0.00009 0.00022 0.00079
Br16 -0.00110 0.00076 0.00098
Rb1 -0.00093 -0.00086 -0.00237
Rb2 0.00010 0.00075 -0.00023
Rb3 0.00023 -0.00051 -0.00176
Rb4 -0.00048 -0.00079 0.00012
Au1 -0.02444 0.03037 0.03423
Au2 0.00053 0.00236 -0.00092
Au3 -0.00099 -0.00012 -0.00034
Au4 -0.00097 -0.00133 0.00111

Br8 moved by -0.00011 0.01500 0.00002; energy -118152.244653
Mg1 -0.00001 0.00044 -0.00040
Mg2 -0.00032 0.00004 -0.00145
Mg3 -0.00141 0.00006 0.00074
Mg4 0.00047 0.00092 0.00029
Br1 -0.00036 0.00000 0.00118
Br2 -0.00269 0.00124 0.00485
Br3 0.00023 0.00218 -0.00585
Br4 0.00018 -0.00029 0.00052
Br5 0.00096 0.00186 0.00088
Br6 0.00150 0.00163 0.00010
Br7 0.00176 0.00333 -0.00118
Br8 0.03095 -0.08364 -0.06264
Br9 -0.00079 0.00076 0.00066
Br10 0.00064 0.00013 0.00003
Br11 -0.00014 -0.00074 0.00001
Br12 -0.00033 -0.00066 0.00014
Br13 0.00067 0.00013 -0.00116
Br14 0.00010 0.00058 -0.00046
Br15 -0.00030 -0.00001 0.00089
Br16 -0.00076 0.00064 0.00212
Rb1 0.00061 0.00131 0.00158
Rb2 0.00005 -0.00075 -0.00064
Rb3 0.00075 0.00074 -0.00032
Rb4 0.00066 0.00371 -0.00340
Au1 -0.02976 0.06468 0.06331
Au2 -0.00257 0.00206 -0.00076
Au3 -0.00060 -0.00109 -0.00054
Au4 0.00050 0.00074 0.00151

Br8 moved by 0.00011 -0.01500 -0.00002; energy -118152.244655
Mg1 -0.00017 0.00046 0.00089
Mg2 0.00040 -0.00021 0.00122
Mg3 -0.00028 -0.00041 -0.00152
Mg4 0.00046 0.00052 0.00044
Br1 0.00167 -0.00019 -0.00268
Br2 0.00246 -0.00003 -0.00516
Br3 0.00131 -0.00196 0.00655
Br4 0.00052 -0.00045 0.00211
Br5 -0.00104 -0.00261 -0.00141
Br6 0.00007 -0.00274 0.00061
Br7 -0.00307 -0.00403 0.00056
Br8 -0.02899 0.08193 0.05803
Br9 -0.00046 -0.00026 -0.00062
Br10 0.00012 -0.00141 -0.00011
Br11 -0.00036 0.00022 0.00010
Br12 0.00010 0.00025 0.00077
Br13 0.00023 -0.00081 -0.00037
Br14 0.00054 0.00013 -0.00058
Br15 0.00013 0.00051 0.00059
Br16 -0.00161 0.00095 0.00011
Rb1 -0.00100 -0.00072 -0.00276
Rb2 -0.00003 0.00183 0.00010
Rb3 0.00076 -0.00187 -0.00131
Rb4 -0.00117 -0.00437 0.00262
Au1 0.03011 -0.06323 -0.05887
Au2 0.00161 -0.00146 0.00042
Au3 -0.00100 0.00079 0.00011
Au4 -0.00131 -0.00083 0.00013

Br8 moved by -0.00041 -0.00406 0.01443; energy -118152.244861
Mg1 -0.00033 0.00042 -0.00153
Mg2 0.00015 -0.00009 -0.00176
Mg3 -0.00040 -0.00029 -0.00248
Mg4 0.00049 0.00081 -0.00094
Br1 -0.00044 0.00039 0.00141
Br2 -0.00298 0.00703 0.00014
Br3 0.00122 -0.00402 0.00693
Br4 0.00031 -0.00047 0.00146
Br5 -0.00091 -0.00094 -0.00099
Br6 0.00091 -0.00064 -0.00009
Br7 -0.00213 -0.00121 -0.00104
Br8 0.02657 -0.03661 -0.06644
Br9 -0.00065 0.00054 0.00059
Br10 0.00059 -0.00078 0.00068
Br11 -0.00031 -0.00029 0.00056
Br12 -0.00002 -0.00016 0.00114
Br13 0.00028 0.00002 0.00018
Br14 0.00021 0.00025 0.00034
Br15 -0.00003 0.00019 0.00182
Br16 -0.00080 0.00076 0.00248
Rb1 0.00072 0.00157 0.00120
Rb2 -0.00001 0.00054 0.00032
Rb3 0.00199 -0.00065 0.00092
Rb4 -0.00101 -0.00325 0.00315
Au1 -0.02084 0.03787 0.05089
Au2 -0.00034 0.00059 -0.00035
Au3 -0.00088 0.00004 -0.00007
Au4 -0.00141 -0.00161 0.00146

Br8 moved by 0.00041 0.00406 -0.01443; energy -118152.244885
Mg1 0.00015 0.00048 0.00202
Mg2 -0.00006 -0.00009 0.00152
Mg3 -0.00129 -0.00007 0.00173
Mg4 0.00043 0.00064 0.00166
Br1 0.00178 -0.00062 -0.00295
Br2 0.00278 -0.00573 -0.00060
Br3 0.00031 0.00413 -0.00618
Br4 0.00039 -0.00026 0.00118
Br5 0.00085 0.00023 0.00047
Br6 0.00065 -0.00047 0.00081
Br7 0.00073 0.00045 0.00044
Br8 -0.02571 0.03568 0.06446
Br9 -0.00059 -0.00004 -0.00056
Br10 0.00017 -0.00049 -0.00076
Br11 -0.00018 -0.00023 -0.00044
Br12 -0.00022 -0.00026 -0.00024
Br13 0.00062 -0.00069 -0.00173
Br14 0.00042 0.00046 -0.00138
Br15 -0.00014 0.00031 -0.00035
Br16 -0.00156 0.00084 -0.00024
Rb1 -0.00112 -0.00100 -0.00236
Rb2 0.00003 0.00053 -0.00085
Rb3 -0.00040 -0.00046 -0.00249
Rb4 0.00052 0.00271 -0.00400
Au1 0.02218 -0.03715 -0.04903
Au2 -0.00061 -0.00003 0.00004
Au3 -0.00073 -0.00035 -0.00039
Au4 0.00060 0.00152 0.00019

Br9 moved by 0.01500 0.00000 0.00003; energy -118152.244818
Mg1 0.00222 -0.00007 -0.00127
Mg2 0.01715 -0.00720 -0.00941
Mg3 -0.00115 0.00081 -0.00044
Mg4 0.00735 0.00874 0.00146
Br1 0.00355 -0.00326 -0.00454
Br2 0.00090 -0.00018 -0.00362
Br3 0.00076 0.00008 0.00016
Br4 0.00034 0.00020 0.00086
Br5 -0.00008 -0.00035 -0.00027
Br6 0.00080 -0.00052 0.00030
Br7 -0.00085 -0.00044 -0.00047
Br8 0.00019 0.00014 -0.00075
Br9 -0.06089 0.00237 0.01022
Br10 0.01092 0.00123 0.00041
Br11 0.00003 -0.00470 -0.00132
Br12 0.00003 -0.00016 0.00060
Br13 0.00016 -0.00112 -0.00034
Br14 0.01450 -0.00190 -0.00002
Br15 -0.00006 0.00156 0.00126
Br16 0.00312 0.00350 0.00541
Rb1 0.00121 0.00087 0.00202
Rb2 -0.00008 0.00066 -0.00041
Rb3 0.00104 -0.00064 -0.00081
Rb4 -0.00039 -0.00001 -0.00034
Au1 0.00066 0.00027 0.00069
Au2 -0.00041 0.00032 -0.00013
Au3 -0.00072 -0.00023 -0.00014
Au4 -0.00031 0.00001 0.00085

Br9 moved by -0.01500 0.00000 -0.00003; energy -118152.244842
Mg1 -0.00250 0.00119 0.00174
Mg2 -0.01578 0.00636 0.00834
Mg3 -0.00053 -0.00118 -0.00032
Mg4 -0.00655 -0.00775 -0.00076
Br1 -0.00225 0.00309 0.00309
Br2 -0.00104 0.00135 0.00310
Br3 0.00076 0.00018 0.00037
Br4 0.00037 -0.00090 0.00173
Br5 0.00003 -0.00036 -0.00025
Br6 0.00077 -0.00059 0.00041
Br7 -0.00054 -0.00030 -0.00015
Br8 0.00003 0.00047 -0.00061
Br9 0.05856 -0.00096 -0.00941
Br10 -0.01013 -0.00232 -0.00058
Br11 -0.00056 0.00418 0.00144
Br12 -0.00026 -0.00026 0.00031
Br13 0.00073 0.00041 -0.00117
Br14 -0.01381 0.00243 -0.00090
Br15 -0.00013 -0.00107 0.00022
Br16 -0.00552 -0.00197 -0.00324
Rb1 -0.00156 -0.00022 -0.00305
Rb2 0.00010 0.00040 -0.00013
Rb3 0.00048 -0.00046 -0.00083
Rb4 -0.00016 -0.00075 -0.00027
Au1 0.00137 -0.00110 0.00056
Au2 -0.00055 0.00025 -0.00019
Au3 -0.00088 -0.00008 -0.00030
Au4 -0.00045 -0.00004 0.00080

Br9 moved by -0.00011 0.01500 0.00002; energy -118152.244763
Mg1 -0.00103 0.00355 0.00013
Mg2 -0.00646 0.00936 0.00324
Mg3 -0.00108 -0.00568 0.00102
Mg4 0.00771 0.01833 0.00166
Br1 -0.00296 0.00265 0.00395
Br2 -0.00009 -0.00016 0.00082
Br3 0.00086 0.00066 0.00036
Br4 0.00057 0.00568 -0.00475
Br5 -0.00005 -0.00049 -0.00045
Br6 0.00071 -0.00077 0.00024
Br7 -0.00051 -0.00023 -0.00044
Br8 0.00012 0.00082 -0.00023
Br9 0.00203 -0.06874 -0.00681
Br10 0.00046 0.00115 -0.00195
Br11 -0.00482 0.01335 0.00484
Br12 0.00005 0.00198 0.00025
Br13 0.00140 0.00705 -0.00677
Br14 -0.00157 0.00162 -0.00250
Br15 0.00285 0.00766 0.00224
Br16 0.00239 0.00176 0.00499
Rb1 0.00020 0.00189 -0.00018
Rb2 0.00016 0.00129 0.00035
Rb3 0.00070 -0.00131 -0.00143
Rb4 -0.00051 -0.00172 -0.00046
Au1 0.00094 -0.00074 0.00047
Au2 -0.00048 0.00031 -0.00011
Au3 -0.00102 0.00073 0.00043
Au4 -0.00060 0.00005 0.00106

Br9 moved by 0.00011 -0.01500 -0.00002; energy -118152.244751
Mg1 0.00042 -0.00182 0.00040
Mg2 0.00682 -0.00956 -0.00367
Mg3 -0.00065 0.00536 -0.00177
Mg4 -0.00774 -0.01844 -0.00106
Br1 0.00420 -0.00284 -0.00536
Br2 -0.00005 0.00135 -0.00128
Br3 0.00066 -0.00040 0.00017
Br4 0.00011 -0.00655 0.00750
Br5 -0.00001 -0.00022 -0.00007
Br6 0.00086 -0.00034 0.00047
Br7 -0.00088 -0.00051 -0.00017
Br8 0.00010 -0.00020 -0.00113
Br9 -0.00219 0.06999 0.00708
Br10 0.00027 -0.00245 0.00185
Br11 0.00444 -0.01414 -0.00486
Br12 -0.00028 -0.00238 0.00065
Br13 -0.00050 -0.00760 0.00508
Br14 0.00221 -0.00086 0.00146
Br15 -0.00294 -0.00696 -0.00069
Br16 -0.00478 -0.00016 -0.00276
Rb1 -0.00058 -0.00124 -0.00090
Rb2 -0.00014 -0.00021 -0.00089
Rb3 0.00082 0.00020 -0.00020
Rb4 -0.00005 0.00093 -0.00016
Au1 0.00110 -0.00010 0.00077
Au2 -0.00048 0.00026 -0.00021
Au3 -0.00059 -0.00104 -0.00087
Au4 -0.00017 -0.00008 0.00059

Br9 moved by -0.00041 -0.00406 0.01443; energy -118152.245026
Mg1 0.00104 -0.00260 0.00273
Mg2 -0.00828 0.00199 0.00758
Mg3 -0.00021 0.00050 0.00055
Mg4 -0.00187 -0.00239 0.00316
Br1 -0.00150 0.00245 0.00100
Br2 -0.00237 0.00245 0.00584
Br3 0.00069 0.00010 0.00053
Br4 0.00005 -0.00645 0.00578
Br5 0.00006 -0.00031 0.00007
Br6 0.00068 -0.00079 0.00086
Br7 -0.00042 -0.00052 0.00032
Br8 0.00001 0.00079 -0.00006
Br9 0.00988 0.01244 -0.03103
Br10 -0.00124 -0.00285 -0.00003
Br11 -0.00033 0.00065 -0.00077
Br12 -0.00030 -0.00076 -0.00004
Br13 0.00012 -0.00564 0.00247
Br14 0.00037 -0.00161 -0.00089
Br15 -0.00017 -0.00009 -0.00042
Br16 0.00162 0.00312 0.00258
Rb1 0.00220 0.00129 0.00360
Rb2 -0.00011 0.00066 -0.00104
Rb3 0.00074 -0.00061 -0.00125
Rb4 -0.00010 -0.00015 -0.00061
Au1 0.00128 -0.00180 0.00005
Au2 -0.00055 0.00050 -0.00053
Au3 -0.00081 -0.00035 -0.00090
Au4 -0.00049 -0.00002 0.00041

Br9 moved by 0.00041 0.00406 -0.01443; energy -118152.245028
Mg1 -0.00120 0.00348 -0.00217
Mg2 0.00854 -0.00229 -0.00775
Mg3 -0.00149 -0.00085 -0.00131
Mg4 0.00283 0.00388 -0.00248
Br1 0.00277 -0.00262 -0.00247
Br2 0.00232 -0.00133 -0.00651
Br3 0.00083 0.00016 0.00001
Br4 0.00065 0.00554 -0.00308
Br5 -0.00011 -0.00040 -0.00058
Br6 0.00089 -0.00032 -0.00015
Br7 -0.00097 -0.00022 -0.00093
Br8 0.00021 -0.00018 -0.00131
Br9 -0.01150 -0.01191 0.03089
Br10 0.00204 0.00159 -0.00004
Br11 -0.00018 -0.00112 0.00090
Br12 0.00006 0.00035 0.00094
Br13 0.00078 0.00511 -0.00409
Br14 0.00026 0.00231 -0.00017
Br15 0.00000 0.00057 0.00190
Br16 -0.00401 -0.00155 -0.00033
Rb1 -0.00245 -0.00057 -0.00451
Rb2 0.00012 0.00040 0.00049
Rb3 0.00078 -0.00049 -0.00039
Rb4 -0.00045 -0.00062 0.00000
Au1 0.00075 0.00100 0.00119
Au2 -0.00041 0.00007 0.00021
Au3 -0.00080 0.00004 0.00048
Au4 -0.00028 -0.00001 0.00123

Br10 moved by 0.01500 0.00000 0.00003; energy -118152.244862
Mg1 0.01240 0.00588 0.00836
Mg2 0.00404 0.00349 0.00137
Mg3 0.00536 -0.00607 -0.00013
Mg4 -0.00024 -0.00074 -0.00001
Br1 0.00139 0.00038 0.00358
Br2 0.00222 0.00427 0.00500
Br3 0.00055 -0.00070 0.00097
Br4 0.00040 -0.00032 0.00142
Br5 0.00003 -0.00042 -0.00029
Br6 0.00072 -0.00067 0.00039
Br7 -0.00040 -0.00038 -0.00003
Br8 -0.00009 0.00057 -0.00039
Br9 0.00989 0.00033 -0.00129
Br10 -0.05589 -0.00810 -0.01166
Br11 -0.00016 -0.00006 -0.00001
Br12 0.00058 0.00553 0.00130
Br13 0.01416 0.00234 -0.00175
Br14 0.00006 0.00073 -0.00052
Br15 0.00439 -0.00334 -0.00354
Br16 -0.00105 -0.00164 -0.00006
Rb1 -0.00015 0.00025 -0.00022
Rb2 0.00097 0.00049 -0.00188
Rb3 0.00071 -0.00077 -0.00069
Rb4 0.00002 -0.00054 -0.00052
Au1 0.00199 -0.00079 0.00031
Au2 -0.00051 0.00032 -0.00027
Au3 -0.00082 -0.00007 -0.00020
Au4 -0.00057 0.00003 0.00074

Br10 moved by -0.01500 0.00000 -0.00003; energy -118152.244854
Mg1 -0.01153 -0.00441 -0.00717
Mg2 -0.00403 -0.00396 -0.00161
Mg3 -0.00719 0.00614 -0.00069
Mg4 0.00119 0.00221 0.00074
Br1 -0.00011 -0.00059 -0.00506
Br2 -0.00235 -0.00316 -0.00559
Br3 0.00099 0.00092 -0.00038
Br4 0.00030 -0.00042 0.00121
Br5 -0.00008 -0.00029 -0.00022
Br6 0.00085 -0.00044 0.00032
Br7 -0.00099 -0.00036 -0.00058
Br8 0.00031 0.00005 -0.00097
Br9 -0.01116 0.00000 0.00142
Br10 0.05587 0.00609 0.01097
Br11 -0.00033 -0.00046 0.00013
Br12 -0.00085 -0.00595 -0.00039
Br13 -0.01317 -0.00284 0.00007
Br14 0.00056 0.00002 -0.00055
Br15 -0.00459 0.00391 0.00510
Br16 -0.00136 0.00324 0.00230
Rb1 -0.00023 0.00038 -0.00087
Rb2 -0.00094 0.00057 0.00129
Rb3 0.00082 -0.00034 -0.00094
Rb4 -0.00057 -0.00023 -0.00010
Au1 0.00004 -0.00004 0.00094
Au2 -0.00045 0.00026 -0.00005
Au3 -0.00078 -0.00025 -0.00025
Au4 -0.00020 -0.00007 0.00091

Br10 moved by -0.00011 0.01500 0.00002; energy -118152.244695
Mg1 0.00513 0.00895 0.00299
Mg2 0.00340 0.00962 -0.00104
Mg3 -0.00682 0.01381 -0.00090
Mg4 0.00057 -0.00549 0.00111
Br1 0.00086 -0.00149 0.00093
Br2 0.00282 0.00328 0.00501
Br3 0.00020 0.00434 -0.00695
Br4 0.00032 0.00031 0.00180
Br5 -0.00018 -0.00065 -0.00043
Br6 0.00089 -0.00093 0.00018
Br7 -0.00044 -0.00035 0.00016
Br8 0.00002 0.00108 -0.00062
Br9 0.00107 0.00208 -0.00170
Br10 -0.00576 -0.07709 -0.00469
Br11 -0.00028 0.00201 0.00004
Br12 0.00602 0.01756 0.00430
Br13 0.00230 0.00075 -0.00284
Br14 -0.00103 0.00830 -0.00588
Br15 -0.00462 0.00244 0.00528
Br16 -0.00528 0.01102 0.00447
Rb1 -0.00040 0.00123 0.00008
Rb2 -0.00010 0.00210 -0.00018
Rb3 0.00077 -0.00176 -0.00099
Rb4 -0.00027 -0.00123 -0.00100
Au1 0.00174 -0.00109 -0.00005
Au2 -0.00047 0.00038 -0.00032
Au3 -0.00064 0.00003 -0.00029
Au4 0.00019 0.00081 0.00149

Br10 moved by 0.00011 -0.01500 -0.00002; energy -118152.244714
Mg1 -0.00504 -0.00798 -0.00234
Mg2 -0.00396 -0.01110 0.00075
Mg3 0.00433 -0.01283 0.00004
Mg4 0.00032 0.00690 -0.00040
Br1 0.00042 0.00126 -0.00249
Br2 -0.00299 -0.00213 -0.00560
Br3 0.00129 -0.00402 0.00737
Br4 0.00039 -0.00104 0.00084
Br5 0.00013 -0.00006 -0.00008
Br6 0.00068 -0.00018 0.00054
Br7 -0.00095 -0.00039 -0.00078
Br8 0.00020 -0.00046 -0.00075
Br9 -0.00235 -0.00154 0.00177
Br10 0.00763 0.07573 0.00465
Br11 -0.00021 -0.00254 0.00008
Br12 -0.00609 -0.01755 -0.00327
Br13 -0.00141 -0.00147 0.00131
Br14 0.00166 -0.00772 0.00498
Br15 0.00440 -0.00195 -0.00375
Br16 0.00303 -0.00970 -0.00235
Rb1 0.00002 -0.00061 -0.00117
Rb2 0.00011 -0.00104 -0.00036
Rb3 0.00075 0.00067 -0.00064
Rb4 -0.00028 0.00048 0.00038
Au1 0.00029 0.00027 0.00130
Au2 -0.00049 0.00019 0.00000
Au3 -0.00096 -0.00034 -0.00016
Au4 -0.00095 -0.00083 0.00015

Br10 moved by -0.00041 -0.00406 0.01443; energy -118152.245016
Mg1 0.00596 0.00121 0.00668
Mg2 -0.00114 -0.00410 0.00229
Mg3 0.00165 -0.00349 0.00281
Mg4 -0.00007 0.00233 0.00131
Br1 0.00320 0.00117 0.00580
Br2 0.00226 0.00350 0.00262
Br3 0.00153 -0.00571 0.00706
Br4 0.00052 -0.00052 0.00171
Br5 0.00016 -0.00013 0.00022
Br6 0.00078 -0.00048 0.00086
Br7 -0.00067 -0.00027 0.00018
Br8 -0.00002 0.00016 0.00003
Br9 -0.00090 -0.00207 0.00003
Br10 -0.00709 0.01568 -0.03206
Br11 -0.00014 -0.00100 -0.00048
Br12 -0.00093 -0.00158 -0.00119
Br13 -0.00047 -0.00232 -0.00083
Br14 0.00104 -0.00562 0.00263
Br15 -0.00283 0.00313 0.00160
Br16 -0.00109 0.00092 -0.00025
Rb1 0.00019 0.00053 -0.00190
Rb2 -0.00153 0.00045 0.00343
Rb3 0.00085 -0.00020 -0.00091
Rb4 -0.00020 -0.00052 -0.00082
Au1 0.00148 -0.00059 0.00031
Au2 -0.00053 0.00036 -0.00031
Au3 -0.00089 -0.00024 -0.00082
Au4 -0.00111 -0.00061 0.00000

Br10 moved by 0.00041 0.00406 -0.01443; energy -118152.245010
Mg1 -0.00603 -0.00024 -0.00628
Mg2 0.00125 0.00395 -0.00262
Mg3 -0.00337 0.00318 -0.00353
Mg4 0.00100 -0.00088 -0.00059
Br1 -0.00182 -0.00134 -0.00716
Br2 -0.00243 -0.00239 -0.00317
Br3 -0.00003 0.00617 -0.00670
Br4 0.00019 -0.00021 0.00091
Br5 -0.00022 -0.00058 -0.00073
Br6 0.00079 -0.00063 -0.00015
Br7 -0.00072 -0.00048 -0.00079
Br8 0.00024 0.00046 -0.00139
Br9 -0.00032 0.00257 0.00000
Br10 0.00763 -0.01710 0.03237
Br11 -0.00035 0.00048 0.00060
Br12 0.00067 0.00111 0.00210
Br13 0.00138 0.00167 -0.00070
Br14 -0.00040 0.00619 -0.00359
Br15 0.00265 -0.00261 -0.00013
Br16 -0.00129 0.00070 0.00251
Rb1 -0.00056 0.00010 0.00081
Rb2 0.00167 0.00057 -0.00422
Rb3 0.00067 -0.00090 -0.00073
Rb4 -0.00035 -0.00025 0.00022
Au1 0.00055 -0.00024 0.00094
Au2 -0.00043 0.00021 -0.00001
Au3 -0.00072 -0.00007 0.00038
Au4 0.00035 0.00058 0.00165

Br11 moved by 0.01500 0.00000 0.00003; energy -118152.244909
Mg1 -0.00052 0.00173 0.00029
Mg2 0.00661 0.00689 0.00149
Mg3 0.00191 -0.00105 -0.00156
Mg4 0.00692 -0.00193 -0.00358
Br1 0.00077 -0.00016 -0.00085
Br2 -0.00013 0.00115 -0.00061
Br3 0.00228 -0.00193 -0.00216
Br4 0.00101 -0.00122 -0.00205
Br5 -0.00002 -0.00048 -0.00034
Br6 0.00072 -0.00069 0.00025
Br7 -0.00067 -0.00033 -0.00047
Br8 0.00017 0.00042 -0.00072
Br9 -0.00031 -0.00436 -0.00135
Br10 0.00047 -0.00067 0.00006
Br11 -0.04875 -0.00179 0.00264
Br12 0.01048 0.00085 0.00172
Br13 0.00051 0.00166 -0.00016
Br14 0.00380 0.00244 0.00296
Br15 -0.00028 -0.00043 0.00115
Br16 0.01341 -0.00080 0.00107
Rb1 0.00005 0.00027 -0.00046
Rb2 -0.00006 0.00077 -0.00031
Rb3 0.00237 -0.00049 0.00179
Rb4 -0.00037 -0.00032 -0.00041
Au1 0.00115 -0.00044 0.00069
Au2 -0.00046 0.00031 -0.00017
Au3 -0.00102 0.00049 -0.00010
Au4 -0.00003 0.00012 0.00117

Br11 moved by -0.01500 0.00000 -0.00003; energy -118152.244913
Mg1 0.00033 -0.00081 0.00020
Mg2 -0.00641 -0.00666 -0.00170
Mg3 -0.00353 0.00048 0.00083
Mg4 -0.00680 0.00379 0.00485
Br1 0.00054 -0.00006 -0.00063
Br2 -0.00001 -0.00002 0.00013
Br3 -0.00076 0.00217 0.00268
Br4 -0.00029 0.00048 0.00468
Br5 -0.00003 -0.00023 -0.00018
Br6 0.00085 -0.00042 0.00046
Br7 -0.00072 -0.00041 -0.00015
Br8 0.00005 0.00020 -0.00065
Br9 -0.00090 0.00486 0.00139
Br10 0.00029 -0.00060 -0.00014
Br11 0.04888 0.00062 -0.00306
Br12 -0.01073 -0.00144 -0.00072
Br13 0.00042 -0.00232 -0.00138
Br14 -0.00315 -0.00169 -0.00394
Br15 0.00012 0.00096 0.00030
Br16 -0.01582 0.00260 0.00106
Rb1 -0.00042 0.00036 -0.00064
Rb2 0.00008 0.00029 -0.00023
Rb3 -0.00088 -0.00061 -0.00350
Rb4 -0.00018 -0.00045 -0.00020
Au1 0.00089 -0.00038 0.00056
Au2 -0.00051 0.00026 -0.00015
Au3 -0.00058 -0.00080 -0.00035
Au4 -0.00074 -0.00016 0.00048

Br11 moved by -0.00011 0.01500 0.00002; energy -118152.244773
Mg1 -0.00028 -0.00510 0.00156
Mg2 0.00628 0.01554 0.00200
Mg3 -0.00149 0.00318 -0.00102
Mg4 -0.00181 0.00850 0.00156
Br1 0.00052 0.00103 -0.00055
Br2 0.00044 0.00727 -0.00686
Br3 -0.00112 0.00219 0.00342
Br4 0.00023 -0.00100 0.00249
Br5 0.00004 -0.00009 0.00004
Br6 0.00079 -0.00018 0.00055
Br7 -0.00095 -0.00052 -0.00043
Br8 0.00013 -0.00017 -0.00084
Br9 -0.00513 0.01414 0.00475
Br10 0.00058 0.00164 -0.00016
Br11 -0.00160 -0.06701 -0.00214
Br12 -0.00115 0.00130 -0.00159
Br13 0.00450 0.00939 0.00116
Br14 0.00330 0.00099 0.00281
Br15 0.00054 0.00703 -0.00509
Br16 -0.00280 0.00231 -0.00088
Rb1 -0.00018 -0.00056 -0.00100
Rb2 -0.00015 -0.00075 -0.00040
Rb3 0.00075 0.00087 -0.00073
Rb4 -0.00007 0.00025 0.00033
Au1 0.00070 0.00033 0.00144
Au2 -0.00048 0.00022 0.00006
Au3 -0.00087 -0.00044 -0.00030
Au4 -0.00072 -0.00035 -0.00019

Br11 moved by 0.00011 -0.01500 -0.00002; energy -118152.244784
Mg1 0.00013 0.00597 -0.00108
Mg2 -0.00537 -0.01430 -0.00204
Mg3 0.00025 -0.00451 0.00030
Mg4 0.00252 -0.00698 -0.00068
Br1 0.00077 -0.00124 -0.00093
Br2 -0.00054 -0.00597 0.00620
Br3 0.00268 -0.00196 -0.00293
Br4 0.00049 0.00024 0.00008
Br5 -0.00009 -0.00062 -0.00056
Br6 0.00078 -0.00093 0.00015
Br7 -0.00044 -0.00023 -0.00019
Br8 0.00009 0.00079 -0.00052
Br9 0.00378 -0.01335 -0.00458
Br10 0.00018 -0.00292 0.00008
Br11 0.00010 0.06602 0.00188
Br12 0.00095 -0.00167 0.00252
Br13 -0.00371 -0.01033 -0.00278
Br14 -0.00265 -0.00029 -0.00383
Br15 -0.00070 -0.00665 0.00671
Br16 0.00043 -0.00077 0.00312
Rb1 -0.00019 0.00120 -0.00010
Rb2 0.00017 0.00183 -0.00014
Rb3 0.00078 -0.00198 -0.00090
Rb4 -0.00049 -0.00103 -0.00094
Au1 0.00133 -0.00115 -0.00019
Au2 -0.00048 0.00035 -0.00038
Au3 -0.00074 0.00015 -0.00014
Au4 -0.00005 0.00032 0.00184

Br11 moved by -0.00041 -0.00406 0.01443; energy -118152.245025
Mg1 0.00065 0.00126 0.00121
Mg2 -0.00141 -0.00179 0.00303
Mg3 0.00073 -0.00445 0.00306
Mg4 -0.00413 0.00120 0.00691
Br1 0.00042 -0.00027 -0.00046
Br2 -0.00065 -0.00562 0.00427
Br3 -0.00020 0.00152 0.00130
Br4 -0.00141 0.00165 0.00791
Br5 0.00003 -0.00008 0.00012
Br6 0.00075 -0.00067 0.00081
Br7 -0.00067 -0.00080 0.00042
Br8 0.00019 0.00039 -0.00015
Br9 -0.00074 0.00129 -0.00077
Br10 0.00026 -0.00127 -0.00056
Br11 0.00442 0.01593 -0.03045
Br12 -0.00125 -0.00239 0.00047
Br13 0.00038 -0.00059 -0.00222
Br14 0.00268 0.00229 0.00080
Br15 -0.00034 -0.00537 0.00435
Br16 -0.00161 -0.00113 0.00047
Rb1 -0.00024 0.00039 -0.00108
Rb2 0.00009 0.00088 -0.00047
Rb3 0.00322 -0.00042 0.00325
Rb4 -0.00032 -0.00029 -0.00111
Au1 0.00106 -0.00072 -0.00008
Au2 -0.00037 0.00056 -0.00049
Au3 -0.00093 -0.00139 -0.00095
Au4 -0.00062 -0.00013 0.00039

Br11 moved by 0.00041 0.00406 -0.01443; energy -118152.245020
Mg1 -0.00083 -0.00035 -0.00073
Mg2 0.00145 0.00155 -0.00328
Mg3 -0.00243 0.00407 -0.00392
Mg4 0.00487 0.00035 -0.00621
Br1 0.00089 0.00005 -0.00103
Br2 0.00054 0.00696 -0.00487
Br3 0.00174 -0.00128 -0.00077
Br4 0.00204 -0.00234 -0.00513
Br5 -0.00008 -0.00063 -0.00063
Br6 0.00082 -0.00044 -0.00010
Br7 -0.00072 0.00006 -0.00103
Br8 0.00003 0.00022 -0.00122
Br9 -0.00048 -0.00085 0.00080
Br10 0.00051 0.00000 0.00048
Br11 -0.00452 -0.01645 0.03072
Br12 0.00097 0.00197 0.00042
Br13 0.00052 -0.00007 0.00070
Br14 -0.00202 -0.00155 -0.00183
Br15 0.00018 0.00571 -0.00278
Br16 -0.00074 0.00273 0.00181
Rb1 -0.00013 0.00025 -0.00001
Rb2 -0.00008 0.00018 -0.00008
Rb3 -0.00185 -0.00073 -0.00510
Rb4 -0.00023 -0.00048 0.00051
Au1 0.00098 -0.00010 0.00132
Au2 -0.00060 0.00001 0.00017
Au3 -0.00068 0.00106 0.00052
Au4 -0.00015 0.00009 0.00126

Br12 moved by 0.01500 0.00000 0.00003; energy -118152.244845
Mg1 0.00504 -0.00490 0.00140
Mg2 -0.00056 -0.00148 -0.00034
Mg3 0.01326 0.00598 0.00648
Mg4 0.00355 0.00309 0.00236
Br1 0.00095 -0.00078 -0.00037
Br2 0.00000 0.00062 -0.00004
Br3 0.00213 0.00105 0.00369
Br4 0.00248 0.00324 0.00640
Br5 -0.00008 -0.00013 -0.00003
Br6 0.00091 -0.00036 0.00063
Br7 -0.00079 -0.00052 -0.00014
Br8 0.00011 0.00009 -0.00064
Br9 -0.00048 0.00042 -0.00011
Br10 0.00112 0.00543 0.00085
Br11 0.01037 -0.00116 -0.00111
Br12 -0.05734 -0.00708 -0.00854
Br13 0.00596 -0.00465 -0.00603
Br14 0.00026 -0.00160 -0.00161
Br15 0.01350 0.00294 -0.00040
Br16 -0.00150 0.00121 0.00109
Rb1 -0.00020 0.00009 -0.00038
Rb2 0.00030 0.00045 -0.00045
Rb3 0.00079 -0.00057 -0.00072
Rb4 0.00071 -0.00035 -0.00245
Au1 0.00099 -0.00040 0.00064
Au2 -0.00050 0.00029 -0.00018
Au3 0.00023 -0.00064 -0.00074
Au4 -0.00122 -0.00029 0.00072

Br12 moved by -0.01500 0.00000 -0.00003; energy -118152.244844
Mg1 -0.00511 0.00545 -0.00085
Mg2 0.00063 0.00127 0.00008
Mg3 -0.01621 -0.00701 -0.00793
Mg4 -0.00254 -0.00138 -0.00164
Br1 0.00034 0.00060 -0.00115
Br2 -0.00013 0.00055 -0.00048
Br3 -0.00060 -0.00079 -0.00317
Br4 -0.00177 -0.00392 -0.00370
Br5 0.00002 -0.00058 -0.00049
Br6 0.00066 -0.00075 0.00008
Br7 -0.00060 -0.00023 -0.00047
Br8 0.00011 0.00053 -0.00073
Br9 -0.00077 0.00009 0.00016
Br10 -0.00032 -0.00670 -0.00093
Br11 -0.01085 0.00080 0.00114
Br12 0.05810 0.00753 0.01004
Br13 -0.00502 0.00389 0.00439
Br14 0.00041 0.00229 0.00058
Br15 -0.01375 -0.00262 0.00202
Br16 -0.00086 0.00033 0.00120
Rb1 -0.00018 0.00055 -0.00072
Rb2 -0.00028 0.00062 -0.00010
Rb3 0.00073 -0.00053 -0.00092
Rb4 -0.00126 -0.00042 0.00186
Au1 0.00105 -0.00043 0.00061
Au2 -0.00046 0.00028 -0.00014
Au3 -0.00182 0.00033 0.00030
Au4 0.00046 0.00025 0.00093

Br12 moved by -0.00011 0.01500 0.00002; energy -118152.244729
Mg1 -0.00371 0.01186 -0.00165
Mg2 0.00021 -0.00609 0.00061
Mg3 0.00514 0.00857 0.00174
Mg4 0.00351 0.00976 -0.00007
Br1 0.00051 0.00418 -0.00568
Br2 -0.00017 0.00130 0.00024
Br3 0.00113 0.00006 0.00204
Br4 0.00288 0.00226 0.00607
Br5 -0.00015 -0.00011 -0.00006
Br6 0.00086 -0.00033 0.00070
Br7 -0.00076 -0.00049 -0.00019
Br8 -0.00001 -0.00015 -0.00076
Br9 -0.00058 0.00244 0.00006
Br10 0.00603 0.01671 0.00361
Br11 0.00085 0.00122 -0.00176
Br12 -0.00748 -0.07290 -0.00512
Br13 -0.00493 0.00205 0.00458
Br14 -0.00376 0.01021 0.00281
Br15 0.00223 0.00115 -0.00122
Br16 -0.00236 0.00965 -0.00488
Rb1 -0.00009 -0.00090 -0.00046
Rb2 0.00001 -0.00041 -0.00086
Rb3 0.00059 0.00019 0.00000
Rb4 -0.00026 0.00108 0.00000
Au1 0.00125 -0.00028 0.00072
Au2 -0.00046 0.00027 -0.00017
Au3 -0.00004 -0.00096 -0.00074
Au4 -0.00047 -0.00029 0.00043

Br12 moved by 0.00011 -0.01500 -0.00002; energy -118152.244735
Mg1 0.00423 -0.01222 0.00232
Mg2 -0.00009 0.00594 -0.00085
Mg3 -0.00714 -0.00898 -0.00266
Mg4 -0.00200 -0.00715 0.00088
Br1 0.00081 -0.00443 0.00426
Br2 0.00003 -0.00013 -0.00076
Br3 0.00041 0.00022 -0.00145
Br4 -0.00215 -0.00298 -0.00338
Br5 0.00010 -0.00060 -0.00045
Br6 0.00070 -0.00077 0.00002
Br7 -0.00064 -0.00025 -0.00042
Br8 0.00023 0.00077 -0.00060
Br9 -0.00067 -0.00192 -0.00002
Br10 -0.00543 -0.01840 -0.00382
Br11 -0.00130 -0.00178 0.00185
Br12 0.00630 0.07263 0.00600
Br13 0.00590 -0.00272 -0.00618
Br14 0.00428 -0.00925 -0.00373
Br15 -0.00240 -0.00060 0.00270
Br16 0.00000 -0.00789 0.00696
Rb1 -0.00028 0.00152 -0.00063
Rb2 0.00000 0.00146 0.00032
Rb3 0.00093 -0.00128 -0.00164
Rb4 -0.00028 -0.00184 -0.00062
Au1 0.00078 -0.00054 0.00053
Au2 -0.00050 0.00030 -0.00015
Au3 -0.00155 0.00064 0.00029
Au4 -0.00031 0.00026 0.00121

Br12 moved by -0.00041 -0.00406 0.01443; energy -118152.245035
Mg1 0.00226 -0.00279 0.00425
Mg2 -0.00053 0.00147 0.00097
Mg3 0.00412 0.00007 0.00504
Mg4 -0.00021 -0.00254 0.00292
Br1 0.00106 -0.00502 0.00338
Br2 0.00003 0.00044 0.00009
Br3 0.00368 0.00158 0.00531
Br4 0.00232 0.00214 0.00407
Br5 0.00026 -0.00010 0.00035
Br6 0.00071 -0.00016 0.00095
Br7 -0.00058 -0.00041 0.00009
Br8 0.00006 0.00013 -0.00006
Br9 -0.00050 -0.00053 -0.00053
Br10 -0.00037 -0.00189 -0.00167
Br11 0.00032 -0.00260 0.00009
Br12 -0.00537 0.01441 -0.03031
Br13 -0.00295 0.00291 0.00025
Br14 0.00035 0.00063 -0.00182
Br15 -0.00132 -0.00178 0.00065
Br16 -0.00055 -0.00573 0.00449
Rb1 -0.00013 0.00084 -0.00087
Rb2 0.00005 0.00052 -0.00066
Rb3 0.00107 -0.00039 -0.00197
Rb4 -0.00216 -0.00039 0.00584
Au1 0.00095 -0.00059 0.00013
Au2 -0.00060 0.00033 -0.00027
Au3 -0.00028 -0.00035 -0.00088
Au4 -0.00168 -0.00019 0.00013

Br12 moved by 0.00041 0.00406 -0.01443; energy -118152.245022
Mg1 -0.00238 0.00358 -0.00382
Mg2 0.00062 -0.00166 -0.00122
Mg3 -0.00584 -0.00045 -0.00570
Mg4 0.00111 0.00394 -0.00215
Br1 0.00026 0.00470 -0.00479
Br2 -0.00015 0.00072 -0.00060
Br3 -0.00223 -0.00135 -0.00488
Br4 -0.00158 -0.00283 -0.00141
Br5 -0.00032 -0.00061 -0.00087
Br6 0.00086 -0.00095 -0.00024
Br7 -0.00081 -0.00033 -0.00071
Br8 0.00016 0.00049 -0.00130
Br9 -0.00074 0.00104 0.00057
Br10 0.00115 0.00068 0.00159
Br11 -0.00083 0.00209 0.00004
Br12 0.00524 -0.01473 0.03077
Br13 0.00387 -0.00361 -0.00176
Br14 0.00030 0.00005 0.00077
Br15 0.00114 0.00226 0.00082
Br16 -0.00182 0.00749 -0.00232
Rb1 -0.00024 -0.00021 -0.00022
Rb2 -0.00004 0.00054 0.00011
Rb3 0.00045 -0.00071 0.00033
Rb4 0.00147 -0.00032 -0.00606
Au1 0.00108 -0.00024 0.00112
Au2 -0.00036 0.00024 -0.00006
Au3 -0.00132 0.00004 0.00044
Au4 0.00093 0.00015 0.00152

Br13 moved by 0.01500 0.00000 0.00003; energy -118152.244795
Mg1 0.00431 0.00137 -0.00352
Mg2 -0.00048 -0.00164 -0.00047
Mg3 0.02520 0.01192 0.01260
Mg4 0.00164 0.00110 0.00012
Br1 0.00057 -0.00007 -0.00107
Br2 0.00079 -0.00074 -0.00115
Br3 0.01233 0.00321 -0.00333
Br4 0.00028 -0.00033 0.00124
Br5 -0.00015 -0.00030 -0.00051
Br6 0.00095 -0.00078 0.00042
Br7 -0.00085 -0.00029 -0.00014
Br8 0.00016 0.00053 -0.00079
Br9 -0.00091 0.00121 -0.00007
Br10 0.01400 0.00123 0.00000
Br11 -0.00021 0.00384 0.00114
Br12 0.00534 -0.00552 -0.00438
Br13 -0.06500 -0.01916 -0.00881
Br14 0.00046 0.00008 -0.00062
Br15 0.00021 0.00076 0.00726
Br16 -0.00119 0.00086 0.00112
Rb1 -0.00027 0.00065 -0.00042
Rb2 0.00281 0.00402 0.00278
Rb3 0.00092 -0.00063 -0.00090
Rb4 -0.00053 -0.00060 -0.00009
Au1 0.00090 -0.00069 0.00076
Au2 -0.00044 0.00032 -0.00015
Au3 -0.00082 -0.00010 -0.00022
Au4 -0.00002 -0.00023 -0.00082

Br13 moved by -0.01500 0.00000 -0.00003; energy -118152.244790
Mg1 -0.00453 -0.00054 0.00426
Mg2 0.00059 0.00149 0.00023
Mg3 -0.02512 -0.01130 -0.01232
Mg4 -0.00073 0.00035 0.00059
Br1 0.00073 -0.00014 -0.00042
Br2 -0.00092 0.00189 0.00063
Br3 -0.01066 -0.00284 0.00369
Br4 0.00043 -0.00040 0.00139
Br5 0.00009 -0.00042 -0.00001
Br6 0.00061 -0.00033 0.00029
Br7 -0.00054 -0.00046 -0.00048
Br8 0.00006 0.00009 -0.00057
Br9 -0.00034 -0.00067 0.00009
Br10 -0.01332 -0.00266 0.00005
Br11 -0.00030 -0.00438 -0.00102
Br12 -0.00563 0.00520 0.00540
Br13 0.06431 0.01763 0.00612
Br14 0.00017 0.00063 -0.00041
Br15 -0.00043 -0.00027 -0.00581
Br16 -0.00117 0.00073 0.00113
Rb1 -0.00010 -0.00002 -0.00067
Rb2 -0.00287 -0.00307 -0.00345
Rb3 0.00060 -0.00047 -0.00075
Rb4 -0.00002 -0.00016 -0.00052
Au1 0.00113 -0.00014 0.00048
Au2 -0.00052 0.00025 -0.00018
Au3 -0.00079 -0.00021 -0.00022
Au4 -0.00075 0.00022 0.00245

Br13 moved by -0.00011 0.01500 0.00002; energy -118152.245017
Mg1 0.00122 0.00429 0.00012
Mg2 -0.00021 -0.00380 -0.00048
Mg3 0.01031 0.00805 0.00509
Mg4 0.00065 -0.00173 -0.00065
Br1 0.00064 -0.00037 -0.00109
Br2 -0.00189 0.00447 0.00231
Br3 0.00422 0.00046 -0.00204
Br4 0.00042 0.00009 0.00119
Br5 -0.00017 -0.00055 -0.00068
Br6 0.00095 -0.00089 0.00038
Br7 -0.00063 -0.00023 -0.00020
Br8 -0.00005 0.00077 -0.00019
Br9 -0.00138 0.00750 -0.00346
Br10 0.00286 0.00049 -0.00171
Br11 0.00178 0.00970 0.00266
Br12 -0.00448 0.00218 0.00445
Br13 -0.01756 -0.03451 -0.01103
Br14 0.00043 0.00099 -0.00034
Br15 0.00039 -0.00159 0.00378
Br16 -0.00132 0.00131 0.00092
Rb1 -0.00014 0.00051 -0.00019
Rb2 0.00362 0.00398 0.00296
Rb3 0.00079 -0.00048 -0.00054
Rb4 -0.00035 -0.00044 -0.00065
Au1 0.00131 -0.00065 -0.00070
Au2 -0.00045 0.00035 -0.00029
Au3 -0.00084 -0.00005 -0.00019
Au4 -0.00012 0.00012 0.00054

Br13 moved by 0.00011 -0.01500 -0.00002; energy -118152.245027
Mg1 -0.00141 -0.00336 0.00034
Mg2 0.00028 0.00359 0.00024
Mg3 -0.01173 -0.00845 -0.00575
Mg4 0.00030 0.00319 0.00136
Br1 0.00066 0.00016 -0.00041
Br2 0.00183 -0.00343 -0.00291
Br3 -0.00268 -0.00022 0.00259
Br4 0.00029 -0.00083 0.00144
Br5 0.00012 -0.00017 0.00016
Br6 0.00062 -0.00022 0.00032
Br7 -0.00076 -0.00051 -0.00042
Br8 0.00027 -0.00016 -0.00118
Br9 0.00014 -0.00711 0.00362
Br10 -0.00213 -0.00173 0.00165
Br11 -0.00219 -0.00998 -0.00246
Br12 0.00417 -0.00261 -0.00348
Br13 0.01827 0.03391 0.00948
Br14 0.00021 -0.00028 -0.00069
Br15 -0.00059 0.00204 -0.00239
Br16 -0.00104 0.00029 0.00133
Rb1 -0.00023 0.00012 -0.00090
Rb2 -0.00372 -0.00297 -0.00364
Rb3 0.00072 -0.00056 -0.00114
Rb4 -0.00020 -0.00033 0.00005
Au1 0.00072 -0.00017 0.00197
Au2 -0.00051 0.00022 -0.00003
Au3 -0.00076 -0.00026 -0.00025
Au4 -0.00066 -0.00016 0.00111

Br13 moved by -0.00041 -0.00406 0.01443; energy -118152.244853
Mg1 -0.00506 -0.00273 0.02012
Mg2 -0.00067 0.00161 0.00207
Mg3 0.00858 0.00270 0.01159
Mg4 0.00061 0.00147 0.00134
Br1 0.00014 -0.00071 0.00092
Br2 -0.00066 0.00163 -0.00067
Br3 -0.00567 -0.00244 0.00136
Br4 0.00051 -0.00056 0.00261
Br5 0.00087 0.00021 0.00225
Br6 0.00069 0.00008 0.00111
Br7 -0.00077 -0.00047 0.00019
Br8 0.00000 -0.00020 0.00003
Br9 0.00000 -0.00753 0.00270
Br10 -0.00158 -0.00299 -0.00025
Br11 -0.00020 -0.00119 -0.00158
Br12 -0.00414 0.00445 0.00182
Br13 0.00043 -0.00025 -0.05845
Br14 0.00031 0.00035 -0.00052
Br15 0.00659 0.00404 0.01557
Br16 -0.00123 0.00071 -0.00028
Rb1 -0.00028 0.00127 -0.00244
Rb2 0.00235 0.00213 0.00235
Rb3 0.00070 0.00076 -0.00070
Rb4 -0.00072 -0.00108 -0.00184
Au1 0.00097 -0.00026 0.00040
Au2 -0.00065 0.00019 -0.00026
Au3 -0.00063 -0.00103 -0.00149
Au4 -0.00051 -0.00015 0.00202

Br13 moved by 0.00041 0.00406 -0.01443; energy -118152.244883
Mg1 0.00405 0.00335 -0.01788
Mg2 0.00076 -0.00180 -0.00232
Mg3 -0.01014 -0.00292 -0.01242
Mg4 0.00032 -0.00001 -0.00061
Br1 0.00117 0.00050 -0.00242
Br2 0.00052 -0.00045 0.00019
Br3 0.00730 0.00274 -0.00075
Br4 0.00020 -0.00018 0.00001
Br5 -0.00096 -0.00093 -0.00284
Br6 0.00087 -0.00119 -0.00040
Br7 -0.00061 -0.00027 -0.00081
Br8 0.00023 0.00083 -0.00139
Br9 -0.00123 0.00789 -0.00260
Br10 0.00233 0.00174 0.00015
Br11 -0.00030 0.00059 0.00169
Br12 0.00388 -0.00485 -0.00094
Br13 0.00101 -0.00023 0.05505
Br14 0.00032 0.00037 -0.00052
Br15 -0.00661 -0.00344 -0.01380
Br16 -0.00113 0.00089 0.00253
Rb1 -0.00010 -0.00063 0.00136
Rb2 -0.00239 -0.00111 -0.00292
Rb3 0.00081 -0.00182 -0.00098
Rb4 0.00016 0.00031 0.00123
Au1 0.00107 -0.00057 0.00083
Au2 -0.00031 0.00038 -0.00006
Au3 -0.00098 0.00073 0.00105
Au4 -0.00024 0.00012 -0.00046

Br14 moved by 0.01500 0.00000 0.00003; energy -118152.244848
Mg1 -0.00045 0.00216 0.00036
Mg2 0.00687 -0.00241 0.00912
Mg3 0.00008 -0.00041 -0.00009
Mg4 0.02172 -0.00807 -0.01194
Br1 0.00079 0.00031 -0.00064
Br2 -0.00015 0.00055 0.00012
Br3 0.00068 0.00010 0.00039
Br4 0.01160 -0.00414 0.00492
Br5 0.00005 -0.00028 -0.00015
Br6 0.00089 -0.00037 0.00003
Br7 -0.00075 -0.00044 -0.00022
Br8 0.00011 0.00009 -0.00085
Br9 0.01350 -0.00145 -0.00009
Br10 0.00013 -0.00201 0.00033
Br11 0.00322 0.00272 0.00342
Br12 -0.00021 -0.00421 -0.00065
Br13 0.00059 -0.00022 -0.00074
Br14 -0.05781 0.01940 0.00291
Br15 -0.00013 -0.00002 0.00064
Br16 -0.00148 0.00099 -0.00445
Rb1 0.00107 -0.00164 -0.00178
Rb2 0.00002 0.00029 -0.00036
Rb3 0.00050 -0.00034 -0.00097
Rb4 -0.00013 -0.00027 -0.00041
Au1 0.00103 -0.00039 0.00059
Au2 -0.00066 0.00023 -0.00017
Au3 -0.00069 -0.00013 -0.00016
Au4 -0.00041 -0.00002 0.00080

Br14 moved by -0.01500 0.00000 -0.00003; energy -118152.244846
Mg1 0.00029 -0.00129 0.00012
Mg2 -0.00683 0.00236 -0.00976
Mg3 -0.00179 0.00007 -0.00067
Mg4 -0.01925 0.00879 0.01163
Br1 0.00050 -0.00052 -0.00085
Br2 0.00002 0.00061 -0.00063
Br3 0.00085 0.00016 0.00015
Br4 -0.01077 0.00323 -0.00217
Br5 -0.00011 -0.00043 -0.00037
Br6 0.00068 -0.00074 0.00067
Br7 -0.00064 -0.00030 -0.00039
Br8 0.00012 0.00053 -0.00051
Br9 -0.01480 0.00214 0.00001
Br10 0.00064 0.00071 -0.00040
Br11 -0.00373 -0.00328 -0.00336
Br12 -0.00005 0.00381 0.00156
Br13 0.00030 -0.00045 -0.00080
Br14 0.05699 -0.01811 -0.00258
Br15 -0.00004 0.00051 0.00084
Br16 -0.00094 0.00061 0.00675
Rb1 -0.00148 0.00235 0.00074
Rb2 0.00000 0.00079 -0.00018
Rb3 0.00102 -0.00076 -0.00067
Rb4 -0.00043 -0.00048 -0.00021
Au1 0.00101 -0.00043 0.00065
Au2 -0.00031 0.00034 -0.00016
Au3 -0.00090 -0.00019 -0.00027
Au4 -0.00036 -0.00001 0.00085

Br14 moved by -0.00011 0.01500 0.00002; energy -118152.245019
Mg1 -0.00018 -0.00318 0.00045
Mg2 -0.00332 0.00477 -0.00474
Mg3 -0.00105 -0.00271 -0.00113
Mg4 -0.00712 0.00753 0.00468
Br1 0.00135 0.00242 -0.00003
Br2 -0.00007 0.00039 -0.00066
Br3 0.00074 0.00047 -0.00011
Br4 -0.00345 0.00100 -0.00119
Br5 -0.00005 -0.00043 -0.00033
Br6 0.00078 -0.00072 0.00013
Br7 -0.00075 -0.00035 -0.00047
Br8 0.00016 0.00054 -0.00072
Br9 -0.00290 0.00148 -0.00174
Br10 0.00074 0.00745 -0.00397
Br11 0.00179 0.00038 0.00226
Br12 -0.00203 0.00942 0.00339
Br13 0.00017 0.00030 -0.00061
Br14 0.01942 -0.03460 0.00063
Br15 0.00002 0.00078 0.00073
Br16 -0.00111 -0.00124 0.00247
Rb1 -0.00267 0.00368 0.00161
Rb2 -0.00010 0.00068 0.00017
Rb3 0.00074 -0.00062 -0.00104
Rb4 -0.00041 0.00220 -0.00157
Au1 0.00100 -0.00036 0.00071
Au2 -0.00044 0.00029 -0.00007
Au3 -0.00089 0.00035 0.00022
Au4 -0.00039 0.00007 0.00089

Br14 moved by 0.00011 -0.01500 -0.00002; energy -118152.245008
Mg1 -0.00002 0.00411 0.00003
Mg2 0.00338 -0.00503 0.00450
Mg3 -0.00063 0.00235 0.00037
Mg4 0.00822 -0.00602 -0.00402
Br1 -0.00002 -0.00258 -0.00144
Br2 -0.00006 0.00077 0.00015
Br3 0.00078 -0.00021 0.00064
Br4 0.00419 -0.00173 0.00383
Br5 0.00000 -0.00028 -0.00019
Br6 0.00078 -0.00039 0.00059
Br7 -0.00063 -0.00039 -0.00015
Br8 0.00006 0.00008 -0.00064
Br9 0.00162 -0.00100 0.00177
Br10 0.00002 -0.00859 0.00376
Br11 -0.00229 -0.00088 -0.00216
Br12 0.00187 -0.01007 -0.00258
Br13 0.00073 -0.00097 -0.00094
Br14 -0.01889 0.03542 -0.00174
Br15 -0.00019 -0.00029 0.00075
Br16 -0.00129 0.00285 -0.00011
Rb1 0.00218 -0.00293 -0.00258
Rb2 0.00012 0.00040 -0.00071
Rb3 0.00078 -0.00049 -0.00061
Rb4 -0.00013 -0.00314 0.00109
Au1 0.00104 -0.00047 0.00053
Au2 -0.00052 0.00029 -0.00026
Au3 -0.00072 -0.00066 -0.00066
Au4 -0.00038 -0.00010 0.00076

Br14 moved by -0.00041 -0.00406 0.01443; energy -118152.244750
Mg1 0.00086 0.00162 0.00243
Mg2 0.01059 -0.00712 0.03086
Mg3 -0.00129 0.00044 0.00040
Mg4 -0.01128 0.00368 0.01475
Br1 0.00118 0.00053 -0.00193
Br2 0.00022 0.00037 0.00126
Br3 0.00097 0.00007 0.00142
Br4 0.00431 -0.00323 0.00200
Br5 0.00015 -0.00018 0.00034
Br6 0.00004 -0.00094 0.00356
Br7 -0.00059 -0.00079 0.00054
Br8 0.00010 0.00031 0.00022
Br9 0.00001 -0.00195 -0.00037
Br10 0.00030 -0.00793 0.00260
Br11 0.00241 0.00269 0.00168
Br12 -0.00065 0.00045 -0.00075
Br13 0.00041 -0.00034 -0.00077
Br14 -0.00004 0.01043 -0.06912
Br15 -0.00006 -0.00002 -0.00066
Br16 -0.00650 0.00240 0.01601
Rb1 -0.00081 0.00099 0.00072
Rb2 0.00002 0.00126 -0.00180
Rb3 0.00106 -0.00122 -0.00213
Rb4 -0.00028 -0.00150 0.00083
Au1 0.00094 -0.00076 -0.00053
Au2 -0.00016 0.00102 -0.00064
Au3 -0.00126 -0.00003 -0.00092
Au4 -0.00066 -0.00025 -0.00003

Br14 moved by 0.00041 0.00406 -0.01443; energy -118152.244756
Mg1 -0.00104 -0.00070 -0.00194
Mg2 -0.01171 0.00750 -0.03333
Mg3 -0.00042 -0.00079 -0.00117
Mg4 0.01256 -0.00245 -0.01407
Br1 0.00013 -0.00076 0.00042
Br2 -0.00035 0.00080 -0.00176
Br3 0.00055 0.00019 -0.00087
Br4 -0.00360 0.00247 0.00056
Br5 -0.00019 -0.00053 -0.00085
Br6 0.00149 -0.00018 -0.00274
Br7 -0.00079 0.00004 -0.00116
Br8 0.00012 0.00031 -0.00158
Br9 -0.00123 0.00242 0.00044
Br10 0.00046 0.00680 -0.00274
Br11 -0.00292 -0.00322 -0.00155
Br12 0.00040 -0.00080 0.00168
Br13 0.00048 -0.00033 -0.00076
Br14 0.00144 -0.01001 0.07055
Br15 -0.00011 0.00051 0.00214
Br16 0.00427 -0.00086 -0.01410
Rb1 0.00043 -0.00034 -0.00179
Rb2 0.00000 -0.00020 0.00124
Rb3 0.00046 0.00012 0.00049
Rb4 -0.00027 0.00058 -0.00134
Au1 0.00110 -0.00007 0.00177
Au2 -0.00080 -0.00044 0.00032
Au3 -0.00036 -0.00027 0.00049
Au4 -0.00011 0.00021 0.00166

Br15 moved by 0.01500 0.00000 0.00003; energy -118152.244831
Mg1 0.01757 0.00960 0.00779
Mg2 0.00114 0.00032 -0.00034
Mg3 0.00636 0.00177 -0.01267
Mg4 -0.00008 -0.00083 0.00006
Br1 0.01247 0.00428 -0.00639
Br2 -0.00015 0.00060 -0.00034
Br3 0.00054 0.00009 0.00002
Br4 0.00128 -0.00266 -0.00019
Br5 -0.00004 -0.00043 -0.00034
Br6 0.00071 -0.00036 0.00049
Br7 -0.00056 -0.00033 -0.00014
Br8 0.00011 0.00009 -0.00068
Br9 -0.00058 0.00316 0.00075
Br10 0.00489 -0.00513 -0.00406
Br11 -0.00044 0.00033 -0.00003
Br12 0.01354 0.00228 0.00017
Br13 0.00080 0.00015 0.00627
Br14 0.00027 0.00046 -0.00047
Br15 -0.05922 -0.01474 0.00590
Br16 -0.00107 0.00058 0.00099
Rb1 -0.00007 -0.00094 0.00042
Rb2 -0.00025 0.00028 -0.00012
Rb3 0.00070 -0.00028 -0.00072
Rb4 0.00259 0.00233 0.00219
Au1 0.00101 -0.00034 0.00064
Au2 -0.00052 0.00025 -0.00014
Au3 -0.00090 -0.00058 0.00022
Au4 -0.00010 0.00005 0.00069

Br15 moved by -0.01500 0.00000 -0.00003; energy -118152.244826
Mg1 -0.01926 -0.00956 -0.00806
Mg2 -0.00105 -0.00050 0.00010
Mg3 -0.00809 -0.00203 0.01155
Mg4 0.00099 0.00225 0.00065
Br1 -0.01134 -0.00466 0.00506
Br2 0.00002 0.00057 -0.00018
Br3 0.00098 0.00017 0.00051
Br4 -0.00057 0.00194 0.00282
Br5 -0.00001 -0.00028 -0.00018
Br6 0.00085 -0.00074 0.00022
Br7 -0.00083 -0.00041 -0.00047
Br8 0.00011 0.00053 -0.00068
Br9 -0.00065 -0.00264 -0.00070
Br10 -0.00409 0.00379 0.00390
Br11 -0.00004 -0.00088 0.00017
Br12 -0.01370 -0.00253 0.00059
Br13 0.00016 -0.00082 -0.00780
Br14 0.00036 0.00025 -0.00057
Br15 0.06047 0.01595 -0.00340
Br16 -0.00130 0.00102 0.00126
Rb1 -0.00032 0.00160 -0.00153
Rb2 0.00027 0.00079 -0.00042
Rb3 0.00081 -0.00082 -0.00091
Rb4 -0.00303 -0.00299 -0.00267
Au1 0.00103 -0.00048 0.00061
Au2 -0.00044 0.00033 -0.00018
Au3 -0.00069 0.00027 -0.00066
Au4 -0.00067 -0.00008 0.00095

Br15 moved by -0.00011 0.01500 0.00002; energy -118152.244987
Mg1 0.00871 0.00862 0.00391
Mg2 0.00016 -0.00261 -0.00115
Mg3 0.00132 0.00320 -0.00277
Mg4 0.00035 -0.00253 0.00004
Br1 0.00581 0.00103 -0.00383
Br2 0.00001 0.00105 -0.00035
Br3 0.00071 -0.00006 0.00017
Br4 -0.00222 0.00642 0.00546
Br5 0.00005 -0.00004 0.00038
Br6 0.00080 -0.00030 0.00034
Br7 -0.00061 -0.00046 -0.00015
Br8 0.00014 0.00005 -0.00082
Br9 0.00066 0.00746 0.00175
Br10 -0.00326 0.00157 0.00345
Br11 -0.00093 0.00662 -0.00384
Br12 0.00258 0.00065 -0.00132
Br13 0.00098 -0.00213 0.00264
Br14 0.00005 0.00089 -0.00065
Br15 -0.01481 -0.03910 0.00101
Br16 -0.00110 0.00143 0.00133
Rb1 -0.00161 0.00712 -0.00526
Rb2 -0.00001 0.00039 -0.00068
Rb3 0.00089 -0.00040 -0.00051
Rb4 0.00232 0.00161 0.00145
Au1 0.00097 -0.00032 0.00065
Au2 -0.00052 0.00026 -0.00024
Au3 -0.00111 -0.00041 -0.00180
Au4 -0.00032 0.00001 0.00078

Br15 moved by 0.00011 -0.01500 -0.00002; energy -118152.244978
Mg1 -0.00920 -0.00771 -0.00353
Mg2 -0.00009 0.00240 0.00091
Mg3 -0.00307 -0.00361 0.00215
Mg4 0.00060 0.00401 0.00067
Br1 -0.00455 -0.00123 0.00234
Br2 -0.00014 0.00012 -0.00016
Br3 0.00081 0.00032 0.00038
Br4 0.00282 -0.00693 -0.00270
Br5 -0.00010 -0.00066 -0.00087
Br6 0.00076 -0.00081 0.00037
Br7 -0.00077 -0.00028 -0.00046
Br8 0.00009 0.00057 -0.00054
Br9 -0.00196 -0.00713 -0.00176
Br10 0.00408 -0.00284 -0.00358
Br11 0.00044 -0.00704 0.00385
Br12 -0.00280 -0.00111 0.00221
Br13 -0.00005 0.00150 -0.00409
Br14 0.00058 -0.00018 -0.00039
Br15 0.01498 0.03975 0.00011
Br16 -0.00127 0.00016 0.00092
Rb1 0.00131 -0.00678 0.00445
Rb2 0.00002 0.00068 0.00013
Rb3 0.00063 -0.00070 -0.00112
Rb4 -0.00281 -0.00236 -0.00200
Au1 0.00107 -0.00050 0.00060
Au2 -0.00044 0.00032 -0.00009
Au3 -0.00051 0.00010 0.00133
Au4 -0.00045 -0.00005 0.00086

Br15 moved by -0.00041 -0.00406 0.01443; energy -118152.244722
Mg1 0.00691 0.00241 0.01063
Mg2 0.00020 0.00065 0.00122
Mg3 -0.01321 -0.00510 0.03697
Mg4 -0.00018 0.00230 0.00270
Br1 -0.00620 -0.00399 0.00096
Br2 -0.00015 0.00038 0.00087
Br3 0.00057 0.00012 0.00145
Br4 -0.00030 0.00107 0.00113
Br5 0.00010 -0.00008 0.00060
Br6 0.00070 -0.00061 0.00108
Br7 -0.00051 -0.00033 0.00024
Br8 0.00005 0.00053 0.00048
Br9 -0.00047 -0.00037 -0.00122
Br10 -0.00291 0.00321 0.00109
Br11 0.00034 -0.00774 0.00304
Br12 -0.00241 -0.00242 0.00029
Br13 0.00649 0.00308 0.01368
Br14 0.00030 0.00020 -0.00189
Br15 0.00977 0.01199 -0.07349
Br16 -0.00119 0.00082 0.00102
Rb1 0.00119 -0.00512 0.00373
Rb2 -0.00030 -0.00009 -0.00150
Rb3 0.00057 -0.00005 -0.00207
Rb4 0.00138 -0.00001 0.00115
Au1 0.00132 -0.00101 -0.00033
Au2 -0.00059 0.00029 -0.00044
Au3 -0.00091 -0.00006 -0.00103
Au4 -0.00056 -0.00006 -0.00039

Br15 moved by 0.00041 0.00406 -0.01443; energy -118152.244689
Mg1 -0.00715 -0.00158 -0.01008
Mg2 -0.00011 -0.00085 -0.00147
Mg3 0.01283 0.00508 -0.04043
Mg4 0.00111 -0.00085 -0.00198
Br1 0.00744 0.00374 -0.00249
Br2 0.00003 0.00079 -0.00138
Br3 0.00095 0.00014 -0.00090
Br4 0.00101 -0.00183 0.00145
Br5 -0.00015 -0.00063 -0.00112
Br6 0.00086 -0.00050 -0.00036
Br7 -0.00088 -0.00041 -0.00085
Br8 0.00017 0.00009 -0.00184
Br9 -0.00076 0.00093 0.00127
Br10 0.00369 -0.00449 -0.00115
Br11 -0.00084 0.00736 -0.00301
Br12 0.00217 0.00199 0.00063
Br13 -0.00573 -0.00385 -0.01551
Br14 0.00034 0.00052 0.00085
Br15 -0.01112 -0.01147 0.07778
Br16 -0.00117 0.00077 0.00124
Rb1 -0.00148 0.00543 -0.00463
Rb2 0.00032 0.00116 0.00094
Rb3 0.00095 -0.00105 0.00043
Rb4 -0.00190 -0.00074 -0.00174
Au1 0.00072 0.00018 0.00157
Au2 -0.00037 0.00028 0.00012
Au3 -0.00069 -0.00024 0.00060
Au4 -0.00021 0.00003 0.00203

Br16 moved by 0.01500 0.00000 0.00003; energy -118152.244787
Mg1 0.00086 0.00016 0.00049
Mg2 0.02033 -0.00852 -0.01211
Mg3 -0.00119 0.00147 -0.00033
Mg4 0.00748 -0.00207 0.01144
Br1 0.00044 -0.00015 -0.00065
Br2 0.01142 -0.00416 0.00393
Br3 0.00080 0.00018 0.00026
Br4 0.00031 -0.00042 0.00163
Br5 0.00002 -0.00061 -0.00049
Br6 0.00083 -0.00071 0.00023
Br7 -0.00019 -0.00020 -0.00020
Br8 0.00002 0.00073 -0.00017
Br9 0.00371 0.00389 0.00413
Br10 0.00055 -0.00478 -0.00110
Br11 0.01439 -0.00188 -0.00034
Br12 -0.00044 -0.00138 0.00076
Br13 0.00044 -0.00048 -0.00086
Br14 0.00007 0.00045 -0.00608
Br15 0.00003 0.00033 0.00076
Br16 -0.06390 0.02405 0.00548
Rb1 -0.00048 0.00046 -0.00074
Rb2 -0.00007 0.00094 -0.00063
Rb3 0.00483 -0.00673 -0.00720
Rb4 -0.00024 -0.00060 -0.00041
Au1 0.00179 -0.00024 0.00185
Au2 -0.00069 0.00034 -0.00040
Au3 -0.00079 -0.00003 -0.00023
Au4 -0.00034 -0.00004 0.00095

Br16 moved by -0.01500 0.00000 -0.00003; energy -118152.244815
Mg1 -0.00103 0.00074 -0.00001
Mg2 -0.02177 0.00907 0.01291
Mg3 -0.00053 -0.00178 -0.00043
Mg4 -0.00653 0.00339 -0.01033
Br1 0.00086 -0.00007 -0.00084
Br2 -0.01174 0.00552 -0.00460
Br3 0.00072 0.00008 0.00028
Br4 0.00039 -0.00032 0.00099
Br5 -0.00007 -0.00011 -0.00003
Br6 0.00074 -0.00040 0.00048
Br7 -0.00120 -0.00054 -0.00042
Br8 0.00020 -0.00012 -0.00120
Br9 -0.00492 -0.00333 -0.00401
Br10 0.00024 0.00350 0.00102
Br11 -0.01484 0.00116 0.00058
Br12 0.00020 0.00100 0.00013
Br13 0.00046 -0.00020 -0.00067
Br14 0.00061 0.00026 0.00501
Br15 -0.00020 0.00016 0.00073
Br16 0.06308 -0.02296 -0.00447
Rb1 0.00011 0.00018 -0.00035
Rb2 0.00008 0.00010 0.00011
Rb3 -0.00327 0.00548 0.00540
Rb4 -0.00032 -0.00017 -0.00020
Au1 0.00023 -0.00058 -0.00064
Au2 -0.00027 0.00023 0.00009
Au3 -0.00081 -0.00028 -0.00021
Au4 -0.00043 0.00000 0.00069

Br16 moved by -0.00011 0.01500 0.00002; energy -118152.244988
Mg1 -0.00015 -0.00208 -0.00059
Mg2 -0.00839 0.00615 0.00465
Mg3 -0.00087 -0.00382 -0.00040
Mg4 -0.00322 0.00516 -0.00512
Br1 0.00065 0.00042 -0.00088
Br2 -0.00470 0.00212 -0.00304
Br3 0.00108 0.00094 0.00072
Br4 0.00031 -0.00056 0.00097
Br5 0.00001 -0.00020 -0.00014
Br6 0.00062 -0.00042 0.00029
Br7 -0.00074 -0.00050 -0.00051
Br8 0.00015 0.00016 -0.00076
Br9 0.00210 0.00120 0.00279
Br10 -0.00212 0.00987 0.00297
Br11 -0.00203 0.00129 -0.00155
Br12 0.00033 0.00849 -0.00386
Br13 0.00051 0.00017 -0.00072
Br14 0.00051 -0.00169 0.00063
Br15 -0.00031 0.00088 0.00094
Br16 0.02278 -0.03921 0.00011
Rb1 -0.00019 0.00023 -0.00078
Rb2 0.00055 0.00597 -0.00382
Rb3 -0.00548 0.00570 0.00660
Rb4 -0.00037 -0.00025 0.00015
Au1 0.00082 -0.00019 0.00101
Au2 -0.00047 0.00025 -0.00005
Au3 -0.00082 -0.00016 -0.00017
Au4 -0.00056 0.00010 0.00054

Br16 moved by 0.00011 -0.01500 -0.00002; energy -118152.244965
Mg1 -0.00005 0.00301 0.00107
Mg2 0.00831 -0.00641 -0.00484
Mg3 -0.00081 0.00345 -0.00035
Mg4 0.00417 -0.00363 0.00583
Br1 0.00066 -0.00064 -0.00060
Br2 0.00453 -0.00096 0.00251
Br3 0.00043 -0.00070 -0.00019
Br4 0.00039 -0.00017 0.00165
Br5 -0.00007 -0.00052 -0.00038
Br6 0.00095 -0.00069 0.00041
Br7 -0.00064 -0.00024 -0.00010
Br8 0.00007 0.00046 -0.00060
Br9 -0.00332 -0.00071 -0.00272
Br10 0.00278 -0.01088 -0.00295
Br11 0.00157 -0.00179 0.00169
Br12 -0.00057 -0.00907 0.00491
Br13 0.00038 -0.00085 -0.00082
Br14 0.00015 0.00239 -0.00175
Br15 0.00013 -0.00038 0.00054
Br16 -0.02513 0.04060 0.00236
Rb1 -0.00018 0.00041 -0.00031
Rb2 -0.00050 -0.00466 0.00305
Rb3 0.00718 -0.00689 -0.00848
Rb4 -0.00018 -0.00053 -0.00076
Au1 0.00122 -0.00064 0.00024
Au2 -0.00049 0.00032 -0.00027
Au3 -0.00078 -0.00015 -0.00027
Au4 -0.00021 -0.00014 0.00111

Br16 moved by -0.00041 -0.00406 0.01443; energy -118152.244715
Mg1 -0.00064 0.00110 0.00099
Mg2 -0.01130 0.00304 0.01343
Mg3 0.00022 0.00093 0.00165
Mg4 0.01245 -0.00671 0.03371
Br1 0.00053 -0.00025 0.00028
Br2 0.00556 -0.00304 0.00034
Br3 0.00117 0.00014 -0.00044
Br4 0.00086 -0.00052 0.00297
Br5 -0.00001 -0.00035 0.00021
Br6 0.00065 -0.00107 0.00144
Br7 -0.00037 -0.00092 0.00080
Br8 0.00023 0.00130 0.00095
Br9 0.00269 0.00365 0.00179
Br10 -0.00009 -0.00008 -0.00131
Br11 -0.00019 -0.00254 -0.00071
Br12 -0.00029 -0.00833 0.00346
Br13 0.00043 -0.00066 -0.00223
Br14 -0.00522 0.00212 0.01473
Br15 -0.00016 0.00027 0.00062
Br16 -0.00131 0.01017 -0.07643
Rb1 0.00011 -0.00044 -0.00201
Rb2 -0.00067 -0.00317 0.00292
Rb3 -0.00385 0.00441 0.00493
Rb4 -0.00026 0.00026 -0.00206
Au1 0.00133 -0.00020 0.00141
Au2 -0.00030 0.00114 -0.00072
Au3 -0.00104 -0.00033 -0.00155
Au4 -0.00053 0.00010 0.00081

Br16 moved by 0.00041 0.00406 -0.01443; energy -118152.244700
Mg1 0.00046 -0.00019 -0.00049
Mg2 0.01104 -0.00300 -0.01365
Mg3 -0.00192 -0.00129 -0.00242
Mg4 -0.01028 0.00759 -0.03073
Br1 0.00078 0.00004 -0.00178
Br2 -0.00575 0.00425 -0.00078
Br3 0.00035 0.00013 0.00100
Br4 -0.00016 -0.00022 -0.00037
Br5 -0.00004 -0.00037 -0.00073
Br6 0.00092 -0.00003 -0.00073
Br7 -0.00102 0.00018 -0.00143
Br8 -0.00001 -0.00070 -0.00235
Br9 -0.00391 -0.00313 -0.00175
Br10 0.00086 -0.00126 0.00121
Br11 -0.00032 0.00205 0.00080
Br12 0.00005 0.00777 -0.00250
Br13 0.00047 0.00000 0.00071
Br14 0.00572 -0.00135 -0.01543
Br15 -0.00001 0.00022 0.00085
Br16 -0.00190 -0.00824 0.07631
Rb1 -0.00048 0.00107 0.00092
Rb2 0.00072 0.00450 -0.00363
Rb3 0.00548 -0.00565 -0.00665
Rb4 -0.00029 -0.00103 0.00146
Au1 0.00069 -0.00064 -0.00020
Au2 -0.00066 -0.00057 0.00040
Au3 -0.00057 0.00002 0.00112
Au4 -0.00024 -0.00013 0.00082

Rb1 moved by 0.01500 0.00000 0.00003; energy -118152.245130
Mg1 0.00177 -0.00027 0.00031
Mg2 -0.00133 0.00012 -0.00083
Mg3 -0.00134 0.00003 -0.00014
Mg4 0.00206 0.00105 0.00046
Br1 0.00935 0.00395 -0.00193
Br2 0.00009 0.00042 -0.00047
Br3 0.00083 0.00009 0.00032
Br4 0.00002 -0.00046 0.00135
Br5 0.00154 -0.00070 -0.00152
Br6 0.00191 -0.00191 0.00132
Br7 -0.00067 -0.00054 -0.00009
Br8 0.00087 0.00113 0.00054
Br9 0.00076 0.00064 0.00256
Br10 0.00042 -0.00084 0.00029
Br11 -0.00001 -0.00025 0.00001
Br12 -0.00013 -0.00012 0.00054
Br13 0.00037 -0.00029 -0.00086
Br14 0.00161 -0.00209 -0.00183
Br15 0.00005 -0.00124 0.00173
Br16 -0.00148 0.00079 0.00141
Rb1 -0.01957 -0.00511 -0.00106
Rb2 0.00018 0.00069 -0.00039
Rb3 0.00086 -0.00075 -0.00098
Rb4 -0.00022 0.00017 -0.00025
Au1 0.00075 0.00014 0.00084
Au2 -0.00108 0.00035 -0.00040
Au3 0.00326 0.00496 -0.00166
Au4 -0.00088 0.00009 0.00070

Rb1 moved by -0.01500 0.00000 -0.00003; energy -118152.245137
Mg1 -0.00192 0.00119 0.00013
Mg2 0.00142 -0.00030 0.00059
Mg3 -0.00037 -0.00037 -0.00061
Mg4 -0.00113 0.00040 0.00026
Br1 -0.00762 -0.00389 0.00032
Br2 -0.00022 0.00075 -0.00004
Br3 0.00068 0.00017 0.00022
Br4 0.00068 -0.00028 0.00127
Br5 -0.00166 -0.00002 0.00107
Br6 -0.00037 0.00078 -0.00060
Br7 -0.00072 -0.00020 -0.00053
Br8 -0.00066 -0.00050 -0.00189
Br9 -0.00202 -0.00015 -0.00259
Br10 0.00035 -0.00042 -0.00037
Br11 -0.00048 -0.00027 0.00011
Br12 -0.00011 -0.00031 0.00037
Br13 0.00053 -0.00038 -0.00068
Br14 -0.00094 0.00273 0.00074
Br15 -0.00020 0.00170 -0.00024
Br16 -0.00089 0.00080 0.00083
Rb1 0.01890 0.00576 0.00007
Rb2 -0.00016 0.00038 -0.00015
Rb3 0.00066 -0.00035 -0.00065
Rb4 -0.00034 -0.00094 -0.00036
Au1 0.00129 -0.00096 0.00041
Au2 0.00013 0.00023 0.00008
Au3 -0.00495 -0.00544 0.00127
Au4 0.00012 -0.00012 0.00095

Rb1 moved by -0.00011 0.01500 0.00002; energy -118152.245100
Mg1 -0.00134 -0.00072 -0.00269
Mg2 0.00047 -0.00065 0.00198
Mg3 0.00010 0.00044 -0.00284
Mg4 -0.00054 0.00199 0.00210
Br1 0.00417 0.00234 -0.00089
Br2 0.00007 0.00027 -0.00018
Br3 0.00079 0.00029 0.00053
Br4 0.00009 -0.00055 0.00129
Br5 0.00049 -0.00042 -0.00078
Br6 -0.00124 0.00142 -0.00106
Br7 -0.00082 -0.00120 -0.00021
Br8 0.00130 0.00136 0.00103
Br9 -0.00008 0.00182 0.00143
Br10 0.00032 0.00029 0.00043
Br11 -0.00029 -0.00114 -0.00012
Br12 -0.00035 -0.00142 0.00065
Br13 0.00078 -0.00014 0.00028
Br14 -0.00163 0.00360 0.00099
Br15 -0.00138 0.00735 -0.00296
Br16 -0.00104 0.00071 0.00032
Rb1 -0.00551 -0.02404 0.00334
Rb2 -0.00009 0.00058 -0.00079
Rb3 0.00084 -0.00064 -0.00060
Rb4 0.00062 0.00319 -0.00004
Au1 0.00046 0.00074 0.00103
Au2 0.00056 0.00131 -0.00060
Au3 0.00361 0.00365 -0.00192
Au4 -0.00037 -0.00043 0.00025

Rb1 moved by 0.00011 -0.01500 -0.00002; energy -118152.245091
Mg1 0.00115 0.00161 0.00318
Mg2 -0.00039 0.00047 -0.00223
Mg3 -0.00180 -0.00078 0.00208
Mg4 0.00147 -0.00054 -0.00140
Br1 -0.00283 -0.00255 -0.00063
Br2 -0.00020 0.00090 -0.00034
Br3 0.00073 -0.00003 0.00001
Br4 0.00062 -0.00021 0.00133
Br5 -0.00055 -0.00028 0.00028
Br6 0.00287 -0.00266 0.00189
Br7 -0.00057 0.00045 -0.00041
Br8 -0.00105 -0.00068 -0.00228
Br9 -0.00116 -0.00131 -0.00139
Br10 0.00044 -0.00155 -0.00051
Br11 -0.00020 0.00062 0.00024
Br12 0.00011 0.00101 0.00026
Br13 0.00012 -0.00053 -0.00182
Br14 0.00239 -0.00302 -0.00215
Br15 0.00114 -0.00654 0.00416
Br16 -0.00132 0.00088 0.00193
Rb1 0.00509 0.02464 -0.00427
Rb2 0.00010 0.00049 0.00025
Rb3 0.00068 -0.00047 -0.00104
Rb4 -0.00115 -0.00394 -0.00057
Au1 0.00158 -0.00156 0.00022
Au2 -0.00152 -0.00074 0.00028
Au3 -0.00536 -0.00405 0.00154
Au4 -0.00040 0.00040 0.00139

Rb1 moved by -0.00041 -0.00406 0.01443; energy -118152.245093
Mg1 0.00155 -0.00089 0.00227
Mg2 -0.00068 0.00135 0.00297
Mg3 -0.00144 -0.00117 0.00297
Mg4 0.00035 0.00245 0.00037
Br1 -0.00240 -0.00145 0.00147
Br2 -0.00003 0.00042 -0.00189
Br3 0.00094 0.00020 -0.00122
Br4 0.00087 -0.00065 0.00290
Br5 -0.00144 -0.00010 0.00133
Br6 0.00293 -0.00288 0.00251
Br7 -0.00066 -0.00030 -0.00034
Br8 0.00154 0.00215 0.00130
Br9 0.00157 0.00014 0.00369
Br10 0.00071 -0.00027 -0.00135
Br11 -0.00015 -0.00046 -0.00055
Br12 0.00011 0.00020 0.00009
Br13 0.00048 -0.00004 -0.00286
Br14 -0.00038 0.00152 0.00087
Br15 0.00115 -0.00610 0.00447
Br16 -0.00140 0.00060 -0.00020
Rb1 0.00142 0.01072 -0.02180
Rb2 0.00008 0.00035 0.00124
Rb3 0.00070 -0.00025 0.00045
Rb4 -0.00053 -0.00154 -0.00222
Au1 0.00047 0.00028 0.00188
Au2 -0.00140 -0.00024 0.00009
Au3 -0.00398 -0.00386 -0.00136
Au4 -0.00039 -0.00016 0.00289

Rb1 moved by 0.00041 0.00406 -0.01443; energy -118152.245111
Mg1 -0.00175 0.00180 -0.00177
Mg2 0.00077 -0.00156 -0.00322
Mg3 -0.00026 0.00084 -0.00372
Mg4 0.00056 -0.00100 0.00035
Br1 0.00373 0.00124 -0.00295
Br2 -0.00010 0.00075 0.00138
Br3 0.00059 0.00005 0.00175
Br4 -0.00017 -0.00009 -0.00028
Br5 0.00132 -0.00062 -0.00177
Br6 -0.00130 0.00161 -0.00169
Br7 -0.00073 -0.00044 -0.00027
Br8 -0.00128 -0.00144 -0.00258
Br9 -0.00293 0.00030 -0.00384
Br10 0.00005 -0.00100 0.00128
Br11 -0.00034 -0.00006 0.00067
Br12 -0.00035 -0.00062 0.00081
Br13 0.00042 -0.00063 0.00131
Br14 0.00104 -0.00084 -0.00192
Br15 -0.00140 0.00693 -0.00320
Br16 -0.00097 0.00100 0.00244
Rb1 -0.00157 -0.01018 0.02082
Rb2 -0.00006 0.00071 -0.00178
Rb3 0.00081 -0.00084 -0.00208
Rb4 -0.00002 0.00076 0.00161
Au1 0.00157 -0.00110 -0.00063
Au2 0.00043 0.00081 -0.00041
Au3 0.00232 0.00350 0.00089
Au4 -0.00039 0.00011 -0.00121

Rb2 moved by 0.01500 0.00000 0.00003; energy -118152.245156
Mg1 -0.00121 0.00017 0.00104
Mg2 0.00071 0.00067 -0.00042
Mg3 0.00071 -0.00035 -0.00088
Mg4 0.00025 0.00062 0.00026
Br1 0.00079 -0.00009 -0.00055
Br2 0.00526 0.00001 0.00006
Br3 0.00170 -0.00289 -0.00007
Br4 0.00038 -0.00039 0.00124
Br5 0.00007 0.00014 -0.00036
Br6 0.00225 -0.00167 0.00454
Br7 -0.00010 -0.00289 -0.00280
Br8 0.00002 0.00035 -0.00069
Br9 -0.00071 0.00041 -0.00006
Br10 0.00133 -0.00072 -0.00168
Br11 -0.00031 -0.00042 0.00010
Br12 0.00017 -0.00020 0.00051
Br13 0.00333 0.00341 0.00289
Br14 0.00033 0.00025 -0.00054
Br15 -0.00035 0.00023 0.00040
Br16 -0.00125 0.00133 0.00054
Rb1 -0.00002 0.00022 -0.00050
Rb2 -0.01613 0.00191 -0.00280
Rb3 0.00072 -0.00072 -0.00081
Rb4 -0.00033 -0.00027 -0.00028
Au1 0.00201 0.00068 0.00078
Au2 0.00083 0.00057 -0.00045
Au3 -0.00090 -0.00026 -0.00034
Au4 0.00045 -0.00008 0.00084

Rb2 moved by -0.01500 0.00000 -0.00003; energy -118152.245156
Mg1 0.00103 0.00073 -0.00056
Mg2 -0.00060 -0.00087 0.00020
Mg3 -0.00241 0.00000 0.00012
Mg4 0.00068 0.00083 0.00045
Br1 0.00052 -0.00012 -0.00093
Br2 -0.00539 0.00100 -0.00046
Br3 -0.00020 0.00322 0.00062
Br4 0.00032 -0.00034 0.00139
Br5 -0.00012 -0.00084 -0.00017
Br6 -0.00071 0.00058 -0.00394
Br7 -0.00129 0.00212 0.00215
Br8 0.00020 0.00027 -0.00067
Br9 -0.00053 0.00010 0.00010
Br10 -0.00058 -0.00054 0.00163
Br11 -0.00018 -0.00009 0.00002
Br12 -0.00041 -0.00022 0.00040
Br13 -0.00235 -0.00396 -0.00429
Br14 0.00030 0.00046 -0.00049
Br15 0.00018 0.00027 0.00108
Br16 -0.00111 0.00029 0.00169
Rb1 -0.00035 0.00041 -0.00060
Rb2 0.01611 -0.00087 0.00217
Rb3 0.00079 -0.00038 -0.00082
Rb4 -0.00022 -0.00050 -0.00033
Au1 0.00000 -0.00157 0.00044
Au2 -0.00178 0.00000 0.00010
Au3 -0.00071 -0.00005 -0.00011
Au4 -0.00121 0.00006 0.00080

Rb2 moved by -0.00011 0.01500 0.00002; energy -118152.245091
Mg1 -0.00053 0.00000 0.00193
Mg2 0.00125 -0.00094 -0.00261
Mg3 -0.00046 0.00101 0.00223
Mg4 -0.00038 0.00151 -0.00154
Br1 0.00070 -0.00021 -0.00083
Br2 -0.00003 0.00124 -0.00080
Br3 -0.00181 0.00630 0.00148
Br4 0.00033 -0.00019 0.00107
Br5 -0.00024 0.00125 -0.00004
Br6 0.00007 0.00096 -0.00151
Br7 -0.00239 0.00472 0.00370
Br8 -0.00010 -0.00098 -0.00104
Br9 -0.00049 0.00100 0.00037
Br10 0.00033 0.00094 0.00035
Br11 0.00000 -0.00155 0.00006
Br12 -0.00020 -0.00115 0.00017
Br13 0.00404 0.00318 0.00204
Br14 0.00007 0.00050 0.00027
Br15 -0.00034 0.00010 0.00005
Br16 -0.00077 0.00598 -0.00123
Rb1 -0.00003 0.00037 -0.00071
Rb2 0.00153 -0.02530 -0.00430
Rb3 0.00059 0.00309 -0.00079
Rb4 -0.00014 -0.00039 0.00026
Au1 0.00189 0.00147 0.00194
Au2 -0.00186 -0.00125 0.00052
Au3 -0.00068 -0.00131 -0.00054
Au4 -0.00035 -0.00031 -0.00051

Rb2 moved by 0.00011 -0.01500 -0.00002; energy -118152.245075
Mg1 0.00034 0.00090 -0.00145
Mg2 -0.00117 0.00077 0.00237
Mg3 -0.00124 -0.00136 -0.00298
Mg4 0.00131 -0.00007 0.00226
Br1 0.00061 0.00000 -0.00066
Br2 -0.00009 -0.00008 0.00029
Br3 0.00314 -0.00570 -0.00086
Br4 0.00037 -0.00055 0.00156
Br5 0.00021 -0.00191 -0.00051
Br6 0.00149 -0.00208 0.00224
Br7 0.00110 -0.00559 -0.00451
Br8 0.00033 0.00160 -0.00032
Br9 -0.00075 -0.00050 -0.00033
Br10 0.00044 -0.00220 -0.00045
Br11 -0.00049 0.00103 0.00005
Br12 -0.00004 0.00073 0.00073
Br13 -0.00301 -0.00377 -0.00346
Br14 0.00057 0.00022 -0.00131
Br15 0.00017 0.00039 0.00144
Br16 -0.00162 -0.00465 0.00371
Rb1 -0.00034 0.00027 -0.00039
Rb2 -0.00150 0.02638 0.00354
Rb3 0.00094 -0.00420 -0.00084
Rb4 -0.00042 -0.00038 -0.00087
Au1 0.00010 -0.00233 -0.00070
Au2 0.00090 0.00184 -0.00084
Au3 -0.00092 0.00099 0.00010
Au4 -0.00042 0.00027 0.00214

Rb2 moved by -0.00041 -0.00406 0.01443; energy -118152.245083
Mg1 0.00093 0.00150 0.00288
Mg2 -0.00184 -0.00158 0.00136
Mg3 -0.00060 0.00178 -0.00081
Mg4 0.00125 -0.00018 0.00317
Br1 0.00072 0.00002 -0.00225
Br2 0.00048 0.00033 0.00250
Br3 0.00090 -0.00041 0.00189
Br4 -0.00002 -0.00026 -0.00014
Br5 0.00023 -0.00101 0.00048
Br6 0.00387 -0.00271 0.00853
Br7 -0.00170 0.00290 0.00384
Br8 0.00013 0.00030 -0.00011
Br9 -0.00079 0.00064 -0.00067
Br10 -0.00122 -0.00097 0.00383
Br11 -0.00035 -0.00003 -0.00017
Br12 -0.00027 -0.00053 -0.00002
Br13 0.00243 0.00184 0.00202
Br14 0.00030 0.00075 -0.00213
Br15 0.00014 -0.00010 -0.00038
Br16 -0.00167 -0.00411 0.00423
Rb1 -0.00035 -0.00020 0.00086
Rb2 -0.00214 0.00383 -0.02546
Rb3 0.00100 -0.00139 -0.00262
Rb4 -0.00023 0.00020 0.00110
Au1 0.00079 -0.00108 -0.00148
Au2 -0.00036 0.00092 -0.00081
Au3 -0.00083 0.00021 0.00109
Au4 -0.00081 -0.00068 -0.00075

Rb2 moved by 0.00041 0.00406 -0.01443; energy -118152.245095
Mg1 -0.00111 -0.00058 -0.00240
Mg2 0.00191 0.00138 -0.00160
Mg3 -0.00112 -0.00212 0.00004
Mg4 -0.00032 0.00162 -0.00246
Br1 0.00059 -0.00023 0.00076
Br2 -0.00060 0.00082 -0.00303
Br3 0.00062 0.00064 -0.00135
Br4 0.00072 -0.00048 0.00276
Br5 -0.00026 0.00035 -0.00106
Br6 -0.00255 0.00170 -0.00824
Br7 0.00036 -0.00375 -0.00453
Br8 0.00009 0.00032 -0.00126
Br9 -0.00045 -0.00013 0.00071
Br10 0.00188 -0.00026 -0.00366
Br11 -0.00014 -0.00049 0.00029
Br12 0.00003 0.00011 0.00093
Br13 -0.00148 -0.00245 -0.00353
Br14 0.00033 -0.00003 0.00110
Br15 -0.00031 0.00059 0.00187
Br16 -0.00072 0.00543 -0.00181
Rb1 -0.00002 0.00083 -0.00196
Rb2 0.00241 -0.00260 0.02501
Rb3 0.00051 0.00030 0.00098
Rb4 -0.00033 -0.00098 -0.00171
Au1 0.00125 0.00027 0.00274
Au2 -0.00060 -0.00036 0.00049
Au3 -0.00077 -0.00053 -0.00154
Au4 0.00005 0.00065 0.00242

Rb3 moved by 0.01500 0.00000 0.00003; energy -118152.245151
Mg1 -0.00046 0.00058 0.00044
Mg2 0.00155 0.00030 0.00000
Mg3 0.00035 -0.00098 -0.00060
Mg4 -0.00096 0.00110 -0.00046
Br1 0.00073 -0.00016 -0.00072
Br2 -0.00051 0.00075 -0.00007
Br3 0.00422 0.00368 -0.00093
Br4 0.00039 -0.00041 0.00123
Br5 -0.00110 -0.00102 -0.00118
Br6 0.00076 -0.00058 0.00041
Br7 -0.00104 -0.00053 -0.00010
Br8 0.00064 0.00031 0.00054
Br9 -0.00034 0.00019 0.00000
Br10 0.00033 -0.00062 0.00005
Br11 0.00139 -0.00026 0.00279
Br12 -0.00009 -0.00038 0.00072
Br13 0.00061 -0.00030 -0.00081
Br14 0.00006 0.00034 -0.00022
Br15 -0.00014 0.00037 0.00058
Br16 0.00285 -0.00540 -0.00528
Rb1 -0.00009 0.00040 -0.00058
Rb2 -0.00002 0.00036 -0.00007
Rb3 -0.01763 0.00652 0.00629
Rb4 -0.00028 -0.00050 -0.00032
Au1 0.00565 0.00140 -0.00057
Au2 -0.00065 0.00022 -0.00039
Au3 -0.00069 -0.00005 -0.00030
Au4 0.00445 -0.00534 -0.00045

Rb3 moved by -0.01500 0.00000 -0.00003; energy -118152.245127
Mg1 0.00028 0.00032 0.00004
Mg2 -0.00145 -0.00049 -0.00024
Mg3 -0.00206 0.00062 -0.00013
Mg4 0.00189 0.00034 0.00117
Br1 0.00058 -0.00005 -0.00077
Br2 0.00039 0.00043 -0.00044
Br3 -0.00290 -0.00359 0.00154
Br4 0.00031 -0.00032 0.00140
Br5 0.00104 0.00033 0.00068
Br6 0.00081 -0.00053 0.00030
Br7 -0.00033 -0.00025 -0.00048
Br8 -0.00051 0.00031 -0.00199
Br9 -0.00090 0.00031 0.00005
Br10 0.00044 -0.00064 -0.00014
Br11 -0.00185 -0.00025 -0.00258
Br12 -0.00015 -0.00004 0.00018
Br13 0.00029 -0.00037 -0.00073
Br14 0.00058 0.00038 -0.00081
Br15 -0.00003 0.00012 0.00091
Br16 -0.00526 0.00715 0.00770
Rb1 -0.00029 0.00023 -0.00052
Rb2 0.00005 0.00070 -0.00047
Rb3 0.01926 -0.00757 -0.00811
Rb4 -0.00027 -0.00026 -0.00029
Au1 -0.00350 -0.00209 0.00178
Au2 -0.00032 0.00035 0.00006
Au3 -0.00092 -0.00025 -0.00014
Au4 -0.00516 0.00513 0.00203

Rb3 moved by -0.00011 0.01500 0.00002; energy -118152.245043
Mg1 0.00057 0.00097 -0.00121
Mg2 -0.00082 0.00068 0.00195
Mg3 -0.00150 -0.00089 -0.00288
Mg4 0.00118 -0.00007 0.00231
Br1 0.00059 0.00002 -0.00076
Br2 -0.00069 0.00059 -0.00014
Br3 0.00376 0.00223 -0.00062
Br4 0.00035 -0.00066 0.00146
Br5 -0.00008 0.00368 0.00477
Br6 0.00078 -0.00189 0.00013
Br7 -0.00175 0.00499 -0.00577
Br8 0.00006 0.00161 -0.00041
Br9 -0.00071 -0.00050 -0.00025
Br10 0.00017 -0.00185 -0.00003
Br11 -0.00020 0.00116 0.00060
Br12 -0.00014 0.00053 0.00082
Br13 0.00037 -0.00033 0.00059
Br14 0.00053 0.00030 -0.00123
Br15 0.00018 0.00040 0.00131
Br16 -0.00744 0.00715 0.00812
Rb1 -0.00039 0.00023 -0.00027
Rb2 -0.00017 0.00418 -0.00013
Rb3 0.00799 -0.03067 -0.01034
Rb4 -0.00041 -0.00036 -0.00085
Au1 0.00377 0.00028 -0.00099
Au2 0.00087 0.00153 -0.00050
Au3 -0.00064 0.00124 0.00028
Au4 -0.00623 0.00546 0.00403

Rb3 moved by 0.00011 -0.01500 -0.00002; energy -118152.245059
Mg1 -0.00076 -0.00007 0.00170
Mg2 0.00092 -0.00088 -0.00219
Mg3 -0.00019 0.00056 0.00213
Mg4 -0.00025 0.00151 -0.00160
Br1 0.00072 -0.00023 -0.00073
Br2 0.00057 0.00061 -0.00036
Br3 -0.00235 -0.00203 0.00119
Br4 0.00036 -0.00007 0.00116
Br5 0.00004 -0.00457 -0.00553
Br6 0.00079 0.00078 0.00058
Br7 0.00036 -0.00548 0.00488
Br8 0.00017 -0.00100 -0.00094
Br9 -0.00053 0.00101 0.00030
Br10 0.00060 0.00059 -0.00006
Br11 -0.00030 -0.00169 -0.00050
Br12 -0.00010 -0.00095 0.00009
Br13 0.00054 -0.00041 -0.00211
Br14 0.00010 0.00042 0.00020
Br15 -0.00035 0.00009 0.00017
Br16 0.00487 -0.00544 -0.00562
Rb1 0.00002 0.00040 -0.00083
Rb2 0.00018 -0.00310 -0.00041
Rb3 -0.00644 0.02960 0.00902
Rb4 -0.00014 -0.00041 0.00024
Au1 -0.00168 -0.00110 0.00221
Au2 -0.00183 -0.00095 0.00017
Au3 -0.00097 -0.00155 -0.00072
Au4 0.00566 -0.00564 -0.00246

Rb3 moved by -0.00041 -0.00406 0.01443; energy -118152.245104
Mg1 -0.00048 -0.00030 0.00240
Mg2 -0.00029 0.00207 -0.00001
Mg3 0.00023 -0.00174 0.00045
Mg4 -0.00009 0.00182 0.00388
Br1 0.00089 0.00008 -0.00227
Br2 0.00023 0.00022 0.00171
Br3 -0.00138 -0.00118 0.00256
Br4 0.00007 -0.00044 -0.00038
Br5 -0.00008 0.00378 0.00293
Br6 0.00100 0.00006 0.00044
Br7 0.00079 -0.00661 0.00613
Br8 0.00102 0.00043 0.00104
Br9 -0.00059 -0.00013 -0.00050
Br10 0.00056 -0.00046 -0.00018
Br11 0.00230 -0.00053 0.00422
Br12 -0.00001 0.00039 -0.00058
Br13 0.00040 -0.00008 -0.00090
Br14 0.00013 0.00017 -0.00170
Br15 -0.00006 0.00050 -0.00057
Br16 -0.00577 0.00656 0.00714
Rb1 -0.00029 0.00054 0.00070
Rb2 0.00006 -0.00042 -0.00211
Rb3 0.00636 -0.00207 -0.02368
Rb4 -0.00012 -0.00058 0.00132
Au1 -0.00051 -0.00243 -0.00109
Au2 -0.00199 -0.00056 -0.00021
Au3 -0.00061 -0.00002 0.00113
Au4 -0.00178 0.00095 -0.00190

Rb3 moved by 0.00041 0.00406 -0.01443; energy -118152.245123
Mg1 0.00030 0.00120 -0.00192
Mg2 0.00039 -0.00225 -0.00024
Mg3 -0.00192 0.00138 -0.00122
Mg4 0.00101 -0.00035 -0.00315
Br1 0.00041 -0.00029 0.00079
Br2 -0.00035 0.00095 -0.00223
Br3 0.00286 0.00142 -0.00203
Br4 0.00063 -0.00030 0.00300
Br5 0.00003 -0.00460 -0.00350
Br6 0.00056 -0.00117 0.00027
Br7 -0.00219 0.00626 -0.00704
Br8 -0.00086 0.00019 -0.00247
Br9 -0.00065 0.00063 0.00054
Br10 0.00020 -0.00080 0.00010
Br11 -0.00265 0.00005 -0.00387
Br12 -0.00022 -0.00080 0.00148
Br13 0.00051 -0.00064 -0.00060
Br14 0.00051 0.00054 0.00067
Br15 -0.00011 0.00000 0.00205
Br16 0.00329 -0.00481 -0.00481
Rb1 -0.00008 0.00009 -0.00179
Rb2 -0.00005 0.00149 0.00156
Rb3 -0.00478 0.00047 0.02206
Rb4 -0.00043 -0.00019 -0.00193
Au1 0.00255 0.00162 0.00236
Au2 0.00104 0.00114 -0.00012
Au3 -0.00100 -0.00028 -0.00156
Au4 0.00098 -0.00096 0.00357

Rb4 moved by 0.01500 0.00000 0.00003; energy -118152.245148
Mg1 0.00168 0.00038 -0.00071
Mg2 0.00001 -0.00021 -0.00014
Mg3 -0.00198 -0.00044 0.00070
Mg4 0.00065 0.00152 -0.00043
Br1 0.00183 -0.00257 -0.00079
Br2 -0.00012 0.00057 -0.00036
Br3 0.00082 0.00015 0.00040
Br4 0.00605 0.00152 -0.00025
Br5 -0.00012 -0.00022 -0.00027
Br6 0.00051 -0.00179 -0.00033
Br7 0.00188 -0.00083 0.00415
Br8 0.00031 0.00122 -0.00121
Br9 -0.00074 0.00002 0.00014
Br10 0.00067 -0.00063 0.00004
Br11 -0.00034 -0.00005 0.00007
Br12 0.00086 -0.00019 -0.00139
Br13 0.00019 -0.00041 -0.00126
Br14 0.00047 0.00021 -0.00055
Br15 0.00266 0.00278 0.00320
Br16 -0.00114 0.00070 0.00111
Rb1 -0.00012 0.00120 -0.00057
Rb2 -0.00005 0.00068 -0.00018
Rb3 0.00075 -0.00069 -0.00069
Rb4 -0.01697 -0.00270 -0.00031
Au1 0.00124 -0.00051 0.00046
Au2 0.00187 0.00005 -0.00179
Au3 -0.00063 0.00032 0.00014
Au4 -0.00025 -0.00008 0.00078

Rb4 moved by -0.01500 0.00000 -0.00003; energy -118152.245158
Mg1 -0.00186 0.00052 0.00118
Mg2 0.00008 0.00002 -0.00010
Mg3 0.00028 0.00009 -0.00147
Mg4 0.00025 -0.00006 0.00112
Br1 -0.00051 0.00229 -0.00071
Br2 -0.00001 0.00060 -0.00016
Br3 0.00070 0.00011 0.00014
Br4 -0.00510 -0.00209 0.00276
Br5 0.00007 -0.00050 -0.00025
Br6 0.00107 0.00068 0.00103
Br7 -0.00316 0.00009 -0.00460
Br8 -0.00008 -0.00059 -0.00016
Br9 -0.00050 0.00048 -0.00009
Br10 0.00009 -0.00063 -0.00012
Br11 -0.00015 -0.00047 0.00006
Br12 -0.00110 -0.00023 0.00229
Br13 0.00071 -0.00026 -0.00028
Br14 0.00017 0.00049 -0.00048
Br15 -0.00296 -0.00240 -0.00185
Br16 -0.00122 0.00089 0.00113
Rb1 -0.00024 -0.00057 -0.00053
Rb2 0.00006 0.00039 -0.00037
Rb3 0.00076 -0.00041 -0.00094
Rb4 0.01618 0.00192 -0.00025
Au1 0.00080 -0.00032 0.00079
Au2 -0.00286 0.00055 0.00153
Au3 -0.00097 -0.00062 -0.00056
Au4 -0.00051 0.00005 0.00086

Rb4 moved by -0.00011 0.01500 0.00002; energy -118152.245098
Mg1 -0.00017 0.00133 0.00363
Mg2 -0.00087 0.00070 -0.00193
Mg3 -0.00134 -0.00066 0.00142
Mg4 0.00169 0.00030 -0.00234
Br1 -0.00114 0.00427 -0.00074
Br2 -0.00019 0.00090 -0.00044
Br3 0.00072 -0.00010 0.00003
Br4 0.00228 0.00021 0.00083
Br5 0.00003 -0.00052 -0.00031
Br6 0.00069 0.00458 0.00325
Br7 -0.00084 0.00017 -0.00104
Br8 0.00050 0.00428 -0.00255
Br9 -0.00025 -0.00107 -0.00010
Br10 0.00022 -0.00149 -0.00043
Br11 -0.00018 0.00038 0.00034
Br12 -0.00010 0.00125 0.00087
Br13 0.00023 -0.00039 -0.00151
Br14 0.00041 0.00312 -0.00091
Br15 0.00252 0.00222 0.00172
Br16 -0.00140 0.00093 0.00183
Rb1 0.00036 0.00387 -0.00073
Rb2 0.00012 0.00052 0.00034
Rb3 0.00064 -0.00053 -0.00102
Rb4 -0.00247 -0.02358 -0.00344
Au1 0.00157 -0.00179 0.00022
Au2 -0.00234 -0.00049 0.00146
Au3 -0.00014 0.00099 0.00025
Au4 -0.00058 0.00057 0.00127

Rb4 moved by 0.00011 -0.01500 -0.00002; energy -118152.245109
Mg1 0.00000 -0.00041 -0.00317
Mg2 0.00095 -0.00088 0.00167
Mg3 -0.00036 0.00032 -0.00218
Mg4 -0.00075 0.00113 0.00305
Br1 0.00262 -0.00484 -0.00081
Br2 0.00006 0.00027 -0.00007
Br3 0.00080 0.00035 0.00051
Br4 -0.00154 -0.00094 0.00178
Br5 -0.00009 -0.00019 -0.00020
Br6 0.00082 -0.00545 -0.00234
Br7 -0.00057 -0.00090 0.00040
Br8 -0.00031 -0.00378 0.00133
Br9 -0.00100 0.00157 0.00014
Br10 0.00054 0.00022 0.00035
Br11 -0.00031 -0.00090 -0.00021
Br12 -0.00015 -0.00167 0.00007
Br13 0.00067 -0.00028 -0.00003
Br14 0.00021 -0.00222 -0.00026
Br15 -0.00277 -0.00175 -0.00029
Br16 -0.00096 0.00066 0.00043
Rb1 -0.00075 -0.00326 -0.00037
Rb2 -0.00010 0.00054 -0.00089
Rb3 0.00088 -0.00057 -0.00062
Rb4 0.00189 0.02287 0.00277
Au1 0.00046 0.00097 0.00103
Au2 0.00136 0.00104 -0.00177
Au3 -0.00144 -0.00129 -0.00070
Au4 -0.00018 -0.00060 0.00037

Rb4 moved by -0.00041 -0.00406 0.01443; energy -118152.245079
Mg1 -0.00014 0.00290 0.00044
Mg2 0.00086 -0.00076 0.00280
Mg3 0.00035 0.00084 0.00270
Mg4 -0.00164 -0.00117 0.00228
Br1 0.00042 -0.00123 0.00132
Br2 -0.00026 0.00050 -0.00181
Br3 0.00074 0.00011 -0.00118
Br4 -0.00095 -0.00081 0.00415
Br5 0.00022 -0.00062 -0.00006
Br6 0.00054 0.00108 0.00233
Br7 0.00273 -0.00169 0.00500
Br8 -0.00044 -0.00384 0.00273
Br9 -0.00075 0.00047 -0.00030
Br10 0.00022 -0.00107 -0.00065
Br11 -0.00036 0.00017 -0.00066
Br12 -0.00218 -0.00035 0.00617
Br13 0.00072 -0.00065 -0.00218
Br14 0.00019 -0.00157 0.00025
Br15 0.00143 0.00129 0.00236
Br16 -0.00122 0.00120 -0.00071
Rb1 -0.00028 -0.00041 -0.00234
Rb2 0.00000 0.00108 0.00112
Rb3 0.00078 -0.00108 0.00071
Rb4 0.00072 0.00306 -0.02642
Au1 0.00075 0.00077 0.00208
Au2 -0.00093 0.00211 0.00046
Au3 -0.00089 -0.00033 -0.00235
Au4 -0.00061 0.00001 0.00174

Rb4 moved by 0.00041 0.00406 -0.01443; energy -118152.245084
Mg1 -0.00002 -0.00201 0.00006
Mg2 -0.00077 0.00058 -0.00304
Mg3 -0.00206 -0.00120 -0.00347
Mg4 0.00260 0.00264 -0.00157
Br1 0.00088 0.00104 -0.00281
Br2 0.00013 0.00066 0.00129
Br3 0.00078 0.00015 0.00172
Br4 0.00168 0.00009 -0.00153
Br5 -0.00027 -0.00009 -0.00046
Br6 0.00101 -0.00215 -0.00161
Br7 -0.00392 0.00095 -0.00541
Br8 0.00061 0.00421 -0.00385
Br9 -0.00049 0.00003 0.00034
Br10 0.00055 -0.00020 0.00057
Br11 -0.00013 -0.00069 0.00078
Br12 0.00207 -0.00011 -0.00566
Br13 0.00017 -0.00002 0.00063
Br14 0.00045 0.00243 -0.00138
Br15 -0.00165 -0.00083 -0.00091
Br16 -0.00114 0.00039 0.00296
Rb1 -0.00009 0.00105 0.00124
Rb2 0.00002 0.00000 -0.00166
Rb3 0.00074 -0.00002 -0.00234
Rb4 -0.00149 -0.00377 0.02586
Au1 0.00128 -0.00159 -0.00082
Au2 -0.00006 -0.00150 -0.00077
Au3 -0.00072 0.00001 0.00190
Au4 -0.00016 -0.00004 -0.00010

Au1 moved by 0.01500 0.00000 0.00003; energy -118152.244804
Mg1 -0.00045 0.00020 -0.00028
Mg2 -0.00144 0.00176 -0.00194
Mg3 -0.00094 -0.00060 -0.00032
Mg4 0.00092 0.00053 0.00115
Br1 0.00050 -0.00011 -0.00044
Br2 0.02594 -0.02687 -0.02831
Br3 0.00092 0.00036 -0.00004
Br4 0.00029 -0.00028 0.00121
Br5 0.00017 -0.00019 -0.00024
Br6 0.00054 -0.00036 0.00044
Br7 0.00575 0.00029 0.00219
Br8 0.02558 -0.02960 -0.03087
Br9 -0.00099 0.00017 0.00027
Br10 0.00135 0.00009 0.00067
Br11 -0.00012 -0.00057 0.00002
Br12 -0.00015 0.00003 0.00045
Br13 0.00033 -0.00003 -0.00074
Br14 0.00033 0.00034 -0.00061
Br15 -0.00009 0.00020 0.00104
Br16 -0.00040 0.00060 0.00140
Rb1 -0.00045 -0.00024 -0.00128
Rb2 0.00104 0.00147 -0.00021
Rb3 0.00528 0.00214 -0.00148
Rb4 -0.00006 0.00016 -0.00042
Au1 -0.06414 0.05887 0.05097
Au2 0.00182 -0.00735 0.00669
Au3 -0.00093 -0.00025 -0.00038
Au4 -0.00060 -0.00075 0.00102

Au1 moved by -0.01500 0.00000 -0.00003; energy -118152.244772
Mg1 0.00028 0.00069 0.00076
Mg2 0.00148 -0.00192 0.00166
Mg3 -0.00077 0.00025 -0.00045
Mg4 0.00002 0.00091 -0.00042
Br1 0.00081 -0.00010 -0.00106
Br2 -0.02601 0.02880 0.02866
Br3 0.00060 -0.00010 0.00058
Br4 0.00042 -0.00046 0.00144
Br5 -0.00022 -0.00053 -0.00029
Br6 0.00101 -0.00078 0.00028
Br7 -0.00721 -0.00103 -0.00289
Br8 -0.02560 0.02953 0.02881
Br9 -0.00027 0.00033 -0.00021
Br10 -0.00059 -0.00137 -0.00076
Br11 -0.00038 0.00005 0.00011
Br12 -0.00009 -0.00044 0.00045
Br13 0.00056 -0.00062 -0.00080
Br14 0.00031 0.00037 -0.00043
Br15 -0.00007 0.00030 0.00045
Br16 -0.00197 0.00099 0.00080
Rb1 0.00009 0.00089 0.00019
Rb2 -0.00098 -0.00034 -0.00029
Rb3 -0.00388 -0.00337 -0.00010
Rb4 -0.00050 -0.00095 -0.00020
Au1 0.06652 -0.05989 -0.04970
Au2 -0.00274 0.00812 -0.00716
Au3 -0.00068 -0.00004 -0.00008
Au4 -0.00016 0.00073 0.00063

Au1 moved by -0.00011 0.01500 0.00002; energy -118152.244274
Mg1 -0.00013 0.00087 0.00149
Mg2 0.00200 -0.00142 0.00336
Mg3 -0.00061 -0.00015 -0.00039
Mg4 0.00020 0.00027 0.00072
Br1 0.00149 -0.00036 -0.00251
Br2 -0.02948 0.05638 0.05066
Br3 0.00046 0.00025 0.00061
Br4 0.00044 -0.00049 0.00102
Br5 -0.00010 -0.00062 -0.00021
Br6 0.00270 0.00160 -0.00088
Br7 -0.00452 -0.00135 -0.00128
Br8 -0.02989 0.06312 0.05403
Br9 0.00007 -0.00007 -0.00150
Br10 0.00000 -0.00132 -0.00043
Br11 -0.00028 0.00048 -0.00006
Br12 -0.00010 -0.00008 0.00031
Br13 0.00017 -0.00057 -0.00069
Br14 0.00034 0.00041 -0.00086
Br15 -0.00001 0.00034 0.00014
Br16 -0.00102 0.00102 0.00141
Rb1 0.00037 0.00148 0.00052
Rb2 0.00116 0.00247 -0.00039
Rb3 0.00244 0.00012 -0.00266
Rb4 -0.00037 -0.00178 0.00052
Au1 0.06127 -0.13284 -0.09206
Au2 -0.00626 0.01221 -0.01190
Au3 -0.00029 -0.00061 0.00068
Au4 -0.00003 0.00065 0.00031

Au1 moved by 0.00011 -0.01500 -0.00002; energy -118152.244286
Mg1 -0.00005 0.00003 -0.00102
Mg2 -0.00193 0.00128 -0.00363
Mg3 -0.00109 -0.00021 -0.00037
Mg4 0.00073 0.00118 -0.00001
Br1 -0.00018 0.00014 0.00102
Br2 0.02781 -0.05364 -0.04843
Br3 0.00107 -0.00001 -0.00005
Br4 0.00027 -0.00025 0.00161
Br5 0.00005 -0.00011 -0.00031
Br6 -0.00110 -0.00270 0.00156
Br7 0.00315 0.00056 0.00066
Br8 0.03185 -0.06480 -0.05870
Br9 -0.00132 0.00056 0.00155
Br10 0.00077 0.00006 0.00035
Br11 -0.00021 -0.00101 0.00017
Br12 -0.00013 -0.00033 0.00060
Br13 0.00072 -0.00008 -0.00085
Br14 0.00030 0.00030 -0.00017
Br15 -0.00016 0.00016 0.00134
Br16 -0.00135 0.00056 0.00081
Rb1 -0.00073 -0.00084 -0.00161
Rb2 -0.00108 -0.00134 -0.00011
Rb3 -0.00099 -0.00126 0.00105
Rb4 -0.00018 0.00100 -0.00115
Au1 -0.05902 0.13202 0.09462
Au2 0.00484 -0.01089 0.01083
Au3 -0.00131 0.00030 -0.00111
Au4 -0.00074 -0.00067 0.00134

Au1 moved by -0.00041 -0.00406 0.01443; energy -118152.244635
Mg1 0.00002 0.00055 0.00151
Mg2 -0.00035 0.00036 0.00407
Mg3 -0.00031 -0.00010 -0.00021
Mg4 0.00084 0.00032 0.00271
Br1 0.00059 0.00004 -0.00139
Br2 -0.01785 0.02816 0.03966
Br3 0.00079 0.00008 0.00138
Br4 0.00006 -0.00019 0.00040
Br5 -0.00004 -0.00045 -0.00024
Br6 -0.00085 -0.00267 0.00151
Br7 0.00433 0.00039 0.00095
Br8 -0.02411 0.04138 0.05013
Br9 -0.00074 0.00019 -0.00017
Br10 0.00016 -0.00111 -0.00046
Br11 -0.00018 0.00033 -0.00038
Br12 -0.00011 -0.00015 0.00002
Br13 0.00066 -0.00155 -0.00137
Br14 0.00029 0.00043 -0.00154
Br15 -0.00009 0.00025 -0.00005
Br16 -0.00002 0.00111 0.00200
Rb1 -0.00012 0.00042 0.00056
Rb2 -0.00015 0.00127 -0.00197
Rb3 -0.00097 -0.00237 -0.00250
Rb4 -0.00041 -0.00043 0.00080
Au1 0.03561 -0.05587 -0.10437
Au2 0.00464 -0.01134 0.00959
Au3 -0.00132 0.00063 -0.00044
Au4 -0.00038 0.00032 -0.00023

Au1 moved by 0.00041 0.00406 -0.01443; energy -118152.244613
Mg1 -0.00021 0.00033 -0.00103
Mg2 0.00038 -0.00048 -0.00435
Mg3 -0.00140 -0.00027 -0.00054
Mg4 0.00010 0.00113 -0.00199
Br1 0.00072 -0.00025 -0.00011
Br2 0.01687 -0.02548 -0.03912
Br3 0.00073 0.00019 -0.00084
Br4 0.00065 -0.00055 0.00226
Br5 -0.00001 -0.00028 -0.00029
Br6 0.00243 0.00156 -0.00079
Br7 -0.00570 -0.00112 -0.00154
Br8 0.02516 -0.04264 -0.05215
Br9 -0.00052 0.00030 0.00024
Br10 0.00062 -0.00014 0.00038
Br11 -0.00032 -0.00086 0.00052
Br12 -0.00013 -0.00025 0.00089
Br13 0.00024 0.00090 -0.00018
Br14 0.00035 0.00028 0.00051
Br15 -0.00008 0.00025 0.00154
Br16 -0.00228 0.00047 0.00029
Rb1 -0.00024 0.00023 -0.00165
Rb2 0.00018 -0.00020 0.00145
Rb3 0.00248 0.00126 0.00084
Rb4 -0.00014 -0.00036 -0.00142
Au1 -0.03310 0.05443 0.10573
Au2 -0.00615 0.01283 -0.01055
Au3 -0.00029 -0.00094 0.00000
Au4 -0.00039 -0.00034 0.00188

Au2 moved by 0.01500 0.00000 0.00003; energy -118152.243961
Mg1 -0.00012 0.00043 0.00053
Mg2 0.00004 -0.00009 -0.00030
Mg3 -0.00096 -0.00023 0.00003
Mg4 0.00052 0.00074 0.00037
Br1 0.00054 -0.00039 -0.00097
Br2 -0.00124 0.00092 0.00050
Br3 0.00073 -0.00005 -0.00021
Br4 0.00017 0.00084 0.00633
Br5 0.00058 -0.00419 -0.00206
Br6 0.08199 0.05504 -0.01561
Br7 0.08139 0.05290 -0.00743
Br8 -0.00093 -0.00178 -0.00116
Br9 -0.00055 0.00025 -0.00005
Br10 0.00035 -0.00062 -0.00009
Br11 -0.00022 -0.00026 0.00018
Br12 -0.00014 -0.00019 0.00033
Br13 0.00049 -0.00031 -0.00093
Br14 0.00014 0.00040 -0.00018
Br15 -0.00013 0.00021 0.00061
Br16 -0.00140 0.00081 0.00130
Rb1 -0.00079 0.00135 -0.00122
Rb2 0.00131 -0.00083 -0.00050
Rb3 0.00059 0.00081 -0.00202
Rb4 0.00212 -0.00223 -0.00123
Au1 0.00329 -0.00607 0.00483
Au2 -0.17489 -0.08769 0.00873
Au3 0.00787 -0.01087 0.00808
Au4 -0.00075 0.00112 0.00209

Au2 moved by -0.01500 0.00000 -0.00003; energy -118152.243971
Mg1 -0.00006 0.00047 -0.00005
Mg2 0.00006 -0.00010 0.00007
Mg3 -0.00073 -0.00012 -0.00079
Mg4 0.00041 0.00071 0.00034
Br1 0.00076 0.00018 -0.00052
Br2 0.00112 0.00024 -0.00109
Br3 0.00080 0.00031 0.00076
Br4 0.00058 -0.00157 -0.00371
Br5 -0.00059 0.00348 0.00155
Br6 -0.07638 -0.05220 0.01522
Br7 -0.08748 -0.05766 0.00742
Br8 0.00111 0.00241 -0.00020
Br9 -0.00069 0.00025 0.00009
Br10 0.00041 -0.00065 0.00001
Br11 -0.00027 -0.00026 -0.00006
Br12 -0.00010 -0.00023 0.00058
Br13 0.00041 -0.00037 -0.00060
Br14 0.00050 0.00032 -0.00086
Br15 -0.00004 0.00029 0.00087
Br16 -0.00097 0.00079 0.00094
Rb1 0.00042 -0.00072 0.00013
Rb2 -0.00130 0.00190 -0.00005
Rb3 0.00092 -0.00190 0.00038
Rb4 -0.00261 0.00143 0.00057
Au1 -0.00129 0.00504 -0.00341
Au2 0.17485 0.08799 -0.00808
Au3 -0.00983 0.01110 -0.00904
Au4 0.00000 -0.00114 -0.00047

Au2 moved by -0.00011 0.01500 0.00002; energy -118152.244387
Mg1 -0.00015 0.00047 0.00017
Mg2 0.00011 -0.00019 -0.00114
Mg3 -0.00096 -0.00013 -0.00028
Mg4 0.00050 0.00066 -0.00057
Br1 0.00066 -0.00050 -0.00078
Br2 0.00034 -0.00076 -0.00428
Br3 0.00068 0.00003 0.00004
Br4 -0.00005 -0.00186 -0.00072
Br5 -0.00390 0.00464 0.00055
Br6 0.05821 0.04825 -0.01108
Br7 0.05316 0.04603 -0.00323
Br8 -0.00195 0.00204 0.00007
Br9 -0.00059 0.00027 0.00025
Br10 0.00041 -0.00054 0.00006
Br11 -0.00023 -0.00032 0.00033
Br12 -0.00011 -0.00023 0.00049
Br13 0.00049 -0.00027 -0.00085
Br14 0.00026 0.00036 0.00024
Br15 -0.00012 0.00022 0.00073
Br16 -0.00113 0.00076 0.00200
Rb1 -0.00012 0.00133 -0.00080
Rb2 0.00028 -0.00100 -0.00003
Rb3 0.00069 0.00069 -0.00135
Rb4 -0.00054 -0.00114 0.00135
Au1 -0.00648 0.01075 -0.00855
Au2 -0.08707 -0.11969 0.03707
Au3 -0.01186 0.01066 -0.01204
Au4 -0.00055 -0.00053 0.00232

Au2 moved by 0.00011 -0.01500 -0.00002; energy -118152.244378
Mg1 -0.00003 0.00043 0.00031
Mg2 -0.00001 0.00001 0.00090
Mg3 -0.00074 -0.00021 -0.00048
Mg4 0.00042 0.00079 0.00128
Br1 0.00064 0.00029 -0.00071
Br2 -0.00047 0.00197 0.00373
Br3 0.00085 0.00025 0.00052
Br4 0.00077 0.00111 0.00341
Br5 0.00374 -0.00525 -0.00105
Br6 -0.05385 -0.04817 0.01120
Br7 -0.05715 -0.04771 0.00284
Br8 0.00219 -0.00148 -0.00145
Br9 -0.00065 0.00023 -0.00021
Br10 0.00035 -0.00073 -0.00014
Br11 -0.00027 -0.00020 -0.00021
Br12 -0.00012 -0.00019 0.00041
Br13 0.00041 -0.00040 -0.00069
Br14 0.00037 0.00036 -0.00128
Br15 -0.00004 0.00028 0.00075
Br16 -0.00124 0.00083 0.00025
Rb1 -0.00024 -0.00070 -0.00029
Rb2 -0.00027 0.00207 -0.00052
Rb3 0.00082 -0.00178 -0.00029
Rb4 0.00001 0.00036 -0.00198
Au1 0.00896 -0.01231 0.01056
Au2 0.08613 0.12022 -0.03714
Au3 0.00961 -0.01052 0.01093
Au4 -0.00020 0.00045 -0.00067

Au2 moved by -0.00041 -0.00406 0.01443; energy -118152.244682
Mg1 0.00003 0.00050 0.00049
Mg2 0.00036 -0.00021 0.00183
Mg3 -0.00072 -0.00021 -0.00033
Mg4 0.00060 0.00066 0.00192
Br1 0.00058 0.00020 -0.00080
Br2 -0.00124 0.00176 0.00928
Br3 0.00089 0.00031 0.00065
Br4 0.00164 0.00187 0.00926
Br5 0.00139 -0.00224 -0.00152
Br6 -0.02983 -0.02399 0.01353
Br7 -0.02929 -0.02033 0.00976
Br8 0.00143 -0.00068 -0.00121
Br9 -0.00060 0.00029 -0.00040
Br10 0.00027 -0.00081 -0.00026
Br11 -0.00026 -0.00003 -0.00029
Br12 -0.00014 -0.00021 0.00034
Br13 0.00045 -0.00048 -0.00088
Br14 0.00034 0.00045 -0.00119
Br15 -0.00005 0.00019 0.00045
Br16 -0.00143 0.00091 0.00034
Rb1 -0.00041 -0.00042 -0.00033
Rb2 -0.00037 0.00164 -0.00082
Rb3 0.00056 -0.00125 -0.00080
Rb4 -0.00185 0.00140 0.00028
Au1 0.00998 -0.01478 0.01061
Au2 0.03629 0.07119 -0.06119
Au3 0.01188 -0.01423 0.01144
Au4 -0.00051 -0.00149 -0.00019

Au2 moved by 0.00041 0.00406 -0.01443; energy -118152.244688
Mg1 -0.00022 0.00041 0.00000
Mg2 -0.00025 0.00002 -0.00203
Mg3 -0.00097 -0.00014 -0.00044
Mg4 0.00031 0.00079 -0.00122
Br1 0.00073 -0.00042 -0.00070
Br2 0.00109 -0.00055 -0.00955
Br3 0.00063 -0.00005 -0.00010
Br4 -0.00097 -0.00267 -0.00679
Br5 -0.00142 0.00151 0.00103
Br6 0.03208 0.02333 -0.01259
Br7 0.02753 0.01948 -0.01078
Br8 -0.00124 0.00128 -0.00015
Br9 -0.00064 0.00020 0.00043
Br10 0.00049 -0.00046 0.00018
Br11 -0.00023 -0.00048 0.00041
Br12 -0.00010 -0.00020 0.00057
Br13 0.00045 -0.00020 -0.00066
Br14 0.00030 0.00026 0.00015
Br15 -0.00012 0.00031 0.00103
Br16 -0.00094 0.00068 0.00190
Rb1 0.00005 0.00105 -0.00075
Rb2 0.00038 -0.00057 0.00025
Rb3 0.00095 0.00015 -0.00086
Rb4 0.00134 -0.00219 -0.00088
Au1 -0.00740 0.01295 -0.00872
Au2 -0.03725 -0.07072 0.06093
Au3 -0.01434 0.01479 -0.01249
Au4 -0.00025 0.00144 0.00180

Au3 moved by 0.01500 0.00000 0.00003; energy -118152.244962
Mg1 -0.00004 0.00010 0.00050
Mg2 0.00036 -0.00028 0.00072
Mg3 -0.00120 -0.00039 -0.00060
Mg4 -0.00047 0.00239 -0.00056
Br1 0.00079 0.00050 -0.00106
Br2 -0.00017 0.00067 -0.00052
Br3 0.00195 -0.00033 0.00057
Br4 0.01338 -0.01854 -0.01696
Br5 0.01110 -0.01216 -0.01029
Br6 0.00522 -0.00035 0.00154
Br7 -0.00123 -0.00084 -0.00017
Br8 0.00030 0.00052 -0.00069
Br9 -0.00054 0.00004 -0.00005
Br10 0.00036 -0.00048 -0.00009
Br11 -0.00046 -0.00032 -0.00011
Br12 0.00090 0.00055 0.00123
Br13 0.00043 -0.00038 -0.00060
Br14 0.00042 0.00028 -0.00099
Br15 -0.00019 -0.00007 0.00053
Br16 -0.00117 0.00078 0.00087
Rb1 0.00396 0.00490 -0.00247
Rb2 -0.00008 0.00066 -0.00026
Rb3 0.00088 -0.00039 -0.00056
Rb4 -0.00011 0.00025 -0.00023
Au1 0.00089 0.00010 0.00023
Au2 0.00847 -0.01069 0.01094
Au3 -0.04132 0.02959 0.01603
Au4 -0.00246 0.00389 0.00303

Au3 moved by -0.01500 0.00000 -0.00003; energy -118152.244989
Mg1 -0.00013 0.00081 -0.00002
Mg2 -0.00029 0.00009 -0.00097
Mg3 -0.00051 0.00005 -0.00014
Mg4 0.00146 -0.00098 0.00133
Br1 0.00050 -0.00072 -0.00042
Br2 0.00004 0.00049 -0.00002
Br3 -0.00042 0.00058 -0.00004
Br4 -0.01292 0.01780 0.01948
Br5 -0.01088 0.01144 0.00969
Br6 -0.00356 -0.00072 -0.00082
Br7 -0.00015 0.00015 -0.00046
Br8 -0.00008 0.00012 -0.00067
Br9 -0.00070 0.00047 0.00008
Br10 0.00040 -0.00079 0.00000
Br11 -0.00002 -0.00019 0.00020
Br12 -0.00115 -0.00097 -0.00033
Br13 0.00046 -0.00029 -0.00094
Br14 0.00021 0.00044 -0.00001
Br15 0.00003 0.00053 0.00094
Br16 -0.00120 0.00082 0.00138
Rb1 -0.00426 -0.00412 0.00131
Rb2 0.00011 0.00042 -0.00026
Rb3 0.00064 -0.00073 -0.00108
Rb4 -0.00045 -0.00106 -0.00042
Au1 0.00114 -0.00093 0.00102
Au2 -0.00922 0.01074 -0.01083
Au3 0.03926 -0.02955 -0.01674
Au4 0.00166 -0.00391 -0.00131

Au3 moved by -0.00011 0.01500 0.00002; energy -118152.244261
Mg1 0.00019 0.00070 -0.00004
Mg2 -0.00016 -0.00055 -0.00014
Mg3 -0.00084 0.00047 0.00082
Mg4 0.00266 -0.00120 0.00364
Br1 0.00078 -0.00084 -0.00007
Br2 0.00010 0.00053 -0.00011
Br3 0.00060 0.00021 -0.00012
Br4 -0.01852 0.06638 0.06273
Br5 -0.01095 0.05303 0.04737
Br6 -0.00184 -0.00102 0.00054
Br7 0.00178 0.00331 -0.00203
Br8 0.00008 -0.00062 -0.00074
Br9 -0.00070 0.00115 0.00007
Br10 0.00047 -0.00045 -0.00007
Br11 0.00041 -0.00055 -0.00128
Br12 -0.00062 -0.00103 0.00000
Br13 0.00050 -0.00023 -0.00165
Br14 0.00034 0.00087 -0.00024
Br15 -0.00050 -0.00003 0.00075
Br16 -0.00106 0.00080 0.00094
Rb1 0.00507 0.00423 -0.00315
Rb2 -0.00010 -0.00061 -0.00020
Rb3 0.00086 0.00083 -0.00029
Rb4 0.00018 0.00075 -0.00017
Au1 0.00091 -0.00088 0.00132
Au2 -0.01119 0.01064 -0.01233
Au3 0.02861 -0.13497 -0.09632
Au4 0.00292 -0.00093 0.00077

Au3 moved by 0.00011 -0.01500 -0.00002; energy -118152.244263
Mg1 -0.00036 0.00023 0.00050
Mg2 0.00025 0.00036 -0.00010
Mg3 -0.00086 -0.00081 -0.00157
Mg4 -0.00170 0.00259 -0.00288
Br1 0.00052 0.00062 -0.00141
Br2 -0.00023 0.00063 -0.00042
Br3 0.00094 0.00005 0.00068
Br4 0.02024 -0.06929 -0.06375
Br5 0.01050 -0.05152 -0.04467
Br6 0.00341 -0.00008 0.00015
Br7 -0.00321 -0.00411 0.00149
Br8 0.00015 0.00127 -0.00062
Br9 -0.00054 -0.00063 -0.00002
Br10 0.00029 -0.00082 -0.00001
Br11 -0.00089 0.00003 0.00139
Br12 0.00037 0.00059 0.00090
Br13 0.00039 -0.00045 0.00012
Br14 0.00028 -0.00015 -0.00079
Br15 0.00034 0.00049 0.00073
Br16 -0.00131 0.00080 0.00130
Rb1 -0.00527 -0.00347 0.00198
Rb2 0.00011 0.00170 -0.00032
Rb3 0.00066 -0.00196 -0.00135
Rb4 -0.00076 -0.00153 -0.00047
Au1 0.00113 0.00005 -0.00006
Au2 0.01084 -0.01054 0.01265
Au3 -0.03157 0.13502 0.09566
Au4 -0.00372 0.00094 0.00089

Au3 moved by -0.00041 -0.00406 0.01443; energy -118152.244600
Mg1 0.00038 0.00067 0.00130
Mg2 0.00010 -0.00029 0.00226
Mg3 -0.00086 -0.00016 0.00153
Mg4 0.00088 0.00086 0.00507
Br1 0.00018 0.00068 -0.00045
Br2 -0.00028 0.00079 -0.00156
Br3 0.00149 -0.00001 -0.00039
Br4 -0.01182 0.03532 0.04797
Br5 -0.00579 0.03689 0.04350
Br6 0.00316 -0.00032 0.00069
Br7 -0.00300 -0.00377 0.00083
Br8 0.00023 0.00026 -0.00059
Br9 -0.00052 0.00066 -0.00051
Br10 0.00038 -0.00075 -0.00065
Br11 -0.00029 -0.00025 -0.00034
Br12 -0.00053 -0.00052 -0.00027
Br13 0.00044 -0.00034 -0.00179
Br14 0.00035 0.00065 -0.00117
Br15 0.00046 -0.00119 -0.00048
Br16 -0.00122 0.00085 -0.00014
Rb1 -0.00309 -0.00251 -0.00143
Rb2 -0.00007 0.00054 0.00094
Rb3 0.00065 -0.00047 0.00051
Rb4 -0.00007 -0.00024 -0.00235
Au1 0.00091 0.00056 0.00047
Au2 0.01085 -0.01370 0.01231
Au3 0.00772 -0.05607 -0.10934
Au4 -0.00064 0.00187 0.00407

Au3 moved by 0.00041 0.00406 -0.01443; energy -118152.244607
Mg1 -0.00055 0.00025 -0.00085
Mg2 -0.00001 0.00009 -0.00250
Mg3 -0.00084 -0.00017 -0.00230
Mg4 0.00009 0.00051 -0.00431
Br1 0.00113 -0.00094 -0.00100
Br2 0.00015 0.00038 0.00101
Br3 0.00005 0.00026 0.00094
Br4 0.01305 -0.03794 -0.04660
Br5 0.00556 -0.03573 -0.04293
Br6 -0.00161 -0.00082 -0.00002
Br7 0.00160 0.00302 -0.00147
Br8 0.00000 0.00039 -0.00077
Br9 -0.00072 -0.00013 0.00052
Br10 0.00038 -0.00052 0.00057
Br11 -0.00019 -0.00026 0.00044
Br12 0.00027 0.00008 0.00117
Br13 0.00046 -0.00034 0.00026
Br14 0.00026 0.00008 0.00012
Br15 -0.00063 0.00166 0.00197
Br16 -0.00115 0.00075 0.00239
Rb1 0.00277 0.00318 0.00034
Rb2 0.00009 0.00055 -0.00147
Rb3 0.00087 -0.00066 -0.00214
Rb4 -0.00049 -0.00052 0.00171
Au1 0.00113 -0.00138 0.00079
Au2 -0.01105 0.01344 -0.01203
Au3 -0.01046 0.05662 0.10855
Au4 -0.00018 -0.00184 -0.00239

Au4 moved by 0.01500 0.00000 0.00003; energy -118152.244205
Mg1 0.00041 0.00027 0.00050
Mg2 -0.00030 -0.00005 0.00012
Mg3 -0.00390 -0.00106 0.00307
Mg4 0.00071 0.00108 0.00117
Br1 0.00054 0.00065 -0.00202
Br2 0.00008 0.00037 -0.00014
Br3 0.06981 0.01752 0.05791
Br4 0.00048 -0.00047 0.00160
Br5 0.07248 -0.00534 0.04298
Br6 0.00032 -0.00070 -0.00035
Br7 -0.00085 -0.00054 -0.00011
Br8 0.00069 0.00123 -0.00147
Br9 -0.00055 0.00004 -0.00015
Br10 0.00020 -0.00007 -0.00064
Br11 0.00011 -0.00059 -0.00027
Br12 -0.00095 -0.00030 -0.00094
Br13 0.00083 -0.00006 -0.00084
Br14 0.00029 0.00035 -0.00081
Br15 0.00020 0.00031 0.00058
Br16 -0.00114 0.00063 0.00092
Rb1 -0.00069 0.00033 -0.00057
Rb2 0.00083 0.00057 -0.00068
Rb3 0.00550 -0.00636 -0.00373
Rb4 -0.00014 -0.00059 -0.00060
Au1 0.00080 -0.00006 0.00072
Au2 -0.00086 0.00010 -0.00037
Au3 -0.00286 0.00316 0.00043
Au4 -0.14201 -0.01042 -0.09632

Au4 moved by -0.01500 0.00000 -0.00003; energy -118152.244206
Mg1 -0.00061 0.00063 0.00001
Mg2 0.00040 -0.00014 -0.00036
Mg3 0.00226 0.00073 -0.00387
Mg4 0.00022 0.00035 -0.00046
Br1 0.00076 -0.00086 0.00053
Br2 -0.00021 0.00080 -0.00039
Br3 -0.06579 -0.01622 -0.05377
Br4 0.00023 -0.00028 0.00101
Br5 -0.07703 0.00477 -0.04733
Br6 0.00118 -0.00038 0.00105
Br7 -0.00055 -0.00021 -0.00050
Br8 -0.00049 -0.00059 0.00007
Br9 -0.00069 0.00047 0.00019
Br10 0.00057 -0.00121 0.00056
Br11 -0.00061 0.00008 0.00039
Br12 0.00073 -0.00012 0.00187
Br13 0.00010 -0.00060 -0.00075
Br14 0.00035 0.00036 -0.00022
Br15 -0.00037 0.00018 0.00090
Br16 -0.00123 0.00097 0.00133
Rb1 0.00031 0.00031 -0.00055
Rb2 -0.00083 0.00050 0.00015
Rb3 -0.00411 0.00544 0.00219
Rb4 -0.00041 -0.00019 -0.00003
Au1 0.00123 -0.00076 0.00053
Au2 -0.00011 0.00045 0.00003
Au3 0.00126 -0.00346 -0.00085
Au4 0.14343 0.00897 0.09824

Au4 moved by -0.00011 0.01500 0.00002; energy -118152.245090
Mg1 0.00013 0.00051 0.00038
Mg2 -0.00002 -0.00033 -0.00035
Mg3 -0.00202 0.00018 0.00126
Mg4 0.00041 0.00080 0.00045
Br1 0.00065 -0.00003 -0.00112
Br2 0.00009 0.00016 -0.00008
Br3 0.01421 0.00962 0.01119
Br4 -0.00035 -0.00029 0.00063
Br5 -0.00116 0.00857 0.00271
Br6 -0.00123 0.00012 0.00122
Br7 -0.00058 -0.00069 -0.00014
Br8 0.00143 0.00111 -0.00206
Br9 -0.00059 0.00032 0.00003
Br10 0.00043 0.00018 -0.00042
Br11 -0.00011 -0.00058 -0.00014
Br12 -0.00038 -0.00048 0.00021
Br13 0.00023 -0.00020 -0.00089
Br14 0.00031 0.00045 -0.00072
Br15 -0.00002 0.00028 0.00071
Br16 -0.00121 0.00092 0.00127
Rb1 -0.00008 -0.00010 -0.00080
Rb2 -0.00007 0.00025 -0.00104
Rb3 -0.00461 0.00506 0.00164
Rb4 -0.00034 0.00020 -0.00012
Au1 0.00027 0.00024 0.00114
Au2 0.00065 -0.00016 -0.00175
Au3 0.00312 -0.00107 0.00155
Au4 -0.00917 -0.02504 -0.01476

Au4 moved by 0.00011 -0.01500 -0.00002; energy -118152.245092
Mg1 -0.00031 0.00040 0.00009
Mg2 0.00011 0.00015 0.00012
Mg3 0.00037 -0.00051 -0.00210
Mg4 0.00052 0.00063 0.00026
Br1 0.00066 -0.00018 -0.00037
Br2 -0.00022 0.00101 -0.00046
Br3 -0.01280 -0.00946 -0.01057
Br4 0.00105 -0.00045 0.00203
Br5 0.00121 -0.00913 -0.00297
Br6 0.00285 -0.00123 -0.00052
Br7 -0.00082 -0.00008 -0.00048
Br8 -0.00117 -0.00047 0.00066
Br9 -0.00065 0.00019 0.00001
Br10 0.00033 -0.00145 0.00034
Br11 -0.00039 0.00008 0.00026
Br12 0.00015 0.00007 0.00073
Br13 0.00069 -0.00047 -0.00068
Br14 0.00032 0.00027 -0.00030
Br15 -0.00015 0.00022 0.00078
Br16 -0.00116 0.00068 0.00097
Rb1 -0.00030 0.00073 -0.00030
Rb2 0.00009 0.00084 0.00051
Rb3 0.00594 -0.00606 -0.00318
Rb4 -0.00021 -0.00098 -0.00051
Au1 0.00175 -0.00106 0.00013
Au2 -0.00163 0.00080 0.00149
Au3 -0.00470 0.00080 -0.00202
Au4 0.00846 0.02468 0.01606

Au4 moved by -0.00041 -0.00406 0.01443; energy -118152.244624
Mg1 -0.00055 -0.00006 0.00275
Mg2 -0.00004 -0.00013 0.00012
Mg3 0.00007 0.00048 0.00405
Mg4 0.00034 0.00098 0.00154
Br1 0.00088 -0.00010 -0.00143
Br2 -0.00021 0.00088 0.00079
Br3 0.04452 0.01024 0.05183
Br4 -0.00004 0.00002 0.00054
Br5 0.04514 -0.00218 0.03850
Br6 -0.00157 -0.00175 0.00075
Br7 -0.00065 -0.00052 0.00015
Br8 -0.00052 0.00071 0.00053
Br9 -0.00060 0.00048 -0.00033
Br10 0.00029 -0.00023 -0.00057
Br11 0.00004 -0.00113 -0.00058
Br12 -0.00011 -0.00050 -0.00022
Br13 -0.00112 -0.00069 0.00041
Br14 0.00030 0.00040 -0.00128
Br15 -0.00024 0.00020 -0.00047
Br16 -0.00105 0.00049 0.00101
Rb1 -0.00032 -0.00013 0.00139
Rb2 0.00001 -0.00066 -0.00199
Rb3 0.00086 0.00123 -0.00328
Rb4 -0.00030 -0.00010 0.00068
Au1 0.00141 -0.00109 -0.00070
Au2 0.00046 0.00187 -0.00027
Au3 0.00025 -0.00003 0.00255
Au4 -0.08726 -0.00865 -0.09650

Au4 moved by 0.00041 0.00406 -0.01443; energy -118152.244603
Mg1 0.00033 0.00096 -0.00222
Mg2 0.00014 -0.00005 -0.00034
Mg3 -0.00167 -0.00078 -0.00483
Mg4 0.00059 0.00045 -0.00082
Br1 0.00043 -0.00010 -0.00006
Br2 0.00007 0.00029 -0.00131
Br3 -0.04059 -0.00910 -0.04960
Br4 0.00075 -0.00076 0.00208
Br5 -0.04742 0.00128 -0.03985
Br6 0.00315 0.00065 0.00000
Br7 -0.00074 -0.00023 -0.00076
Br8 0.00075 -0.00013 -0.00188
Br9 -0.00064 0.00004 0.00036
Br10 0.00047 -0.00105 0.00048
Br11 -0.00054 0.00061 0.00070
Br12 -0.00011 0.00009 0.00116
Br13 0.00194 -0.00002 -0.00188
Br14 0.00034 0.00032 0.00024
Br15 0.00006 0.00029 0.00194
Br16 -0.00131 0.00110 0.00123
Rb1 -0.00004 0.00076 -0.00253
Rb2 -0.00002 0.00173 0.00145
Rb3 0.00066 -0.00235 0.00163
Rb4 -0.00025 -0.00066 -0.00131
Au1 0.00062 0.00027 0.00196
Au2 -0.00142 -0.00130 -0.00006
Au3 -0.00191 -0.00025 -0.00300
Au4 0.08636 0.00797 0.09718
```

The force constants are Φ(iα, jβ) = −ΔF(jβ)/Δu(iα), with the forces at rest taken off. In the first cell the force on Mg1 changes by -0.06498 eV/Å along its shift, so its spring that way is 0.06498/0.015 = 4.332 eV/Å² from this one sense. The two senses are averaged, and symmetry supplies the other atoms.

An exact Φ is symmetric, and each row sums to zero over the atoms, since moving the whole crystal costs nothing. The raw one is asymmetric by 0.00024 eV/Å² in root mean square and 0.0036 at most, and its sums miss zero by up to 5.2e-05. Both faults were taken out. That repair, weighted by the masses and applied to a mode's eigenvector, measures the mode's noise, which is taken as no less than the root-mean-square asymmetry divided by the mode's mean mass, weighted by the squared displacements. For the lowest mode its size is 4.83e-06 eV/Å²/amu, which is worth 521.47 × √4.83e-06 = 1.1 cm⁻¹. A mode whose frequency is under its own noise can't be told from zero.

Each site's own block of Φ gives the springs that hold it when all other atoms stand still, and the frequencies at which it would rattle alone:

| Site | Atoms | Principal springs (eV/Å²) | Lone frequencies (cm⁻¹) |
| --- | --- | --- | --- |
| Mg1 | 1 | 2.50 4.54 5.96 | 167 225 258 |
| Mg2 | 1 | 3.26 5.01 5.29 | 191 237 243 |
| Mg3 | 1 | 2.54 5.21 5.34 | 169 241 244 |
| Mg4 | 1 | 3.33 4.24 5.86 | 193 218 256 |
| Br1 | 1 | 1.28 1.59 5.35 | 66 74 135 |
| Br2 | 1 | 1.25 4.08 9.75 | 65 118 182 |
| Br3 | 1 | 1.38 3.65 9.74 | 69 111 182 |
| Br4 | 1 | 1.42 4.15 10.86 | 70 119 192 |
| Br5 | 1 | 0.76 7.02 11.11 | 51 155 194 |
| Br6 | 1 | 1.50 1.76 9.62 | 71 77 181 |
| Br7 | 1 | 1.24 2.38 9.95 | 65 90 184 |
| Br8 | 1 | 1.07 1.63 10.64 | 60 75 190 |
| Br9 | 1 | 1.97 4.10 4.79 | 82 118 128 |
| Br10 | 1 | 2.01 3.81 5.34 | 83 114 135 |
| Br11 | 1 | 2.11 3.29 4.45 | 85 106 123 |
| Br12 | 1 | 2.02 3.76 5.17 | 83 113 133 |
| Br13 | 1 | 1.64 3.75 5.35 | 75 113 135 |
| Br14 | 1 | 1.61 4.49 4.86 | 74 124 129 |
| Br15 | 1 | 2.08 4.43 5.34 | 84 123 135 |
| Br16 | 1 | 1.68 4.92 5.58 | 76 129 138 |
| Rb1 | 1 | 0.98 1.40 1.93 | 56 67 78 |
| Rb2 | 1 | 1.01 1.57 2.04 | 57 71 81 |
| Rb3 | 1 | 0.93 1.24 2.81 | 54 63 95 |
| Rb4 | 1 | 1.05 1.50 1.97 | 58 69 79 |
| Au1 | 1 | 2.00 2.93 17.15 | 52 64 154 |
| Au2 | 1 | 1.81 5.13 16.28 | 50 84 150 |
| Au3 | 1 | 1.87 3.22 15.88 | 51 67 148 |
| Au4 | 1 | 1.25 2.08 15.02 | 42 54 144 |

### The modes

Dividing Φ by the square roots of the two masses gives the dynamical matrix, whose eigenvalues are the squared frequencies. Three are the crystal's rigid translations, which leaves 81 optical modes. The matrix was first split by the point group's representations, so that each mode has a label however close two frequencies lie. By symmetry the optical modes are 81A, allowed in both Raman and infrared spectra.

For the highest mode the eigenvalue is 0.3024 eV/Å²/amu, and 521.47 × √0.3024 = 286.8 cm⁻¹. These are transverse frequencies, without the field of a long polar wave. The number of atoms that take part is the inverse of the sum of the squares of their shares of the kinetic energy.

| Mode | cm⁻¹ | THz | Symmetry | Allowed in | Atoms taking part | Kinetic energy and motion |
| --- | --- | --- | --- | --- | --- | --- |
| 1 | 23.9 | 0.72 | A | Raman and infrared | 12.4 | Br 64%, Au 27% |
| 2 | 26.8 | 0.80 | A | Raman and infrared | 12.4 | Br 48%, Au 41% |
| 3 | 29.7 | 0.89 | A | Raman and infrared | 6.5 | Au 58%, Br 33% |
| 4 | 30.1 | 0.90 | A | Raman and infrared | 12.6 | Br 47%, Au 38% |
| 5 | 34.0 | 1.02 | A | Raman and infrared | 9.4 | Au 57%, Br 32% |
| 6 | 35.5 | 1.06 | A | Raman and infrared | 6.0 | Au 53%, Br 25%, Rb 22% |
| 7 | 37.5 | 1.13 | A | Raman and infrared | 11.6 | Br 47%, Au 29%, Rb 24% |
| 8 | 39.5 | 1.18 | A | Raman and infrared | 12.0 | Au 49%, Br 33%, Rb 16% |
| 9 | 40.7 | 1.22 | A | Raman and infrared | 9.0 | Rb 53%, Br 30%, Au 17% |
| 10 | 41.8 | 1.25 | A | Raman and infrared | 15.3 | Br 53%, Rb 31% |
| 11 | 44.1 | 1.32 | A | Raman and infrared | 10.6 | Au 48%, Br 28%, Rb 23% |
| 12 | 47.1 | 1.41 | A | Raman and infrared | 13.8 | Br 61%, Rb 24% |
| 13 | 48.7 | 1.46 | A | Raman and infrared | 13.3 | Br 46%, Au 35%, Rb 17% |
| 14 | 49.9 | 1.50 | A | Raman and infrared | 13.8 | Br 42%, Rb 33%, Au 24% |
| 15 | 50.5 | 1.51 | A | Raman and infrared | 9.4 | Br 44%, Rb 36%, Au 17% |
| 16 | 53.4 | 1.60 | A | Raman and infrared | 12.9 | Br 59%, Rb 24%, Au 16% |
| 17 | 54.5 | 1.64 | A | Raman and infrared | 11.1 | Br 42%, Rb 36%, Au 20% |
| 18 | 56.1 | 1.68 | A | Raman and infrared | 12.6 | Br 37%, Rb 30%, Au 30% |
| 19 | 57.1 | 1.71 | A | Raman and infrared | 14.3 | Br 44%, Rb 35%, Au 18% |
| 20 | 57.7 | 1.73 | A | Raman and infrared | 10.4 | Rb 49%, Br 35% |
| 21 | 59.0 | 1.77 | A | Raman and infrared | 13.9 | Br 55%, Rb 22%, Au 21% |
| 22 | 61.8 | 1.85 | A | Raman and infrared | 16.9 | Br 62%, Rb 19%, Au 17% |
| 23 | 62.3 | 1.87 | A | Raman and infrared | 11.8 | Br 70%, Rb 22% |
| 24 | 64.2 | 1.92 | A | Raman and infrared | 13.0 | Br 51%, Au 27%, Rb 21% |
| 25 | 65.4 | 1.96 | A | Raman and infrared | 9.0 | Br 56%, Rb 24%, Au 18% |
| 26 | 66.5 | 2.00 | A | Raman and infrared | 11.3 | Br 45%, Rb 38%, Au 16% |
| 27 | 68.6 | 2.06 | A | Raman and infrared | 14.4 | Br 42%, Au 31%, Rb 27% |
| 28 | 70.2 | 2.10 | A | Raman and infrared | 18.4 | Br 59%, Rb 23% |
| 29 | 71.8 | 2.15 | A | Raman and infrared | 10.8 | Br 76%, Rb 19% |
| 30 | 73.0 | 2.19 | A | Raman and infrared | 11.1 | Br 66%, Rb 30% |
| 31 | 75.8 | 2.27 | A | Raman and infrared | 11.3 | Br 63%, Rb 31% |
| 32 | 76.9 | 2.31 | A | Raman and infrared | 14.5 | Br 79% |
| 33 | 78.1 | 2.34 | A | Raman and infrared | 16.9 | Br 69%, Rb 19% |
| 34 | 79.8 | 2.39 | A | Raman and infrared | 12.3 | Br 66%, Rb 23% |
| 35 | 82.5 | 2.47 | A | Raman and infrared | 6.4 | Br 68%, Rb 24% |
| 36 | 83.7 | 2.51 | A | Raman and infrared | 9.9 | Br 72%, Rb 21% |
| 37 | 85.4 | 2.56 | A | Raman and infrared | 12.5 | Br 73%, Mg 18% |
| 38 | 86.5 | 2.59 | A | Raman and infrared | 12.8 | Br 68%, Rb 25% |
| 39 | 88.6 | 2.66 | A | Raman and infrared | 12.7 | Br 67%, Rb 27% |
| 40 | 88.9 | 2.67 | A | Raman and infrared | 9.5 | Br 61%, Rb 36% |
| 41 | 91.4 | 2.74 | A | Raman and infrared | 12.9 | Br 73%, Rb 22% |
| 42 | 93.9 | 2.82 | A | Raman and infrared | 10.8 | Br 52%, Rb 38% |
| 43 | 94.8 | 2.84 | A | Raman and infrared | 14.5 | Br 61%, Au 18%, Rb 18% |
| 44 | 96.0 | 2.88 | A | Raman and infrared | 11.1 | Br 58%, Au 30% |
| 45 | 96.4 | 2.89 | A | Raman and infrared | 11.9 | Br 53%, Au 28%, Rb 16% |
| 46 | 100.6 | 3.02 | A | Raman and infrared | 12.1 | Br 80% |
| 47 | 101.8 | 3.05 | A | Raman and infrared | 15.9 | Br 72% |
| 48 | 103.1 | 3.09 | A | Raman and infrared | 10.0 | Br 71% |
| 49 | 104.6 | 3.13 | A | Raman and infrared | 12.1 | Br 83% |
| 50 | 104.9 | 3.14 | A | Raman and infrared | 9.2 | Br 90% |
| 51 | 106.8 | 3.20 | A | Raman and infrared | 13.5 | Br 80%, Mg 16% |
| 52 | 109.7 | 3.29 | A | Raman and infrared | 12.9 | Br 81% |
| 53 | 113.3 | 3.40 | A | Raman and infrared | 8.9 | Br 95% |
| 54 | 115.0 | 3.45 | A | Raman and infrared | 10.0 | Br 95% |
| 55 | 118.6 | 3.56 | A | Raman and infrared | 5.7 | Br 85% |
| 56 | 120.5 | 3.61 | A | Raman and infrared | 8.8 | Br 85% |
| 57 | 124.9 | 3.74 | A | Raman and infrared | 8.3 | Br 81% |
| 58 | 139.4 | 4.18 | A | Raman and infrared | 7.7 | Br 89% |
| 59 | 140.4 | 4.21 | A | Raman and infrared | 9.6 | Br 94% |
| 60 | 147.2 | 4.41 | A | Raman and infrared | 10.2 | Br 96% |
| 61 | 154.1 | 4.62 | A | Raman and infrared | 7.5 | Br 91%; stretches Mg–Br |
| 62 | 161.8 | 4.85 | A | Raman and infrared | 3.7 | Mg 58%, Br 42%; stretches Mg–Br |
| 63 | 164.2 | 4.92 | A | Raman and infrared | 4.3 | Br 55%, Mg 45%; stretches Mg–Br |
| 64 | 169.1 | 5.07 | A | Raman and infrared | 2.5 | Br 91%; stretches Au–Br |
| 65 | 185.6 | 5.56 | A | Raman and infrared | 2.9 | Br 99%; stretches Au–Br |
| 66 | 191.9 | 5.75 | A | Raman and infrared | 2.8 | Br 98%; stretches Au–Br |
| 67 | 195.3 | 5.86 | A | Raman and infrared | 6.9 | Br 64%, Mg 35%; stretches Mg–Br and Au–Br |
| 68 | 197.6 | 5.93 | A | Raman and infrared | 7.5 | Br 59%, Mg 40%; stretches Mg–Br |
| 69 | 208.3 | 6.24 | A | Raman and infrared | 3.7 | Mg 84%, Br 16%; stretches Mg–Br |
| 70 | 219.5 | 6.58 | A | Raman and infrared | 4.8 | Mg 81%, Br 18%; stretches Mg–Br |
| 71 | 221.8 | 6.65 | A | Raman and infrared | 4.4 | Br 61%, Au 36%; stretches Au–Br |
| 72 | 230.7 | 6.92 | A | Raman and infrared | 4.5 | Br 59%, Au 40%; stretches Au–Br |
| 73 | 233.9 | 7.01 | A | Raman and infrared | 5.5 | Br 62%, Au 36%; stretches Au–Br |
| 74 | 234.9 | 7.04 | A | Raman and infrared | 3.8 | Br 56%, Au 37%; stretches Au–Br |
| 75 | 242.5 | 7.27 | A | Raman and infrared | 4.2 | Mg 84%; stretches Mg–Br |
| 76 | 246.6 | 7.39 | A | Raman and infrared | 4.7 | Mg 81%, Br 18%; stretches Mg–Br |
| 77 | 261.5 | 7.84 | A | Raman and infrared | 4.4 | Mg 88%; stretches Mg–Br |
| 78 | 263.9 | 7.91 | A | Raman and infrared | 4.2 | Mg 88%; stretches Mg–Br |
| 79 | 270.5 | 8.11 | A | Raman and infrared | 4.4 | Mg 92%; stretches Mg–Br |
| 80 | 284.9 | 8.54 | A | Raman and infrared | 4.5 | Mg 91%; stretches Mg–Br |
| 81 | 286.8 | 8.60 | A | Raman and infrared | 3.9 | Mg 88%; stretches Mg–Br |

The eigenvectors of the lowest and highest modes follow, weighted by mass and of unit length, with one partner of any degenerate set:

| Atom | 24 cm⁻¹ (A) | 27 cm⁻¹ (A) | 30 cm⁻¹ (A) | 285 cm⁻¹ (A) | 287 cm⁻¹ (A) |
| --- | --- | --- | --- | --- | --- |
| Mg1 | 0.060 0.054 0.010 | 0.042 -0.005 0.006 | 0.007 -0.031 0.041 | 0.209 -0.094 -0.348 | 0.029 0.048 -0.654 |
| Mg2 | 0.081 0.066 -0.013 | 0.040 -0.027 0.038 | -0.012 -0.019 -0.026 | -0.438 0.165 0.215 | 0.167 -0.012 -0.261 |
| Mg3 | 0.064 0.049 -0.010 | 0.029 -0.029 -0.020 | -0.001 -0.019 0.019 | -0.359 -0.152 -0.131 | -0.149 -0.091 -0.352 |
| Mg4 | 0.075 0.063 -0.020 | 0.061 -0.043 0.005 | -0.013 -0.028 -0.047 | 0.321 0.057 0.447 | -0.115 0.087 -0.416 |
| Br1 | 0.099 0.057 0.010 | 0.075 0.139 0.021 | 0.088 -0.098 0.108 | -0.049 -0.006 0.119 | -0.056 -0.031 0.191 |
| Br2 | 0.156 0.156 -0.015 | -0.022 0.023 0.148 | 0.021 0.210 0.008 | 0.020 -0.021 -0.001 | 0.008 -0.017 -0.009 |
| Br3 | 0.003 0.007 -0.077 | -0.124 -0.127 -0.120 | 0.007 -0.107 0.037 | 0.025 0.008 0.000 | -0.013 -0.004 0.005 |
| Br4 | 0.112 0.095 -0.036 | 0.098 -0.189 -0.007 | 0.032 0.041 -0.086 | -0.044 0.023 -0.088 | 0.036 -0.043 0.051 |
| Br5 | -0.204 -0.208 0.173 | 0.015 0.157 -0.360 | -0.024 -0.192 0.123 | -0.002 0.003 0.000 | -0.016 -0.021 -0.044 |
| Br6 | -0.216 -0.151 0.015 | -0.017 -0.003 0.087 | 0.108 0.070 -0.098 | 0.000 -0.003 0.002 | 0.003 0.001 -0.016 |
| Br7 | -0.208 -0.160 0.044 | -0.098 0.111 0.146 | 0.016 0.214 0.005 | -0.008 -0.011 0.008 | 0.001 0.007 -0.019 |
| Br8 | -0.232 -0.058 -0.018 | -0.136 0.095 0.036 | -0.083 0.074 0.091 | 0.004 -0.003 -0.001 | 0.012 -0.022 -0.039 |
| Br9 | 0.141 0.106 -0.020 | 0.092 -0.071 0.136 | -0.029 -0.041 -0.041 | 0.041 -0.065 -0.046 | -0.036 0.009 0.039 |
| Br10 | 0.136 0.109 -0.013 | 0.075 -0.040 0.052 | -0.004 -0.050 0.123 | 0.013 0.005 0.006 | 0.028 0.008 0.036 |
| Br11 | 0.149 0.112 -0.022 | 0.080 -0.050 -0.033 | -0.030 -0.016 -0.128 | 0.007 -0.002 -0.009 | -0.011 0.001 0.027 |
| Br12 | 0.120 0.110 -0.044 | 0.057 -0.025 -0.069 | -0.013 -0.058 0.058 | 0.027 0.033 0.019 | 0.046 0.006 0.040 |
| Br13 | 0.093 0.100 0.011 | 0.031 -0.062 0.010 | -0.024 -0.009 0.075 | 0.066 0.047 0.085 | 0.040 0.026 0.126 |
| Br14 | 0.145 0.113 -0.023 | 0.124 -0.054 0.051 | -0.028 -0.083 -0.065 | 0.006 -0.013 -0.012 | 0.000 -0.003 0.074 |
| Br15 | 0.125 0.072 -0.007 | 0.108 -0.062 -0.026 | -0.002 0.008 0.047 | 0.014 0.016 0.001 | 0.004 0.010 0.118 |
| Br16 | 0.151 0.128 -0.035 | 0.078 0.004 0.042 | -0.046 -0.099 -0.086 | 0.044 -0.023 -0.170 | -0.007 -0.006 0.141 |
| Rb1 | 0.015 -0.006 0.025 | 0.215 -0.003 0.020 | 0.049 -0.038 -0.011 | -0.006 -0.008 -0.008 | 0.003 -0.007 0.013 |
| Rb2 | 0.128 0.090 -0.050 | -0.046 -0.005 0.090 | -0.037 0.016 0.080 | 0.004 0.017 -0.002 | 0.000 0.002 0.021 |
| Rb3 | 0.046 -0.070 0.059 | -0.147 -0.117 -0.025 | 0.054 0.057 -0.247 | 0.005 -0.014 -0.006 | -0.001 -0.004 0.017 |
| Rb4 | 0.074 0.028 -0.043 | -0.011 0.060 0.024 | 0.068 -0.048 0.035 | -0.004 0.010 0.008 | -0.005 0.007 0.016 |
| Au1 | -0.048 0.033 0.021 | -0.175 0.059 0.170 | -0.023 0.330 -0.005 | -0.008 0.009 0.000 | -0.010 0.023 0.031 |
| Au2 | -0.342 -0.279 -0.038 | -0.151 0.179 0.251 | 0.077 0.284 -0.073 | 0.006 0.005 -0.002 | -0.003 -0.005 0.005 |
| Au3 | -0.121 -0.038 0.036 | 0.160 -0.028 -0.281 | -0.066 0.048 -0.164 | 0.001 -0.001 -0.004 | -0.004 0.018 0.028 |
| Au4 | -0.126 -0.201 0.036 | -0.178 -0.032 -0.295 | -0.063 -0.533 0.233 | -0.009 -0.001 0.001 | 0.017 0.003 0.025 |

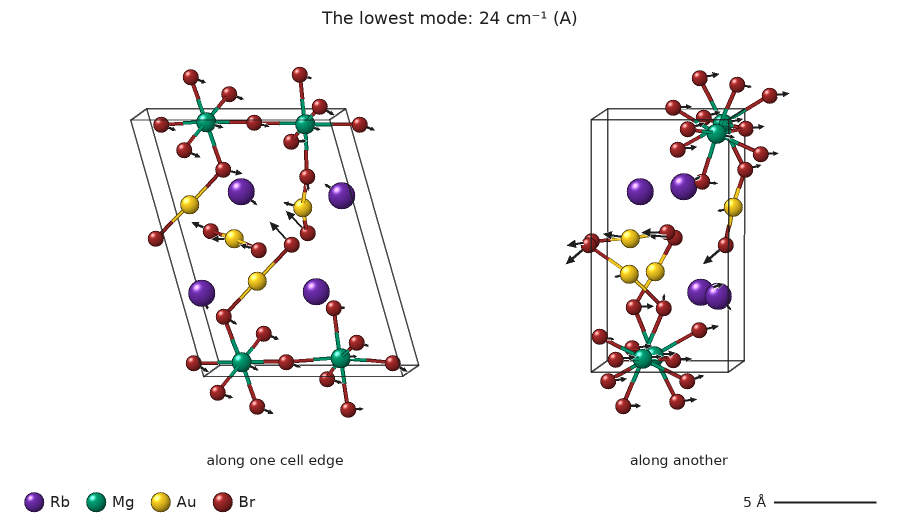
The lowest mode of polymorph S3 of RbMgAuBr4, at 24 cm⁻¹ (A). Its kinetic energy and motion: Br 64%, Au 27%. The arrows give the atoms' displacements, much enlarged and seen along two edges of the cell. Those under 15% of the largest are left out.

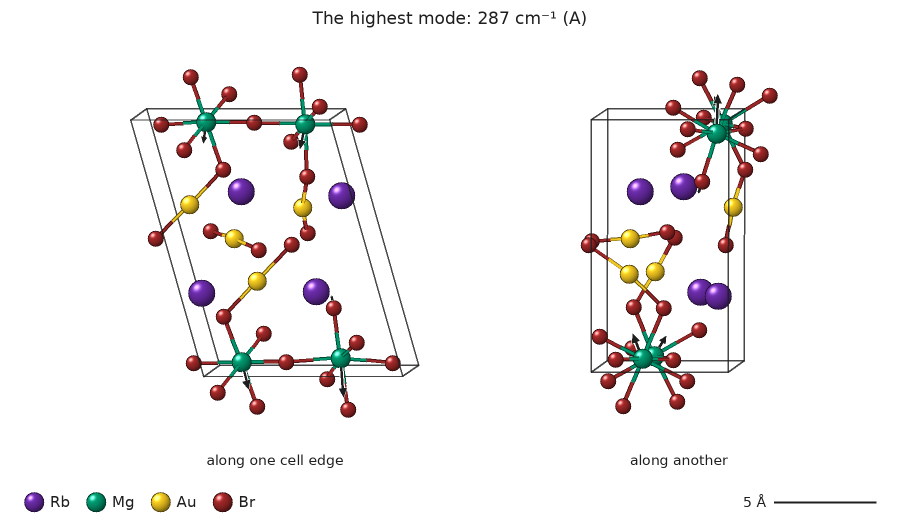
The highest mode of polymorph S3 of RbMgAuBr4, at 287 cm⁻¹ (A). Its kinetic energy and motion: Mg 88%; stretches Mg–Br. The arrows give the atoms' displacements, much enlarged and seen along two edges of the cell. Those under 15% of the largest are left out.

### Convergence and error bars

To test the settings, a mode was frozen in, by 0.03 Å for the atom that moves most, in both senses. The table has its normal coordinate Q in Å √amu, and the returned forces projected on it, in eV/(Å √amu). The frequency is 521.47 times the root of (F₋ − F₊)/2Q.

| Mode | k-mesh | Cutoff (eV) | Q | F₊ | F₋ | cm⁻¹ |
| --- | --- | --- | --- | --- | --- | --- |
| 162 cm⁻¹ (A) | 4×3×2 | 500 | 0.22521 | -0.021249 | 0.022342 | 162.22 |
| 162 cm⁻¹ (A) | 5×4×3 | 500 | 0.22521 | -0.021250 | 0.022341 | 162.22 |
| 162 cm⁻¹ (A) | 4×3×2 | 650 | 0.22521 | -0.021259 | 0.022302 | 162.17 |
| 287 cm⁻¹ (A) | 4×3×2 | 500 | 0.22538 | -0.067441 | 0.069017 | 286.92 |
| 287 cm⁻¹ (A) | 5×4×3 | 500 | 0.22538 | -0.067440 | 0.069018 | 286.92 |
| 287 cm⁻¹ (A) | 4×3×2 | 650 | 0.22538 | -0.067449 | 0.069067 | 286.98 |

So the mode at 162 cm⁻¹ (A) moves by 0.00 for the finer mesh, 0.06 for the higher cutoff, 0.42 for freezing the mode in place of single atoms and 0.04 for the noise in the force constants, which add in quadrature to ±0.5 cm⁻¹.

So the mode at 287 cm⁻¹ (A) moves by 0.00 for the finer mesh, 0.06 for the higher cutoff, 0.16 for freezing the mode in place of single atoms and 0.03 for the noise in the force constants, which add in quadrature to ±0.2 cm⁻¹.

The error bars are numerical, and rounded up. They leave out the functional's own error, which is usually the larger, and all effects of temperature.

### Against the learned potential

The search for structures calculated the same modes in its learned interatomic potential, which is neither PET-MAD nor PET-OMat, and returned the frequencies in the last column.

| Place | DFT (cm⁻¹) | Potential (cm⁻¹) |
| --- | --- | --- |
| 1 | 24 | 21 |
| 2 | 27 | 26 |
| 3 | 30 | 29 |
| 4 | 30 | 30 |
| 5 | 34 | 34 |
| 6 | 35 | 36 |
| 7 | 38 | 37 |
| 8 | 40 | 39 |
| 9 | 41 | 40 |
| 10 | 42 | 42 |
| 11 | 44 | 44 |
| 12 | 47 | 47 |
| 13 | 49 | 48 |
| 14 | 50 | 49 |
| 15 | 51 | 51 |
| 16 | 53 | 52 |
| 17 | 55 | 55 |
| 18 | 56 | 55 |
| 19 | 57 | 57 |
| 20 | 58 | 58 |
| 21 | 59 | 59 |
| 22 | 62 | 61 |
| 23 | 62 | 62 |
| 24 | 64 | 64 |
| 25 | 65 | 66 |
| 26 | 67 | 67 |
| 27 | 69 | 69 |
| 28 | 70 | 70 |
| 29 | 72 | 71 |
| 30 | 73 | 73 |
| 31 | 76 | 76 |
| 32 | 77 | 77 |
| 33 | 78 | 78 |
| 34 | 80 | 80 |
| 35 | 83 | 81 |
| 36 | 84 | 83 |
| 37 | 85 | 85 |
| 38 | 87 | 86 |
| 39 | 89 | 87 |
| 40 | 89 | 89 |
| 41 | 91 | 91 |
| 42 | 94 | 91 |
| 43 | 95 | 94 |
| 44 | 96 | 95 |
| 45 | 96 | 96 |
| 46 | 101 | 101 |
| 47 | 102 | 102 |
| 48 | 103 | 103 |
| 49 | 105 | 104 |
| 50 | 105 | 105 |
| 51 | 107 | 107 |
| 52 | 110 | 110 |
| 53 | 113 | 113 |
| 54 | 115 | 116 |
| 55 | 119 | 120 |
| 56 | 121 | 121 |
| 57 | 125 | 127 |
| 58 | 139 | 141 |
| 59 | 140 | 143 |
| 60 | 147 | 149 |
| 61 | 154 | 156 |
| 62 | 162 | 159 |
| 63 | 164 | 163 |
| 64 | 169 | 177 |
| 65 | 186 | 195 |
| 66 | 192 | 196 |
| 67 | 195 | 201 |
| 68 | 198 | 207 |
| 69 | 208 | 210 |
| 70 | 220 | 221 |
| 71 | 222 | 234 |
| 72 | 231 | 244 |
| 73 | 234 | 245 |
| 74 | 235 | 247 |
| 75 | 243 | 248 |
| 76 | 247 | 252 |
| 77 | 262 | 268 |
| 78 | 264 | 270 |
| 79 | 270 | 275 |
| 80 | 285 | 292 |
| 81 | 287 | 296 |

Paired in order of frequency, the learned potential's 81 optical modes differ from DFT's by 4 cm⁻¹ in root mean square, and by 13 at most. Above 100 cm⁻¹ the potential is 1.5% higher at the median. Its lowest is 21 cm⁻¹ and its highest 296. Each method is on its own relaxed cell.

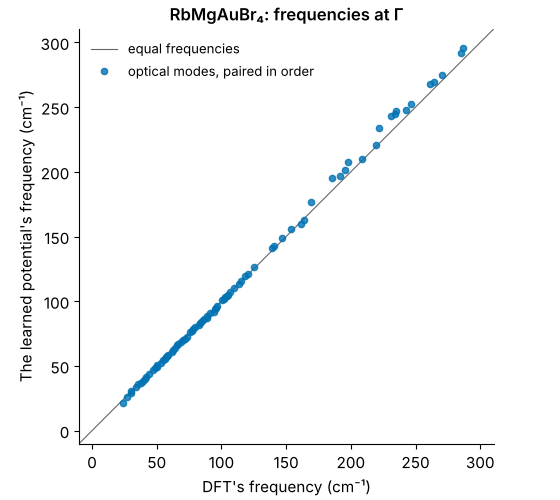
The optical frequencies at Γ of polymorph S3 of RbMgAuBr4, in the learned potential against DFT, paired in order of frequency and not by symmetry. An imaginary frequency is drawn as negative.


```
Our DFT code, r²SCAN+rVV10, a relaxation of the cell and the atoms: 28 atoms (P1 at rest), 4×3×2 k-points, 500 eV, 25 s on one NVIDIA GB200 GPU
Our DFT code, r²SCAN+rVV10, the forces and stress at rest: 28 atoms (P1 at rest), 4×3×2 k-points, 500 eV, 4 s on one NVIDIA GB200 GPU
Our DFT code, r²SCAN+rVV10, the forces of a displaced cell: 28 atoms (P1 at rest), 4×3×2 k-points, 500 eV, 4 s (median of 168 runs) on one NVIDIA GB200 GPU
Our DFT code, r²SCAN+rVV10, the forces of a frozen mode: 28 atoms (P1 at rest), 4×3×2 k-points, 500 eV, 4 s (median of 4 runs) on one NVIDIA GB200 GPU
Our DFT code, r²SCAN+rVV10, the forces of a frozen mode: 28 atoms (P1 at rest), 5×4×3 k-points, 500 eV, 5 s (median of 4 runs) on one NVIDIA GB200 GPU
Our DFT code, r²SCAN+rVV10, the forces of a frozen mode: 28 atoms (P1 at rest), 4×3×2 k-points, 650 eV, 4 s (median of 4 runs) on one NVIDIA GB200 GPU
```

### Limits

Only Γ was calculated, so these modes say nothing of distortions that enlarge the cell. They are harmonic, at 0 K.

## The vibrations under pressure: polymorph S3 of RbMgAuBr4

The modes are from r²SCAN+rVV10, in our DFT code.

Pressure shortens bonds and usually raises their frequencies, and a mode that falls instead may point to a coming distortion. The elastic constants and the atoms' shifts under strain, from strained cells, gave the cell and the atoms for a small pressure of each sign. Each of those cells then had its force constants calculated as the relaxed one had, by displacements of 0.015 Å in r²SCAN+rVV10, in our DFT code.

### The squeezed cell

Its vectors, as rows in Å, are:

```
 6.7200   0.0042   0.0228
-0.0638   9.7866   0.0285
-0.3430  -3.5178  12.5281
```

It returned this stress in GPa, positive in tension:

```
-0.2475   0.0006  -0.0016
 0.0006  -0.2502   0.0001
-0.0016   0.0001  -0.2499
```

So its pressure is +0.2486 GPa from the relaxed cell's 0.0006, at a volume -1.20% from it. The largest force left on an atom is 1.9 meV/Å. Its displaced cells returned these forces in eV/Å, with the shifts in Å:

```
at rest
Mg1 -0.00042 0.00125 0.00031
Mg2 -0.00015 -0.00064 -0.00013
Mg3 -0.00070 -0.00065 -0.00024
Mg4 0.00063 0.00123 0.00014
Br1 0.00063 0.00010 -0.00168
Br2 0.00042 -0.00001 -0.00053
Br3 0.00025 0.00016 0.00094
Br4 0.00017 0.00023 0.00166
Br5 0.00115 -0.00025 0.00029
Br6 0.00043 -0.00132 0.00073
Br7 -0.00038 -0.00006 -0.00028
Br8 -0.00043 0.00132 -0.00004
Br9 -0.00020 -0.00073 -0.00011
Br10 0.00048 -0.00014 -0.00003
Br11 -0.00033 0.00044 0.00035
Br12 -0.00039 -0.00068 0.00034
Br13 0.00052 -0.00046 -0.00012
Br14 0.00034 0.00055 -0.00106
Br15 -0.00008 0.00002 0.00029
Br16 -0.00113 0.00075 0.00130
Rb1 -0.00020 0.00040 -0.00119
Rb2 -0.00029 0.00022 -0.00010
Rb3 0.00084 -0.00014 -0.00070
Rb4 0.00006 -0.00041 -0.00038
Au1 0.00117 -0.00030 0.00082
Au2 -0.00095 0.00034 -0.00015
Au3 -0.00062 -0.00071 -0.00078
Au4 -0.00082 -0.00052 0.00035

Mg1 moved by 0.01500 0.00001 0.00005
Mg1 -0.06710 -0.00973 0.00229
Mg2 0.00595 0.00523 -0.00137
Mg3 0.01295 -0.00290 -0.00484
Mg4 -0.00516 -0.00416 -0.00106
Br1 0.00788 0.00252 -0.01512
Br2 -0.00035 -0.00084 -0.00149
Br3 -0.00058 0.00052 0.00005
Br4 0.00045 0.00093 0.00110
Br5 0.00141 -0.00030 0.00057
Br6 0.00042 -0.00122 0.00060
Br7 -0.00043 0.00003 -0.00054
Br8 -0.00042 0.00140 -0.00028
Br9 0.00244 -0.00215 0.00090
Br10 0.01258 0.00505 0.00814
Br11 -0.00076 0.00023 0.00106
Br12 0.00475 -0.00482 0.00183
Br13 0.00489 0.00092 -0.00433
Br14 -0.00002 0.00047 -0.00009
Br15 0.01980 0.00994 0.01142
Br16 -0.00018 0.00072 0.00074
Rb1 0.00167 -0.00087 0.00028
Rb2 -0.00139 -0.00021 0.00081
Rb3 0.00046 0.00052 -0.00093
Rb4 0.00183 -0.00048 -0.00041
Au1 0.00080 -0.00034 0.00092
Au2 -0.00098 0.00029 -0.00003
Au3 -0.00059 -0.00042 -0.00021
Au4 -0.00032 -0.00030 -0.00003

Mg1 moved by -0.01500 -0.00001 -0.00005
Mg1 0.06567 0.01174 -0.00153
Mg2 -0.00630 -0.00654 0.00112
Mg3 -0.01433 0.00171 0.00426
Mg4 0.00642 0.00661 0.00134
Br1 -0.00650 -0.00233 0.01184
Br2 0.00120 0.00082 0.00042
Br3 0.00109 -0.00020 0.00183
Br4 -0.00012 -0.00047 0.00221
Br5 0.00090 -0.00020 0.00000
Br6 0.00044 -0.00142 0.00086
Br7 -0.00033 -0.00014 -0.00003
Br8 -0.00045 0.00124 0.00021
Br9 -0.00277 0.00054 -0.00115
Br10 -0.01277 -0.00590 -0.00892
Br11 0.00009 0.00064 -0.00035
Br12 -0.00562 0.00370 -0.00121
Br13 -0.00381 -0.00179 0.00394
Br14 0.00069 0.00064 -0.00204
Br15 -0.01836 -0.00903 -0.01006
Br16 -0.00208 0.00080 0.00186
Rb1 -0.00206 0.00165 -0.00264
Rb2 0.00083 0.00066 -0.00102
Rb3 0.00121 -0.00080 -0.00048
Rb4 -0.00169 -0.00033 -0.00033
Au1 0.00153 -0.00026 0.00072
Au2 -0.00092 0.00040 -0.00027
Au3 -0.00065 -0.00100 -0.00134
Au4 -0.00133 -0.00076 0.00074

Mg1 moved by -0.00010 0.01500 0.00004
Mg1 -0.01065 -0.04336 0.00498
Mg2 -0.00591 0.00506 0.00469
Mg3 -0.00283 -0.00689 -0.00703
Mg4 0.00640 0.01617 0.00192
Br1 0.00266 0.00592 -0.00991
Br2 0.00052 -0.00070 -0.00178
Br3 0.00058 0.00074 0.00140
Br4 0.00007 -0.00152 0.00185
Br5 0.00130 -0.00026 0.00037
Br6 0.00040 -0.00124 0.00075
Br7 -0.00059 -0.00011 -0.00051
Br8 -0.00051 0.00131 -0.00006
Br9 -0.00134 0.00283 -0.00253
Br10 0.00585 0.00835 0.00341
Br11 0.00096 -0.00507 -0.00033
Br12 -0.00634 0.01258 0.00005
Br13 0.00143 0.00332 -0.00209
Br14 0.00208 -0.00310 -0.00083
Br15 0.00996 0.00834 0.00515
Br16 -0.00142 -0.00181 0.00125
Rb1 -0.00095 -0.00077 -0.00297
Rb2 -0.00056 -0.00022 0.00085
Rb3 0.00098 0.00037 -0.00135
Rb4 -0.00005 0.00049 0.00245
Au1 0.00092 0.00012 0.00103
Au2 -0.00096 0.00037 -0.00010
Au3 -0.00099 -0.00046 -0.00053
Au4 -0.00099 -0.00047 -0.00016

Mg1 moved by 0.00010 -0.01500 -0.00004
Mg1 0.00986 0.04546 -0.00403
Mg2 0.00567 -0.00632 -0.00500
Mg3 0.00137 0.00552 0.00654
Mg4 -0.00515 -0.01374 -0.00165
Br1 -0.00134 -0.00558 0.00633
Br2 0.00032 0.00068 0.00072
Br3 -0.00007 -0.00041 0.00048
Br4 0.00026 0.00198 0.00146
Br5 0.00101 -0.00025 0.00020
Br6 0.00047 -0.00140 0.00071
Br7 -0.00016 0.00000 -0.00006
Br8 -0.00036 0.00133 -0.00001
Br9 0.00138 -0.00524 0.00227
Br10 -0.00503 -0.00865 -0.00353
Br11 -0.00162 0.00596 0.00104
Br12 0.00491 -0.01265 0.00043
Br13 -0.00042 -0.00427 0.00194
Br14 -0.00141 0.00421 -0.00130
Br15 -0.00982 -0.00829 -0.00447
Br16 -0.00082 0.00331 0.00136
Rb1 0.00056 0.00159 0.00060
Rb2 -0.00001 0.00067 -0.00105
Rb3 0.00070 -0.00066 -0.00007
Rb4 0.00016 -0.00131 -0.00319
Au1 0.00141 -0.00073 0.00060
Au2 -0.00093 0.00032 -0.00021
Au3 -0.00026 -0.00096 -0.00102
Au4 -0.00066 -0.00058 0.00087

Mg1 moved by -0.00040 -0.00405 0.01444
Mg1 0.00675 0.01826 -0.08714
Mg2 0.00249 0.00156 -0.00246
Mg3 -0.00433 -0.00508 -0.00731
Mg4 -0.00080 -0.00258 -0.00195
Br1 -0.01392 -0.00877 0.04777
Br2 0.00053 -0.00058 -0.00180
Br3 0.00159 0.00065 -0.00107
Br4 0.00027 0.00048 0.00220
Br5 0.00050 -0.00083 -0.00149
Br6 0.00054 -0.00155 -0.00022
Br7 -0.00054 -0.00026 -0.00128
Br8 -0.00017 0.00070 -0.00196
Br9 -0.00141 -0.00185 0.00275
Br10 0.00657 0.00019 0.00641
Br11 -0.00063 0.00319 0.00185
Br12 0.00210 -0.00596 0.00381
Br13 -0.00333 -0.00160 0.01852
Br14 -0.00002 0.00173 0.00110
Br15 0.00461 0.00130 0.01027
Br16 -0.00083 0.00064 0.00183
Rb1 0.00011 -0.00210 0.00052
Rb2 0.00056 0.00197 0.00274
Rb3 0.00100 -0.00172 0.00126
Rb4 -0.00088 0.00263 -0.00006
Au1 0.00075 0.00082 0.00235
Au2 -0.00065 0.00027 0.00008
Au3 -0.00026 -0.00108 0.00018
Au4 -0.00060 -0.00042 0.00308

Mg1 moved by 0.00040 0.00405 -0.01444
Mg1 -0.00687 -0.01555 0.08596
Mg2 -0.00279 -0.00282 0.00221
Mg3 0.00299 0.00380 0.00690
Mg4 0.00206 0.00504 0.00222
Br1 0.01388 0.00838 -0.04761
Br2 0.00030 0.00057 0.00073
Br3 -0.00110 -0.00032 0.00295
Br4 0.00006 -0.00002 0.00113
Br5 0.00181 0.00032 0.00206
Br6 0.00032 -0.00109 0.00168
Br7 -0.00022 0.00015 0.00070
Br8 -0.00070 0.00194 0.00188
Br9 0.00097 0.00045 -0.00300
Br10 -0.00567 -0.00052 -0.00641
Br11 -0.00003 -0.00234 -0.00116
Br12 -0.00292 0.00467 -0.00309
Br13 0.00514 0.00098 -0.02050
Br14 0.00069 -0.00063 -0.00322
Br15 -0.00486 -0.00128 -0.00979
Br16 -0.00143 0.00087 0.00075
Rb1 -0.00049 0.00287 -0.00289
Rb2 -0.00114 -0.00153 -0.00295
Rb3 0.00067 0.00145 -0.00267
Rb4 0.00099 -0.00343 -0.00070
Au1 0.00158 -0.00142 -0.00071
Au2 -0.00124 0.00042 -0.00039
Au3 -0.00098 -0.00034 -0.00175
Au4 -0.00105 -0.00063 -0.00238

Mg2 moved by 0.01500 0.00001 0.00005
Mg1 0.00568 -0.00447 0.00160
Mg2 -0.07696 0.00840 0.00254
Mg3 -0.00643 0.00516 -0.00064
Mg4 0.01655 0.00312 0.00459
Br1 -0.00095 0.00106 -0.00115
Br2 0.00648 -0.00452 0.00581
Br3 0.00103 -0.00028 0.00141
Br4 -0.00036 -0.00025 0.00223
Br5 0.00113 -0.00008 0.00048
Br6 0.00084 -0.00101 0.00015
Br7 -0.00097 -0.00034 -0.00016
Br8 -0.00020 0.00096 -0.00001
Br9 0.01626 -0.00710 -0.01022
Br10 0.00474 0.00437 -0.00005
Br11 0.00624 0.00650 0.00078
Br12 -0.00098 -0.00053 -0.00023
Br13 -0.00001 -0.00072 -0.00095
Br14 0.00714 -0.00288 0.01011
Br15 0.00103 0.00014 0.00052
Br16 0.02129 -0.00803 -0.01284
Rb1 -0.00156 0.00082 -0.00186
Rb2 0.00039 0.00145 -0.00171
Rb3 0.00233 -0.00100 -0.00123
Rb4 0.00002 -0.00131 0.00021
Au1 -0.00032 0.00165 0.00093
Au2 -0.00096 0.00040 0.00021
Au3 -0.00027 -0.00090 -0.00076
Au4 -0.00117 -0.00059 0.00024

Mg2 moved by -0.01500 -0.00001 -0.00005
Mg1 -0.00657 0.00700 -0.00098
Mg2 0.07647 -0.00934 -0.00284
Mg3 0.00504 -0.00646 0.00016
Mg4 -0.01527 -0.00080 -0.00422
Br1 0.00220 -0.00085 -0.00221
Br2 -0.00559 0.00455 -0.00701
Br3 -0.00054 0.00062 0.00047
Br4 0.00070 0.00072 0.00108
Br5 0.00117 -0.00043 0.00009
Br6 0.00002 -0.00163 0.00131
Br7 0.00021 0.00023 -0.00041
Br8 -0.00067 0.00167 -0.00006
Br9 -0.01805 0.00629 0.01083
Br10 -0.00374 -0.00447 0.00002
Br11 -0.00700 -0.00593 -0.00010
Br12 0.00020 -0.00081 0.00091
Br13 0.00105 -0.00021 0.00071
Br14 -0.00644 0.00388 -0.01194
Br15 -0.00118 -0.00011 0.00006
Br16 -0.02198 0.00882 0.01441
Rb1 0.00117 -0.00002 -0.00052
Rb2 -0.00095 -0.00099 0.00149
Rb3 -0.00065 0.00071 -0.00018
Rb4 0.00010 0.00051 -0.00096
Au1 0.00264 -0.00225 0.00072
Au2 -0.00094 0.00029 -0.00051
Au3 -0.00097 -0.00052 -0.00079
Au4 -0.00047 -0.00046 0.00047

Mg2 moved by -0.00010 0.01500 0.00004
Mg1 0.00542 0.00701 0.00436
Mg2 0.00931 -0.05551 0.00140
Mg3 -0.00626 0.01459 -0.00038
Mg4 0.00188 -0.00366 -0.00652
Br1 0.00042 -0.00030 -0.00354
Br2 -0.00373 0.00578 -0.00649
Br3 0.00046 -0.00125 0.00145
Br4 0.00025 0.00098 0.00243
Br5 0.00121 -0.00022 0.00031
Br6 0.00039 -0.00143 0.00111
Br7 0.00000 0.00013 0.00012
Br8 -0.00082 0.00143 -0.00003
Br9 -0.00749 0.00872 0.00485
Br10 0.00525 0.01239 -0.00109
Br11 0.00643 0.01524 0.00306
Br12 -0.00175 -0.00669 0.00025
Br13 -0.00105 -0.00419 0.00059
Br14 -0.00209 0.00550 -0.00750
Br15 0.00034 -0.00249 0.00036
Br16 -0.01032 0.00709 0.00616
Rb1 0.00001 -0.00017 0.00019
Rb2 0.00049 -0.00065 -0.00186
Rb3 0.00122 0.00068 0.00178
Rb4 -0.00005 0.00040 -0.00085
Au1 0.00301 -0.00166 0.00100
Au2 -0.00095 0.00023 -0.00031
Au3 -0.00081 -0.00117 -0.00109
Au4 -0.00077 -0.00076 0.00023

Mg2 moved by 0.00010 -0.01500 -0.00004
Mg1 -0.00622 -0.00453 -0.00370
Mg2 -0.00944 0.05413 -0.00147
Mg3 0.00485 -0.01587 -0.00010
Mg4 -0.00067 0.00619 0.00682
Br1 0.00082 0.00051 0.00017
Br2 0.00456 -0.00586 0.00541
Br3 0.00003 0.00158 0.00044
Br4 0.00009 -0.00053 0.00088
Br5 0.00109 -0.00028 0.00027
Br6 0.00047 -0.00120 0.00035
Br7 -0.00076 -0.00024 -0.00069
Br8 -0.00005 0.00120 -0.00005
Br9 0.00695 -0.01018 -0.00500
Br10 -0.00361 -0.01125 0.00108
Br11 -0.00788 -0.01583 -0.00254
Br12 0.00098 0.00533 0.00043
Br13 0.00209 0.00327 -0.00083
Br14 0.00275 -0.00431 0.00531
Br15 -0.00048 0.00254 0.00020
Br16 0.00819 -0.00551 -0.00362
Rb1 -0.00041 0.00095 -0.00257
Rb2 -0.00105 0.00108 0.00164
Rb3 0.00045 -0.00095 -0.00319
Rb4 0.00018 -0.00120 0.00010
Au1 -0.00067 0.00108 0.00065
Au2 -0.00095 0.00045 0.00001
Au3 -0.00043 -0.00025 -0.00047
Au4 -0.00087 -0.00029 0.00047

Mg2 moved by -0.00040 -0.00405 0.01444
Mg1 -0.00337 0.00451 -0.00188
Mg2 0.00198 0.01556 -0.07493
Mg3 -0.00018 -0.00302 -0.00177
Mg4 0.00450 -0.00425 -0.00960
Br1 0.00098 -0.00101 -0.00230
Br2 0.00972 -0.00869 0.01568
Br3 -0.00012 0.00037 0.00157
Br4 -0.00160 0.00131 -0.00116
Br5 0.00097 -0.00008 -0.00028
Br6 0.00097 -0.00026 -0.00122
Br7 -0.00145 0.00022 -0.00245
Br8 -0.00004 0.00002 -0.00201
Br9 -0.00781 0.00032 0.00729
Br10 0.00065 -0.00429 0.00242
Br11 -0.00079 -0.00178 0.00324
Br12 -0.00021 0.00163 0.00168
Br13 0.00061 0.00018 0.00179
Br14 0.01057 -0.00560 0.03302
Br15 -0.00044 -0.00031 0.00133
Br16 -0.01164 0.00385 0.01497
Rb1 -0.00091 0.00256 0.00211
Rb2 -0.00080 -0.00199 0.00124
Rb3 0.00080 0.00165 -0.00066
Rb4 0.00007 -0.00235 0.00216
Au1 -0.00100 0.00338 0.00584
Au2 -0.00109 -0.00063 0.00161
Au3 0.00025 -0.00062 0.00171
Au4 -0.00061 -0.00068 0.00058

Mg2 moved by 0.00040 0.00405 -0.01444
Mg1 0.00252 -0.00202 0.00249
Mg2 -0.00285 -0.01682 0.07425
Mg3 -0.00123 0.00173 0.00130
Mg4 -0.00320 0.00669 0.00980
Br1 0.00026 0.00122 -0.00105
Br2 -0.00964 0.00922 -0.01848
Br3 0.00062 -0.00004 0.00029
Br4 0.00194 -0.00084 0.00449
Br5 0.00134 -0.00043 0.00086
Br6 -0.00011 -0.00238 0.00268
Br7 0.00069 -0.00033 0.00188
Br8 -0.00083 0.00262 0.00194
Br9 0.00727 -0.00170 -0.00756
Br10 0.00029 0.00394 -0.00242
Br11 0.00019 0.00277 -0.00255
Br12 -0.00056 -0.00297 -0.00099
Br13 0.00043 -0.00111 -0.00205
Br14 -0.00873 0.00611 -0.03289
Br15 0.00028 0.00035 -0.00074
Br16 0.00959 -0.00246 -0.01236
Rb1 0.00050 -0.00175 -0.00448
Rb2 0.00025 0.00245 -0.00146
Rb3 0.00087 -0.00194 -0.00073
Rb4 0.00006 0.00153 -0.00292
Au1 0.00334 -0.00400 -0.00427
Au2 -0.00080 0.00132 -0.00192
Au3 -0.00149 -0.00081 -0.00327
Au4 -0.00103 -0.00036 0.00013

Mg3 moved by 0.01500 0.00001 0.00005
Mg1 0.01321 -0.00083 -0.00367
Mg2 -0.00588 -0.00621 -0.00131
Mg3 -0.07766 -0.01307 -0.00049
Mg4 0.00654 0.00711 -0.00088
Br1 -0.00020 0.00076 -0.00267
Br2 0.00100 0.00070 -0.00117
Br3 0.00874 0.00247 -0.00681
Br4 -0.00041 -0.00062 0.00079
Br5 0.00153 -0.00006 0.00013
Br6 0.00028 -0.00096 0.00094
Br7 -0.00036 0.00002 -0.00042
Br8 -0.00041 0.00074 0.00028
Br9 -0.00051 -0.00094 0.00048
Br10 0.00696 -0.00622 0.00131
Br11 0.00253 -0.00087 0.00188
Br12 0.01562 0.00616 0.00848
Br13 0.02534 0.01056 0.01327
Br14 0.00127 0.00034 -0.00155
Br15 0.00710 0.00228 -0.01224
Br16 -0.00144 0.00071 0.00241
Rb1 -0.00068 0.00133 -0.00154
Rb2 0.00125 0.00061 0.00032
Rb3 0.00207 -0.00081 0.00028
Rb4 -0.00107 -0.00090 0.00072
Au1 0.00107 -0.00005 0.00146
Au2 -0.00106 0.00023 -0.00005
Au3 -0.00096 -0.00069 -0.00080
Au4 -0.00389 -0.00177 0.00086

Mg3 moved by -0.01500 -0.00001 -0.00005
Mg1 -0.01406 0.00322 0.00439
Mg2 0.00557 0.00494 0.00105
Mg3 0.07663 0.01233 0.00017
Mg4 -0.00523 -0.00462 0.00115
Br1 0.00144 -0.00055 -0.00069
Br2 -0.00015 -0.00071 0.00012
Br3 -0.00823 -0.00212 0.00847
Br4 0.00074 0.00108 0.00253
Br5 0.00078 -0.00044 0.00045
Br6 0.00058 -0.00168 0.00052
Br7 -0.00040 -0.00014 -0.00015
Br8 -0.00046 0.00190 -0.00035
Br9 0.00011 -0.00050 -0.00071
Br10 -0.00588 0.00562 -0.00132
Br11 -0.00324 0.00189 -0.00117
Br12 -0.01505 -0.00684 -0.00708
Br13 -0.02614 -0.01243 -0.01454
Br14 -0.00059 0.00074 -0.00058
Br15 -0.00721 -0.00229 0.01307
Br16 -0.00082 0.00078 0.00019
Rb1 0.00028 -0.00053 -0.00084
Rb2 -0.00183 -0.00017 -0.00053
Rb3 -0.00040 0.00054 -0.00170
Rb4 0.00119 0.00009 -0.00146
Au1 0.00126 -0.00055 0.00018
Au2 -0.00084 0.00046 -0.00026
Au3 -0.00028 -0.00073 -0.00076
Au4 0.00224 0.00071 -0.00015

Mg3 moved by -0.00010 0.01500 0.00004
Mg1 -0.00277 -0.00492 -0.00610
Mg2 0.00569 0.01467 0.00185
Mg3 -0.01296 -0.04509 -0.00116
Mg4 -0.00481 0.00710 0.00511
Br1 0.00119 0.00072 -0.00053
Br2 0.00034 -0.00198 -0.00022
Br3 0.00173 0.00229 -0.00020
Br4 0.00015 -0.00060 0.00048
Br5 0.00114 -0.00043 0.00001
Br6 0.00022 -0.00129 0.00075
Br7 -0.00030 -0.00009 -0.00050
Br8 -0.00030 0.00158 -0.00010
Br9 0.00083 -0.00623 -0.00094
Br10 -0.00574 0.01316 0.00002
Br11 -0.00195 0.00605 -0.00313
Br12 0.00640 0.00812 0.00344
Br13 0.01217 0.00792 0.00550
Br14 0.00009 -0.00199 -0.00115
Br15 0.00181 0.00340 -0.00397
Br16 0.00051 -0.00289 0.00147
Rb1 0.00000 0.00101 -0.00205
Rb2 -0.00048 0.00143 0.00224
Rb3 0.00001 -0.00091 -0.00261
Rb4 -0.00020 -0.00089 0.00054
Au1 0.00074 -0.00027 0.00088
Au2 -0.00100 0.00039 -0.00018
Au3 -0.00085 -0.00005 -0.00061
Au4 -0.00167 -0.00019 0.00113

Mg3 moved by 0.00010 -0.01500 -0.00004
Mg1 0.00199 0.00750 0.00674
Mg2 -0.00597 -0.01593 -0.00211
Mg3 0.01131 0.04390 0.00070
Mg4 0.00602 -0.00466 -0.00479
Br1 0.00004 -0.00053 -0.00284
Br2 0.00051 0.00196 -0.00083
Br3 -0.00131 -0.00201 0.00221
Br4 0.00018 0.00106 0.00284
Br5 0.00116 -0.00008 0.00056
Br6 0.00064 -0.00136 0.00071
Br7 -0.00046 -0.00003 -0.00007
Br8 -0.00057 0.00107 0.00002
Br9 -0.00123 0.00477 0.00071
Br10 0.00745 -0.01482 0.00004
Br11 0.00080 -0.00406 0.00377
Br12 -0.00700 -0.00947 -0.00269
Br13 -0.01136 -0.00877 -0.00583
Br14 0.00058 0.00310 -0.00099
Br15 -0.00187 -0.00328 0.00432
Br16 -0.00276 0.00439 0.00113
Rb1 -0.00041 -0.00020 -0.00032
Rb2 -0.00008 -0.00096 -0.00245
Rb3 0.00165 0.00062 0.00118
Rb4 0.00032 0.00007 -0.00130
Au1 0.00159 -0.00034 0.00075
Au2 -0.00090 0.00030 -0.00013
Au3 -0.00039 -0.00136 -0.00095
Au4 0.00005 -0.00085 -0.00041

Mg3 moved by -0.00040 -0.00405 0.01444
Mg1 -0.00454 -0.00356 -0.00694
Mg2 -0.00194 -0.00475 -0.00221
Mg3 0.00501 0.01121 -0.07720
Mg4 0.00358 0.00316 -0.00216
Br1 0.00216 0.00215 -0.00416
Br2 0.00069 0.00004 0.00012
Br3 -0.00959 -0.00367 0.01578
Br4 -0.00014 -0.00005 0.00032
Br5 0.00078 -0.00144 -0.00163
Br6 0.00077 -0.00243 -0.00094
Br7 -0.00050 -0.00001 -0.00101
Br8 -0.00045 0.00238 -0.00185
Br9 -0.00053 0.00211 0.00141
Br10 0.00242 -0.00431 0.00287
Br11 -0.00118 -0.00158 0.00446
Br12 0.00467 -0.00094 0.00555
Br13 0.00893 0.00238 0.01192
Br14 0.00066 0.00052 -0.00044
Br15 -0.01334 -0.00373 0.04111
Br16 -0.00153 0.00171 0.00325
Rb1 -0.00001 -0.00216 0.00175
Rb2 -0.00075 0.00240 -0.00046
Rb3 0.00082 -0.00235 -0.00005
Rb4 0.00120 0.00148 0.00297
Au1 0.00134 -0.00033 0.00096
Au2 -0.00053 0.00043 -0.00003
Au3 -0.00078 0.00024 0.00142
Au4 0.00275 0.00110 0.00518

Mg3 moved by 0.00040 0.00405 -0.01444
Mg1 0.00364 0.00604 0.00750
Mg2 0.00164 0.00348 0.00195
Mg3 -0.00586 -0.01221 0.07562
Mg4 -0.00232 -0.00073 0.00242
Br1 -0.00092 -0.00194 0.00080
Br2 0.00015 -0.00005 -0.00120
Br3 0.01085 0.00409 -0.01547
Br4 0.00048 0.00050 0.00301
Br5 0.00152 0.00093 0.00221
Br6 0.00009 -0.00020 0.00241
Br7 -0.00026 -0.00011 0.00044
Br8 -0.00042 0.00025 0.00177
Br9 0.00013 -0.00355 -0.00163
Br10 -0.00145 0.00401 -0.00297
Br11 0.00051 0.00247 -0.00372
Br12 -0.00546 -0.00042 -0.00495
Br13 -0.00788 -0.00332 -0.01204
Br14 0.00001 0.00058 -0.00167
Br15 0.01193 0.00344 -0.03780
Br16 -0.00073 -0.00021 -0.00067
Rb1 -0.00039 0.00295 -0.00413
Rb2 0.00019 -0.00196 0.00026
Rb3 0.00085 0.00209 -0.00136
Rb4 -0.00107 -0.00228 -0.00372
Au1 0.00098 -0.00027 0.00069
Au2 -0.00137 0.00026 -0.00028
Au3 -0.00046 -0.00167 -0.00298
Au4 -0.00440 -0.00215 -0.00453

Mg4 moved by 0.01500 0.00001 0.00005
Mg1 -0.00622 0.00700 0.00027
Mg2 0.01575 0.00077 0.00460
Mg3 0.00520 -0.00603 0.00148
Mg4 -0.06702 0.00623 -0.00838
Br1 0.00172 -0.00032 -0.00150
Br2 -0.00027 -0.00036 0.00000
Br3 -0.00070 0.00086 0.00130
Br4 0.00761 -0.00679 0.01279
Br5 0.00118 -0.00058 0.00003
Br6 -0.00004 -0.00145 0.00125
Br7 -0.00007 0.00042 -0.00106
Br8 -0.00050 0.00132 -0.00001
Br9 0.00691 0.00752 -0.00010
Br10 -0.00022 -0.00004 -0.00057
Br11 0.00738 -0.00196 -0.00526
Br12 0.00282 0.00261 0.00058
Br13 0.00171 -0.00027 0.00012
Br14 0.02046 -0.00678 -0.01467
Br15 -0.00061 -0.00012 -0.00043
Br16 0.00582 -0.00296 0.01237
Rb1 0.00138 -0.00058 -0.00152
Rb2 -0.00050 -0.00062 0.00047
Rb3 -0.00059 0.00056 -0.00112
Rb4 0.00028 0.00083 -0.00224
Au1 0.00163 -0.00056 0.00116
Au2 -0.00089 0.00038 0.00003
Au3 -0.00167 0.00147 0.00019
Au4 -0.00058 -0.00058 0.00021

Mg4 moved by -0.01500 -0.00001 -0.00005
Mg1 0.00537 -0.00450 0.00035
Mg2 -0.01607 -0.00190 -0.00495
Mg3 -0.00656 0.00470 -0.00194
Mg4 0.06896 -0.00440 0.00833
Br1 -0.00047 0.00051 -0.00186
Br2 0.00110 0.00034 -0.00106
Br3 0.00119 -0.00054 0.00057
Br4 -0.00732 0.00717 -0.00920
Br5 0.00112 0.00007 0.00055
Br6 0.00090 -0.00119 0.00021
Br7 -0.00069 -0.00053 0.00049
Br8 -0.00037 0.00132 -0.00007
Br9 -0.00719 -0.00861 -0.00012
Br10 0.00119 -0.00027 0.00051
Br11 -0.00717 0.00245 0.00541
Br12 -0.00365 -0.00415 0.00006
Br13 -0.00067 -0.00063 -0.00036
Br14 -0.02136 0.00860 0.01356
Br15 0.00045 0.00017 0.00101
Br16 -0.00809 0.00456 -0.01008
Rb1 -0.00179 0.00138 -0.00086
Rb2 -0.00007 0.00106 -0.00067
Rb3 0.00225 -0.00084 -0.00028
Rb4 -0.00016 -0.00165 0.00150
Au1 0.00070 -0.00005 0.00048
Au2 -0.00101 0.00030 -0.00034
Au3 0.00045 -0.00290 -0.00175
Au4 -0.00106 -0.00047 0.00049

Mg4 moved by -0.00010 0.01500 0.00004
Mg1 -0.00577 0.01613 0.00038
Mg2 0.00177 -0.00560 -0.00721
Mg3 0.00509 0.00532 0.00357
Mg4 0.00617 -0.05394 0.00847
Br1 0.00123 -0.00267 -0.00152
Br2 0.00038 0.00057 0.00043
Br3 -0.00011 -0.00042 -0.00014
Br4 -0.00563 0.00779 -0.00734
Br5 0.00084 0.00004 0.00041
Br6 0.00079 -0.00129 0.00054
Br7 -0.00029 -0.00026 0.00024
Br8 -0.00039 0.00152 0.00010
Br9 0.00884 0.01896 0.00221
Br10 -0.00099 -0.00634 -0.00015
Br11 -0.00339 0.00814 0.00301
Br12 0.00219 0.00842 -0.00050
Br13 0.00089 -0.00293 -0.00003
Br14 -0.00855 0.00732 0.00402
Br15 -0.00163 -0.00326 0.00097
Br16 -0.00391 0.00510 -0.00512
Rb1 0.00011 0.00167 0.00097
Rb2 -0.00039 0.00101 -0.00082
Rb3 0.00121 -0.00092 0.00025
Rb4 0.00087 -0.00082 -0.00246
Au1 0.00096 -0.00075 0.00027
Au2 -0.00095 0.00028 -0.00026
Au3 0.00110 -0.00263 -0.00101
Au4 -0.00046 -0.00043 0.00067

Mg4 moved by 0.00010 -0.01500 -0.00004
Mg1 0.00495 -0.01365 0.00024
Mg2 -0.00202 0.00425 0.00693
Mg3 -0.00653 -0.00660 -0.00408
Mg4 -0.00525 0.05625 -0.00831
Br1 0.00003 0.00288 -0.00186
Br2 0.00045 -0.00058 -0.00149
Br3 0.00061 0.00075 0.00202
Br4 0.00600 -0.00722 0.01072
Br5 0.00147 -0.00055 0.00017
Br6 0.00007 -0.00134 0.00092
Br7 -0.00047 0.00015 -0.00081
Br8 -0.00048 0.00112 -0.00018
Br9 -0.00834 -0.01882 -0.00232
Br10 0.00196 0.00605 0.00010
Br11 0.00283 -0.00729 -0.00236
Br12 -0.00357 -0.01107 0.00109
Br13 0.00014 0.00201 -0.00020
Br14 0.00909 -0.00628 -0.00610
Br15 0.00148 0.00332 -0.00039
Br16 0.00168 -0.00370 0.00779
Rb1 -0.00050 -0.00089 -0.00335
Rb2 -0.00019 -0.00058 0.00061
Rb3 0.00046 0.00066 -0.00166
Rb4 -0.00075 0.00003 0.00172
Au1 0.00138 0.00015 0.00137
Au2 -0.00095 0.00041 -0.00005
Au3 -0.00235 0.00120 -0.00056
Au4 -0.00118 -0.00062 0.00003

Mg4 moved by -0.00040 -0.00405 0.01444
Mg1 0.00004 -0.00122 -0.00135
Mg2 0.00316 -0.00570 -0.00970
Mg3 -0.00341 0.00266 -0.00230
Mg4 -0.00669 0.02429 -0.08199
Br1 0.00027 0.00012 -0.00063
Br2 -0.00111 0.00130 -0.00345
Br3 0.00010 -0.00027 -0.00014
Br4 0.01413 -0.01325 0.02634
Br5 0.00115 -0.00087 -0.00118
Br6 0.00017 -0.00125 -0.00075
Br7 -0.00033 0.00120 -0.00270
Br8 -0.00055 0.00119 -0.00140
Br9 -0.00161 -0.00469 0.00240
Br10 0.00054 0.00222 0.00117
Br11 -0.00401 -0.00051 0.00660
Br12 0.00076 -0.00373 0.00291
Br13 0.00015 -0.00078 0.00054
Br14 -0.00970 0.00320 0.01332
Br15 0.00007 0.00060 0.00239
Br16 0.00949 -0.00554 0.03318
Rb1 -0.00023 0.00176 -0.00126
Rb2 -0.00035 -0.00181 0.00238
Rb3 -0.00002 0.00194 0.00308
Rb4 -0.00093 -0.00297 0.00145
Au1 0.00200 0.00018 0.00346
Au2 -0.00090 -0.00056 0.00127
Au3 -0.00202 0.00289 0.00482
Au4 -0.00017 -0.00044 0.00151

Mg4 moved by 0.00040 0.00405 -0.01444
Mg1 -0.00088 0.00371 0.00196
Mg2 -0.00350 0.00444 0.00951
Mg3 0.00202 -0.00395 0.00184
Mg4 0.00824 -0.02173 0.08247
Br1 0.00098 0.00008 -0.00271
Br2 0.00194 -0.00131 0.00239
Br3 0.00040 0.00059 0.00200
Br4 -0.01274 0.01300 -0.02103
Br5 0.00115 0.00037 0.00176
Br6 0.00070 -0.00139 0.00221
Br7 -0.00044 -0.00132 0.00213
Br8 -0.00032 0.00145 0.00133
Br9 0.00115 0.00313 -0.00259
Br10 0.00043 -0.00254 -0.00124
Br11 0.00348 0.00132 -0.00592
Br12 -0.00150 0.00244 -0.00226
Br13 0.00089 -0.00013 -0.00080
Br14 0.01015 -0.00198 -0.01545
Br15 -0.00022 -0.00055 -0.00179
Br16 -0.01293 0.00763 -0.03287
Rb1 -0.00017 -0.00097 -0.00113
Rb2 -0.00022 0.00226 -0.00258
Rb3 0.00169 -0.00223 -0.00450
Rb4 0.00103 0.00213 -0.00218
Au1 0.00033 -0.00078 -0.00183
Au2 -0.00099 0.00124 -0.00158
Au3 0.00078 -0.00430 -0.00632
Au4 -0.00147 -0.00061 -0.00080

Br1 moved by 0.01500 0.00001 0.00005
Mg1 0.00673 0.00333 -0.01329
Mg2 -0.00173 -0.00086 0.00014
Mg3 -0.00154 -0.00007 0.00150
Mg4 0.00173 0.00184 -0.00003
Br1 -0.03289 -0.00560 0.01893
Br2 0.00062 -0.00018 -0.00100
Br3 0.00033 0.00012 0.00070
Br4 0.00015 -0.00001 0.00197
Br5 0.00135 -0.00085 0.00153
Br6 0.00056 -0.00143 0.00061
Br7 -0.00040 -0.00003 -0.00010
Br8 0.00038 0.00024 -0.00159
Br9 0.00275 -0.00435 -0.00337
Br10 0.00127 0.00008 0.00269
Br11 -0.00022 0.00031 0.00007
Br12 -0.00005 -0.00085 0.00073
Br13 0.00044 -0.00047 -0.00065
Br14 0.00049 0.00126 -0.00031
Br15 0.01202 0.00542 -0.00513
Br16 -0.00134 0.00075 0.00116
Rb1 0.00876 0.00389 -0.00306
Rb2 -0.00015 0.00027 -0.00003
Rb3 0.00091 -0.00021 -0.00048
Rb4 0.00127 -0.00237 -0.00111
Au1 0.00103 0.00056 0.00097
Au2 -0.00106 0.00036 -0.00024
Au3 -0.00046 -0.00059 -0.00124
Au4 -0.00094 -0.00054 0.00058

Br1 moved by -0.01500 -0.00001 -0.00005
Mg1 -0.00765 -0.00079 0.01369
Mg2 0.00142 -0.00042 -0.00040
Mg3 0.00012 -0.00121 -0.00196
Mg4 -0.00046 0.00062 0.00030
Br1 0.03446 0.00589 -0.02208
Br2 0.00023 0.00017 -0.00006
Br3 0.00017 0.00020 0.00117
Br4 0.00018 0.00047 0.00135
Br5 0.00095 0.00034 -0.00095
Br6 0.00029 -0.00121 0.00085
Br7 -0.00036 -0.00008 -0.00047
Br8 -0.00127 0.00242 0.00154
Br9 -0.00315 0.00287 0.00311
Br10 -0.00027 -0.00037 -0.00274
Br11 -0.00045 0.00057 0.00063
Br12 -0.00070 -0.00055 -0.00003
Br13 0.00060 -0.00045 0.00041
Br14 0.00018 -0.00016 -0.00182
Br15 -0.01200 -0.00523 0.00552
Br16 -0.00092 0.00076 0.00144
Rb1 -0.00956 -0.00338 0.00081
Rb2 -0.00042 0.00018 -0.00018
Rb3 0.00076 -0.00007 -0.00093
Rb4 -0.00116 0.00162 0.00038
Au1 0.00131 -0.00117 0.00067
Au2 -0.00083 0.00033 -0.00007
Au3 -0.00078 -0.00083 -0.00032
Au4 -0.00070 -0.00051 0.00012

Br1 moved by -0.00010 0.01500 0.00004
Mg1 0.00192 0.00694 -0.00663
Mg2 0.00082 -0.00104 -0.00137
Mg3 -0.00005 -0.00002 0.00205
Mg4 0.00021 -0.00156 -0.00062
Br1 -0.00475 -0.02228 0.00799
Br2 0.00037 0.00014 -0.00037
Br3 -0.00004 0.00000 0.00061
Br4 0.00000 0.00088 0.00195
Br5 -0.00009 0.00019 -0.00246
Br6 0.00031 -0.00094 0.00087
Br7 -0.00001 0.00058 -0.00001
Br8 -0.00078 0.00144 0.00060
Br9 -0.00348 0.00207 0.00331
Br10 0.00096 -0.00150 0.00091
Br11 -0.00039 0.00157 0.00050
Br12 -0.00105 0.00365 -0.00355
Br13 0.00056 -0.00072 -0.00082
Br14 0.00076 0.00306 0.00033
Br15 0.00439 0.00120 -0.00331
Br16 -0.00117 0.00128 0.00129
Rb1 0.00372 0.00290 -0.00178
Rb2 -0.00027 0.00011 0.00000
Rb3 0.00078 -0.00001 -0.00048
Rb4 -0.00261 0.00456 -0.00027
Au1 0.00116 -0.00057 0.00090
Au2 -0.00124 -0.00007 0.00006
Au3 0.00000 -0.00142 -0.00007
Au4 -0.00005 -0.00045 0.00038

Br1 moved by 0.00010 -0.01500 -0.00004
Mg1 -0.00280 -0.00456 0.00735
Mg2 -0.00112 -0.00025 0.00112
Mg3 -0.00135 -0.00126 -0.00254
Mg4 0.00104 0.00400 0.00090
Br1 0.00621 0.02230 -0.01148
Br2 0.00047 -0.00015 -0.00069
Br3 0.00053 0.00033 0.00127
Br4 0.00034 -0.00042 0.00136
Br5 0.00242 -0.00070 0.00311
Br6 0.00055 -0.00170 0.00059
Br7 -0.00075 -0.00070 -0.00055
Br8 -0.00009 0.00119 -0.00067
Br9 0.00311 -0.00353 -0.00358
Br10 0.00003 0.00123 -0.00093
Br11 -0.00028 -0.00070 0.00020
Br12 0.00026 -0.00498 0.00416
Br13 0.00048 -0.00020 0.00059
Br14 -0.00012 -0.00203 -0.00250
Br15 -0.00453 -0.00119 0.00388
Br16 -0.00109 0.00023 0.00131
Rb1 -0.00415 -0.00210 -0.00057
Rb2 -0.00030 0.00034 -0.00021
Rb3 0.00089 -0.00027 -0.00093
Rb4 0.00254 -0.00501 -0.00040
Au1 0.00117 -0.00003 0.00073
Au2 -0.00066 0.00076 -0.00037
Au3 -0.00124 0.00000 -0.00151
Au4 -0.00160 -0.00060 0.00033

Br1 moved by -0.00040 -0.00405 0.01444
Mg1 -0.01375 -0.00812 0.04594
Mg2 0.00015 -0.00230 -0.00092
Mg3 -0.00179 0.00028 -0.00312
Mg4 0.00088 0.00212 0.00143
Br1 0.02236 0.01571 -0.07047
Br2 0.00053 0.00074 0.00143
Br3 0.00060 0.00011 0.00256
Br4 0.00001 0.00003 0.00028
Br5 0.00343 -0.00174 0.00448
Br6 0.00044 -0.00144 0.00080
Br7 -0.00031 0.00024 0.00020
Br8 -0.00162 0.00331 0.00276
Br9 -0.00317 0.00317 0.00208
Br10 0.00440 0.00186 0.00667
Br11 -0.00043 0.00033 0.00067
Br12 0.00011 -0.00658 0.00410
Br13 0.00020 -0.00071 0.00169
Br14 0.00032 0.00056 -0.00242
Br15 -0.00712 -0.00350 0.00221
Br16 -0.00102 0.00047 0.00233
Rb1 -0.00263 -0.00058 0.00114
Rb2 -0.00010 0.00019 -0.00165
Rb3 0.00088 -0.00019 -0.00231
Rb4 0.00066 -0.00157 0.00171
Au1 0.00143 -0.00201 -0.00030
Au2 -0.00108 0.00042 -0.00028
Au3 -0.00111 0.00011 -0.00053
Au4 -0.00229 -0.00092 -0.00046

Br1 moved by 0.00040 0.00405 -0.01444
Mg1 0.01423 0.01119 -0.04883
Mg2 -0.00045 0.00103 0.00064
Mg3 0.00040 -0.00157 0.00261
Mg4 0.00038 0.00032 -0.00118
Br1 -0.02247 -0.01608 0.07059
Br2 0.00031 -0.00075 -0.00248
Br3 -0.00010 0.00023 -0.00068
Br4 0.00032 0.00043 0.00303
Br5 -0.00104 0.00115 -0.00377
Br6 0.00042 -0.00120 0.00066
Br7 -0.00045 -0.00035 -0.00077
Br8 0.00071 -0.00063 -0.00278
Br9 0.00278 -0.00464 -0.00230
Br10 -0.00351 -0.00218 -0.00685
Br11 -0.00023 0.00055 0.00004
Br12 -0.00091 0.00532 -0.00350
Br13 0.00084 -0.00020 -0.00192
Br14 0.00035 0.00056 0.00031
Br15 0.00704 0.00357 -0.00159
Br16 -0.00124 0.00104 0.00028
Rb1 0.00223 0.00136 -0.00352
Rb2 -0.00047 0.00026 0.00144
Rb3 0.00079 -0.00010 0.00090
Rb4 -0.00053 0.00075 -0.00245
Au1 0.00089 0.00139 0.00194
Au2 -0.00082 0.00027 -0.00003
Au3 -0.00013 -0.00153 -0.00102
Au4 0.00062 -0.00014 0.00118

Br2 moved by 0.01500 0.00001 0.00005
Mg1 -0.00119 0.00134 0.00042
Mg2 0.00585 -0.00482 0.00908
Mg3 -0.00014 -0.00073 0.00003
Mg4 -0.00005 0.00120 -0.00150
Br1 0.00082 0.00005 -0.00157
Br2 -0.04897 0.03788 0.01349
Br3 0.00024 0.00008 0.00085
Br4 0.00025 0.00021 0.00184
Br5 0.00113 -0.00022 0.00033
Br6 0.00041 -0.00125 0.00078
Br7 0.00107 0.00050 0.00221
Br8 -0.00371 -0.00124 -0.00374
Br9 0.00076 -0.00073 -0.00251
Br10 0.00285 0.00285 0.00344
Br11 -0.00037 0.00093 -0.00012
Br12 -0.00032 -0.00078 0.00041
Br13 0.00143 -0.00240 -0.00127
Br14 0.00025 0.00054 -0.00076
Br15 -0.00016 0.00010 0.00023
Br16 0.01075 -0.00391 0.00637
Rb1 -0.00005 0.00053 -0.00113
Rb2 0.00562 0.00029 0.00065
Rb3 0.00040 -0.00076 -0.00057
Rb4 0.00001 -0.00053 -0.00063
Au1 0.02675 -0.02891 -0.02443
Au2 -0.00220 0.00070 -0.00123
Au3 -0.00073 -0.00054 -0.00097
Au4 -0.00068 -0.00036 0.00026

Br2 moved by -0.01500 -0.00001 -0.00005
Mg1 0.00037 0.00117 0.00019
Mg2 -0.00621 0.00347 -0.00913
Mg3 -0.00128 -0.00056 -0.00052
Mg4 0.00131 0.00126 0.00175
Br1 0.00043 0.00015 -0.00179
Br2 0.04990 -0.03726 -0.01421
Br3 0.00025 0.00025 0.00102
Br4 0.00009 0.00026 0.00148
Br5 0.00118 -0.00029 0.00024
Br6 0.00044 -0.00141 0.00069
Br7 -0.00183 -0.00063 -0.00283
Br8 0.00282 0.00381 0.00360
Br9 -0.00115 -0.00073 0.00232
Br10 -0.00192 -0.00314 -0.00348
Br11 -0.00027 0.00000 0.00080
Br12 -0.00046 -0.00059 0.00027
Br13 -0.00039 0.00155 0.00106
Br14 0.00042 0.00056 -0.00136
Br15 0.00001 -0.00005 0.00036
Br16 -0.01285 0.00525 -0.00361
Rb1 -0.00035 0.00026 -0.00126
Rb2 -0.00618 0.00032 -0.00096
Rb3 0.00127 0.00048 -0.00083
Rb4 0.00011 -0.00028 -0.00013
Au1 -0.02456 0.02777 0.02545
Au2 0.00031 -0.00004 0.00099
Au3 -0.00051 -0.00088 -0.00059
Au4 -0.00097 -0.00069 0.00045

Br2 moved by -0.00010 0.01500 0.00004
Mg1 -0.00125 0.00056 -0.00052
Mg2 -0.00465 0.00523 -0.00789
Mg3 0.00000 -0.00261 -0.00072
Mg4 0.00028 0.00179 0.00165
Br1 0.00045 0.00024 -0.00087
Br2 0.03772 -0.07387 -0.04262
Br3 0.00038 0.00067 0.00116
Br4 0.00012 0.00012 0.00143
Br5 0.00120 -0.00024 0.00021
Br6 0.00064 -0.00116 0.00027
Br7 0.00049 -0.00077 0.00049
Br8 -0.00303 0.00195 0.00653
Br9 -0.00096 -0.00152 0.00160
Br10 0.00428 0.00259 0.00402
Br11 0.00024 0.00714 -0.00428
Br12 -0.00036 0.00004 0.00040
Br13 -0.00098 0.00387 0.00224
Br14 0.00031 0.00036 -0.00135
Br15 -0.00006 0.00049 0.00020
Br16 -0.00606 0.00235 -0.00233
Rb1 -0.00037 0.00008 -0.00145
Rb2 -0.00088 0.00091 -0.00024
Rb3 0.00099 -0.00016 -0.00109
Rb4 0.00004 -0.00009 -0.00036
Au1 -0.02640 0.05493 0.04273
Au2 -0.00059 -0.00116 0.00081
Au3 -0.00053 -0.00077 -0.00057
Au4 -0.00105 -0.00095 0.00052

Br2 moved by 0.00010 -0.01500 -0.00004
Mg1 0.00040 0.00195 0.00113
Mg2 0.00441 -0.00641 0.00771
Mg3 -0.00141 0.00131 0.00024
Mg4 0.00098 0.00065 -0.00137
Br1 0.00081 -0.00004 -0.00249
Br2 -0.03854 0.07552 0.04383
Br3 0.00012 -0.00032 0.00072
Br4 0.00022 0.00035 0.00189
Br5 0.00111 -0.00027 0.00036
Br6 0.00023 -0.00148 0.00118
Br7 -0.00124 0.00065 -0.00105
Br8 0.00225 0.00060 -0.00681
Br9 0.00058 0.00003 -0.00188
Br10 -0.00326 -0.00288 -0.00402
Br11 -0.00092 -0.00641 0.00512
Br12 -0.00042 -0.00139 0.00028
Br13 0.00195 -0.00462 -0.00239
Br14 0.00037 0.00074 -0.00079
Br15 -0.00009 -0.00045 0.00039
Br16 0.00384 -0.00083 0.00494
Rb1 -0.00003 0.00072 -0.00093
Rb2 0.00032 -0.00046 0.00003
Rb3 0.00065 -0.00016 -0.00032
Rb4 0.00008 -0.00072 -0.00039
Au1 0.03021 -0.05712 -0.04357
Au2 -0.00130 0.00181 -0.00104
Au3 -0.00071 -0.00066 -0.00099
Au4 -0.00059 -0.00010 0.00019

Br2 moved by -0.00040 -0.00405 0.01444
Mg1 -0.00109 0.00022 -0.00111
Mg2 0.00742 -0.00808 0.01823
Mg3 -0.00154 0.00017 0.00062
Mg4 0.00127 0.00201 -0.00287
Br1 0.00021 0.00021 0.00009
Br2 0.00448 -0.02110 -0.09078
Br3 0.00024 -0.00011 -0.00052
Br4 0.00082 0.00015 0.00436
Br5 0.00130 -0.00090 -0.00005
Br6 -0.00103 -0.00344 0.00229
Br7 0.00504 0.00171 0.00387
Br8 -0.00190 0.00596 -0.00019
Br9 -0.00333 0.00046 0.00601
Br10 0.00464 0.00426 0.00345
Br11 -0.00083 -0.00786 0.00447
Br12 -0.00019 -0.00038 0.00082
Br13 -0.00004 0.00113 -0.00043
Br14 0.00070 0.00021 0.00043
Br15 -0.00016 -0.00020 0.00143
Br16 0.00399 -0.00224 0.00205
Rb1 -0.00036 0.00056 -0.00274
Rb2 0.00003 -0.00054 0.00255
Rb3 0.00098 -0.00001 0.00139
Rb4 -0.00002 -0.00067 -0.00196
Au1 -0.01888 0.03243 0.04101
Au2 -0.00024 -0.00314 0.00821
Au3 -0.00085 -0.00056 -0.00206
Au4 -0.00066 -0.00025 0.00143

Br2 moved by 0.00040 0.00405 -0.01444
Mg1 0.00025 0.00227 0.00172
Mg2 -0.00696 0.00631 -0.01678
Mg3 0.00012 -0.00146 -0.00108
Mg4 0.00000 0.00044 0.00315
Br1 0.00104 0.00000 -0.00343
Br2 -0.00510 0.02312 0.08897
Br3 0.00026 0.00044 0.00238
Br4 -0.00049 0.00031 -0.00105
Br5 0.00101 0.00039 0.00062
Br6 0.00194 0.00084 -0.00087
Br7 -0.00591 -0.00189 -0.00452
Br8 0.00108 -0.00347 0.00012
Br9 0.00285 -0.00189 -0.00608
Br10 -0.00361 -0.00449 -0.00347
Br11 0.00014 0.00856 -0.00369
Br12 -0.00059 -0.00098 -0.00014
Br13 0.00108 -0.00203 0.00016
Br14 -0.00002 0.00089 -0.00256
Br15 0.00001 0.00024 -0.00084
Br16 -0.00621 0.00373 0.00049
Rb1 -0.00004 0.00023 0.00035
Rb2 -0.00059 0.00100 -0.00274
Rb3 0.00069 -0.00029 -0.00279
Rb4 0.00015 -0.00014 0.00120
Au1 0.02193 -0.03432 -0.04019
Au2 -0.00168 0.00390 -0.00874
Au3 -0.00038 -0.00088 0.00051
Au4 -0.00098 -0.00080 -0.00073

Br3 moved by 0.01500 0.00001 0.00005
Mg1 -0.00126 0.00157 0.00176
Mg2 0.00064 -0.00041 -0.00043
Mg3 0.00778 0.00093 -0.00996
Mg4 -0.00032 0.00086 -0.00016
Br1 0.00070 -0.00018 -0.00139
Br2 0.00042 0.00012 -0.00051
Br3 -0.09531 -0.01974 -0.04308
Br4 0.00002 0.00041 0.00160
Br5 0.00366 0.00188 0.00715
Br6 0.00015 -0.00057 0.00157
Br7 -0.00031 0.00006 -0.00058
Br8 -0.00169 0.00065 0.00034
Br9 -0.00020 -0.00063 -0.00016
Br10 0.00024 -0.00066 0.00059
Br11 0.00122 -0.00148 -0.00118
Br12 0.00097 -0.00032 0.00363
Br13 0.01238 0.00304 -0.00550
Br14 0.00025 0.00053 -0.00085
Br15 -0.00029 -0.00003 0.00008
Br16 -0.00109 0.00108 0.00182
Rb1 -0.00013 0.00043 -0.00099
Rb2 0.00076 -0.00251 -0.00067
Rb3 0.00493 0.00336 -0.00205
Rb4 0.00012 -0.00044 -0.00042
Au1 0.00133 -0.00061 0.00078
Au2 -0.00099 0.00025 -0.00004
Au3 0.00055 -0.00082 -0.00005
Au4 0.06547 0.01324 0.04871

Br3 moved by -0.01500 -0.00001 -0.00005
Mg1 0.00043 0.00093 -0.00116
Mg2 -0.00093 -0.00086 0.00017
Mg3 -0.00921 -0.00227 0.00979
Mg4 0.00157 0.00160 0.00043
Br1 0.00055 0.00039 -0.00197
Br2 0.00042 -0.00014 -0.00055
Br3 0.09862 0.02109 0.04804
Br4 0.00031 0.00005 0.00173
Br5 -0.00150 -0.00242 -0.00683
Br6 0.00069 -0.00204 -0.00009
Br7 -0.00045 -0.00017 0.00001
Br8 0.00080 0.00196 -0.00039
Br9 -0.00020 -0.00083 -0.00006
Br10 0.00070 0.00042 -0.00069
Br11 -0.00189 0.00237 0.00190
Br12 -0.00176 -0.00105 -0.00292
Br13 -0.01145 -0.00408 0.00544
Br14 0.00042 0.00057 -0.00127
Br15 0.00014 0.00008 0.00051
Br16 -0.00117 0.00043 0.00078
Rb1 -0.00027 0.00037 -0.00140
Rb2 -0.00132 0.00290 0.00046
Rb3 -0.00309 -0.00345 0.00060
Rb4 0.00000 -0.00037 -0.00034
Au1 0.00100 0.00001 0.00087
Au2 -0.00091 0.00043 -0.00026
Au3 -0.00180 -0.00058 -0.00152
Au4 -0.06970 -0.01531 -0.05128

Br3 moved by -0.00010 0.01500 0.00004
Mg1 -0.00006 0.00182 0.00098
Mg2 -0.00060 -0.00206 -0.00033
Mg3 0.00157 0.00155 -0.00353
Mg4 0.00134 0.00065 -0.00046
Br1 0.00058 -0.00006 -0.00179
Br2 0.00033 0.00049 -0.00068
Br3 -0.01997 -0.02787 -0.00383
Br4 0.00025 0.00032 0.00194
Br5 0.00089 -0.00378 0.00029
Br6 -0.00032 0.00018 0.00269
Br7 -0.00058 0.00016 -0.00018
Br8 -0.00032 0.00355 -0.00405
Br9 -0.00025 -0.00019 0.00001
Br10 -0.00029 0.00414 -0.00516
Br11 -0.00248 0.00260 0.00242
Br12 0.00056 -0.00075 0.00194
Br13 0.00352 -0.00010 -0.00268
Br14 0.00030 0.00090 -0.00103
Br15 -0.00011 -0.00017 0.00023
Br16 -0.00108 0.00160 0.00153
Rb1 -0.00024 0.00057 -0.00107
Rb2 -0.00349 0.00650 0.00102
Rb3 0.00483 0.00219 -0.00138
Rb4 0.00008 -0.00064 -0.00047
Au1 0.00138 -0.00012 0.00081
Au2 -0.00113 0.00023 0.00000
Au3 -0.00104 -0.00064 -0.00091
Au4 0.01633 0.00897 0.01367

Br3 moved by 0.00010 -0.01500 -0.00004
Mg1 -0.00078 0.00068 -0.00034
Mg2 0.00030 0.00077 0.00006
Mg3 -0.00289 -0.00277 0.00296
Mg4 -0.00008 0.00180 0.00073
Br1 0.00067 0.00026 -0.00157
Br2 0.00051 -0.00051 -0.00037
Br3 0.01977 0.02808 0.00566
Br4 0.00008 0.00015 0.00138
Br5 0.00138 0.00332 0.00029
Br6 0.00118 -0.00281 -0.00122
Br7 -0.00017 -0.00027 -0.00039
Br8 -0.00056 -0.00089 0.00388
Br9 -0.00015 -0.00126 -0.00023
Br10 0.00128 -0.00447 0.00520
Br11 0.00179 -0.00170 -0.00169
Br12 -0.00133 -0.00062 -0.00124
Br13 -0.00245 -0.00079 0.00241
Br14 0.00037 0.00020 -0.00110
Br15 -0.00004 0.00022 0.00035
Br16 -0.00117 -0.00007 0.00108
Rb1 -0.00016 0.00023 -0.00131
Rb2 0.00313 -0.00640 -0.00131
Rb3 -0.00305 -0.00243 -0.00005
Rb4 0.00004 -0.00017 -0.00028
Au1 0.00094 -0.00046 0.00083
Au2 -0.00076 0.00045 -0.00031
Au3 -0.00019 -0.00078 -0.00064
Au4 -0.01766 -0.00978 -0.01280

Br3 moved by -0.00040 -0.00405 0.01444
Mg1 -0.00135 0.00153 -0.00182
Mg2 0.00040 0.00024 0.00073
Mg3 -0.00933 -0.00256 0.01675
Mg4 0.00082 0.00036 -0.00105
Br1 0.00040 -0.00017 -0.00013
Br2 0.00037 0.00007 -0.00189
Br3 -0.03367 0.00415 -0.09235
Br4 0.00037 0.00047 0.00306
Br5 0.00468 0.00263 0.00171
Br6 -0.00063 0.00197 0.00394
Br7 -0.00044 -0.00007 -0.00044
Br8 -0.00129 -0.00561 0.00622
Br9 -0.00029 -0.00078 0.00014
Br10 0.00134 -0.00846 0.00655
Br11 -0.00218 0.00301 0.00171
Br12 0.00266 0.00106 0.00566
Br13 -0.00392 -0.00294 0.00100
Br14 0.00046 0.00008 0.00000
Br15 -0.00030 -0.00003 0.00146
Br16 -0.00115 0.00096 0.00061
Rb1 -0.00015 0.00060 -0.00264
Rb2 0.00019 -0.00021 0.00150
Rb3 -0.00160 -0.00180 0.00151
Rb4 0.00018 -0.00056 -0.00187
Au1 0.00081 -0.00002 0.00203
Au2 -0.00136 0.00014 0.00009
Au3 -0.00024 -0.00109 -0.00151
Au4 0.04520 0.00705 0.04902

Br3 moved by 0.00040 0.00405 -0.01444
Mg1 0.00050 0.00097 0.00244
Mg2 -0.00069 -0.00150 -0.00097
Mg3 0.00718 0.00121 -0.01573
Mg4 0.00043 0.00209 0.00132
Br1 0.00085 0.00037 -0.00322
Br2 0.00047 -0.00008 0.00082
Br3 0.03722 -0.00295 0.09414
Br4 -0.00003 -0.00001 0.00027
Br5 -0.00255 -0.00317 -0.00119
Br6 0.00149 -0.00463 -0.00249
Br7 -0.00032 -0.00004 -0.00013
Br8 0.00042 0.00841 -0.00648
Br9 -0.00011 -0.00068 -0.00036
Br10 -0.00035 0.00794 -0.00643
Br11 0.00150 -0.00211 -0.00101
Br12 -0.00336 -0.00238 -0.00483
Br13 0.00492 0.00200 -0.00128
Br14 0.00021 0.00101 -0.00211
Br15 0.00015 0.00007 -0.00087
Br16 -0.00111 0.00054 0.00197
Rb1 -0.00025 0.00020 0.00025
Rb2 -0.00078 0.00069 -0.00169
Rb3 0.00328 0.00154 -0.00288
Rb4 -0.00005 -0.00025 0.00110
Au1 0.00151 -0.00057 -0.00039
Au2 -0.00054 0.00054 -0.00040
Au3 -0.00100 -0.00033 -0.00005
Au4 -0.04901 -0.00888 -0.04982

Br4 moved by 0.01500 0.00001 0.00005
Mg1 -0.00013 0.00115 0.00041
Mg2 -0.00067 -0.00056 -0.00196
Mg3 -0.00129 -0.00068 -0.00058
Mg4 0.00812 -0.00454 0.01256
Br1 0.00061 -0.00007 -0.00190
Br2 0.00050 -0.00006 0.00015
Br3 0.00010 0.00025 0.00117
Br4 -0.03772 0.02741 0.00508
Br5 -0.00286 0.00084 0.00092
Br6 0.00245 -0.00054 0.00092
Br7 -0.00101 -0.00009 -0.00029
Br8 -0.00049 0.00115 -0.00013
Br9 -0.00022 -0.00055 -0.00033
Br10 0.00054 -0.00017 0.00013
Br11 0.00032 0.00032 -0.00151
Br12 0.00187 0.00196 0.00328
Br13 0.00044 -0.00040 0.00006
Br14 0.01179 -0.00309 0.00224
Br15 0.00091 -0.00271 -0.00118
Br16 -0.00117 0.00071 0.00182
Rb1 -0.00053 0.00015 -0.00073
Rb2 -0.00025 0.00021 -0.00050
Rb3 0.00088 -0.00014 -0.00100
Rb4 0.00584 0.00146 -0.00097
Au1 0.00110 -0.00021 0.00053
Au2 -0.00119 -0.00006 0.00114
Au3 0.01279 -0.02053 -0.01912
Au4 -0.00073 -0.00119 -0.00024

Br4 moved by -0.01500 -0.00001 -0.00005
Mg1 -0.00070 0.00134 0.00022
Mg2 0.00038 -0.00072 0.00172
Mg3 -0.00014 -0.00063 0.00011
Mg4 -0.00680 0.00712 -0.01262
Br1 0.00064 0.00027 -0.00146
Br2 0.00034 0.00004 -0.00121
Br3 0.00040 0.00008 0.00071
Br4 0.03791 -0.02680 -0.00122
Br5 0.00520 -0.00131 -0.00031
Br6 -0.00157 -0.00208 0.00055
Br7 0.00025 0.00000 -0.00029
Br8 -0.00038 0.00149 0.00006
Br9 -0.00020 -0.00096 0.00013
Br10 0.00043 -0.00011 -0.00019
Br11 -0.00100 0.00056 0.00220
Br12 -0.00262 -0.00332 -0.00262
Br13 0.00060 -0.00052 -0.00031
Br14 -0.01121 0.00436 -0.00451
Br15 -0.00105 0.00270 0.00172
Br16 -0.00108 0.00080 0.00078
Rb1 0.00013 0.00065 -0.00166
Rb2 -0.00032 0.00024 0.00029
Rb3 0.00080 -0.00013 -0.00041
Rb4 -0.00597 -0.00245 0.00033
Au1 0.00123 -0.00039 0.00111
Au2 -0.00075 0.00076 -0.00149
Au3 -0.01363 0.01888 0.01741
Au4 -0.00092 0.00014 0.00095

Br4 moved by -0.00010 0.01500 0.00004
Mg1 0.00028 -0.00050 0.00010
Mg2 -0.00063 0.00012 0.00119
Mg3 -0.00155 -0.00149 -0.00078
Mg4 -0.00637 0.00866 -0.01165
Br1 0.00038 0.00075 -0.00171
Br2 0.00040 -0.00013 -0.00065
Br3 0.00042 0.00025 0.00122
Br4 0.02838 -0.09222 -0.05314
Br5 -0.00044 -0.00010 0.00549
Br6 0.00057 -0.00169 0.00107
Br7 -0.00003 0.00007 -0.00189
Br8 -0.00040 0.00139 -0.00012
Br9 0.00034 0.00565 -0.00475
Br10 0.00053 0.00053 0.00000
Br11 -0.00120 -0.00018 0.00227
Br12 0.00325 0.00198 0.00383
Br13 0.00056 0.00001 -0.00022
Br14 -0.00342 0.00196 -0.00386
Br15 -0.00254 0.00705 0.00378
Br16 -0.00118 0.00056 0.00108
Rb1 -0.00027 0.00028 -0.00155
Rb2 -0.00031 0.00040 0.00008
Rb3 0.00079 -0.00043 -0.00086
Rb4 0.00184 0.00019 -0.00064
Au1 0.00126 -0.00042 0.00098
Au2 0.00029 -0.00121 0.00188
Au3 -0.02007 0.06900 0.05809
Au4 -0.00088 -0.00047 0.00076

Br4 moved by 0.00010 -0.01500 -0.00004
Mg1 -0.00112 0.00299 0.00052
Mg2 0.00033 -0.00138 -0.00145
Mg3 0.00015 0.00019 0.00031
Mg4 0.00755 -0.00635 0.01182
Br1 0.00087 -0.00055 -0.00165
Br2 0.00045 0.00011 -0.00042
Br3 0.00007 0.00008 0.00066
Br4 -0.02685 0.09057 0.05336
Br5 0.00274 -0.00029 -0.00466
Br6 0.00028 -0.00095 0.00039
Br7 -0.00073 -0.00017 0.00136
Br8 -0.00047 0.00125 0.00005
Br9 -0.00073 -0.00696 0.00440
Br10 0.00044 -0.00082 -0.00006
Br11 0.00050 0.00109 -0.00152
Br12 -0.00408 -0.00335 -0.00321
Br13 0.00049 -0.00092 -0.00003
Br14 0.00407 -0.00086 0.00172
Br15 0.00251 -0.00727 -0.00333
Br16 -0.00108 0.00095 0.00152
Rb1 -0.00012 0.00054 -0.00083
Rb2 -0.00025 0.00005 -0.00028
Rb3 0.00088 0.00015 -0.00055
Rb4 -0.00175 -0.00100 -0.00011
Au1 0.00107 -0.00017 0.00066
Au2 -0.00223 0.00191 -0.00225
Au3 0.01776 -0.06824 -0.05637
Au4 -0.00078 -0.00057 -0.00005

Br4 moved by -0.00040 -0.00405 0.01444
Mg1 -0.00114 0.00190 0.00093
Mg2 0.00055 -0.00008 -0.00303
Mg3 -0.00129 -0.00155 -0.00177
Mg4 0.01231 -0.00901 0.02354
Br1 0.00099 0.00022 -0.00294
Br2 0.00059 -0.00020 0.00212
Br3 0.00013 0.00040 0.00232
Br4 -0.00201 -0.02800 -0.10083
Br5 -0.00060 0.00388 0.00032
Br6 0.00226 -0.00013 0.00191
Br7 -0.00268 -0.00390 0.00528
Br8 -0.00054 0.00053 -0.00010
Br9 -0.00074 -0.00834 0.00386
Br10 0.00057 0.00015 0.00049
Br11 -0.00337 0.00172 0.00667
Br12 0.00351 0.00315 0.00359
Br13 0.00044 -0.00071 0.00116
Br14 0.00437 -0.00214 -0.00027
Br15 -0.00098 0.00233 0.00037
Br16 -0.00081 0.00048 0.00293
Rb1 -0.00012 0.00043 0.00046
Rb2 -0.00035 -0.00007 -0.00164
Rb3 0.00076 0.00009 -0.00230
Rb4 -0.00205 -0.00113 0.00237
Au1 0.00103 -0.00054 -0.00022
Au2 0.00374 -0.00115 0.00720
Au3 -0.01413 0.04292 0.04827
Au4 -0.00049 -0.00123 -0.00072

Br4 moved by 0.00040 0.00405 -0.01444
Mg1 0.00032 0.00059 -0.00032
Mg2 -0.00086 -0.00119 0.00277
Mg3 -0.00011 0.00027 0.00130
Mg4 -0.01210 0.01212 -0.02520
Br1 0.00026 -0.00002 -0.00040
Br2 0.00025 0.00019 -0.00319
Br3 0.00036 -0.00008 -0.00046
Br4 0.00388 0.02594 0.10481
Br5 0.00289 -0.00420 0.00031
Br6 -0.00136 -0.00248 -0.00044
Br7 0.00184 0.00370 -0.00567
Br8 -0.00034 0.00211 0.00002
Br9 0.00035 0.00706 -0.00416
Br10 0.00039 -0.00044 -0.00055
Br11 0.00278 -0.00088 -0.00614
Br12 -0.00434 -0.00457 -0.00295
Br13 0.00060 -0.00020 -0.00142
Br14 -0.00371 0.00325 -0.00181
Br15 0.00082 -0.00230 0.00026
Br16 -0.00145 0.00103 -0.00034
Rb1 -0.00027 0.00037 -0.00285
Rb2 -0.00022 0.00051 0.00144
Rb3 0.00091 -0.00037 0.00090
Rb4 0.00214 0.00030 -0.00314
Au1 0.00130 -0.00004 0.00186
Au2 -0.00557 0.00184 -0.00736
Au3 0.01240 -0.04268 -0.04873
Au4 -0.00115 0.00018 0.00142

Br5 moved by 0.01500 0.00001 0.00005
Mg1 -0.00017 0.00140 -0.00031
Mg2 -0.00017 -0.00058 -0.00030
Mg3 -0.00032 -0.00065 -0.00060
Mg4 0.00066 0.00091 0.00006
Br1 0.00083 -0.00117 0.00030
Br2 0.00039 0.00004 -0.00037
Br3 0.00286 -0.00004 0.00481
Br4 -0.00385 -0.00138 -0.00075
Br5 -0.10018 0.01500 -0.04440
Br6 0.01100 0.00002 -0.00136
Br7 -0.00012 0.00004 -0.00035
Br8 0.00154 0.00235 -0.00064
Br9 -0.00025 -0.00075 -0.00003
Br10 0.00054 -0.00029 0.00012
Br11 -0.00032 0.00050 0.00042
Br12 -0.00045 -0.00082 0.00058
Br13 0.00039 -0.00062 0.00087
Br14 0.00042 0.00053 -0.00089
Br15 -0.00009 0.00010 0.00044
Br16 -0.00109 0.00080 0.00132
Rb1 0.00160 0.00099 -0.00262
Rb2 -0.00014 0.00007 0.00002
Rb3 -0.00032 -0.00016 -0.00079
Rb4 -0.00003 -0.00033 -0.00010
Au1 0.00137 -0.00039 0.00078
Au2 -0.00040 -0.00354 0.00019
Au3 0.00975 -0.01071 -0.00862
Au4 0.07655 -0.00132 0.05220

Br5 moved by -0.01500 -0.00001 -0.00005
Mg1 -0.00068 0.00109 0.00096
Mg2 -0.00013 -0.00070 0.00006
Mg3 -0.00107 -0.00064 0.00016
Mg4 0.00060 0.00154 0.00024
Br1 0.00044 0.00137 -0.00367
Br2 0.00045 -0.00005 -0.00069
Br3 -0.00232 0.00044 -0.00272
Br4 0.00419 0.00181 0.00398
Br5 0.09822 -0.01534 0.04095
Br6 -0.01026 -0.00286 0.00277
Br7 -0.00065 -0.00016 -0.00021
Br8 -0.00243 0.00032 0.00058
Br9 -0.00015 -0.00070 -0.00020
Br10 0.00043 0.00001 -0.00018
Br11 -0.00034 0.00038 0.00028
Br12 -0.00033 -0.00055 0.00009
Br13 0.00066 -0.00029 -0.00114
Br14 0.00025 0.00057 -0.00124
Br15 -0.00007 -0.00006 0.00013
Br16 -0.00117 0.00071 0.00127
Rb1 -0.00194 -0.00017 0.00015
Rb2 -0.00043 0.00036 -0.00023
Rb3 0.00198 -0.00014 -0.00067
Rb4 0.00016 -0.00047 -0.00066
Au1 0.00096 -0.00021 0.00085
Au2 -0.00150 0.00424 -0.00053
Au3 -0.01117 0.00954 0.00754
Au4 -0.07372 -0.00003 -0.04788

Br5 moved by -0.00010 0.01500 0.00004
Mg1 -0.00047 0.00124 -0.00029
Mg2 0.00003 -0.00061 0.00006
Mg3 -0.00051 -0.00082 -0.00152
Mg4 0.00031 0.00152 -0.00045
Br1 0.00003 0.00055 -0.00309
Br2 0.00046 0.00001 -0.00120
Br3 0.00240 -0.00337 0.00302
Br4 0.00127 0.00031 0.00583
Br5 0.01709 -0.07506 -0.05938
Br6 0.00258 0.00128 0.00133
Br7 0.00030 0.00172 -0.00094
Br8 -0.00027 0.00367 -0.00001
Br9 -0.00019 -0.00087 -0.00010
Br10 0.00041 -0.00044 0.00012
Br11 -0.00046 0.00071 0.00072
Br12 -0.00015 -0.00043 0.00069
Br13 0.00059 -0.00065 0.00041
Br14 0.00041 0.00047 -0.00089
Br15 -0.00016 0.00035 0.00068
Br16 -0.00139 0.00092 0.00135
Rb1 -0.00053 0.00031 -0.00097
Rb2 0.00030 0.00200 -0.00050
Rb3 0.00017 0.00449 0.00541
Rb4 0.00021 -0.00057 -0.00070
Au1 0.00132 -0.00055 0.00065
Au2 -0.00479 0.00523 -0.00075
Au3 -0.01233 0.05071 0.05031
Au4 -0.00663 0.00790 0.00020

Br5 moved by 0.00010 -0.01500 -0.00004
Mg1 -0.00038 0.00126 0.00091
Mg2 -0.00032 -0.00067 -0.00033
Mg3 -0.00089 -0.00047 0.00103
Mg4 0.00096 0.00093 0.00070
Br1 0.00121 -0.00034 -0.00030
Br2 0.00038 -0.00002 0.00013
Br3 -0.00190 0.00372 -0.00109
Br4 -0.00091 0.00008 -0.00272
Br5 -0.01482 0.07662 0.06333
Br6 -0.00176 -0.00391 0.00011
Br7 -0.00107 -0.00184 0.00037
Br8 -0.00062 -0.00100 -0.00006
Br9 -0.00021 -0.00059 -0.00012
Br10 0.00055 0.00015 -0.00017
Br11 -0.00021 0.00017 -0.00001
Br12 -0.00062 -0.00093 -0.00001
Br13 0.00046 -0.00027 -0.00067
Br14 0.00026 0.00063 -0.00122
Br15 0.00001 -0.00030 -0.00009
Br16 -0.00087 0.00059 0.00126
Rb1 0.00014 0.00050 -0.00140
Rb2 -0.00090 -0.00159 0.00035
Rb3 0.00148 -0.00460 -0.00658
Rb4 -0.00009 -0.00025 -0.00006
Au1 0.00101 -0.00005 0.00097
Au2 0.00294 -0.00462 0.00045
Au3 0.01157 -0.05423 -0.05486
Au4 0.00457 -0.00894 0.00005

Br5 moved by -0.00040 -0.00405 0.01444
Mg1 -0.00013 0.00133 -0.00126
Mg2 0.00000 -0.00063 -0.00073
Mg3 -0.00091 -0.00086 -0.00189
Mg4 0.00047 0.00128 -0.00115
Br1 0.00194 -0.00263 0.00199
Br2 0.00046 -0.00008 -0.00072
Br3 0.00640 0.00121 0.00197
Br4 0.00060 0.00505 0.00193
Br5 -0.04211 -0.03861 -0.08867
Br6 0.00231 -0.00069 -0.00113
Br7 -0.00023 0.00041 -0.00055
Br8 -0.00011 0.00177 -0.00045
Br9 -0.00021 -0.00087 0.00015
Br10 0.00046 -0.00022 0.00036
Br11 -0.00037 0.00065 0.00071
Br12 -0.00024 -0.00057 0.00091
Br13 0.00025 -0.00083 0.00226
Br14 0.00042 0.00051 -0.00053
Br15 -0.00014 0.00056 0.00123
Br16 -0.00129 0.00082 0.00179
Rb1 -0.00155 -0.00019 0.00030
Rb2 -0.00065 -0.00025 0.00102
Rb3 0.00015 0.00412 0.00270
Rb4 0.00002 -0.00040 -0.00012
Au1 0.00114 -0.00017 0.00091
Au2 -0.00169 -0.00015 -0.00111
Au3 -0.00754 0.02932 0.04053
Au4 0.04255 0.00014 0.03954

Br5 moved by 0.00040 0.00405 -0.01444
Mg1 -0.00070 0.00117 0.00186
Mg2 -0.00029 -0.00065 0.00048
Mg3 -0.00049 -0.00043 0.00140
Mg4 0.00079 0.00118 0.00143
Br1 -0.00074 0.00291 -0.00546
Br2 0.00039 0.00007 -0.00036
Br3 -0.00574 -0.00081 0.00000
Br4 -0.00021 -0.00476 0.00132
Br5 0.04230 0.03934 0.08946
Br6 -0.00143 -0.00191 0.00260
Br7 -0.00052 -0.00051 -0.00003
Br8 -0.00076 0.00086 0.00038
Br9 -0.00019 -0.00058 -0.00037
Br10 0.00050 -0.00007 -0.00042
Br11 -0.00029 0.00023 0.00000
Br12 -0.00054 -0.00079 -0.00023
Br13 0.00079 -0.00009 -0.00248
Br14 0.00025 0.00059 -0.00159
Br15 -0.00001 -0.00052 -0.00065
Br16 -0.00097 0.00069 0.00081
Rb1 0.00123 0.00100 -0.00275
Rb2 0.00004 0.00063 -0.00116
Rb3 0.00151 -0.00429 -0.00404
Rb4 0.00010 -0.00041 -0.00065
Au1 0.00119 -0.00042 0.00073
Au2 -0.00024 0.00087 0.00080
Au3 0.00636 -0.03224 -0.04305
Au4 -0.04232 -0.00105 -0.03805

Br6 moved by 0.01500 0.00001 0.00005
Mg1 -0.00044 0.00121 0.00041
Mg2 0.00026 -0.00067 0.00043
Mg3 -0.00085 -0.00086 0.00004
Mg4 0.00016 0.00158 -0.00005
Br1 0.00076 -0.00001 -0.00170
Br2 0.00041 0.00020 -0.00202
Br3 -0.00001 -0.00058 -0.00036
Br4 0.00218 0.00037 0.00361
Br5 0.01184 0.00211 0.00321
Br6 -0.10043 -0.05527 0.01082
Br7 0.00399 0.00203 -0.00143
Br8 0.00012 0.00204 0.00031
Br9 -0.00018 -0.00080 -0.00025
Br10 0.00042 -0.00004 -0.00001
Br11 -0.00040 0.00044 0.00031
Br12 -0.00026 -0.00061 0.00028
Br13 0.00070 -0.00029 -0.00017
Br14 0.00042 0.00056 -0.00186
Br15 -0.00015 0.00003 0.00021
Br16 -0.00109 0.00058 0.00111
Rb1 0.00101 -0.00184 0.00060
Rb2 0.00133 -0.00056 0.00339
Rb3 0.00082 -0.00014 -0.00049
Rb4 -0.00025 -0.00047 -0.00064
Au1 0.00092 0.00164 -0.00039
Au2 0.07605 0.05544 -0.01340
Au3 0.00398 -0.00344 0.00087
Au4 -0.00131 -0.00265 -0.00286

Br6 moved by -0.01500 -0.00001 -0.00005
Mg1 -0.00041 0.00128 0.00021
Mg2 -0.00055 -0.00060 -0.00068
Mg3 -0.00055 -0.00043 -0.00052
Mg4 0.00110 0.00087 0.00033
Br1 0.00049 0.00022 -0.00166
Br2 0.00043 -0.00022 0.00095
Br3 0.00051 0.00091 0.00225
Br4 -0.00183 0.00006 -0.00035
Br5 -0.00938 -0.00237 -0.00251
Br6 0.10539 0.05642 -0.01055
Br7 -0.00492 -0.00245 0.00092
Br8 -0.00100 0.00062 -0.00039
Br9 -0.00022 -0.00066 0.00003
Br10 0.00054 -0.00025 -0.00005
Br11 -0.00027 0.00044 0.00039
Br12 -0.00051 -0.00076 0.00040
Br13 0.00035 -0.00063 -0.00008
Br14 0.00025 0.00054 -0.00026
Br15 -0.00001 0.00001 0.00037
Br16 -0.00117 0.00092 0.00148
Rb1 -0.00139 0.00266 -0.00300
Rb2 -0.00188 0.00100 -0.00350
Rb3 0.00085 -0.00014 -0.00092
Rb4 0.00038 -0.00033 -0.00011
Au1 0.00142 -0.00224 0.00203
Au2 -0.08199 -0.05853 0.01412
Au3 -0.00531 0.00200 -0.00253
Au4 -0.00032 0.00168 0.00361

Br6 moved by -0.00010 0.01500 0.00004
Mg1 -0.00032 0.00134 0.00010
Mg2 0.00016 -0.00075 0.00095
Mg3 -0.00034 -0.00060 -0.00139
Mg4 0.00050 0.00125 0.00021
Br1 0.00051 0.00048 -0.00170
Br2 0.00051 0.00015 -0.00270
Br3 0.00098 0.00168 0.00486
Br4 0.00092 -0.00013 0.00280
Br5 0.00253 0.00234 0.00168
Br6 -0.05334 -0.06617 0.01059
Br7 0.00189 0.00025 -0.00238
Br8 -0.00037 0.00354 0.00050
Br9 -0.00016 -0.00096 -0.00042
Br10 0.00036 -0.00053 -0.00006
Br11 -0.00047 0.00082 0.00034
Br12 -0.00018 -0.00045 0.00084
Br13 0.00029 -0.00081 0.00046
Br14 0.00052 0.00038 -0.00149
Br15 0.00012 0.00029 0.00030
Br16 -0.00129 0.00089 0.00080
Rb1 -0.00180 0.00289 -0.00339
Rb2 -0.00145 0.00175 -0.00207
Rb3 0.00080 -0.00149 -0.00045
Rb4 -0.00120 0.00473 0.00276
Au1 0.00136 0.00190 -0.00079
Au2 0.05101 0.04819 -0.00908
Au3 -0.00043 -0.00125 -0.00068
Au4 -0.00111 0.00028 -0.00061

Br6 moved by 0.00010 -0.01500 -0.00004
Mg1 -0.00052 0.00116 0.00053
Mg2 -0.00045 -0.00052 -0.00119
Mg3 -0.00106 -0.00069 0.00090
Mg4 0.00075 0.00121 0.00006
Br1 0.00074 -0.00028 -0.00166
Br2 0.00033 -0.00017 0.00163
Br3 -0.00047 -0.00133 -0.00292
Br4 -0.00059 0.00060 0.00055
Br5 -0.00018 -0.00283 -0.00108
Br6 0.05687 0.06479 -0.00945
Br7 -0.00279 -0.00043 0.00185
Br8 -0.00050 -0.00089 -0.00057
Br9 -0.00024 -0.00051 0.00019
Br10 0.00060 0.00024 0.00000
Br11 -0.00020 0.00006 0.00037
Br12 -0.00059 -0.00091 -0.00016
Br13 0.00075 -0.00011 -0.00070
Br14 0.00016 0.00072 -0.00063
Br15 -0.00027 -0.00024 0.00028
Br16 -0.00097 0.00062 0.00180
Rb1 0.00134 -0.00196 0.00088
Rb2 0.00088 -0.00127 0.00186
Rb3 0.00087 0.00120 -0.00096
Rb4 0.00138 -0.00579 -0.00374
Au1 0.00097 -0.00251 0.00243
Au2 -0.05547 -0.04868 0.00928
Au3 -0.00077 -0.00017 -0.00088
Au4 -0.00057 -0.00130 0.00133

Br6 moved by -0.00040 -0.00405 0.01444
Mg1 -0.00057 0.00124 -0.00059
Mg2 -0.00080 -0.00024 -0.00229
Mg3 -0.00059 -0.00063 -0.00160
Mg4 0.00118 0.00104 -0.00139
Br1 0.00054 0.00013 -0.00157
Br2 0.00043 -0.00050 0.00155
Br3 0.00086 0.00167 0.00370
Br4 0.00008 0.00064 0.00257
Br5 -0.00149 -0.00045 -0.00191
Br6 0.02872 0.02783 -0.02854
Br7 -0.00069 -0.00060 -0.00422
Br8 -0.00044 0.00048 -0.00070
Br9 -0.00027 -0.00078 0.00045
Br10 0.00054 -0.00023 0.00043
Br11 -0.00040 0.00053 0.00087
Br12 -0.00018 -0.00041 0.00091
Br13 0.00064 -0.00034 0.00049
Br14 -0.00005 0.00036 0.00240
Br15 0.00000 -0.00007 0.00102
Br16 -0.00122 0.00067 0.00252
Rb1 0.00123 -0.00183 0.00121
Rb2 0.00443 -0.00207 0.00892
Rb3 0.00089 0.00000 -0.00075
Rb4 -0.00026 0.00102 0.00153
Au1 0.00121 -0.00215 0.00213
Au2 -0.03251 -0.02532 0.01189
Au3 0.00029 -0.00027 -0.00040
Au4 -0.00158 0.00028 0.00135

Br6 moved by 0.00040 0.00405 -0.01444
Mg1 -0.00027 0.00125 0.00121
Mg2 0.00051 -0.00104 0.00205
Mg3 -0.00081 -0.00066 0.00113
Mg4 0.00007 0.00142 0.00167
Br1 0.00071 0.00007 -0.00179
Br2 0.00040 0.00048 -0.00261
Br3 -0.00034 -0.00131 -0.00180
Br4 0.00025 -0.00019 0.00075
Br5 0.00380 -0.00009 0.00252
Br6 -0.02757 -0.03028 0.03002
Br7 -0.00013 0.00046 0.00357
Br8 -0.00043 0.00217 0.00063
Br9 -0.00013 -0.00068 -0.00068
Br10 0.00042 -0.00006 -0.00049
Br11 -0.00027 0.00034 -0.00017
Br12 -0.00059 -0.00095 -0.00023
Br13 0.00041 -0.00057 -0.00074
Br14 0.00074 0.00075 -0.00463
Br15 -0.00016 0.00012 -0.00044
Br16 -0.00104 0.00084 0.00006
Rb1 -0.00170 0.00279 -0.00370
Rb2 -0.00473 0.00242 -0.00868
Rb3 0.00078 -0.00028 -0.00065
Rb4 0.00039 -0.00186 -0.00230
Au1 0.00112 0.00155 -0.00049
Au2 0.03019 0.02580 -0.01243
Au3 -0.00152 -0.00117 -0.00115
Au4 -0.00011 -0.00131 -0.00066

Br7 moved by 0.01500 0.00001 0.00005
Mg1 -0.00047 0.00104 0.00008
Mg2 -0.00074 -0.00025 -0.00116
Mg3 -0.00068 -0.00057 -0.00034
Mg4 0.00094 0.00132 0.00021
Br1 0.00060 0.00047 -0.00150
Br2 0.00186 0.00087 0.00549
Br3 0.00032 -0.00004 0.00082
Br4 -0.00046 0.00058 -0.00058
Br5 0.00141 0.00043 0.00064
Br6 0.00496 0.00121 0.00117
Br7 -0.10968 -0.06145 0.00101
Br8 0.00770 0.00388 -0.00055
Br9 -0.00035 -0.00055 0.00022
Br10 0.00078 0.00012 0.00009
Br11 -0.00031 0.00018 0.00030
Br12 -0.00048 -0.00074 0.00044
Br13 0.00037 -0.00038 -0.00019
Br14 0.00028 0.00049 -0.00097
Br15 0.00006 0.00011 0.00052
Br16 -0.00062 0.00071 0.00165
Rb1 -0.00017 0.00028 -0.00119
Rb2 0.00030 -0.00157 -0.00166
Rb3 0.00041 -0.00124 0.00059
Rb4 0.00275 -0.00056 0.00332
Au1 0.00788 -0.00417 0.00525
Au2 0.08551 0.05845 -0.01162
Au3 -0.00119 0.00180 -0.00251
Au4 -0.00098 -0.00040 0.00045

Br7 moved by -0.01500 -0.00001 -0.00005
Mg1 -0.00037 0.00146 0.00054
Mg2 0.00044 -0.00102 0.00090
Mg3 -0.00072 -0.00073 -0.00013
Mg4 0.00032 0.00113 0.00005
Br1 0.00065 -0.00027 -0.00186
Br2 -0.00101 -0.00085 -0.00647
Br3 0.00018 0.00037 0.00105
Br4 0.00079 -0.00012 0.00392
Br5 0.00090 -0.00095 -0.00006
Br6 -0.00393 -0.00351 0.00022
Br7 0.10434 0.05732 -0.00094
Br8 -0.00873 -0.00150 0.00044
Br9 -0.00005 -0.00091 -0.00044
Br10 0.00019 -0.00041 -0.00015
Br11 -0.00036 0.00070 0.00040
Br12 -0.00029 -0.00062 0.00024
Br13 0.00068 -0.00053 -0.00006
Br14 0.00039 0.00061 -0.00115
Br15 -0.00021 -0.00006 0.00006
Br16 -0.00164 0.00079 0.00095
Rb1 -0.00022 0.00052 -0.00119
Rb2 -0.00086 0.00204 0.00148
Rb3 0.00125 0.00101 -0.00204
Rb4 -0.00272 -0.00025 -0.00424
Au1 -0.00542 0.00351 -0.00349
Au2 -0.08285 -0.05386 0.01074
Au3 -0.00007 -0.00325 0.00096
Au4 -0.00065 -0.00064 0.00025

Br7 moved by -0.00010 0.01500 0.00004
Mg1 -0.00034 0.00120 0.00009
Mg2 -0.00043 -0.00046 0.00021
Mg3 -0.00062 -0.00068 -0.00020
Mg4 0.00110 0.00102 0.00139
Br1 0.00065 0.00074 -0.00119
Br2 0.00098 -0.00073 0.00112
Br3 0.00036 0.00038 0.00099
Br4 0.00015 0.00035 -0.00223
Br5 0.00125 0.00153 0.00127
Br6 0.00270 -0.00094 0.00030
Br7 -0.06019 -0.06714 0.01064
Br8 0.00312 0.00515 0.00027
Br9 -0.00028 -0.00059 -0.00023
Br10 0.00047 -0.00012 0.00009
Br11 -0.00029 0.00029 -0.00014
Br12 -0.00053 -0.00080 0.00025
Br13 0.00061 -0.00031 -0.00020
Br14 0.00027 0.00057 -0.00149
Br15 -0.00003 -0.00007 0.00030
Br16 -0.00096 0.00062 0.00070
Rb1 -0.00037 -0.00043 -0.00137
Rb2 -0.00294 0.00566 0.00508
Rb3 0.00065 0.00539 -0.00623
Rb4 -0.00040 0.00008 -0.00165
Au1 0.00182 -0.00128 0.00132
Au2 0.05538 0.04823 -0.00585
Au3 -0.00115 0.00317 -0.00337
Au4 -0.00098 -0.00084 0.00011

Br7 moved by 0.00010 -0.01500 -0.00004
Mg1 -0.00050 0.00130 0.00053
Mg2 0.00013 -0.00082 -0.00045
Mg3 -0.00078 -0.00062 -0.00028
Mg4 0.00016 0.00143 -0.00112
Br1 0.00060 -0.00054 -0.00218
Br2 -0.00014 0.00071 -0.00220
Br3 0.00013 -0.00006 0.00089
Br4 0.00020 0.00010 0.00553
Br5 0.00106 -0.00202 -0.00069
Br6 -0.00171 -0.00162 0.00111
Br7 0.05711 0.06615 -0.01136
Br8 -0.00412 -0.00260 -0.00034
Br9 -0.00013 -0.00087 0.00000
Br10 0.00049 -0.00017 -0.00015
Br11 -0.00038 0.00059 0.00085
Br12 -0.00024 -0.00056 0.00042
Br13 0.00044 -0.00061 -0.00005
Br14 0.00041 0.00053 -0.00063
Br15 -0.00012 0.00012 0.00028
Br16 -0.00130 0.00088 0.00190
Rb1 -0.00003 0.00123 -0.00101
Rb2 0.00227 -0.00509 -0.00508
Rb3 0.00103 -0.00590 0.00510
Rb4 0.00056 -0.00091 0.00093
Au1 0.00045 0.00070 0.00028
Au2 -0.05485 -0.04664 0.00535
Au3 -0.00009 -0.00452 0.00176
Au4 -0.00066 -0.00019 0.00059

Br7 moved by -0.00040 -0.00405 0.01444
Mg1 -0.00069 0.00106 -0.00068
Mg2 0.00007 -0.00030 -0.00224
Mg3 -0.00085 -0.00085 -0.00104
Mg4 -0.00024 0.00179 -0.00250
Br1 0.00079 0.00017 -0.00126
Br2 0.00267 0.00093 0.00335
Br3 -0.00007 0.00021 0.00079
Br4 0.00020 -0.00136 0.00773
Br5 0.00105 -0.00138 -0.00043
Br6 -0.00138 -0.00350 -0.00366
Br7 0.01954 0.03041 -0.03422
Br8 -0.00177 -0.00067 -0.00111
Br9 -0.00033 -0.00091 0.00049
Br10 0.00074 0.00029 0.00056
Br11 -0.00050 0.00037 0.00118
Br12 -0.00018 -0.00054 0.00080
Br13 0.00067 -0.00040 0.00044
Br14 0.00044 0.00039 -0.00013
Br15 0.00007 0.00020 0.00087
Br16 -0.00109 0.00059 0.00254
Rb1 0.00006 0.00072 -0.00114
Rb2 -0.00207 0.00301 0.00398
Rb3 0.00114 -0.00741 0.00645
Rb4 0.00448 -0.00124 0.00515
Au1 0.00329 -0.00084 0.00163
Au2 -0.02512 -0.01693 0.01084
Au3 -0.00032 -0.00354 0.00065
Au4 -0.00060 -0.00027 0.00093

Br7 moved by 0.00040 0.00405 -0.01444
Mg1 -0.00016 0.00144 0.00130
Mg2 -0.00036 -0.00097 0.00198
Mg3 -0.00055 -0.00045 0.00056
Mg4 0.00151 0.00067 0.00277
Br1 0.00045 0.00003 -0.00210
Br2 -0.00177 -0.00090 -0.00436
Br3 0.00056 0.00012 0.00108
Br4 0.00018 0.00188 -0.00457
Br5 0.00126 0.00087 0.00100
Br6 0.00229 0.00089 0.00515
Br7 -0.02023 -0.03033 0.03328
Br8 0.00086 0.00329 0.00102
Br9 -0.00007 -0.00054 -0.00071
Br10 0.00023 -0.00058 -0.00061
Br11 -0.00016 0.00051 -0.00048
Br12 -0.00059 -0.00083 -0.00012
Br13 0.00038 -0.00051 -0.00069
Br14 0.00024 0.00071 -0.00199
Br15 -0.00023 -0.00015 -0.00029
Br16 -0.00117 0.00091 0.00006
Rb1 -0.00046 0.00008 -0.00125
Rb2 0.00145 -0.00246 -0.00412
Rb3 0.00054 0.00674 -0.00757
Rb4 -0.00456 0.00042 -0.00609
Au1 -0.00096 0.00024 -0.00002
Au2 0.02328 0.01755 -0.01082
Au3 -0.00092 0.00217 -0.00221
Au4 -0.00104 -0.00077 -0.00022

Br8 moved by 0.01500 0.00001 0.00005
Mg1 -0.00041 0.00117 0.00056
Mg2 0.00009 -0.00102 0.00017
Mg3 -0.00067 -0.00051 -0.00022
Mg4 0.00057 0.00127 0.00003
Br1 0.00146 -0.00023 -0.00297
Br2 -0.00284 -0.00261 -0.00287
Br3 -0.00099 0.00028 0.00005
Br4 0.00011 0.00026 0.00156
Br5 0.00314 -0.00009 0.00072
Br6 0.00100 -0.00125 0.00075
Br7 0.00791 0.00370 -0.00040
Br8 -0.03417 0.03003 0.03368
Br9 -0.00012 -0.00071 -0.00020
Br10 0.00029 -0.00023 -0.00019
Br11 -0.00027 0.00045 0.00044
Br12 -0.00039 -0.00080 0.00026
Br13 0.00057 -0.00062 -0.00029
Br14 0.00033 0.00061 -0.00105
Br15 -0.00007 0.00005 0.00025
Br16 -0.00120 0.00078 0.00144
Rb1 0.00061 0.00170 0.00081
Rb2 -0.00038 0.00000 -0.00014
Rb3 0.00144 -0.00017 0.00029
Rb4 0.00023 0.00005 -0.00084
Au1 0.02638 -0.03048 -0.03189
Au2 -0.00200 -0.00176 0.00061
Au3 -0.00042 -0.00076 -0.00065
Au4 -0.00019 0.00091 0.00005

Br8 moved by -0.01500 -0.00001 -0.00005
Mg1 -0.00043 0.00132 0.00007
Mg2 -0.00039 -0.00025 -0.00043
Mg3 -0.00073 -0.00079 -0.00026
Mg4 0.00069 0.00118 0.00025
Br1 -0.00019 0.00043 -0.00043
Br2 0.00370 0.00265 0.00188
Br3 0.00149 0.00007 0.00180
Br4 0.00022 0.00020 0.00176
Br5 -0.00083 -0.00046 -0.00016
Br6 -0.00013 -0.00139 0.00070
Br7 -0.00852 -0.00366 -0.00017
Br8 0.03267 -0.02803 -0.03437
Br9 -0.00028 -0.00074 -0.00002
Br10 0.00067 -0.00006 0.00013
Br11 -0.00039 0.00043 0.00026
Br12 -0.00039 -0.00056 0.00042
Br13 0.00047 -0.00030 0.00004
Br14 0.00035 0.00049 -0.00107
Br15 -0.00008 0.00000 0.00033
Br16 -0.00106 0.00072 0.00114
Rb1 -0.00097 -0.00091 -0.00318
Rb2 -0.00019 0.00046 -0.00006
Rb3 0.00032 -0.00012 -0.00162
Rb4 -0.00011 -0.00087 0.00009
Au1 -0.02374 0.03039 0.03400
Au2 0.00008 0.00244 -0.00091
Au3 -0.00082 -0.00066 -0.00090
Au4 -0.00145 -0.00198 0.00067

Br8 moved by -0.00010 0.01500 0.00004
Mg1 -0.00034 0.00124 -0.00034
Mg2 -0.00051 -0.00052 -0.00146
Mg3 -0.00128 -0.00040 0.00091
Mg4 0.00063 0.00143 0.00006
Br1 -0.00048 0.00022 0.00038
Br2 -0.00217 0.00070 0.00460
Br3 -0.00037 0.00237 -0.00563
Br4 0.00000 0.00030 0.00086
Br5 0.00214 0.00206 0.00143
Br6 0.00114 0.00090 0.00050
Br7 0.00230 0.00384 -0.00118
Br8 0.03006 -0.08490 -0.06243
Br9 -0.00037 -0.00021 0.00054
Br10 0.00075 0.00064 0.00004
Br11 -0.00022 -0.00004 0.00031
Br12 -0.00061 -0.00115 0.00001
Br13 0.00074 0.00003 -0.00054
Br14 0.00012 0.00079 -0.00101
Br15 -0.00030 -0.00024 0.00044
Br16 -0.00069 0.00061 0.00233
Rb1 0.00074 0.00159 0.00127
Rb2 -0.00024 -0.00107 -0.00047
Rb3 0.00081 0.00116 -0.00021
Rb4 0.00107 0.00396 -0.00379
Au1 -0.02963 0.06582 0.06421
Au2 -0.00305 0.00211 -0.00074
Au3 -0.00045 -0.00163 -0.00113
Au4 0.00021 0.00042 0.00104

Br8 moved by 0.00010 -0.01500 -0.00004
Mg1 -0.00050 0.00125 0.00097
Mg2 0.00020 -0.00075 0.00121
Mg3 -0.00011 -0.00089 -0.00140
Mg4 0.00063 0.00103 0.00022
Br1 0.00173 0.00000 -0.00375
Br2 0.00290 -0.00067 -0.00546
Br3 0.00088 -0.00208 0.00767
Br4 0.00033 0.00016 0.00247
Br5 0.00014 -0.00261 -0.00087
Br6 -0.00027 -0.00355 0.00096
Br7 -0.00297 -0.00390 0.00061
Br8 -0.02918 0.08515 0.05906
Br9 -0.00003 -0.00126 -0.00076
Br10 0.00022 -0.00094 -0.00010
Br11 -0.00045 0.00092 0.00039
Br12 -0.00016 -0.00021 0.00067
Br13 0.00030 -0.00095 0.00030
Br14 0.00056 0.00031 -0.00112
Br15 0.00015 0.00029 0.00015
Br16 -0.00157 0.00090 0.00025
Rb1 -0.00117 -0.00085 -0.00375
Rb2 -0.00033 0.00154 0.00027
Rb3 0.00085 -0.00146 -0.00119
Rb4 -0.00090 -0.00465 0.00285
Au1 0.03027 -0.06408 -0.05932
Au2 0.00115 -0.00140 0.00042
Au3 -0.00079 0.00022 -0.00042
Au4 -0.00190 -0.00152 -0.00034

Br8 moved by -0.00040 -0.00405 0.01444
Mg1 -0.00067 0.00123 -0.00145
Mg2 -0.00003 -0.00064 -0.00174
Mg3 -0.00023 -0.00077 -0.00237
Mg4 0.00066 0.00131 -0.00116
Br1 -0.00060 0.00067 0.00066
Br2 -0.00238 0.00635 -0.00025
Br3 0.00079 -0.00436 0.00816
Br4 0.00013 0.00013 0.00181
Br5 0.00024 -0.00087 -0.00046
Br6 0.00056 -0.00141 0.00028
Br7 -0.00180 -0.00093 -0.00103
Br8 0.02591 -0.03534 -0.06703
Br9 -0.00023 -0.00044 0.00046
Br10 0.00069 -0.00032 0.00070
Br11 -0.00040 0.00042 0.00085
Br12 -0.00028 -0.00062 0.00103
Br13 0.00035 -0.00009 0.00083
Br14 0.00023 0.00043 -0.00020
Br15 -0.00002 -0.00004 0.00137
Br16 -0.00073 0.00072 0.00267
Rb1 0.00085 0.00191 0.00083
Rb2 -0.00030 0.00025 0.00049
Rb3 0.00200 -0.00025 0.00099
Rb4 -0.00076 -0.00365 0.00345
Au1 -0.02050 0.03846 0.05106
Au2 -0.00081 0.00065 -0.00035
Au3 -0.00069 -0.00052 -0.00062
Au4 -0.00198 -0.00230 0.00101

Br8 moved by 0.00040 0.00405 -0.01444
Mg1 -0.00017 0.00127 0.00208
Mg2 -0.00027 -0.00063 0.00150
Mg3 -0.00117 -0.00053 0.00190
Mg4 0.00059 0.00115 0.00144
Br1 0.00189 -0.00048 -0.00408
Br2 0.00315 -0.00623 -0.00076
Br3 -0.00028 0.00451 -0.00606
Br4 0.00021 0.00033 0.00153
Br5 0.00206 0.00036 0.00104
Br6 0.00030 -0.00123 0.00118
Br7 0.00104 0.00079 0.00048
Br8 -0.02615 0.03644 0.06637
Br9 -0.00018 -0.00103 -0.00069
Br10 0.00027 0.00002 -0.00076
Br11 -0.00027 0.00046 -0.00015
Br12 -0.00049 -0.00074 -0.00036
Br13 0.00069 -0.00082 -0.00109
Br14 0.00044 0.00067 -0.00193
Br15 -0.00013 0.00009 -0.00079
Br16 -0.00152 0.00079 -0.00008
Rb1 -0.00128 -0.00119 -0.00329
Rb2 -0.00027 0.00020 -0.00069
Rb3 -0.00026 -0.00004 -0.00234
Rb4 0.00096 0.00308 -0.00446
Au1 0.02216 -0.03752 -0.04882
Au2 -0.00108 0.00002 0.00005
Au3 -0.00055 -0.00091 -0.00095
Au4 0.00028 0.00119 -0.00030

Br9 moved by 0.01500 0.00001 0.00005
Mg1 0.00215 0.00003 -0.00123
Mg2 0.01765 -0.00803 -0.00988
Mg3 -0.00100 0.00036 -0.00030
Mg4 0.00761 0.00964 0.00132
Br1 0.00358 -0.00313 -0.00557
Br2 0.00137 -0.00075 -0.00391
Br3 0.00024 0.00012 0.00083
Br4 0.00016 0.00078 0.00124
Br5 0.00110 -0.00025 0.00028
Br6 0.00045 -0.00128 0.00067
Br7 -0.00053 -0.00013 -0.00044
Br8 -0.00035 0.00115 -0.00011
Br9 -0.06227 0.00197 0.01035
Br10 0.01135 0.00166 0.00048
Br11 -0.00002 -0.00398 -0.00104
Br12 -0.00024 -0.00064 0.00048
Br13 0.00026 -0.00123 0.00030
Br14 0.01478 -0.00171 -0.00054
Br15 -0.00003 0.00139 0.00083
Br16 0.00315 0.00348 0.00563
Rb1 0.00124 0.00100 0.00153
Rb2 -0.00037 0.00035 -0.00024
Rb3 0.00111 -0.00023 -0.00069
Rb4 -0.00005 -0.00003 -0.00042
Au1 0.00081 0.00038 0.00087
Au2 -0.00088 0.00038 -0.00012
Au3 -0.00054 -0.00079 -0.00071
Au4 -0.00075 -0.00050 0.00038

Br9 moved by -0.01500 -0.00001 -0.00005
Mg1 -0.00308 0.00270 0.00184
Mg2 -0.01664 0.00610 0.00878
Mg3 -0.00038 -0.00168 -0.00018
Mg4 -0.00648 -0.00764 -0.00106
Br1 -0.00233 0.00337 0.00226
Br2 -0.00054 0.00074 0.00284
Br3 0.00024 0.00021 0.00104
Br4 0.00018 -0.00027 0.00205
Br5 0.00121 -0.00026 0.00030
Br6 0.00041 -0.00136 0.00079
Br7 -0.00023 0.00002 -0.00013
Br8 -0.00052 0.00149 0.00003
Br9 0.06075 -0.00253 -0.00978
Br10 -0.01036 -0.00177 -0.00063
Br11 -0.00068 0.00486 0.00174
Br12 -0.00053 -0.00073 0.00020
Br13 0.00078 0.00028 -0.00051
Br14 -0.01405 0.00263 -0.00147
Br15 -0.00015 -0.00136 -0.00024
Br16 -0.00544 -0.00203 -0.00311
Rb1 -0.00162 -0.00018 -0.00384
Rb2 -0.00020 0.00009 0.00004
Rb3 0.00056 -0.00004 -0.00072
Rb4 0.00018 -0.00078 -0.00034
Au1 0.00152 -0.00099 0.00077
Au2 -0.00102 0.00031 -0.00019
Au3 -0.00070 -0.00063 -0.00084
Au4 -0.00089 -0.00055 0.00033

Br9 moved by -0.00010 0.01500 0.00004
Mg1 -0.00202 0.00573 0.00025
Mg2 -0.00686 0.00881 0.00337
Mg3 -0.00093 -0.00615 0.00116
Mg4 0.00816 0.01932 0.00155
Br1 -0.00306 0.00291 0.00313
Br2 0.00039 -0.00077 0.00054
Br3 0.00035 0.00069 0.00103
Br4 0.00038 0.00647 -0.00448
Br5 0.00113 -0.00039 0.00010
Br6 0.00036 -0.00155 0.00061
Br7 -0.00019 0.00009 -0.00042
Br8 -0.00042 0.00185 0.00042
Br9 0.00311 -0.07216 -0.00727
Br10 0.00053 0.00168 -0.00199
Br11 -0.00490 0.01400 0.00514
Br12 -0.00022 0.00150 0.00014
Br13 0.00146 0.00700 -0.00621
Br14 -0.00160 0.00189 -0.00311
Br15 0.00290 0.00756 0.00186
Br16 0.00246 0.00175 0.00524
Rb1 0.00023 0.00198 -0.00074
Rb2 -0.00014 0.00099 0.00051
Rb3 0.00078 -0.00092 -0.00131
Rb4 -0.00017 -0.00175 -0.00053
Au1 0.00108 -0.00063 0.00066
Au2 -0.00094 0.00037 -0.00009
Au3 -0.00084 0.00019 -0.00016
Au4 -0.00105 -0.00046 0.00060

Br9 moved by 0.00010 -0.01500 -0.00004
Mg1 0.00071 -0.00233 0.00043
Mg2 0.00684 -0.01010 -0.00381
Mg3 -0.00050 0.00488 -0.00163
Mg4 -0.00787 -0.01845 -0.00140
Br1 0.00425 -0.00268 -0.00641
Br2 0.00043 0.00077 -0.00155
Br3 0.00015 -0.00037 0.00083
Br4 -0.00007 -0.00615 0.00793
Br5 0.00117 -0.00012 0.00048
Br6 0.00050 -0.00110 0.00085
Br7 -0.00056 -0.00020 -0.00014
Br8 -0.00045 0.00080 -0.00049
Br9 -0.00237 0.07140 0.00727
Br10 0.00040 -0.00201 0.00191
Br11 0.00434 -0.01339 -0.00457
Br12 -0.00055 -0.00285 0.00054
Br13 -0.00042 -0.00779 0.00581
Br14 0.00227 -0.00074 0.00099
Br15 -0.00297 -0.00730 -0.00121
Br16 -0.00474 -0.00023 -0.00266
Rb1 -0.00063 -0.00117 -0.00163
Rb2 -0.00043 -0.00053 -0.00072
Rb3 0.00089 0.00063 -0.00009
Rb4 0.00029 0.00092 -0.00023
Au1 0.00125 0.00002 0.00098
Au2 -0.00096 0.00032 -0.00021
Au3 -0.00040 -0.00162 -0.00140
Au4 -0.00060 -0.00059 0.00011

Br9 moved by -0.00040 -0.00405 0.01444
Mg1 0.00087 -0.00213 0.00267
Mg2 -0.00885 0.00160 0.00767
Mg3 -0.00006 0.00002 0.00070
Mg4 -0.00171 -0.00192 0.00280
Br1 -0.00162 0.00275 0.00018
Br2 -0.00191 0.00184 0.00565
Br3 0.00017 0.00013 0.00120
Br4 -0.00013 -0.00599 0.00616
Br5 0.00124 -0.00021 0.00061
Br6 0.00031 -0.00155 0.00124
Br7 -0.00011 -0.00020 0.00034
Br8 -0.00053 0.00180 0.00059
Br9 0.01040 0.01177 -0.03178
Br10 -0.00109 -0.00241 0.00000
Br11 -0.00043 0.00136 -0.00044
Br12 -0.00056 -0.00123 -0.00015
Br13 0.00019 -0.00586 0.00321
Br14 0.00045 -0.00149 -0.00138
Br15 -0.00016 -0.00030 -0.00087
Br16 0.00172 0.00312 0.00285
Rb1 0.00231 0.00147 0.00318
Rb2 -0.00040 0.00035 -0.00086
Rb3 0.00082 -0.00019 -0.00114
Rb4 0.00024 -0.00017 -0.00068
Au1 0.00141 -0.00169 0.00026
Au2 -0.00103 0.00057 -0.00055
Au3 -0.00063 -0.00091 -0.00139
Au4 -0.00092 -0.00053 -0.00007

Br9 moved by 0.00040 0.00405 -0.01444
Mg1 -0.00168 0.00459 -0.00197
Mg2 0.00873 -0.00299 -0.00784
Mg3 -0.00134 -0.00132 -0.00117
Mg4 0.00301 0.00443 -0.00256
Br1 0.00284 -0.00250 -0.00352
Br2 0.00283 -0.00190 -0.00687
Br3 0.00032 0.00019 0.00068
Br4 0.00045 0.00628 -0.00276
Br5 0.00107 -0.00030 -0.00003
Br6 0.00055 -0.00108 0.00022
Br7 -0.00065 0.00009 -0.00090
Br8 -0.00034 0.00083 -0.00066
Br9 -0.01119 -0.01320 0.03136
Br10 0.00209 0.00212 -0.00005
Br11 -0.00025 -0.00044 0.00116
Br12 -0.00021 -0.00013 0.00082
Br13 0.00085 0.00508 -0.00353
Br14 0.00023 0.00258 -0.00076
Br15 0.00000 0.00034 0.00144
Br16 -0.00400 -0.00164 -0.00025
Rb1 -0.00259 -0.00058 -0.00537
Rb2 -0.00018 0.00009 0.00065
Rb3 0.00085 -0.00009 -0.00027
Rb4 -0.00011 -0.00064 -0.00007
Au1 0.00092 0.00111 0.00137
Au2 -0.00087 0.00012 0.00024
Au3 -0.00062 -0.00052 -0.00015
Au4 -0.00072 -0.00052 0.00077

Br10 moved by 0.01500 0.00001 0.00005
Mg1 0.01279 0.00706 0.00896
Mg2 0.00405 0.00367 0.00143
Mg3 0.00566 -0.00698 0.00009
Mg4 -0.00007 -0.00024 -0.00023
Br1 0.00138 0.00057 0.00261
Br2 0.00280 0.00375 0.00486
Br3 0.00002 -0.00066 0.00162
Br4 0.00022 0.00027 0.00178
Br5 0.00121 -0.00033 0.00025
Br6 0.00037 -0.00144 0.00076
Br7 -0.00008 -0.00006 -0.00001
Br8 -0.00063 0.00158 0.00025
Br9 0.01065 -0.00069 -0.00139
Br10 -0.05760 -0.00826 -0.01228
Br11 -0.00025 0.00064 0.00028
Br12 0.00036 0.00514 0.00120
Br13 0.01441 0.00228 -0.00112
Br14 0.00009 0.00092 -0.00105
Br15 0.00446 -0.00366 -0.00409
Br16 -0.00099 -0.00175 0.00007
Rb1 -0.00017 0.00033 -0.00087
Rb2 0.00067 0.00018 -0.00174
Rb3 0.00079 -0.00036 -0.00058
Rb4 0.00036 -0.00056 -0.00059
Au1 0.00214 -0.00069 0.00052
Au2 -0.00099 0.00037 -0.00027
Au3 -0.00064 -0.00062 -0.00075
Au4 -0.00101 -0.00047 0.00026

Br10 moved by -0.01500 -0.00001 -0.00005
Mg1 -0.01256 -0.00398 -0.00760
Mg2 -0.00442 -0.00523 -0.00168
Mg3 -0.00719 0.00610 -0.00062
Mg4 0.00134 0.00272 0.00052
Br1 -0.00015 -0.00036 -0.00596
Br2 -0.00196 -0.00382 -0.00600
Br3 0.00049 0.00095 0.00030
Br4 0.00011 0.00019 0.00155
Br5 0.00110 -0.00018 0.00032
Br6 0.00049 -0.00120 0.00070
Br7 -0.00067 -0.00005 -0.00056
Br8 -0.00024 0.00105 -0.00033
Br9 -0.01108 -0.00095 0.00125
Br10 0.05774 0.00721 0.01159
Br11 -0.00042 0.00024 0.00042
Br12 -0.00117 -0.00650 -0.00053
Br13 -0.01329 -0.00301 0.00073
Br14 0.00057 0.00022 -0.00111
Br15 -0.00464 0.00378 0.00474
Br16 -0.00131 0.00327 0.00252
Rb1 -0.00023 0.00046 -0.00151
Rb2 -0.00123 0.00026 0.00150
Rb3 0.00089 0.00008 -0.00083
Rb4 -0.00023 -0.00025 -0.00017
Au1 0.00018 0.00009 0.00112
Au2 -0.00091 0.00031 -0.00004
Au3 -0.00060 -0.00080 -0.00081
Au4 -0.00064 -0.00058 0.00044

Br10 moved by -0.00010 0.01500 0.00004
Mg1 0.00510 0.00977 0.00327
Mg2 0.00390 0.01049 -0.00099
Mg3 -0.00708 0.01403 -0.00085
Mg4 0.00073 -0.00498 0.00088
Br1 0.00084 -0.00127 0.00000
Br2 0.00337 0.00271 0.00481
Br3 -0.00028 0.00450 -0.00644
Br4 0.00014 0.00091 0.00216
Br5 0.00100 -0.00055 0.00012
Br6 0.00054 -0.00170 0.00054
Br7 -0.00012 -0.00003 0.00018
Br8 -0.00052 0.00211 0.00000
Br9 0.00143 0.00115 -0.00187
Br10 -0.00626 -0.07960 -0.00484
Br11 -0.00037 0.00270 0.00034
Br12 0.00579 0.01724 0.00421
Br13 0.00247 0.00069 -0.00225
Br14 -0.00100 0.00864 -0.00653
Br15 -0.00471 0.00231 0.00493
Br16 -0.00528 0.01117 0.00477
Rb1 -0.00041 0.00132 -0.00056
Rb2 -0.00040 0.00179 0.00000
Rb3 0.00084 -0.00135 -0.00086
Rb4 0.00007 -0.00126 -0.00107
Au1 0.00188 -0.00099 0.00016
Au2 -0.00094 0.00044 -0.00032
Au3 -0.00045 -0.00054 -0.00084
Au4 -0.00027 0.00030 0.00103

Br10 moved by 0.00010 -0.01500 -0.00004
Mg1 -0.00568 -0.00722 -0.00249
Mg2 -0.00489 -0.01314 0.00068
Mg3 0.00487 -0.01396 0.00027
Mg4 0.00050 0.00739 -0.00061
Br1 0.00039 0.00146 -0.00343
Br2 -0.00257 -0.00274 -0.00595
Br3 0.00075 -0.00412 0.00818
Br4 0.00020 -0.00044 0.00117
Br5 0.00130 0.00004 0.00045
Br6 0.00032 -0.00094 0.00092
Br7 -0.00064 -0.00008 -0.00075
Br8 -0.00035 0.00053 -0.00008
Br9 -0.00187 -0.00257 0.00168
Br10 0.00839 0.07926 0.00483
Br11 -0.00029 -0.00184 0.00036
Br12 -0.00639 -0.01816 -0.00340
Br13 -0.00143 -0.00165 0.00202
Br14 0.00167 -0.00768 0.00455
Br15 0.00450 -0.00226 -0.00431
Br16 0.00314 -0.00995 -0.00230
Rb1 0.00001 -0.00053 -0.00181
Rb2 -0.00018 -0.00135 -0.00021
Rb3 0.00083 0.00109 -0.00054
Rb4 0.00006 0.00046 0.00031
Au1 0.00045 0.00039 0.00148
Au2 -0.00095 0.00025 0.00001
Au3 -0.00079 -0.00089 -0.00072
Au4 -0.00136 -0.00134 -0.00033

Br10 moved by -0.00040 -0.00405 0.01444
Mg1 0.00601 0.00221 0.00685
Mg2 -0.00148 -0.00498 0.00213
Mg3 0.00198 -0.00423 0.00288
Mg4 0.00009 0.00282 0.00111
Br1 0.00318 0.00136 0.00488
Br2 0.00284 0.00300 0.00249
Br3 0.00098 -0.00588 0.00791
Br4 0.00033 0.00007 0.00206
Br5 0.00134 -0.00003 0.00076
Br6 0.00042 -0.00124 0.00124
Br7 -0.00034 0.00005 0.00020
Br8 -0.00056 0.00116 0.00068
Br9 -0.00041 -0.00311 -0.00009
Br10 -0.00741 0.01681 -0.03257
Br11 -0.00023 -0.00030 -0.00019
Br12 -0.00118 -0.00202 -0.00129
Br13 -0.00043 -0.00251 -0.00012
Br14 0.00105 -0.00557 0.00217
Br15 -0.00291 0.00298 0.00121
Br16 -0.00105 0.00093 -0.00007
Rb1 0.00017 0.00061 -0.00255
Rb2 -0.00185 0.00016 0.00365
Rb3 0.00093 0.00021 -0.00080
Rb4 0.00013 -0.00053 -0.00089
Au1 0.00164 -0.00048 0.00051
Au2 -0.00100 0.00042 -0.00031
Au3 -0.00071 -0.00078 -0.00139
Au4 -0.00154 -0.00110 -0.00048

Br10 moved by 0.00040 0.00405 -0.01444
Mg1 -0.00674 0.00036 -0.00631
Mg2 0.00121 0.00375 -0.00248
Mg3 -0.00340 0.00298 -0.00330
Mg4 0.00117 -0.00036 -0.00083
Br1 -0.00185 -0.00112 -0.00811
Br2 -0.00205 -0.00308 -0.00359
Br3 -0.00051 0.00641 -0.00622
Br4 0.00000 0.00039 0.00126
Br5 0.00097 -0.00048 -0.00019
Br6 0.00044 -0.00139 0.00022
Br7 -0.00041 -0.00016 -0.00077
Br8 -0.00031 0.00148 -0.00077
Br9 0.00002 0.00165 -0.00015
Br10 0.00814 -0.01727 0.03291
Br11 -0.00044 0.00117 0.00089
Br12 0.00039 0.00060 0.00197
Br13 0.00149 0.00161 -0.00011
Br14 -0.00037 0.00653 -0.00422
Br15 0.00274 -0.00291 -0.00064
Br16 -0.00122 0.00060 0.00268
Rb1 -0.00057 0.00019 0.00017
Rb2 0.00140 0.00024 -0.00411
Rb3 0.00074 -0.00049 -0.00061
Rb4 -0.00001 -0.00027 0.00014
Au1 0.00068 -0.00012 0.00113
Au2 -0.00090 0.00027 0.00001
Au3 -0.00053 -0.00064 -0.00017
Au4 -0.00010 0.00006 0.00119

Br11 moved by 0.01500 0.00001 0.00005
Mg1 -0.00086 0.00254 0.00036
Mg2 0.00652 0.00678 0.00159
Mg3 0.00223 -0.00212 -0.00139
Mg4 0.00749 -0.00160 -0.00411
Br1 0.00074 0.00005 -0.00179
Br2 0.00036 0.00054 -0.00085
Br3 0.00181 -0.00196 -0.00153
Br4 0.00084 -0.00060 -0.00172
Br5 0.00116 -0.00038 0.00021
Br6 0.00037 -0.00145 0.00062
Br7 -0.00035 -0.00001 -0.00045
Br8 -0.00037 0.00143 -0.00007
Br9 0.00015 -0.00532 -0.00148
Br10 0.00057 -0.00018 0.00007
Br11 -0.05036 -0.00084 0.00277
Br12 0.01044 0.00032 0.00164
Br13 0.00062 0.00162 0.00051
Br14 0.00379 0.00264 0.00244
Br15 -0.00026 -0.00064 0.00068
Br16 0.01381 -0.00083 0.00125
Rb1 0.00004 0.00035 -0.00110
Rb2 -0.00035 0.00046 -0.00014
Rb3 0.00258 -0.00003 0.00220
Rb4 -0.00003 -0.00034 -0.00048
Au1 0.00130 -0.00033 0.00087
Au2 -0.00092 0.00036 -0.00016
Au3 -0.00085 -0.00007 -0.00067
Au4 -0.00047 -0.00038 0.00070

Br11 moved by -0.01500 -0.00001 -0.00005
Mg1 0.00000 -0.00002 0.00027
Mg2 -0.00671 -0.00764 -0.00181
Mg3 -0.00356 0.00059 0.00094
Mg4 -0.00705 0.00448 0.00495
Br1 0.00051 0.00015 -0.00156
Br2 0.00047 -0.00060 -0.00018
Br3 -0.00131 0.00226 0.00338
Br4 -0.00049 0.00106 0.00505
Br5 0.00114 -0.00013 0.00036
Br6 0.00049 -0.00119 0.00084
Br7 -0.00040 -0.00010 -0.00012
Br8 -0.00050 0.00121 0.00000
Br9 -0.00052 0.00386 0.00126
Br10 0.00040 -0.00010 -0.00013
Br11 0.05033 0.00106 -0.00263
Br12 -0.01122 -0.00186 -0.00087
Br13 0.00046 -0.00252 -0.00076
Br14 -0.00310 -0.00150 -0.00451
Br15 0.00011 0.00072 -0.00013
Br16 -0.01611 0.00254 0.00122
Rb1 -0.00043 0.00044 -0.00128
Rb2 -0.00022 -0.00002 -0.00006
Rb3 -0.00094 -0.00025 -0.00370
Rb4 0.00015 -0.00047 -0.00028
Au1 0.00103 -0.00027 0.00077
Au2 -0.00098 0.00032 -0.00015
Au3 -0.00039 -0.00135 -0.00089
Au4 -0.00117 -0.00067 0.00001

Br11 moved by -0.00010 0.01500 0.00004
Mg1 -0.00061 -0.00430 0.00163
Mg2 0.00644 0.01562 0.00216
Mg3 -0.00186 0.00387 -0.00093
Mg4 -0.00175 0.00898 0.00142
Br1 0.00049 0.00124 -0.00148
Br2 0.00092 0.00684 -0.00720
Br3 -0.00169 0.00230 0.00413
Br4 0.00004 -0.00041 0.00284
Br5 0.00121 0.00001 0.00059
Br6 0.00043 -0.00094 0.00094
Br7 -0.00064 -0.00021 -0.00040
Br8 -0.00042 0.00084 -0.00019
Br9 -0.00471 0.01310 0.00461
Br10 0.00068 0.00212 -0.00015
Br11 -0.00143 -0.06858 -0.00204
Br12 -0.00143 0.00087 -0.00175
Br13 0.00462 0.00941 0.00188
Br14 0.00332 0.00120 0.00231
Br15 0.00054 0.00687 -0.00562
Br16 -0.00277 0.00234 -0.00077
Rb1 -0.00019 -0.00048 -0.00165
Rb2 -0.00044 -0.00107 -0.00022
Rb3 0.00088 0.00127 -0.00052
Rb4 0.00027 0.00024 0.00026
Au1 0.00086 0.00044 0.00162
Au2 -0.00095 0.00028 0.00007
Au3 -0.00070 -0.00099 -0.00087
Au4 -0.00114 -0.00088 -0.00067

Br11 moved by 0.00010 -0.01500 -0.00004
Mg1 -0.00021 0.00677 -0.00101
Mg2 -0.00589 -0.01544 -0.00219
Mg3 0.00095 -0.00622 0.00049
Mg4 0.00280 -0.00646 -0.00098
Br1 0.00075 -0.00103 -0.00187
Br2 -0.00005 -0.00672 0.00599
Br3 0.00222 -0.00200 -0.00231
Br4 0.00031 0.00085 0.00042
Br5 0.00109 -0.00053 -0.00001
Br6 0.00043 -0.00170 0.00052
Br7 -0.00012 0.00010 -0.00017
Br8 -0.00045 0.00180 0.00012
Br9 0.00419 -0.01429 -0.00470
Br10 0.00028 -0.00242 0.00009
Br11 -0.00030 0.06903 0.00235
Br12 0.00069 -0.00219 0.00245
Br13 -0.00369 -0.01060 -0.00221
Br14 -0.00263 -0.00011 -0.00442
Br15 -0.00069 -0.00693 0.00634
Br16 0.00051 -0.00088 0.00336
Rb1 -0.00021 0.00128 -0.00074
Rb2 -0.00012 0.00153 0.00002
Rb3 0.00080 -0.00156 -0.00088
Rb4 -0.00015 -0.00106 -0.00101
Au1 0.00146 -0.00104 0.00002
Au2 -0.00095 0.00040 -0.00038
Au3 -0.00054 -0.00042 -0.00069
Au4 -0.00050 -0.00017 0.00139

Br11 moved by -0.00040 -0.00405 0.01444
Mg1 0.00032 0.00205 0.00129
Mg2 -0.00161 -0.00238 0.00290
Mg3 0.00105 -0.00531 0.00314
Mg4 -0.00422 0.00181 0.00677
Br1 0.00039 -0.00006 -0.00139
Br2 -0.00015 -0.00631 0.00401
Br3 -0.00075 0.00160 0.00200
Br4 -0.00166 0.00225 0.00837
Br5 0.00120 0.00003 0.00066
Br6 0.00039 -0.00144 0.00119
Br7 -0.00036 -0.00050 0.00045
Br8 -0.00035 0.00140 0.00049
Br9 -0.00034 0.00034 -0.00087
Br10 0.00036 -0.00077 -0.00054
Br11 0.00415 0.01706 -0.03096
Br12 -0.00146 -0.00291 0.00039
Br13 0.00047 -0.00068 -0.00158
Br14 0.00274 0.00251 0.00034
Br15 -0.00034 -0.00568 0.00399
Br16 -0.00153 -0.00124 0.00067
Rb1 -0.00025 0.00047 -0.00173
Rb2 -0.00020 0.00057 -0.00030
Rb3 0.00358 0.00008 0.00380
Rb4 0.00002 -0.00031 -0.00119
Au1 0.00119 -0.00061 0.00016
Au2 -0.00084 0.00063 -0.00051
Au3 -0.00072 -0.00195 -0.00149
Au4 -0.00105 -0.00064 -0.00009

Br11 moved by 0.00040 0.00405 -0.01444
Mg1 -0.00116 0.00045 -0.00067
Mg2 0.00127 0.00104 -0.00316
Mg3 -0.00246 0.00398 -0.00372
Mg4 0.00528 0.00075 -0.00651
Br1 0.00086 0.00026 -0.00198
Br2 0.00101 0.00647 -0.00516
Br3 0.00126 -0.00129 -0.00014
Br4 0.00192 -0.00173 -0.00489
Br5 0.00110 -0.00053 -0.00009
Br6 0.00047 -0.00120 0.00027
Br7 -0.00040 0.00038 -0.00102
Br8 -0.00052 0.00124 -0.00057
Br9 -0.00004 -0.00185 0.00063
Br10 0.00061 0.00048 0.00049
Br11 -0.00439 -0.01616 0.03183
Br12 0.00066 0.00155 0.00028
Br13 0.00058 -0.00022 0.00134
Br14 -0.00204 -0.00139 -0.00246
Br15 0.00019 0.00558 -0.00332
Br16 -0.00072 0.00276 0.00196
Rb1 -0.00015 0.00033 -0.00065
Rb2 -0.00037 -0.00012 0.00009
Rb3 -0.00207 -0.00041 -0.00544
Rb4 0.00011 -0.00050 0.00044
Au1 0.00115 0.00001 0.00147
Au2 -0.00106 0.00005 0.00020
Au3 -0.00052 0.00050 -0.00006
Au4 -0.00059 -0.00041 0.00080

Br12 moved by 0.01500 0.00001 0.00005
Mg1 0.00482 -0.00451 0.00154
Mg2 -0.00075 -0.00202 -0.00035
Mg3 0.01401 0.00581 0.00702
Mg4 0.00390 0.00425 0.00222
Br1 0.00094 -0.00055 -0.00133
Br2 0.00049 0.00003 -0.00031
Br3 0.00162 0.00111 0.00438
Br4 0.00241 0.00394 0.00689
Br5 0.00109 -0.00002 0.00051
Br6 0.00056 -0.00112 0.00101
Br7 -0.00048 -0.00021 -0.00011
Br8 -0.00044 0.00110 0.00001
Br9 -0.00006 -0.00056 -0.00024
Br10 0.00126 0.00597 0.00088
Br11 0.01051 -0.00047 -0.00078
Br12 -0.05934 -0.00813 -0.00913
Br13 0.00611 -0.00489 -0.00553
Br14 0.00029 -0.00146 -0.00220
Br15 0.01382 0.00275 -0.00083
Br16 -0.00143 0.00116 0.00127
Rb1 -0.00021 0.00017 -0.00102
Rb2 0.00000 0.00014 -0.00028
Rb3 0.00087 -0.00016 -0.00060
Rb4 0.00106 -0.00038 -0.00266
Au1 0.00113 -0.00028 0.00083
Au2 -0.00097 0.00035 -0.00018
Au3 0.00043 -0.00121 -0.00128
Au4 -0.00165 -0.00081 0.00025

Br12 moved by -0.01500 -0.00001 -0.00005
Mg1 -0.00556 0.00665 -0.00085
Mg2 0.00044 0.00073 0.00008
Mg3 -0.01667 -0.00780 -0.00822
Mg4 -0.00256 -0.00153 -0.00194
Br1 0.00029 0.00078 -0.00205
Br2 0.00035 -0.00004 -0.00076
Br3 -0.00111 -0.00078 -0.00252
Br4 -0.00207 -0.00342 -0.00349
Br5 0.00121 -0.00049 0.00006
Br6 0.00031 -0.00152 0.00045
Br7 -0.00028 0.00009 -0.00045
Br8 -0.00043 0.00154 -0.00009
Br9 -0.00035 -0.00090 0.00002
Br10 -0.00026 -0.00626 -0.00094
Br11 -0.01117 0.00152 0.00139
Br12 0.05959 0.00764 0.01042
Br13 -0.00502 0.00388 0.00518
Br14 0.00042 0.00254 0.00007
Br15 -0.01405 -0.00288 0.00155
Br16 -0.00082 0.00030 0.00136
Rb1 -0.00019 0.00063 -0.00137
Rb2 -0.00057 0.00031 0.00007
Rb3 0.00081 -0.00011 -0.00080
Rb4 -0.00093 -0.00043 0.00192
Au1 0.00120 -0.00032 0.00081
Au2 -0.00093 0.00033 -0.00012
Au3 -0.00165 -0.00022 -0.00028
Au4 0.00000 -0.00024 0.00046

Br12 moved by -0.00010 0.01500 0.00004
Mg1 -0.00436 0.01323 -0.00170
Mg2 0.00001 -0.00662 0.00059
Mg3 0.00555 0.00811 0.00204
Mg4 0.00430 0.01159 -0.00019
Br1 0.00049 0.00441 -0.00661
Br2 0.00032 0.00070 -0.00003
Br3 0.00062 0.00010 0.00273
Br4 0.00280 0.00290 0.00650
Br5 0.00102 -0.00001 0.00047
Br6 0.00051 -0.00109 0.00108
Br7 -0.00044 -0.00018 -0.00017
Br8 -0.00056 0.00085 -0.00011
Br9 -0.00016 0.00145 -0.00007
Br10 0.00620 0.01734 0.00368
Br11 0.00072 0.00196 -0.00151
Br12 -0.00833 -0.07596 -0.00568
Br13 -0.00498 0.00202 0.00539
Br14 -0.00378 0.01054 0.00237
Br15 0.00229 0.00098 -0.00173
Br16 -0.00229 0.00975 -0.00480
Rb1 -0.00010 -0.00082 -0.00111
Rb2 -0.00028 -0.00072 -0.00069
Rb3 0.00066 0.00062 0.00012
Rb4 0.00006 0.00105 -0.00002
Au1 0.00141 -0.00017 0.00092
Au2 -0.00093 0.00033 -0.00017
Au3 0.00014 -0.00152 -0.00127
Au4 -0.00089 -0.00080 -0.00005

Br12 moved by 0.00010 -0.01500 -0.00004
Mg1 0.00423 -0.01203 0.00252
Mg2 -0.00028 0.00539 -0.00084
Mg3 -0.00725 -0.00947 -0.00268
Mg4 -0.00242 -0.00791 0.00057
Br1 0.00078 -0.00424 0.00332
Br2 0.00051 -0.00072 -0.00105
Br3 -0.00010 0.00025 -0.00081
Br4 -0.00243 -0.00242 -0.00311
Br5 0.00129 -0.00050 0.00011
Br6 0.00036 -0.00155 0.00039
Br7 -0.00032 0.00006 -0.00040
Br8 -0.00031 0.00179 0.00003
Br9 -0.00025 -0.00290 -0.00016
Br10 -0.00540 -0.01806 -0.00386
Br11 -0.00134 -0.00112 0.00219
Br12 0.00657 0.07471 0.00632
Br13 0.00610 -0.00293 -0.00569
Br14 0.00435 -0.00919 -0.00437
Br15 -0.00245 -0.00088 0.00230
Br16 0.00004 -0.00807 0.00723
Rb1 -0.00030 0.00160 -0.00128
Rb2 -0.00029 0.00115 0.00049
Rb3 0.00101 -0.00088 -0.00153
Rb4 0.00007 -0.00185 -0.00074
Au1 0.00092 -0.00042 0.00072
Au2 -0.00096 0.00036 -0.00013
Au3 -0.00138 0.00009 -0.00029
Au4 -0.00076 -0.00025 0.00075

Br12 moved by -0.00040 -0.00405 0.01444
Mg1 0.00208 -0.00224 0.00426
Mg2 -0.00073 0.00093 0.00097
Mg3 0.00459 -0.00025 0.00526
Mg4 -0.00014 -0.00228 0.00259
Br1 0.00102 -0.00482 0.00246
Br2 0.00051 -0.00015 -0.00018
Br3 0.00321 0.00167 0.00607
Br4 0.00224 0.00283 0.00453
Br5 0.00142 0.00001 0.00090
Br6 0.00035 -0.00091 0.00133
Br7 -0.00027 -0.00010 0.00012
Br8 -0.00048 0.00113 0.00059
Br9 -0.00008 -0.00151 -0.00066
Br10 -0.00027 -0.00140 -0.00165
Br11 0.00028 -0.00196 0.00041
Br12 -0.00593 0.01420 -0.03123
Br13 -0.00299 0.00291 0.00100
Br14 0.00036 0.00085 -0.00236
Br15 -0.00130 -0.00207 0.00025
Br16 -0.00050 -0.00591 0.00475
Rb1 -0.00015 0.00092 -0.00152
Rb2 -0.00024 0.00021 -0.00050
Rb3 0.00115 0.00001 -0.00187
Rb4 -0.00197 -0.00036 0.00618
Au1 0.00110 -0.00048 0.00031
Au2 -0.00108 0.00039 -0.00027
Au3 -0.00009 -0.00090 -0.00144
Au4 -0.00210 -0.00072 -0.00035

Br12 moved by 0.00040 0.00405 -0.01444
Mg1 -0.00286 0.00463 -0.00370
Mg2 0.00043 -0.00221 -0.00124
Mg3 -0.00602 -0.00108 -0.00563
Mg4 0.00137 0.00469 -0.00225
Br1 0.00025 0.00492 -0.00574
Br2 0.00033 0.00013 -0.00088
Br3 -0.00279 -0.00138 -0.00431
Br4 -0.00187 -0.00232 -0.00118
Br5 0.00088 -0.00051 -0.00032
Br6 0.00051 -0.00173 0.00013
Br7 -0.00049 -0.00001 -0.00069
Br8 -0.00039 0.00151 -0.00066
Br9 -0.00032 0.00006 0.00043
Br10 0.00124 0.00116 0.00159
Br11 -0.00097 0.00285 0.00030
Br12 0.00528 -0.01546 0.03145
Br13 0.00406 -0.00386 -0.00122
Br14 0.00032 0.00021 0.00022
Br15 0.00114 0.00210 0.00032
Br16 -0.00176 0.00759 -0.00223
Rb1 -0.00025 -0.00013 -0.00086
Rb2 -0.00033 0.00023 0.00029
Rb3 0.00052 -0.00029 0.00046
Rb4 0.00195 -0.00040 -0.00652
Au1 0.00124 -0.00012 0.00133
Au2 -0.00082 0.00030 -0.00004
Au3 -0.00114 -0.00052 -0.00012
Au4 0.00047 -0.00034 0.00105

Br13 moved by 0.01500 0.00001 0.00005
Mg1 0.00391 0.00218 -0.00350
Mg2 -0.00067 -0.00220 -0.00048
Mg3 0.02595 0.01177 0.01313
Mg4 0.00182 0.00161 -0.00011
Br1 0.00055 0.00014 -0.00200
Br2 0.00133 -0.00147 -0.00149
Br3 0.01223 0.00328 -0.00256
Br4 0.00009 0.00027 0.00159
Br5 0.00102 -0.00019 0.00003
Br6 0.00060 -0.00155 0.00079
Br7 -0.00053 0.00003 -0.00011
Br8 -0.00039 0.00154 -0.00015
Br9 -0.00047 0.00022 -0.00020
Br10 0.01429 0.00180 -0.00001
Br11 -0.00027 0.00460 0.00146
Br12 0.00515 -0.00610 -0.00465
Br13 -0.06639 -0.01963 -0.00837
Br14 0.00048 0.00027 -0.00117
Br15 0.00024 0.00053 0.00676
Br16 -0.00114 0.00082 0.00129
Rb1 -0.00028 0.00073 -0.00106
Rb2 0.00262 0.00386 0.00312
Rb3 0.00100 -0.00025 -0.00075
Rb4 -0.00019 -0.00063 -0.00016
Au1 0.00103 -0.00058 0.00097
Au2 -0.00091 0.00038 -0.00014
Au3 -0.00063 -0.00066 -0.00078
Au4 -0.00045 -0.00075 -0.00146

Br13 moved by -0.01500 -0.00001 -0.00005
Mg1 -0.00479 0.00025 0.00437
Mg2 0.00039 0.00095 0.00023
Mg3 -0.02555 -0.01208 -0.01255
Mg4 -0.00057 0.00084 0.00038
Br1 0.00071 0.00007 -0.00136
Br2 -0.00049 0.00143 0.00043
Br3 -0.01159 -0.00285 0.00425
Br4 0.00024 0.00020 0.00173
Br5 0.00128 -0.00033 0.00054
Br6 0.00026 -0.00109 0.00066
Br7 -0.00022 -0.00014 -0.00046
Br8 -0.00048 0.00110 0.00008
Br9 0.00006 -0.00163 -0.00004
Br10 -0.01341 -0.00226 0.00009
Br11 -0.00042 -0.00373 -0.00076
Br12 -0.00598 0.00484 0.00543
Br13 0.06583 0.01784 0.00697
Br14 0.00019 0.00083 -0.00095
Br15 -0.00045 -0.00049 -0.00621
Br16 -0.00112 0.00069 0.00130
Rb1 -0.00012 0.00006 -0.00131
Rb2 -0.00327 -0.00353 -0.00346
Rb3 0.00067 -0.00003 -0.00066
Rb4 0.00032 -0.00018 -0.00059
Au1 0.00129 -0.00002 0.00066
Au2 -0.00099 0.00031 -0.00017
Au3 -0.00061 -0.00076 -0.00078
Au4 -0.00120 -0.00027 0.00215

Br13 moved by -0.00010 0.01500 0.00004
Mg1 0.00088 0.00505 0.00015
Mg2 -0.00041 -0.00437 -0.00050
Mg3 0.01078 0.00767 0.00541
Mg4 0.00081 -0.00123 -0.00088
Br1 0.00061 -0.00015 -0.00201
Br2 -0.00154 0.00417 0.00220
Br3 0.00373 0.00050 -0.00140
Br4 0.00023 0.00070 0.00154
Br5 0.00100 -0.00045 -0.00015
Br6 0.00060 -0.00166 0.00075
Br7 -0.00031 0.00009 -0.00018
Br8 -0.00059 0.00180 0.00047
Br9 -0.00094 0.00659 -0.00367
Br10 0.00302 0.00104 -0.00176
Br11 0.00176 0.01055 0.00301
Br12 -0.00488 0.00180 0.00449
Br13 -0.01783 -0.03567 -0.01067
Br14 0.00045 0.00119 -0.00088
Br15 0.00039 -0.00178 0.00332
Br16 -0.00127 0.00126 0.00109
Rb1 -0.00016 0.00059 -0.00082
Rb2 0.00347 0.00380 0.00332
Rb3 0.00084 0.00013 -0.00055
Rb4 -0.00001 -0.00046 -0.00072
Au1 0.00146 -0.00056 -0.00054
Au2 -0.00092 0.00041 -0.00029
Au3 -0.00066 -0.00061 -0.00074
Au4 -0.00054 -0.00040 0.00002

Br13 moved by 0.00010 -0.01500 -0.00004
Mg1 -0.00174 -0.00253 0.00045
Mg2 0.00009 0.00307 0.00024
Mg3 -0.01190 -0.00902 -0.00579
Mg4 0.00046 0.00370 0.00115
Br1 0.00064 0.00037 -0.00135
Br2 0.00246 -0.00432 -0.00336
Br3 -0.00322 -0.00019 0.00328
Br4 0.00010 -0.00024 0.00178
Br5 0.00131 -0.00006 0.00072
Br6 0.00026 -0.00097 0.00070
Br7 -0.00045 -0.00020 -0.00039
Br8 -0.00027 0.00083 -0.00056
Br9 0.00054 -0.00816 0.00357
Br10 -0.00209 -0.00130 0.00172
Br11 -0.00235 -0.00943 -0.00223
Br12 0.00403 -0.00317 -0.00375
Br13 0.01868 0.03484 0.01041
Br14 0.00023 -0.00009 -0.00125
Br15 -0.00058 0.00179 -0.00282
Br16 -0.00098 0.00025 0.00152
Rb1 -0.00024 0.00020 -0.00155
Rb2 -0.00416 -0.00342 -0.00365
Rb3 0.00082 -0.00034 -0.00091
Rb4 0.00014 -0.00035 -0.00002
Au1 0.00087 -0.00003 0.00221
Au2 -0.00098 0.00028 -0.00002
Au3 -0.00058 -0.00082 -0.00081
Au4 -0.00111 -0.00066 0.00069

Br13 moved by -0.00040 -0.00405 0.01444
Mg1 -0.00537 -0.00198 0.02019
Mg2 -0.00087 0.00108 0.00207
Mg3 0.00892 0.00233 0.01176
Mg4 0.00078 0.00197 0.00113
Br1 0.00011 -0.00052 0.00001
Br2 -0.00020 0.00111 -0.00094
Br3 -0.00624 -0.00248 0.00200
Br4 0.00033 0.00001 0.00296
Br5 0.00214 0.00031 0.00292
Br6 0.00033 -0.00067 0.00149
Br7 -0.00046 -0.00017 0.00022
Br8 -0.00056 0.00078 0.00067
Br9 0.00040 -0.00861 0.00266
Br10 -0.00149 -0.00257 -0.00017
Br11 -0.00028 -0.00044 -0.00128
Br12 -0.00452 0.00410 0.00181
Br13 0.00043 -0.00032 -0.05864
Br14 0.00033 0.00055 -0.00105
Br15 0.00653 0.00378 0.01510
Br16 -0.00118 0.00066 -0.00011
Rb1 -0.00029 0.00135 -0.00312
Rb2 0.00219 0.00196 0.00264
Rb3 0.00081 0.00100 -0.00046
Rb4 -0.00038 -0.00109 -0.00191
Au1 0.00112 -0.00014 0.00060
Au2 -0.00112 0.00025 -0.00027
Au3 -0.00044 -0.00158 -0.00206
Au4 -0.00103 -0.00066 0.00177

Br13 moved by 0.00040 0.00405 -0.01444
Mg1 0.00370 0.00418 -0.01780
Mg2 0.00058 -0.00236 -0.00233
Mg3 -0.01017 -0.00350 -0.01231
Mg4 0.00048 0.00050 -0.00084
Br1 0.00114 0.00073 -0.00339
Br2 0.00103 -0.00112 -0.00008
Br3 0.00684 0.00286 -0.00005
Br4 0.00000 0.00045 0.00035
Br5 0.00013 -0.00083 -0.00242
Br6 0.00053 -0.00198 -0.00003
Br7 -0.00030 0.00006 -0.00079
Br8 -0.00031 0.00187 -0.00074
Br9 -0.00079 0.00701 -0.00282
Br10 0.00245 0.00230 0.00009
Br11 -0.00039 0.00124 0.00197
Br12 0.00373 -0.00545 -0.00116
Br13 0.00116 -0.00040 0.05655
Br14 0.00035 0.00055 -0.00109
Br15 -0.00653 -0.00364 -0.01423
Br16 -0.00108 0.00084 0.00272
Rb1 -0.00011 -0.00055 0.00075
Rb2 -0.00282 -0.00157 -0.00287
Rb3 0.00085 -0.00123 -0.00099
Rb4 0.00050 0.00028 0.00117
Au1 0.00122 -0.00046 0.00102
Au2 -0.00078 0.00044 -0.00004
Au3 -0.00080 0.00018 0.00051
Au4 -0.00059 -0.00039 -0.00116

Br14 moved by 0.01500 0.00001 0.00005
Mg1 -0.00076 0.00297 0.00043
Mg2 0.00662 -0.00299 0.00930
Mg3 0.00022 -0.00089 0.00006
Mg4 0.02231 -0.00777 -0.01250
Br1 0.00078 0.00055 -0.00157
Br2 0.00034 -0.00004 -0.00016
Br3 0.00016 0.00013 0.00106
Br4 0.01173 -0.00355 0.00520
Br5 0.00124 -0.00018 0.00040
Br6 0.00052 -0.00114 0.00038
Br7 -0.00044 -0.00013 -0.00020
Br8 -0.00044 0.00110 -0.00021
Br9 0.01418 -0.00248 -0.00019
Br10 0.00024 -0.00151 0.00034
Br11 0.00310 0.00342 0.00375
Br12 -0.00046 -0.00472 -0.00078
Br13 0.00067 -0.00034 -0.00010
Br14 -0.05882 0.01998 0.00248
Br15 -0.00012 -0.00025 0.00018
Br16 -0.00140 0.00095 -0.00420
Rb1 0.00111 -0.00166 -0.00251
Rb2 -0.00027 -0.00002 -0.00019
Rb3 0.00058 0.00007 -0.00085
Rb4 0.00018 -0.00031 -0.00048
Au1 0.00118 -0.00028 0.00079
Au2 -0.00113 0.00029 -0.00016
Au3 -0.00048 -0.00065 -0.00063
Au4 -0.00085 -0.00053 0.00033

Br14 moved by -0.01500 -0.00001 -0.00005
Mg1 -0.00006 -0.00051 0.00019
Mg2 -0.00697 0.00186 -0.00995
Mg3 -0.00164 -0.00040 -0.00054
Mg4 -0.01950 0.00950 0.01173
Br1 0.00046 -0.00034 -0.00179
Br2 0.00051 0.00002 -0.00090
Br3 0.00033 0.00020 0.00082
Br4 -0.01127 0.00383 -0.00175
Br5 0.00107 -0.00033 0.00018
Br6 0.00035 -0.00150 0.00107
Br7 -0.00032 0.00002 -0.00037
Br8 -0.00043 0.00154 0.00013
Br9 -0.01465 0.00121 -0.00016
Br10 0.00072 0.00118 -0.00038
Br11 -0.00379 -0.00258 -0.00310
Br12 -0.00034 0.00337 0.00146
Br13 0.00037 -0.00057 -0.00015
Br14 0.05803 -0.01830 -0.00323
Br15 -0.00002 0.00030 0.00040
Br16 -0.00091 0.00056 0.00684
Rb1 -0.00155 0.00253 0.00018
Rb2 -0.00030 0.00047 -0.00001
Rb3 0.00109 -0.00035 -0.00056
Rb4 -0.00005 -0.00048 -0.00028
Au1 0.00115 -0.00032 0.00085
Au2 -0.00077 0.00040 -0.00015
Au3 -0.00075 -0.00077 -0.00091
Au4 -0.00079 -0.00052 0.00038

Br14 moved by -0.00010 0.01500 0.00004
Mg1 -0.00051 -0.00240 0.00051
Mg2 -0.00354 0.00422 -0.00489
Mg3 -0.00089 -0.00320 -0.00099
Mg4 -0.00716 0.00807 0.00461
Br1 0.00135 0.00268 -0.00093
Br2 0.00041 -0.00020 -0.00093
Br3 0.00023 0.00052 0.00055
Br4 -0.00360 0.00164 -0.00087
Br5 0.00113 -0.00033 0.00022
Br6 0.00043 -0.00149 0.00049
Br7 -0.00044 -0.00003 -0.00044
Br8 -0.00038 0.00156 -0.00008
Br9 -0.00248 0.00057 -0.00194
Br10 0.00084 0.00809 -0.00407
Br11 0.00171 0.00110 0.00259
Br12 -0.00236 0.00908 0.00333
Br13 0.00024 0.00018 0.00005
Br14 0.01982 -0.03540 0.00028
Br15 0.00003 0.00055 0.00028
Br16 -0.00106 -0.00125 0.00262
Rb1 -0.00280 0.00389 0.00109
Rb2 -0.00040 0.00037 0.00034
Rb3 0.00082 -0.00021 -0.00093
Rb4 -0.00009 0.00252 -0.00184
Au1 0.00115 -0.00024 0.00091
Au2 -0.00090 0.00035 -0.00005
Au3 -0.00071 -0.00020 -0.00035
Au4 -0.00083 -0.00043 0.00042

Br14 moved by 0.00010 -0.01500 -0.00004
Mg1 -0.00035 0.00493 0.00010
Mg2 0.00322 -0.00557 0.00463
Mg3 -0.00049 0.00189 0.00052
Mg4 0.00859 -0.00555 -0.00439
Br1 -0.00007 -0.00242 -0.00240
Br2 0.00043 0.00018 -0.00012
Br3 0.00026 -0.00018 0.00132
Br4 0.00397 -0.00117 0.00420
Br5 0.00117 -0.00018 0.00035
Br6 0.00043 -0.00115 0.00097
Br7 -0.00032 -0.00008 -0.00012
Br8 -0.00049 0.00108 0.00001
Br9 0.00204 -0.00205 0.00169
Br10 0.00012 -0.00825 0.00389
Br11 -0.00239 -0.00020 -0.00191
Br12 0.00168 -0.01068 -0.00276
Br13 0.00081 -0.00110 -0.00030
Br14 -0.01925 0.03661 -0.00249
Br15 -0.00018 -0.00050 0.00030
Br16 -0.00123 0.00277 0.00008
Rb1 0.00228 -0.00298 -0.00334
Rb2 -0.00018 0.00008 -0.00055
Rb3 0.00085 -0.00008 -0.00049
Rb4 0.00022 -0.00352 0.00123
Au1 0.00118 -0.00036 0.00073
Au2 -0.00099 0.00034 -0.00026
Au3 -0.00053 -0.00123 -0.00120
Au4 -0.00081 -0.00061 0.00029

Br14 moved by -0.00040 -0.00405 0.01444
Mg1 0.00054 0.00242 0.00251
Mg2 0.01050 -0.00780 0.03129
Mg3 -0.00115 -0.00004 0.00053
Mg4 -0.01129 0.00426 0.01460
Br1 0.00116 0.00076 -0.00286
Br2 0.00071 -0.00023 0.00100
Br3 0.00045 0.00010 0.00211
Br4 0.00412 -0.00273 0.00232
Br5 0.00133 -0.00008 0.00088
Br6 -0.00037 -0.00171 0.00424
Br7 -0.00028 -0.00048 0.00057
Br8 -0.00044 0.00131 0.00086
Br9 0.00047 -0.00302 -0.00046
Br10 0.00041 -0.00759 0.00271
Br11 0.00235 0.00343 0.00206
Br12 -0.00094 0.00004 -0.00085
Br13 0.00049 -0.00046 -0.00010
Br14 0.00006 0.01116 -0.07082
Br15 -0.00005 -0.00025 -0.00112
Br16 -0.00639 0.00231 0.01604
Rb1 -0.00089 0.00116 0.00011
Rb2 -0.00028 0.00095 -0.00164
Rb3 0.00113 -0.00081 -0.00202
Rb4 0.00007 -0.00185 0.00094
Au1 0.00107 -0.00065 -0.00034
Au2 -0.00063 0.00110 -0.00066
Au3 -0.00108 -0.00054 -0.00141
Au4 -0.00108 -0.00077 -0.00052

Br14 moved by 0.00040 0.00405 -0.01444
Mg1 -0.00138 0.00009 -0.00188
Mg2 -0.01201 0.00710 -0.03381
Mg3 -0.00026 -0.00126 -0.00102
Mg4 0.01291 -0.00203 -0.01436
Br1 0.00009 -0.00057 -0.00052
Br2 0.00013 0.00021 -0.00205
Br3 0.00004 0.00023 -0.00023
Br4 -0.00378 0.00316 0.00093
Br5 0.00098 -0.00043 -0.00030
Br6 0.00120 -0.00094 -0.00266
Br7 -0.00048 0.00036 -0.00114
Br8 -0.00043 0.00133 -0.00094
Br9 -0.00085 0.00153 0.00026
Br10 0.00055 0.00743 -0.00283
Br11 -0.00303 -0.00256 -0.00135
Br12 0.00015 -0.00133 0.00155
Br13 0.00055 -0.00046 -0.00013
Br14 0.00139 -0.01036 0.07117
Br15 -0.00010 0.00029 0.00170
Br16 0.00426 -0.00085 -0.01378
Rb1 0.00047 -0.00034 -0.00248
Rb2 -0.00030 -0.00051 0.00142
Rb3 0.00054 0.00053 0.00060
Rb4 0.00006 0.00088 -0.00159
Au1 0.00126 0.00005 0.00198
Au2 -0.00126 -0.00040 0.00036
Au3 -0.00017 -0.00087 -0.00013
Au4 -0.00056 -0.00028 0.00122

Br15 moved by 0.01500 0.00001 0.00005
Mg1 0.01790 0.01083 0.00822
Mg2 0.00096 -0.00022 -0.00035
Mg3 0.00644 0.00131 -0.01266
Mg4 0.00009 -0.00034 -0.00016
Br1 0.01255 0.00457 -0.00734
Br2 0.00033 0.00001 -0.00061
Br3 0.00003 0.00013 0.00069
Br4 0.00115 -0.00225 0.00006
Br5 0.00114 -0.00034 0.00020
Br6 0.00036 -0.00112 0.00087
Br7 -0.00024 -0.00001 -0.00011
Br8 -0.00043 0.00110 -0.00004
Br9 -0.00014 0.00222 0.00063
Br10 0.00505 -0.00473 -0.00415
Br11 -0.00051 0.00102 0.00026
Br12 0.01358 0.00186 0.00006
Br13 0.00089 0.00002 0.00687
Br14 0.00029 0.00066 -0.00101
Br15 -0.06064 -0.01539 0.00512
Br16 -0.00101 0.00053 0.00116
Rb1 -0.00012 -0.00093 -0.00015
Rb2 -0.00054 -0.00003 0.00005
Rb3 0.00078 0.00014 -0.00061
Rb4 0.00319 0.00254 0.00239
Au1 0.00116 -0.00023 0.00083
Au2 -0.00099 0.00030 -0.00013
Au3 -0.00074 -0.00114 -0.00032
Au4 -0.00054 -0.00046 0.00021

Br15 moved by -0.01500 -0.00001 -0.00005
Mg1 -0.02028 -0.00922 -0.00837
Mg2 -0.00125 -0.00105 0.00009
Mg3 -0.00787 -0.00252 0.01182
Mg4 0.00115 0.00277 0.00043
Br1 -0.01147 -0.00453 0.00415
Br2 0.00051 -0.00002 -0.00045
Br3 0.00046 0.00020 0.00118
Br4 -0.00081 0.00274 0.00327
Br5 0.00116 -0.00017 0.00038
Br6 0.00050 -0.00151 0.00059
Br7 -0.00052 -0.00010 -0.00046
Br8 -0.00044 0.00154 -0.00004
Br9 -0.00026 -0.00367 -0.00085
Br10 -0.00405 0.00437 0.00401
Br11 -0.00015 -0.00018 0.00046
Br12 -0.01428 -0.00305 0.00046
Br13 0.00021 -0.00093 -0.00709
Br14 0.00039 0.00045 -0.00111
Br15 0.06193 0.01616 -0.00351
Br16 -0.00124 0.00098 0.00143
Rb1 -0.00030 0.00175 -0.00225
Rb2 -0.00003 0.00048 -0.00026
Rb3 0.00089 -0.00041 -0.00080
Rb4 -0.00294 -0.00323 -0.00300
Au1 0.00117 -0.00038 0.00080
Au2 -0.00091 0.00039 -0.00017
Au3 -0.00049 -0.00028 -0.00124
Au4 -0.00111 -0.00059 0.00049

Br15 moved by -0.00010 0.01500 0.00004
Mg1 0.00878 0.00956 0.00419
Mg2 -0.00003 -0.00316 -0.00117
Mg3 0.00149 0.00266 -0.00268
Mg4 0.00050 -0.00203 -0.00019
Br1 0.00585 0.00131 -0.00482
Br2 0.00050 0.00046 -0.00062
Br3 0.00019 -0.00003 0.00084
Br4 -0.00263 0.00750 0.00608
Br5 0.00123 0.00008 0.00095
Br6 0.00044 -0.00106 0.00071
Br7 -0.00029 -0.00015 -0.00013
Br8 -0.00041 0.00105 -0.00017
Br9 0.00113 0.00660 0.00165
Br10 -0.00327 0.00215 0.00357
Br11 -0.00100 0.00737 -0.00363
Br12 0.00235 0.00023 -0.00149
Br13 0.00105 -0.00222 0.00329
Br14 0.00006 0.00108 -0.00121
Br15 -0.01523 -0.04086 0.00039
Br16 -0.00104 0.00139 0.00151
Rb1 -0.00168 0.00765 -0.00627
Rb2 -0.00030 0.00008 -0.00052
Rb3 0.00096 0.00002 -0.00040
Rb4 0.00289 0.00171 0.00159
Au1 0.00112 -0.00021 0.00084
Au2 -0.00099 0.00031 -0.00023
Au3 -0.00091 -0.00098 -0.00241
Au4 -0.00076 -0.00050 0.00031

Br15 moved by 0.00010 -0.01500 -0.00004
Mg1 -0.00995 -0.00706 -0.00367
Mg2 -0.00028 0.00187 0.00091
Mg3 -0.00293 -0.00402 0.00235
Mg4 0.00078 0.00452 0.00046
Br1 -0.00464 -0.00109 0.00146
Br2 0.00035 -0.00047 -0.00044
Br3 0.00030 0.00036 0.00104
Br4 0.00285 -0.00681 -0.00261
Br5 0.00108 -0.00057 -0.00036
Br6 0.00042 -0.00159 0.00075
Br7 -0.00046 0.00004 -0.00044
Br8 -0.00046 0.00158 0.00010
Br9 -0.00160 -0.00824 -0.00192
Br10 0.00429 -0.00244 -0.00368
Br11 0.00033 -0.00639 0.00421
Br12 -0.00311 -0.00163 0.00215
Br13 0.00002 0.00134 -0.00345
Br14 0.00061 0.00002 -0.00092
Br15 0.01543 0.04107 -0.00019
Br16 -0.00122 0.00011 0.00108
Rb1 0.00136 -0.00717 0.00419
Rb2 -0.00027 0.00036 0.00030
Rb3 0.00071 -0.00029 -0.00101
Rb4 -0.00270 -0.00251 -0.00227
Au1 0.00121 -0.00039 0.00080
Au2 -0.00090 0.00037 -0.00007
Au3 -0.00034 -0.00044 0.00082
Au4 -0.00088 -0.00055 0.00039

Br15 moved by -0.00040 -0.00405 0.01444
Mg1 0.00678 0.00335 0.01069
Mg2 0.00000 0.00010 0.00122
Mg3 -0.01317 -0.00563 0.03741
Mg4 -0.00002 0.00281 0.00249
Br1 -0.00629 -0.00387 0.00009
Br2 0.00034 -0.00023 0.00060
Br3 0.00005 0.00016 0.00212
Br4 -0.00052 0.00177 0.00148
Br5 0.00128 0.00003 0.00116
Br6 0.00035 -0.00139 0.00147
Br7 -0.00019 -0.00002 0.00026
Br8 -0.00049 0.00153 0.00112
Br9 -0.00005 -0.00131 -0.00134
Br10 -0.00288 0.00378 0.00116
Br11 0.00024 -0.00712 0.00342
Br12 -0.00266 -0.00295 0.00024
Br13 0.00650 0.00292 0.01430
Br14 0.00032 0.00040 -0.00244
Br15 0.00962 0.01209 -0.07492
Br16 -0.00114 0.00079 0.00120
Rb1 0.00124 -0.00556 0.00342
Rb2 -0.00059 -0.00039 -0.00133
Rb3 0.00065 0.00037 -0.00197
Rb4 0.00193 0.00014 0.00121
Au1 0.00146 -0.00091 -0.00014
Au2 -0.00106 0.00034 -0.00045
Au3 -0.00073 -0.00060 -0.00161
Au4 -0.00098 -0.00057 -0.00088

Br15 moved by 0.00040 0.00405 -0.01444
Mg1 -0.00769 -0.00093 -0.00999
Mg2 -0.00030 -0.00139 -0.00149
Mg3 0.01309 0.00466 -0.04060
Mg4 0.00128 -0.00034 -0.00221
Br1 0.00747 0.00404 -0.00349
Br2 0.00051 0.00022 -0.00166
Br3 0.00044 0.00017 -0.00023
Br4 0.00086 -0.00133 0.00179
Br5 0.00103 -0.00054 -0.00059
Br6 0.00051 -0.00125 0.00000
Br7 -0.00057 -0.00009 -0.00083
Br8 -0.00038 0.00111 -0.00119
Br9 -0.00034 -0.00009 0.00113
Br10 0.00386 -0.00407 -0.00121
Br11 -0.00091 0.00816 -0.00280
Br12 0.00189 0.00157 0.00046
Br13 -0.00559 -0.00392 -0.01483
Br14 0.00036 0.00070 0.00031
Br15 -0.01098 -0.01201 0.07831
Br16 -0.00111 0.00072 0.00140
Rb1 -0.00156 0.00602 -0.00560
Rb2 0.00002 0.00084 0.00112
Rb3 0.00103 -0.00065 0.00055
Rb4 -0.00177 -0.00092 -0.00195
Au1 0.00087 0.00030 0.00178
Au2 -0.00084 0.00034 0.00014
Au3 -0.00051 -0.00082 0.00007
Au4 -0.00067 -0.00048 0.00158

Br16 moved by 0.01500 0.00001 0.00005
Mg1 0.00053 0.00095 0.00057
Mg2 0.02071 -0.00933 -0.01254
Mg3 -0.00102 0.00100 -0.00020
Mg4 0.00759 -0.00163 0.01149
Br1 0.00041 0.00006 -0.00158
Br2 0.01213 -0.00481 0.00364
Br3 0.00029 0.00021 0.00093
Br4 0.00012 0.00018 0.00198
Br5 0.00119 -0.00051 0.00005
Br6 0.00047 -0.00148 0.00059
Br7 0.00013 0.00012 -0.00018
Br8 -0.00051 0.00175 0.00049
Br9 0.00411 0.00293 0.00404
Br10 0.00066 -0.00434 -0.00112
Br11 0.01465 -0.00121 -0.00004
Br12 -0.00069 -0.00185 0.00065
Br13 0.00051 -0.00061 -0.00022
Br14 0.00012 0.00065 -0.00654
Br15 0.00004 0.00011 0.00031
Br16 -0.06514 0.02467 0.00588
Rb1 -0.00049 0.00054 -0.00138
Rb2 -0.00040 0.00066 -0.00049
Rb3 0.00506 -0.00661 -0.00733
Rb4 0.00010 -0.00062 -0.00048
Au1 0.00196 -0.00011 0.00216
Au2 -0.00117 0.00040 -0.00040
Au3 -0.00060 -0.00059 -0.00078
Au4 -0.00078 -0.00054 0.00049

Br16 moved by -0.01500 -0.00001 -0.00005
Mg1 -0.00136 0.00154 0.00005
Mg2 -0.02255 0.00880 0.01334
Mg3 -0.00040 -0.00226 -0.00028
Mg4 -0.00632 0.00396 -0.01081
Br1 0.00083 0.00014 -0.00178
Br2 -0.01148 0.00499 -0.00486
Br3 0.00020 0.00011 0.00094
Br4 0.00021 0.00028 0.00134
Br5 0.00111 0.00000 0.00052
Br6 0.00039 -0.00116 0.00086
Br7 -0.00089 -0.00023 -0.00039
Br8 -0.00036 0.00088 -0.00058
Br9 -0.00448 -0.00433 -0.00419
Br10 0.00033 0.00403 0.00106
Br11 -0.01528 0.00188 0.00086
Br12 -0.00008 0.00052 0.00001
Br13 0.00053 -0.00031 -0.00003
Br14 0.00060 0.00045 0.00437
Br15 -0.00019 -0.00007 0.00028
Br16 0.06446 -0.02367 -0.00453
Rb1 0.00009 0.00026 -0.00100
Rb2 -0.00018 -0.00024 0.00031
Rb3 -0.00335 0.00617 0.00575
Rb4 0.00002 -0.00019 -0.00027
Au1 0.00035 -0.00050 -0.00057
Au2 -0.00073 0.00028 0.00010
Au3 -0.00064 -0.00084 -0.00078
Au4 -0.00086 -0.00051 0.00022

Br16 moved by -0.00010 0.01500 0.00004
Mg1 -0.00048 -0.00130 -0.00053
Mg2 -0.00885 0.00563 0.00482
Mg3 -0.00072 -0.00431 -0.00025
Mg4 -0.00312 0.00567 -0.00555
Br1 0.00062 0.00063 -0.00182
Br2 -0.00424 0.00158 -0.00335
Br3 0.00057 0.00099 0.00139
Br4 0.00012 0.00004 0.00132
Br5 0.00120 -0.00009 0.00040
Br6 0.00026 -0.00119 0.00068
Br7 -0.00042 -0.00019 -0.00049
Br8 -0.00040 0.00118 -0.00011
Br9 0.00254 0.00025 0.00272
Br10 -0.00210 0.01056 0.00309
Br11 -0.00209 0.00206 -0.00131
Br12 0.00006 0.00815 -0.00408
Br13 0.00058 0.00005 -0.00007
Br14 0.00053 -0.00146 0.00006
Br15 -0.00031 0.00066 0.00050
Br16 0.02350 -0.04052 0.00030
Rb1 -0.00021 0.00032 -0.00143
Rb2 0.00029 0.00605 -0.00395
Rb3 -0.00572 0.00643 0.00706
Rb4 -0.00004 -0.00027 0.00008
Au1 0.00098 -0.00009 0.00121
Au2 -0.00093 0.00031 -0.00004
Au3 -0.00064 -0.00071 -0.00073
Au4 -0.00099 -0.00041 0.00007

Br16 moved by 0.00010 -0.01500 -0.00004
Mg1 -0.00038 0.00382 0.00115
Mg2 0.00839 -0.00698 -0.00502
Mg3 -0.00067 0.00299 -0.00021
Mg4 0.00439 -0.00312 0.00582
Br1 0.00063 -0.00043 -0.00154
Br2 0.00503 -0.00160 0.00227
Br3 -0.00009 -0.00068 0.00047
Br4 0.00021 0.00043 0.00199
Br5 0.00111 -0.00042 0.00017
Br6 0.00060 -0.00145 0.00078
Br7 -0.00033 0.00008 -0.00008
Br8 -0.00047 0.00146 0.00004
Br9 -0.00292 -0.00173 -0.00291
Br10 0.00296 -0.01059 -0.00304
Br11 0.00146 -0.00116 0.00203
Br12 -0.00083 -0.00968 0.00490
Br13 0.00046 -0.00096 -0.00017
Br14 0.00018 0.00255 -0.00227
Br15 0.00015 -0.00061 0.00009
Br16 -0.02575 0.04181 0.00254
Rb1 -0.00020 0.00049 -0.00095
Rb2 -0.00083 -0.00534 0.00351
Rb3 0.00759 -0.00681 -0.00872
Rb4 0.00016 -0.00055 -0.00083
Au1 0.00136 -0.00052 0.00044
Au2 -0.00096 0.00037 -0.00027
Au3 -0.00059 -0.00071 -0.00082
Au4 -0.00065 -0.00064 0.00064

Br16 moved by -0.00040 -0.00405 0.01444
Mg1 -0.00097 0.00189 0.00104
Mg2 -0.01177 0.00261 0.01352
Mg3 0.00037 0.00045 0.00180
Mg4 0.01280 -0.00641 0.03411
Br1 0.00049 -0.00005 -0.00063
Br2 0.00612 -0.00375 0.00008
Br3 0.00066 0.00016 0.00022
Br4 0.00067 0.00007 0.00332
Br5 0.00117 -0.00025 0.00077
Br6 0.00029 -0.00184 0.00183
Br7 -0.00005 -0.00060 0.00085
Br8 -0.00030 0.00233 0.00161
Br9 0.00315 0.00273 0.00175
Br10 -0.00001 0.00048 -0.00129
Br11 -0.00027 -0.00192 -0.00040
Br12 -0.00054 -0.00893 0.00344
Br13 0.00050 -0.00079 -0.00160
Br14 -0.00514 0.00226 0.01404
Br15 -0.00015 0.00006 0.00018
Br16 -0.00114 0.01055 -0.07753
Rb1 0.00009 -0.00035 -0.00265
Rb2 -0.00100 -0.00387 0.00333
Rb3 -0.00395 0.00506 0.00516
Rb4 0.00008 0.00025 -0.00214
Au1 0.00150 -0.00005 0.00168
Au2 -0.00079 0.00121 -0.00074
Au3 -0.00086 -0.00088 -0.00211
Au4 -0.00097 -0.00041 0.00035

Br16 moved by 0.00040 0.00405 -0.01444
Mg1 0.00013 0.00061 -0.00041
Mg2 0.01112 -0.00366 -0.01375
Mg3 -0.00178 -0.00176 -0.00229
Mg4 -0.01028 0.00829 -0.03153
Br1 0.00076 0.00026 -0.00274
Br2 -0.00534 0.00378 -0.00107
Br3 -0.00017 0.00017 0.00167
Br4 -0.00035 0.00039 -0.00002
Br5 0.00114 -0.00026 -0.00019
Br6 0.00057 -0.00080 -0.00037
Br7 -0.00071 0.00049 -0.00144
Br8 -0.00057 0.00028 -0.00172
Br9 -0.00353 -0.00417 -0.00198
Br10 0.00099 -0.00084 0.00121
Br11 -0.00042 0.00283 0.00107
Br12 -0.00023 0.00742 -0.00270
Br13 0.00054 -0.00012 0.00137
Br14 0.00568 -0.00111 -0.01584
Br15 0.00000 -0.00001 0.00039
Br16 -0.00198 -0.00871 0.07773
Rb1 -0.00048 0.00114 0.00028
Rb2 0.00047 0.00460 -0.00371
Rb3 0.00573 -0.00549 -0.00665
Rb4 0.00004 -0.00105 0.00140
Au1 0.00082 -0.00057 -0.00009
Au2 -0.00111 -0.00054 0.00044
Au3 -0.00038 -0.00054 0.00056
Au4 -0.00068 -0.00064 0.00035

Rb1 moved by 0.01500 0.00001 0.00005
Mg1 0.00146 0.00051 0.00044
Mg2 -0.00151 -0.00043 -0.00083
Mg3 -0.00118 -0.00045 0.00001
Mg4 0.00221 0.00155 0.00024
Br1 0.01001 0.00424 -0.00289
Br2 0.00057 -0.00018 -0.00075
Br3 0.00031 0.00012 0.00098
Br4 -0.00016 0.00015 0.00171
Br5 0.00289 -0.00058 -0.00115
Br6 0.00162 -0.00290 0.00186
Br7 -0.00035 -0.00023 -0.00007
Br8 0.00035 0.00229 0.00138
Br9 0.00122 -0.00030 0.00258
Br10 0.00052 -0.00035 0.00030
Br11 -0.00010 0.00045 0.00030
Br12 -0.00040 -0.00059 0.00042
Br13 0.00044 -0.00041 -0.00021
Br14 0.00168 -0.00201 -0.00246
Br15 0.00002 -0.00153 0.00134
Br16 -0.00142 0.00074 0.00158
Rb1 -0.02085 -0.00522 -0.00197
Rb2 -0.00012 0.00038 -0.00023
Rb3 0.00094 -0.00034 -0.00087
Rb4 0.00012 0.00016 -0.00032
Au1 0.00090 0.00026 0.00104
Au2 -0.00156 0.00041 -0.00040
Au3 0.00371 0.00468 -0.00226
Au4 -0.00133 -0.00041 0.00022

Rb1 moved by -0.01500 -0.00001 -0.00005
Mg1 -0.00228 0.00201 0.00013
Mg2 0.00122 -0.00084 0.00057
Mg3 -0.00023 -0.00084 -0.00048
Mg4 -0.00095 0.00090 0.00003
Br1 -0.00831 -0.00375 -0.00060
Br2 0.00027 0.00016 -0.00031
Br3 0.00018 0.00020 0.00090
Br4 0.00049 0.00031 0.00160
Br5 -0.00066 0.00006 0.00181
Br6 -0.00078 0.00024 -0.00038
Br7 -0.00040 0.00012 -0.00050
Br8 -0.00124 0.00036 -0.00144
Br9 -0.00165 -0.00117 -0.00287
Br10 0.00045 0.00006 -0.00035
Br11 -0.00057 0.00043 0.00040
Br12 -0.00037 -0.00079 0.00026
Br13 0.00060 -0.00050 -0.00003
Br14 -0.00098 0.00304 0.00028
Br15 -0.00015 0.00154 -0.00074
Br16 -0.00084 0.00076 0.00102
Rb1 0.02015 0.00603 -0.00031
Rb2 -0.00046 0.00006 0.00002
Rb3 0.00074 0.00007 -0.00053
Rb4 -0.00001 -0.00097 -0.00043
Au1 0.00144 -0.00086 0.00060
Au2 -0.00033 0.00028 0.00009
Au3 -0.00504 -0.00627 0.00076
Au4 -0.00030 -0.00064 0.00048

Rb1 moved by -0.00010 0.01500 0.00004
Mg1 -0.00168 0.00006 -0.00263
Mg2 0.00027 -0.00119 0.00197
Mg3 0.00024 -0.00003 -0.00269
Mg4 -0.00037 0.00250 0.00188
Br1 0.00421 0.00260 -0.00187
Br2 0.00055 -0.00033 -0.00045
Br3 0.00027 0.00033 0.00118
Br4 -0.00008 0.00008 0.00165
Br5 0.00172 -0.00034 -0.00032
Br6 -0.00178 0.00103 -0.00099
Br7 -0.00050 -0.00089 -0.00019
Br8 0.00088 0.00257 0.00201
Br9 0.00038 0.00085 0.00140
Br10 0.00041 0.00078 0.00044
Br11 -0.00038 -0.00044 0.00017
Br12 -0.00061 -0.00190 0.00054
Br13 0.00085 -0.00026 0.00093
Br14 -0.00172 0.00393 0.00057
Br15 -0.00144 0.00759 -0.00383
Br16 -0.00099 0.00067 0.00050
Rb1 -0.00571 -0.02544 0.00305
Rb2 -0.00038 0.00027 -0.00062
Rb3 0.00091 -0.00022 -0.00047
Rb4 0.00097 0.00320 -0.00012
Au1 0.00064 0.00086 0.00124
Au2 0.00009 0.00139 -0.00061
Au3 0.00402 0.00330 -0.00250
Au4 -0.00079 -0.00097 -0.00025

Rb1 moved by 0.00010 -0.01500 -0.00004
Mg1 0.00083 0.00242 0.00326
Mg2 -0.00057 -0.00007 -0.00224
Mg3 -0.00164 -0.00126 0.00221
Mg4 0.00163 -0.00004 -0.00162
Br1 -0.00292 -0.00240 -0.00151
Br2 0.00029 0.00031 -0.00062
Br3 0.00022 0.00000 0.00069
Br4 0.00042 0.00036 0.00167
Br5 0.00059 -0.00016 0.00090
Br6 0.00272 -0.00381 0.00258
Br7 -0.00026 0.00078 -0.00038
Br8 -0.00171 0.00013 -0.00197
Br9 -0.00078 -0.00230 -0.00163
Br10 0.00055 -0.00107 -0.00050
Br11 -0.00029 0.00132 0.00053
Br12 -0.00016 0.00053 0.00014
Br13 0.00019 -0.00065 -0.00117
Br14 0.00252 -0.00296 -0.00283
Br15 0.00122 -0.00722 0.00411
Br16 -0.00127 0.00084 0.00210
Rb1 0.00526 0.02620 -0.00527
Rb2 -0.00019 0.00017 0.00042
Rb3 0.00076 -0.00006 -0.00093
Rb4 -0.00083 -0.00399 -0.00064
Au1 0.00170 -0.00146 0.00041
Au2 -0.00198 -0.00071 0.00031
Au3 -0.00542 -0.00481 0.00101
Au4 -0.00086 -0.00008 0.00095

Rb1 moved by -0.00040 -0.00405 0.01444
Mg1 0.00126 -0.00012 0.00238
Mg2 -0.00088 0.00081 0.00297
Mg3 -0.00129 -0.00165 0.00312
Mg4 0.00052 0.00295 0.00017
Br1 -0.00246 -0.00129 0.00052
Br2 0.00045 -0.00016 -0.00216
Br3 0.00044 0.00024 -0.00054
Br4 0.00068 -0.00008 0.00323
Br5 -0.00043 -0.00003 0.00208
Br6 0.00278 -0.00407 0.00317
Br7 -0.00035 0.00000 -0.00031
Br8 0.00112 0.00343 0.00222
Br9 0.00211 -0.00077 0.00377
Br10 0.00080 0.00022 -0.00134
Br11 -0.00024 0.00024 -0.00026
Br12 -0.00016 -0.00028 -0.00002
Br13 0.00056 -0.00016 -0.00224
Br14 -0.00042 0.00180 0.00037
Br15 0.00124 -0.00680 0.00435
Br16 -0.00134 0.00055 -0.00003
Rb1 0.00124 0.01155 -0.02389
Rb2 -0.00022 0.00003 0.00140
Rb3 0.00077 0.00016 0.00056
Rb4 -0.00020 -0.00156 -0.00229
Au1 0.00065 0.00039 0.00207
Au2 -0.00186 -0.00020 0.00010
Au3 -0.00391 -0.00451 -0.00197
Au4 -0.00089 -0.00070 0.00255

Rb1 moved by 0.00040 0.00405 -0.01444
Mg1 -0.00212 0.00263 -0.00174
Mg2 0.00059 -0.00211 -0.00323
Mg3 -0.00012 0.00038 -0.00358
Mg4 0.00072 -0.00050 0.00011
Br1 0.00372 0.00149 -0.00387
Br2 0.00039 0.00015 0.00109
Br3 0.00005 0.00009 0.00241
Br4 -0.00035 0.00054 0.00009
Br5 0.00266 -0.00049 -0.00143
Br6 -0.00184 0.00125 -0.00159
Br7 -0.00041 -0.00011 -0.00026
Br8 -0.00196 -0.00070 -0.00221
Br9 -0.00264 -0.00076 -0.00419
Br10 0.00015 -0.00051 0.00129
Br11 -0.00043 0.00064 0.00096
Br12 -0.00062 -0.00109 0.00069
Br13 0.00048 -0.00076 0.00199
Br14 0.00112 -0.00073 -0.00251
Br15 -0.00147 0.00720 -0.00399
Br16 -0.00092 0.00096 0.00262
Rb1 -0.00141 -0.01085 0.02162
Rb2 -0.00035 0.00041 -0.00161
Rb3 0.00090 -0.00044 -0.00197
Rb4 0.00032 0.00074 0.00153
Au1 0.00169 -0.00099 -0.00043
Au2 -0.00004 0.00088 -0.00041
Au3 0.00262 0.00304 0.00038
Au4 -0.00077 -0.00036 -0.00180

Rb2 moved by 0.01500 0.00001 0.00005
Mg1 -0.00153 0.00097 0.00110
Mg2 0.00053 0.00013 -0.00043
Mg3 0.00084 -0.00083 -0.00073
Mg4 0.00041 0.00113 0.00003
Br1 0.00076 0.00012 -0.00149
Br2 0.00633 -0.00065 -0.00014
Br3 0.00128 -0.00309 0.00055
Br4 0.00020 0.00020 0.00159
Br5 0.00131 0.00035 0.00010
Br6 0.00202 -0.00248 0.00518
Br7 0.00021 -0.00264 -0.00282
Br8 -0.00053 0.00136 -0.00004
Br9 -0.00028 -0.00058 -0.00019
Br10 0.00143 -0.00024 -0.00169
Br11 -0.00040 0.00028 0.00039
Br12 -0.00010 -0.00068 0.00040
Br13 0.00351 0.00344 0.00372
Br14 0.00035 0.00044 -0.00109
Br15 -0.00033 0.00001 -0.00004
Br16 -0.00124 0.00132 0.00069
Rb1 -0.00003 0.00030 -0.00114
Rb2 -0.01742 0.00173 -0.00282
Rb3 0.00080 -0.00031 -0.00070
Rb4 0.00001 -0.00030 -0.00035
Au1 0.00219 0.00081 0.00097
Au2 0.00039 0.00059 -0.00050
Au3 -0.00074 -0.00081 -0.00090
Au4 0.00004 -0.00059 0.00034

Rb2 moved by -0.01500 -0.00001 -0.00005
Mg1 0.00069 0.00153 -0.00048
Mg2 -0.00081 -0.00141 0.00019
Mg3 -0.00225 -0.00047 0.00026
Mg4 0.00084 0.00133 0.00023
Br1 0.00049 0.00009 -0.00187
Br2 -0.00548 0.00047 -0.00080
Br3 -0.00081 0.00349 0.00133
Br4 0.00013 0.00026 0.00174
Br5 0.00101 -0.00085 0.00046
Br6 -0.00118 -0.00013 -0.00383
Br7 -0.00097 0.00250 0.00221
Br8 -0.00034 0.00128 -0.00003
Br9 -0.00012 -0.00088 -0.00004
Br10 -0.00047 -0.00004 0.00166
Br11 -0.00027 0.00060 0.00031
Br12 -0.00067 -0.00069 0.00028
Br13 -0.00238 -0.00423 -0.00383
Br14 0.00032 0.00066 -0.00104
Br15 0.00018 0.00004 0.00062
Br16 -0.00101 0.00022 0.00189
Rb1 -0.00037 0.00049 -0.00124
Rb2 0.01681 -0.00132 0.00252
Rb3 0.00087 0.00003 -0.00070
Rb4 0.00011 -0.00051 -0.00040
Au1 0.00013 -0.00147 0.00064
Au2 -0.00228 0.00009 0.00016
Au3 -0.00050 -0.00061 -0.00066
Au4 -0.00168 -0.00044 0.00037

Rb2 moved by -0.00010 0.01500 0.00004
Mg1 -0.00085 0.00080 0.00199
Mg2 0.00107 -0.00149 -0.00263
Mg3 -0.00033 0.00055 0.00239
Mg4 -0.00020 0.00202 -0.00177
Br1 0.00067 -0.00001 -0.00175
Br2 0.00037 0.00068 -0.00113
Br3 -0.00258 0.00680 0.00225
Br4 0.00015 0.00041 0.00140
Br5 0.00102 0.00156 0.00032
Br6 -0.00034 0.00018 -0.00119
Br7 -0.00216 0.00526 0.00395
Br8 -0.00066 0.00001 -0.00038
Br9 -0.00007 0.00003 0.00024
Br10 0.00043 0.00142 0.00038
Br11 -0.00009 -0.00086 0.00035
Br12 -0.00047 -0.00162 0.00006
Br13 0.00426 0.00319 0.00288
Br14 0.00009 0.00069 -0.00028
Br15 -0.00033 -0.00012 -0.00040
Br16 -0.00068 0.00630 -0.00135
Rb1 -0.00004 0.00045 -0.00137
Rb2 0.00138 -0.02709 -0.00406
Rb3 0.00067 0.00353 -0.00068
Rb4 0.00020 -0.00041 0.00020
Au1 0.00208 0.00162 0.00213
Au2 -0.00232 -0.00121 0.00055
Au3 -0.00051 -0.00188 -0.00112
Au4 -0.00075 -0.00081 -0.00100

Rb2 moved by 0.00010 -0.01500 -0.00004
Mg1 0.00001 0.00169 -0.00137
Mg2 -0.00137 0.00023 0.00238
Mg3 -0.00108 -0.00185 -0.00284
Mg4 0.00146 0.00043 0.00204
Br1 0.00058 0.00022 -0.00160
Br2 0.00047 -0.00070 0.00008
Br3 0.00287 -0.00612 -0.00029
Br4 0.00018 0.00005 0.00192
Br5 0.00131 -0.00202 0.00022
Br6 0.00121 -0.00284 0.00267
Br7 0.00151 -0.00551 -0.00472
Br8 -0.00021 0.00263 0.00031
Br9 -0.00033 -0.00149 -0.00046
Br10 0.00054 -0.00171 -0.00045
Br11 -0.00057 0.00174 0.00035
Br12 -0.00031 0.00026 0.00062
Br13 -0.00308 -0.00403 -0.00300
Br14 0.00059 0.00041 -0.00185
Br15 0.00017 0.00017 0.00098
Br16 -0.00160 -0.00508 0.00419
Rb1 -0.00036 0.00035 -0.00102
Rb2 -0.00194 0.02754 0.00363
Rb3 0.00101 -0.00382 -0.00073
Rb4 -0.00008 -0.00040 -0.00095
Au1 0.00020 -0.00226 -0.00050
Au2 0.00043 0.00191 -0.00086
Au3 -0.00073 0.00045 -0.00043
Au4 -0.00089 -0.00024 0.00169

Rb2 moved by -0.00040 -0.00405 0.01444
Mg1 0.00060 0.00229 0.00296
Mg2 -0.00205 -0.00213 0.00139
Mg3 -0.00045 0.00130 -0.00065
Mg4 0.00140 0.00032 0.00295
Br1 0.00069 0.00024 -0.00318
Br2 0.00104 -0.00032 0.00225
Br3 0.00040 -0.00039 0.00250
Br4 -0.00020 0.00036 0.00023
Br5 0.00132 -0.00114 0.00123
Br6 0.00376 -0.00355 0.00927
Br7 -0.00141 0.00337 0.00396
Br8 -0.00041 0.00131 0.00054
Br9 -0.00037 -0.00034 -0.00080
Br10 -0.00116 -0.00047 0.00389
Br11 -0.00044 0.00068 0.00012
Br12 -0.00054 -0.00100 -0.00014
Br13 0.00263 0.00186 0.00278
Br14 0.00032 0.00095 -0.00269
Br15 0.00015 -0.00033 -0.00084
Br16 -0.00166 -0.00454 0.00465
Rb1 -0.00037 -0.00012 0.00021
Rb2 -0.00260 0.00400 -0.02639
Rb3 0.00108 -0.00099 -0.00250
Rb4 0.00011 0.00018 0.00102
Au1 0.00094 -0.00098 -0.00129
Au2 -0.00088 0.00100 -0.00078
Au3 -0.00068 -0.00035 0.00055
Au4 -0.00125 -0.00120 -0.00125

Rb2 moved by 0.00040 0.00405 -0.01444
Mg1 -0.00143 0.00022 -0.00234
Mg2 0.00173 0.00084 -0.00165
Mg3 -0.00097 -0.00258 0.00016
Mg4 -0.00015 0.00213 -0.00269
Br1 0.00056 -0.00003 -0.00018
Br2 -0.00019 0.00029 -0.00332
Br3 0.00009 0.00068 -0.00063
Br4 0.00054 0.00011 0.00309
Br5 0.00101 0.00069 -0.00072
Br6 -0.00316 0.00100 -0.00825
Br7 0.00070 -0.00359 -0.00460
Br8 -0.00046 0.00132 -0.00062
Br9 -0.00004 -0.00111 0.00057
Br10 0.00201 0.00022 -0.00370
Br11 -0.00023 0.00021 0.00059
Br12 -0.00023 -0.00037 0.00082
Br13 -0.00153 -0.00271 -0.00300
Br14 0.00035 0.00016 0.00056
Br15 -0.00030 0.00037 0.00143
Br16 -0.00063 0.00576 -0.00188
Rb1 -0.00003 0.00092 -0.00259
Rb2 0.00229 -0.00339 0.02630
Rb3 0.00059 0.00072 0.00110
Rb4 0.00001 -0.00099 -0.00177
Au1 0.00140 0.00040 0.00295
Au2 -0.00102 -0.00033 0.00048
Au3 -0.00056 -0.00107 -0.00212
Au4 -0.00038 0.00016 0.00197

Rb3 moved by 0.01500 0.00001 0.00005
Mg1 -0.00079 0.00138 0.00051
Mg2 0.00135 -0.00023 -0.00001
Mg3 0.00053 -0.00147 -0.00044
Mg4 -0.00079 0.00160 -0.00067
Br1 0.00070 0.00005 -0.00165
Br2 -0.00001 0.00017 -0.00033
Br3 0.00415 0.00404 -0.00034
Br4 0.00020 0.00019 0.00157
Br5 0.00000 -0.00088 -0.00060
Br6 0.00042 -0.00136 0.00078
Br7 -0.00078 -0.00029 0.00000
Br8 0.00008 0.00130 0.00111
Br9 0.00008 -0.00079 -0.00014
Br10 0.00043 -0.00014 0.00007
Br11 0.00144 0.00049 0.00341
Br12 -0.00036 -0.00086 0.00061
Br13 0.00069 -0.00045 -0.00014
Br14 0.00008 0.00053 -0.00077
Br15 -0.00013 0.00015 0.00013
Br16 0.00305 -0.00575 -0.00535
Rb1 -0.00010 0.00047 -0.00123
Rb2 -0.00032 0.00005 0.00010
Rb3 -0.01856 0.00701 0.00646
Rb4 0.00006 -0.00052 -0.00040
Au1 0.00605 0.00174 -0.00040
Au2 -0.00113 0.00027 -0.00039
Au3 -0.00051 -0.00060 -0.00085
Au4 0.00417 -0.00612 -0.00104

Rb3 moved by -0.01500 -0.00001 -0.00005
Mg1 -0.00005 0.00111 0.00011
Mg2 -0.00163 -0.00104 -0.00024
Mg3 -0.00194 0.00017 -0.00002
Mg4 0.00205 0.00086 0.00094
Br1 0.00055 0.00016 -0.00170
Br2 0.00086 -0.00016 -0.00072
Br3 -0.00387 -0.00390 0.00228
Br4 0.00013 0.00028 0.00175
Br5 0.00229 0.00040 0.00120
Br6 0.00044 -0.00128 0.00068
Br7 0.00005 0.00013 -0.00053
Br8 -0.00104 0.00134 -0.00127
Br9 -0.00048 -0.00067 -0.00009
Br10 0.00053 -0.00014 -0.00013
Br11 -0.00208 0.00040 -0.00261
Br12 -0.00042 -0.00051 0.00007
Br13 0.00036 -0.00046 -0.00011
Br14 0.00059 0.00057 -0.00135
Br15 -0.00002 -0.00011 0.00046
Br16 -0.00535 0.00740 0.00812
Rb1 -0.00030 0.00032 -0.00116
Rb2 -0.00025 0.00039 -0.00030
Rb3 0.02035 -0.00723 -0.00808
Rb4 0.00006 -0.00029 -0.00036
Au1 -0.00360 -0.00219 0.00198
Au2 -0.00078 0.00041 0.00008
Au3 -0.00073 -0.00082 -0.00070
Au4 -0.00575 0.00488 0.00168

Rb3 moved by -0.00010 0.01500 0.00004
Mg1 0.00024 0.00177 -0.00116
Mg2 -0.00102 0.00017 0.00195
Mg3 -0.00137 -0.00140 -0.00277
Mg4 0.00133 0.00044 0.00211
Br1 0.00056 0.00023 -0.00170
Br2 -0.00020 0.00000 -0.00040
Br3 0.00357 0.00244 -0.00002
Br4 0.00016 -0.00006 0.00181
Br5 0.00113 0.00420 0.00581
Br6 0.00044 -0.00266 0.00050
Br7 -0.00149 0.00571 -0.00620
Br8 -0.00046 0.00263 0.00022
Br9 -0.00030 -0.00150 -0.00039
Br10 0.00026 -0.00136 -0.00002
Br11 -0.00024 0.00185 0.00099
Br12 -0.00041 0.00007 0.00070
Br13 0.00041 -0.00026 0.00112
Br14 0.00055 0.00049 -0.00177
Br15 0.00020 0.00018 0.00086
Br16 -0.00770 0.00744 0.00865
Rb1 -0.00041 0.00031 -0.00091
Rb2 -0.00046 0.00390 0.00003
Rb3 0.00818 -0.03220 -0.01063
Rb4 -0.00007 -0.00038 -0.00093
Au1 0.00407 0.00047 -0.00084
Au2 0.00038 0.00161 -0.00051
Au3 -0.00042 0.00066 -0.00027
Au4 -0.00696 0.00528 0.00372

Rb3 moved by 0.00010 -0.01500 -0.00004
Mg1 -0.00109 0.00072 0.00179
Mg2 0.00073 -0.00146 -0.00219
Mg3 -0.00003 0.00012 0.00230
Mg4 -0.00007 0.00201 -0.00185
Br1 0.00069 -0.00003 -0.00166
Br2 0.00104 0.00002 -0.00066
Br3 -0.00319 -0.00217 0.00193
Br4 0.00017 0.00053 0.00151
Br5 0.00118 -0.00491 -0.00551
Br6 0.00043 0.00002 0.00096
Br7 0.00072 -0.00557 0.00535
Br8 -0.00041 0.00001 -0.00029
Br9 -0.00011 0.00005 0.00016
Br10 0.00070 0.00108 -0.00005
Br11 -0.00044 -0.00098 -0.00031
Br12 -0.00036 -0.00144 -0.00002
Br13 0.00064 -0.00073 -0.00132
Br14 0.00012 0.00061 -0.00035
Br15 -0.00035 -0.00013 -0.00029
Br16 0.00523 -0.00581 -0.00579
Rb1 0.00001 0.00048 -0.00148
Rb2 -0.00012 -0.00345 -0.00023
Rb3 -0.00646 0.03197 0.00954
Rb4 0.00019 -0.00043 0.00017
Au1 -0.00168 -0.00107 0.00245
Au2 -0.00228 -0.00092 0.00020
Au3 -0.00082 -0.00208 -0.00128
Au4 0.00553 -0.00648 -0.00309

Rb3 moved by -0.00040 -0.00405 0.01444
Mg1 -0.00081 0.00048 0.00249
Mg2 -0.00046 0.00152 0.00000
Mg3 0.00041 -0.00225 0.00062
Mg4 0.00006 0.00235 0.00367
Br1 0.00086 0.00030 -0.00321
Br2 0.00072 -0.00039 0.00141
Br3 -0.00208 -0.00123 0.00321
Br4 -0.00011 0.00017 -0.00003
Br5 0.00112 0.00424 0.00375
Br6 0.00064 -0.00071 0.00082
Br7 0.00118 -0.00683 0.00664
Br8 0.00044 0.00144 0.00165
Br9 -0.00017 -0.00111 -0.00064
Br10 0.00067 0.00004 -0.00017
Br11 0.00249 0.00025 0.00496
Br12 -0.00028 -0.00007 -0.00071
Br13 0.00051 -0.00038 -0.00011
Br14 0.00015 0.00036 -0.00225
Br15 -0.00005 0.00028 -0.00103
Br16 -0.00589 0.00676 0.00743
Rb1 -0.00031 0.00063 0.00005
Rb2 -0.00023 -0.00074 -0.00194
Rb3 0.00653 -0.00151 -0.02493
Rb4 0.00021 -0.00060 0.00125
Au1 -0.00047 -0.00239 -0.00090
Au2 -0.00245 -0.00052 -0.00021
Au3 -0.00042 -0.00059 0.00056
Au4 -0.00225 0.00052 -0.00241

Rb3 moved by 0.00040 0.00405 -0.01444
Mg1 -0.00003 0.00201 -0.00187
Mg2 0.00018 -0.00279 -0.00026
Mg3 -0.00180 0.00094 -0.00110
Mg4 0.00120 0.00013 -0.00338
Br1 0.00039 -0.00009 -0.00015
Br2 0.00012 0.00037 -0.00248
Br3 0.00254 0.00155 -0.00135
Br4 0.00044 0.00030 0.00334
Br5 0.00119 -0.00486 -0.00323
Br6 0.00022 -0.00193 0.00064
Br7 -0.00195 0.00713 -0.00751
Br8 -0.00137 0.00120 -0.00179
Br9 -0.00024 -0.00035 0.00041
Br10 0.00030 -0.00032 0.00011
Br11 -0.00301 0.00067 -0.00402
Br12 -0.00049 -0.00128 0.00138
Br13 0.00055 -0.00059 -0.00008
Br14 0.00053 0.00074 0.00013
Br15 -0.00010 -0.00023 0.00162
Br16 0.00351 -0.00510 -0.00476
Rb1 -0.00009 0.00016 -0.00244
Rb2 -0.00034 0.00118 0.00173
Rb3 -0.00480 0.00073 0.02354
Rb4 -0.00009 -0.00020 -0.00200
Au1 0.00281 0.00180 0.00256
Au2 0.00056 0.00121 -0.00011
Au3 -0.00082 -0.00082 -0.00210
Au4 0.00057 -0.00153 0.00314

Rb4 moved by 0.01500 0.00001 0.00005
Mg1 0.00134 0.00116 -0.00064
Mg2 -0.00019 -0.00075 -0.00015
Mg3 -0.00183 -0.00091 0.00085
Mg4 0.00084 0.00203 -0.00065
Br1 0.00185 -0.00250 -0.00175
Br2 0.00037 -0.00003 -0.00063
Br3 0.00030 0.00018 0.00106
Br4 0.00619 0.00215 0.00011
Br5 0.00106 -0.00011 0.00029
Br6 0.00012 -0.00260 0.00003
Br7 0.00241 -0.00054 0.00446
Br8 -0.00026 0.00231 -0.00064
Br9 -0.00032 -0.00096 0.00000
Br10 0.00077 -0.00014 0.00005
Br11 -0.00043 0.00065 0.00036
Br12 0.00060 -0.00067 -0.00165
Br13 0.00027 -0.00053 -0.00061
Br14 0.00046 0.00038 -0.00109
Br15 0.00292 0.00278 0.00302
Br16 -0.00109 0.00065 0.00128
Rb1 -0.00013 0.00130 -0.00122
Rb2 -0.00034 0.00036 0.00000
Rb3 0.00083 -0.00027 -0.00057
Rb4 -0.01758 -0.00278 -0.00051
Au1 0.00137 -0.00039 0.00065
Au2 0.00155 0.00002 -0.00193
Au3 -0.00044 -0.00022 -0.00044
Au4 -0.00069 -0.00059 0.00031

Rb4 moved by -0.01500 -0.00001 -0.00005
Mg1 -0.00219 0.00133 0.00125
Mg2 -0.00011 -0.00052 -0.00010
Mg3 0.00043 -0.00038 -0.00133
Mg4 0.00040 0.00043 0.00090
Br1 -0.00058 0.00263 -0.00162
Br2 0.00047 0.00001 -0.00043
Br3 0.00019 0.00014 0.00081
Br4 -0.00562 -0.00152 0.00309
Br5 0.00125 -0.00040 0.00029
Br6 0.00075 -0.00005 0.00142
Br7 -0.00305 0.00042 -0.00485
Br8 -0.00060 0.00034 0.00056
Br9 -0.00009 -0.00050 -0.00022
Br10 0.00019 -0.00014 -0.00011
Br11 -0.00024 0.00023 0.00035
Br12 -0.00139 -0.00069 0.00232
Br13 0.00078 -0.00038 0.00036
Br14 0.00022 0.00070 -0.00103
Br15 -0.00321 -0.00286 -0.00258
Br16 -0.00117 0.00085 0.00131
Rb1 -0.00026 -0.00050 -0.00117
Rb2 -0.00024 0.00008 -0.00020
Rb3 0.00084 -0.00001 -0.00083
Rb4 0.01745 0.00196 -0.00019
Au1 0.00096 -0.00022 0.00099
Au2 -0.00347 0.00070 0.00169
Au3 -0.00079 -0.00119 -0.00110
Au4 -0.00095 -0.00045 0.00039

Rb4 moved by -0.00010 0.01500 0.00004
Mg1 -0.00051 0.00215 0.00370
Mg2 -0.00105 0.00016 -0.00194
Mg3 -0.00119 -0.00113 0.00157
Mg4 0.00188 0.00080 -0.00259
Br1 -0.00129 0.00471 -0.00162
Br2 0.00030 0.00031 -0.00072
Br3 0.00021 -0.00007 0.00071
Br4 0.00209 0.00083 0.00115
Br5 0.00122 -0.00041 0.00025
Br6 0.00032 0.00407 0.00382
Br7 -0.00055 0.00045 -0.00104
Br8 0.00001 0.00556 -0.00222
Br9 0.00017 -0.00206 -0.00024
Br10 0.00033 -0.00101 -0.00041
Br11 -0.00027 0.00109 0.00063
Br12 -0.00038 0.00077 0.00081
Br13 0.00030 -0.00051 -0.00086
Br14 0.00042 0.00367 -0.00169
Br15 0.00274 0.00212 0.00148
Br16 -0.00135 0.00089 0.00200
Rb1 0.00035 0.00398 -0.00137
Rb2 -0.00018 0.00022 0.00051
Rb3 0.00072 -0.00012 -0.00090
Rb4 -0.00217 -0.02496 -0.00353
Au1 0.00171 -0.00169 0.00041
Au2 -0.00290 -0.00040 0.00159
Au3 0.00009 0.00048 -0.00033
Au4 -0.00104 0.00010 0.00082

Rb4 moved by 0.00010 -0.01500 -0.00004
Mg1 -0.00031 0.00036 -0.00311
Mg2 0.00075 -0.00143 0.00168
Mg3 -0.00021 -0.00016 -0.00204
Mg4 -0.00061 0.00164 0.00286
Br1 0.00273 -0.00487 -0.00180
Br2 0.00055 -0.00032 -0.00034
Br3 0.00028 0.00040 0.00117
Br4 -0.00173 -0.00036 0.00216
Br5 0.00108 -0.00009 0.00032
Br6 0.00048 -0.00646 -0.00215
Br7 -0.00023 -0.00055 0.00044
Br8 -0.00092 -0.00304 0.00230
Br9 -0.00058 0.00060 0.00001
Br10 0.00064 0.00072 0.00036
Br11 -0.00040 -0.00021 0.00008
Br12 -0.00040 -0.00213 -0.00010
Br13 0.00074 -0.00041 0.00061
Br14 0.00024 -0.00237 -0.00057
Br15 -0.00298 -0.00210 -0.00096
Br16 -0.00091 0.00062 0.00060
Rb1 -0.00077 -0.00321 -0.00102
Rb2 -0.00039 0.00023 -0.00072
Rb3 0.00095 -0.00016 -0.00050
Rb4 0.00228 0.02420 0.00272
Au1 0.00062 0.00109 0.00123
Au2 0.00098 0.00106 -0.00189
Au3 -0.00130 -0.00189 -0.00123
Au4 -0.00060 -0.00115 -0.00011

Rb4 moved by -0.00040 -0.00405 0.01444
Mg1 -0.00048 0.00372 0.00050
Mg2 0.00065 -0.00131 0.00279
Mg3 0.00049 0.00037 0.00286
Mg4 -0.00151 -0.00070 0.00209
Br1 0.00041 -0.00106 0.00037
Br2 0.00022 -0.00008 -0.00206
Br3 0.00022 0.00014 -0.00051
Br4 -0.00114 -0.00024 0.00450
Br5 0.00140 -0.00052 0.00049
Br6 0.00019 0.00044 0.00274
Br7 0.00331 -0.00141 0.00527
Br8 -0.00105 -0.00321 0.00377
Br9 -0.00034 -0.00051 -0.00043
Br10 0.00032 -0.00058 -0.00064
Br11 -0.00044 0.00087 -0.00037
Br12 -0.00258 -0.00078 0.00645
Br13 0.00080 -0.00077 -0.00154
Br14 0.00021 -0.00167 -0.00011
Br15 0.00163 0.00122 0.00204
Br16 -0.00117 0.00116 -0.00054
Rb1 -0.00030 -0.00034 -0.00298
Rb2 -0.00029 0.00077 0.00128
Rb3 0.00084 -0.00068 0.00083
Rb4 0.00100 0.00341 -0.02804
Au1 0.00091 0.00086 0.00230
Au2 -0.00155 0.00229 0.00057
Au3 -0.00068 -0.00089 -0.00290
Au4 -0.00106 -0.00051 0.00128

Rb4 moved by 0.00040 0.00405 -0.01444
Mg1 -0.00035 -0.00123 0.00013
Mg2 -0.00095 0.00004 -0.00304
Mg3 -0.00191 -0.00168 -0.00335
Mg4 0.00279 0.00318 -0.00182
Br1 0.00084 0.00129 -0.00373
Br2 0.00062 0.00006 0.00100
Br3 0.00027 0.00019 0.00239
Br4 0.00149 0.00072 -0.00118
Br5 0.00090 0.00002 0.00009
Br6 0.00066 -0.00304 -0.00127
Br7 -0.00386 0.00130 -0.00563
Br8 0.00012 0.00559 -0.00358
Br9 -0.00006 -0.00096 0.00020
Br10 0.00065 0.00029 0.00058
Br11 -0.00022 0.00001 0.00107
Br12 0.00194 -0.00063 -0.00618
Br13 0.00024 -0.00014 0.00129
Br14 0.00046 0.00293 -0.00211
Br15 -0.00183 -0.00122 -0.00149
Br16 -0.00109 0.00034 0.00314
Rb1 -0.00010 0.00114 0.00060
Rb2 -0.00028 -0.00032 -0.00148
Rb3 0.00083 0.00039 -0.00223
Rb4 -0.00109 -0.00415 0.02734
Au1 0.00142 -0.00146 -0.00064
Au2 -0.00038 -0.00156 -0.00086
Au3 -0.00056 -0.00054 0.00133
Au4 -0.00058 -0.00054 -0.00058

Au1 moved by 0.01500 0.00001 0.00005
Mg1 -0.00078 0.00100 -0.00020
Mg2 -0.00165 0.00121 -0.00190
Mg3 -0.00080 -0.00108 -0.00017
Mg4 0.00110 0.00102 0.00097
Br1 0.00049 0.00010 -0.00142
Br2 0.02612 -0.02749 -0.02827
Br3 0.00041 0.00039 0.00064
Br4 0.00010 0.00032 0.00155
Br5 0.00136 -0.00010 0.00030
Br6 0.00018 -0.00115 0.00083
Br7 0.00623 0.00066 0.00227
Br8 0.02448 -0.02845 -0.02991
Br9 -0.00056 -0.00082 0.00012
Br10 0.00145 0.00057 0.00069
Br11 -0.00020 0.00014 0.00029
Br12 -0.00042 -0.00043 0.00033
Br13 0.00039 -0.00015 -0.00009
Br14 0.00035 0.00053 -0.00117
Br15 -0.00008 -0.00003 0.00058
Br16 -0.00032 0.00057 0.00160
Rb1 -0.00046 -0.00012 -0.00188
Rb2 0.00077 0.00121 -0.00004
Rb3 0.00560 0.00269 -0.00144
Rb4 0.00026 0.00013 -0.00048
Au1 -0.06376 0.05899 0.05012
Au2 0.00153 -0.00765 0.00703
Au3 -0.00076 -0.00080 -0.00094
Au4 -0.00105 -0.00126 0.00055

Au1 moved by -0.01500 -0.00001 -0.00005
Mg1 -0.00005 0.00149 0.00081
Mg2 0.00130 -0.00246 0.00161
Mg3 -0.00062 -0.00022 -0.00031
Mg4 0.00018 0.00144 -0.00068
Br1 0.00077 0.00011 -0.00196
Br2 -0.02522 0.02823 0.02804
Br3 0.00008 -0.00006 0.00123
Br4 0.00023 0.00014 0.00179
Br5 0.00095 -0.00042 0.00026
Br6 0.00067 -0.00153 0.00064
Br7 -0.00707 -0.00078 -0.00292
Br8 -0.02561 0.03043 0.02917
Br9 0.00014 -0.00065 -0.00032
Br10 -0.00049 -0.00086 -0.00076
Br11 -0.00047 0.00073 0.00041
Br12 -0.00036 -0.00092 0.00034
Br13 0.00065 -0.00074 -0.00014
Br14 0.00033 0.00057 -0.00096
Br15 -0.00006 0.00007 0.00001
Br16 -0.00194 0.00094 0.00095
Rb1 0.00007 0.00093 -0.00050
Rb2 -0.00129 -0.00069 -0.00013
Rb3 -0.00405 -0.00312 0.00009
Rb4 -0.00015 -0.00096 -0.00028
Au1 0.06647 -0.05981 -0.04846
Au2 -0.00338 0.00854 -0.00749
Au3 -0.00049 -0.00061 -0.00063
Au4 -0.00059 0.00022 0.00016

Au1 moved by -0.00010 0.01500 0.00004
Mg1 -0.00046 0.00167 0.00159
Mg2 0.00179 -0.00200 0.00339
Mg3 -0.00046 -0.00061 -0.00025
Mg4 0.00037 0.00077 0.00050
Br1 0.00150 -0.00016 -0.00350
Br2 -0.02916 0.05682 0.05075
Br3 -0.00006 0.00031 0.00127
Br4 0.00025 0.00011 0.00137
Br5 0.00107 -0.00052 0.00034
Br6 0.00239 0.00090 -0.00053
Br7 -0.00424 -0.00110 -0.00125
Br8 -0.03051 0.06509 0.05546
Br9 0.00049 -0.00105 -0.00163
Br10 0.00009 -0.00084 -0.00043
Br11 -0.00036 0.00118 0.00024
Br12 -0.00037 -0.00055 0.00019
Br13 0.00024 -0.00072 -0.00004
Br14 0.00036 0.00061 -0.00141
Br15 0.00000 0.00012 -0.00031
Br16 -0.00094 0.00097 0.00162
Rb1 0.00036 0.00157 -0.00012
Rb2 0.00088 0.00220 -0.00022
Rb3 0.00273 0.00061 -0.00260
Rb4 -0.00002 -0.00181 0.00043
Au1 0.06169 -0.13533 -0.09238
Au2 -0.00710 0.01272 -0.01244
Au3 -0.00010 -0.00117 0.00013
Au4 -0.00046 0.00022 -0.00018

Au1 moved by 0.00010 -0.01500 -0.00004
Mg1 -0.00038 0.00083 -0.00098
Mg2 -0.00210 0.00076 -0.00367
Mg3 -0.00095 -0.00070 -0.00023
Mg4 0.00089 0.00168 -0.00023
Br1 -0.00024 0.00036 0.00014
Br2 0.02843 -0.05518 -0.04902
Br3 0.00057 -0.00002 0.00062
Br4 0.00008 0.00035 0.00196
Br5 0.00124 -0.00001 0.00023
Br6 -0.00149 -0.00353 0.00196
Br7 0.00350 0.00094 0.00068
Br8 0.03138 -0.06481 -0.05890
Br9 -0.00090 -0.00042 0.00141
Br10 0.00088 0.00055 0.00037
Br11 -0.00030 -0.00031 0.00046
Br12 -0.00040 -0.00080 0.00049
Br13 0.00080 -0.00017 -0.00020
Br14 0.00031 0.00049 -0.00071
Br15 -0.00015 -0.00007 0.00090
Br16 -0.00133 0.00053 0.00095
Rb1 -0.00075 -0.00076 -0.00225
Rb2 -0.00138 -0.00169 0.00006
Rb3 -0.00113 -0.00093 0.00121
Rb4 0.00015 0.00099 -0.00120
Au1 -0.05910 0.13470 0.09537
Au2 0.00472 -0.01128 0.01137
Au3 -0.00114 -0.00025 -0.00168
Au4 -0.00119 -0.00126 0.00088

Au1 moved by -0.00040 -0.00405 0.01444
Mg1 -0.00031 0.00134 0.00157
Mg2 -0.00058 -0.00013 0.00406
Mg3 -0.00016 -0.00059 -0.00006
Mg4 0.00101 0.00083 0.00253
Br1 0.00055 0.00026 -0.00230
Br2 -0.01717 0.02764 0.03884
Br3 0.00028 0.00010 0.00206
Br4 -0.00013 0.00042 0.00075
Br5 0.00114 -0.00035 0.00031
Br6 -0.00124 -0.00348 0.00191
Br7 0.00470 0.00073 0.00100
Br8 -0.02437 0.04274 0.05071
Br9 -0.00034 -0.00080 -0.00029
Br10 0.00028 -0.00061 -0.00043
Br11 -0.00028 0.00101 -0.00004
Br12 -0.00038 -0.00062 -0.00010
Br13 0.00075 -0.00170 -0.00073
Br14 0.00031 0.00062 -0.00210
Br15 -0.00008 0.00003 -0.00050
Br16 0.00014 0.00107 0.00224
Rb1 -0.00013 0.00051 -0.00009
Rb2 -0.00045 0.00095 -0.00181
Rb3 -0.00096 -0.00202 -0.00238
Rb4 -0.00009 -0.00045 0.00075
Au1 0.03490 -0.05551 -0.10427
Au2 0.00455 -0.01186 0.01009
Au3 -0.00116 0.00008 -0.00101
Au4 -0.00080 -0.00019 -0.00073

Au1 moved by 0.00040 0.00405 -0.01444
Mg1 -0.00054 0.00114 -0.00095
Mg2 0.00022 -0.00108 -0.00435
Mg3 -0.00125 -0.00072 -0.00041
Mg4 0.00026 0.00164 -0.00225
Br1 0.00071 -0.00005 -0.00107
Br2 0.01718 -0.02617 -0.03889
Br3 0.00021 0.00024 -0.00019
Br4 0.00047 0.00004 0.00260
Br5 0.00117 -0.00017 0.00025
Br6 0.00212 0.00084 -0.00044
Br7 -0.00543 -0.00083 -0.00155
Br8 0.02432 -0.04198 -0.05144
Br9 -0.00008 -0.00067 0.00009
Br10 0.00070 0.00033 0.00038
Br11 -0.00039 -0.00015 0.00077
Br12 -0.00040 -0.00073 0.00078
Br13 0.00029 0.00081 0.00048
Br14 0.00037 0.00047 -0.00002
Br15 -0.00007 0.00002 0.00109
Br16 -0.00233 0.00043 0.00039
Rb1 -0.00026 0.00031 -0.00229
Rb2 -0.00011 -0.00050 0.00163
Rb3 0.00263 0.00173 0.00096
Rb4 0.00021 -0.00037 -0.00152
Au1 -0.03208 0.05429 0.10609
Au2 -0.00701 0.01350 -0.01105
Au3 -0.00008 -0.00151 -0.00055
Au4 -0.00084 -0.00085 0.00143

Au2 moved by 0.01500 0.00001 0.00005
Mg1 -0.00045 0.00123 0.00061
Mg2 -0.00015 -0.00064 -0.00027
Mg3 -0.00081 -0.00070 0.00018
Mg4 0.00069 0.00123 0.00019
Br1 0.00051 -0.00019 -0.00190
Br2 -0.00084 0.00034 0.00027
Br3 0.00021 -0.00002 0.00046
Br4 -0.00005 0.00148 0.00686
Br5 0.00173 -0.00410 -0.00154
Br6 0.08147 0.05447 -0.01511
Br7 0.08146 0.05365 -0.00718
Br8 -0.00150 -0.00078 -0.00052
Br9 -0.00013 -0.00072 -0.00020
Br10 0.00044 -0.00014 -0.00008
Br11 -0.00031 0.00044 0.00046
Br12 -0.00041 -0.00067 0.00021
Br13 0.00057 -0.00043 -0.00029
Br14 0.00015 0.00059 -0.00073
Br15 -0.00012 -0.00002 0.00016
Br16 -0.00135 0.00077 0.00146
Rb1 -0.00081 0.00143 -0.00186
Rb2 0.00105 -0.00114 -0.00038
Rb3 0.00067 0.00120 -0.00191
Rb4 0.00261 -0.00234 -0.00148
Au1 0.00361 -0.00634 0.00534
Au2 -0.17551 -0.08746 0.00782
Au3 0.00847 -0.01179 0.00775
Au4 -0.00120 0.00066 0.00166

Au2 moved by -0.01500 -0.00001 -0.00005
Mg1 -0.00039 0.00126 0.00001
Mg2 -0.00013 -0.00064 0.00003
Mg3 -0.00059 -0.00060 -0.00065
Mg4 0.00056 0.00123 0.00008
Br1 0.00074 0.00039 -0.00146
Br2 0.00169 -0.00036 -0.00141
Br3 0.00029 0.00035 0.00142
Br4 0.00043 -0.00101 -0.00355
Br5 0.00061 0.00360 0.00212
Br6 -0.07658 -0.05316 0.01548
Br7 -0.08687 -0.05780 0.00720
Br8 0.00058 0.00344 0.00045
Br9 -0.00027 -0.00074 -0.00004
Br10 0.00052 -0.00015 0.00002
Br11 -0.00036 0.00044 0.00024
Br12 -0.00036 -0.00069 0.00047
Br13 0.00048 -0.00049 0.00005
Br14 0.00052 0.00051 -0.00139
Br15 -0.00003 0.00007 0.00042
Br16 -0.00091 0.00074 0.00113
Rb1 0.00042 -0.00064 -0.00052
Rb2 -0.00163 0.00159 0.00017
Rb3 0.00100 -0.00147 0.00049
Rb4 -0.00241 0.00149 0.00067
Au1 -0.00132 0.00553 -0.00352
Au2 0.17451 0.08788 -0.00714
Au3 -0.01008 0.01093 -0.00983
Au4 -0.00042 -0.00169 -0.00097

Au2 moved by -0.00010 0.01500 0.00004
Mg1 -0.00048 0.00127 0.00024
Mg2 -0.00008 -0.00074 -0.00116
Mg3 -0.00081 -0.00060 -0.00014
Mg4 0.00067 0.00117 -0.00081
Br1 0.00064 -0.00031 -0.00172
Br2 0.00081 -0.00146 -0.00459
Br3 0.00016 0.00006 0.00071
Br4 -0.00022 -0.00133 -0.00032
Br5 -0.00280 0.00472 0.00104
Br6 0.05826 0.04774 -0.01072
Br7 0.05383 0.04689 -0.00305
Br8 -0.00253 0.00304 0.00071
Br9 -0.00017 -0.00071 0.00013
Br10 0.00051 -0.00005 0.00008
Br11 -0.00032 0.00038 0.00063
Br12 -0.00038 -0.00070 0.00038
Br13 0.00056 -0.00039 -0.00020
Br14 0.00028 0.00055 -0.00029
Br15 -0.00012 -0.00001 0.00028
Br16 -0.00107 0.00072 0.00219
Rb1 -0.00012 0.00144 -0.00144
Rb2 -0.00005 -0.00132 0.00015
Rb3 0.00076 0.00112 -0.00125
Rb4 -0.00029 -0.00113 0.00141
Au1 -0.00667 0.01131 -0.00883
Au2 -0.08743 -0.12092 0.03735
Au3 -0.01194 0.01028 -0.01272
Au4 -0.00101 -0.00101 0.00191

Au2 moved by 0.00010 -0.01500 -0.00004
Mg1 -0.00036 0.00122 0.00038
Mg2 -0.00021 -0.00053 0.00091
Mg3 -0.00059 -0.00069 -0.00033
Mg4 0.00058 0.00129 0.00108
Br1 0.00061 0.00052 -0.00165
Br2 0.00003 0.00148 0.00349
Br3 0.00034 0.00028 0.00118
Br4 0.00057 0.00178 0.00370
Br5 0.00500 -0.00512 -0.00045
Br6 -0.05458 -0.04918 0.01160
Br7 -0.05722 -0.04797 0.00271
Br8 0.00167 -0.00046 -0.00081
Br9 -0.00023 -0.00075 -0.00035
Br10 0.00045 -0.00024 -0.00013
Br11 -0.00035 0.00050 0.00007
Br12 -0.00040 -0.00066 0.00030
Br13 0.00049 -0.00052 -0.00004
Br14 0.00039 0.00055 -0.00184
Br15 -0.00003 0.00005 0.00030
Br16 -0.00119 0.00079 0.00040
Rb1 -0.00026 -0.00065 -0.00093
Rb2 -0.00053 0.00177 -0.00037
Rb3 0.00090 -0.00139 -0.00017
Rb4 0.00044 0.00031 -0.00218
Au1 0.00946 -0.01265 0.01125
Au2 0.08557 0.12159 -0.03742
Au3 0.01005 -0.01125 0.01049
Au4 -0.00062 -0.00008 -0.00120

Au2 moved by -0.00040 -0.00405 0.01444
Mg1 -0.00029 0.00130 0.00058
Mg2 0.00019 -0.00077 0.00191
Mg3 -0.00057 -0.00068 -0.00016
Mg4 0.00078 0.00115 0.00179
Br1 0.00055 0.00042 -0.00174
Br2 -0.00075 0.00126 0.00935
Br3 0.00038 0.00035 0.00131
Br4 0.00150 0.00256 0.00985
Br5 0.00255 -0.00206 -0.00096
Br6 -0.02997 -0.02467 0.01358
Br7 -0.02872 -0.01998 0.00949
Br8 0.00088 0.00035 -0.00057
Br9 -0.00018 -0.00068 -0.00056
Br10 0.00036 -0.00033 -0.00026
Br11 -0.00034 0.00068 -0.00002
Br12 -0.00042 -0.00070 0.00021
Br13 0.00052 -0.00061 -0.00024
Br14 0.00036 0.00065 -0.00176
Br15 -0.00004 -0.00004 -0.00002
Br16 -0.00138 0.00088 0.00048
Rb1 -0.00043 -0.00036 -0.00097
Rb2 -0.00071 0.00136 -0.00063
Rb3 0.00063 -0.00085 -0.00069
Rb4 -0.00164 0.00149 0.00031
Au1 0.01054 -0.01534 0.01129
Au2 0.03466 0.07175 -0.06194
Au3 0.01246 -0.01509 0.01104
Au4 -0.00095 -0.00202 -0.00069

Au2 moved by 0.00040 0.00405 -0.01444
Mg1 -0.00055 0.00120 0.00005
Mg2 -0.00046 -0.00051 -0.00212
Mg3 -0.00083 -0.00062 -0.00032
Mg4 0.00046 0.00132 -0.00153
Br1 0.00071 -0.00022 -0.00163
Br2 0.00158 -0.00123 -0.01016
Br3 0.00012 -0.00002 0.00058
Br4 -0.00121 -0.00216 -0.00669
Br5 -0.00023 0.00153 0.00156
Br6 0.03150 0.02246 -0.01189
Br7 0.02759 0.01976 -0.01047
Br8 -0.00178 0.00227 0.00049
Br9 -0.00022 -0.00078 0.00032
Br10 0.00060 0.00004 0.00020
Br11 -0.00033 0.00021 0.00073
Br12 -0.00035 -0.00066 0.00047
Br13 0.00052 -0.00031 0.00000
Br14 0.00032 0.00045 -0.00036
Br15 -0.00011 0.00009 0.00060
Br16 -0.00088 0.00063 0.00211
Rb1 0.00004 0.00115 -0.00139
Rb2 0.00013 -0.00091 0.00040
Rb3 0.00103 0.00058 -0.00075
Rb4 0.00181 -0.00232 -0.00105
Au1 -0.00764 0.01369 -0.00899
Au2 -0.03657 -0.07113 0.06167
Au3 -0.01458 0.01454 -0.01320
Au4 -0.00068 0.00095 0.00137

Au3 moved by 0.01500 0.00001 0.00005
Mg1 -0.00039 0.00089 0.00059
Mg2 0.00019 -0.00083 0.00073
Mg3 -0.00104 -0.00087 -0.00046
Mg4 -0.00039 0.00293 -0.00082
Br1 0.00078 0.00072 -0.00200
Br2 0.00031 0.00009 -0.00077
Br3 0.00143 -0.00026 0.00123
Br4 0.01325 -0.01831 -0.01682
Br5 0.01176 -0.01190 -0.00979
Br6 0.00512 -0.00110 0.00187
Br7 -0.00094 -0.00057 -0.00014
Br8 -0.00023 0.00150 -0.00005
Br9 -0.00012 -0.00094 -0.00018
Br10 0.00046 0.00002 -0.00008
Br11 -0.00055 0.00037 0.00020
Br12 0.00064 0.00008 0.00113
Br13 0.00051 -0.00050 0.00005
Br14 0.00047 0.00047 -0.00154
Br15 -0.00019 -0.00028 0.00008
Br16 -0.00111 0.00073 0.00104
Rb1 0.00421 0.00523 -0.00317
Rb2 -0.00040 0.00034 -0.00012
Rb3 0.00095 0.00005 -0.00044
Rb4 0.00023 0.00027 -0.00027
Au1 0.00103 0.00022 0.00041
Au2 0.00843 -0.01093 0.01131
Au3 -0.04169 0.02936 0.01543
Au4 -0.00273 0.00325 0.00255

Au3 moved by -0.01500 -0.00001 -0.00005
Mg1 -0.00044 0.00162 0.00003
Mg2 -0.00050 -0.00045 -0.00099
Mg3 -0.00037 -0.00041 0.00000
Mg4 0.00172 -0.00051 0.00115
Br1 0.00046 -0.00053 -0.00135
Br2 0.00053 -0.00010 -0.00032
Br3 -0.00092 0.00058 0.00063
Br4 -0.01316 0.01876 0.02002
Br5 -0.00916 0.01137 0.01028
Br6 -0.00416 -0.00150 -0.00039
Br7 0.00019 0.00051 -0.00044
Br8 -0.00064 0.00116 -0.00002
Br9 -0.00028 -0.00051 -0.00005
Br10 0.00050 -0.00032 0.00001
Br11 -0.00010 0.00052 0.00048
Br12 -0.00142 -0.00144 -0.00045
Br13 0.00053 -0.00042 -0.00030
Br14 0.00019 0.00064 -0.00055
Br15 0.00005 0.00030 0.00049
Br16 -0.00115 0.00078 0.00155
Rb1 -0.00454 -0.00428 0.00072
Rb2 -0.00016 0.00013 -0.00006
Rb3 0.00072 -0.00035 -0.00097
Rb4 -0.00011 -0.00112 -0.00052
Au1 0.00130 -0.00083 0.00124
Au2 -0.01010 0.01107 -0.01117
Au3 0.03995 -0.03039 -0.01726
Au4 0.00105 -0.00428 -0.00177

Au3 moved by -0.00010 0.01500 0.00004
Mg1 -0.00012 0.00152 -0.00001
Mg2 -0.00034 -0.00110 -0.00016
Mg3 -0.00068 0.00001 0.00095
Mg4 0.00283 -0.00072 0.00344
Br1 0.00074 -0.00061 -0.00101
Br2 0.00059 -0.00006 -0.00039
Br3 0.00013 0.00024 0.00056
Br4 -0.01941 0.06770 0.06325
Br5 -0.00944 0.05335 0.04852
Br6 -0.00231 -0.00188 0.00095
Br7 0.00213 0.00377 -0.00206
Br8 -0.00048 0.00041 -0.00010
Br9 -0.00029 0.00019 -0.00006
Br10 0.00058 0.00003 -0.00005
Br11 0.00032 0.00016 -0.00099
Br12 -0.00089 -0.00151 -0.00011
Br13 0.00058 -0.00035 -0.00101
Br14 0.00039 0.00107 -0.00074
Br15 -0.00050 -0.00027 0.00031
Br16 -0.00101 0.00076 0.00112
Rb1 0.00534 0.00452 -0.00384
Rb2 -0.00038 -0.00094 -0.00004
Rb3 0.00094 0.00122 -0.00019
Rb4 0.00054 0.00077 -0.00024
Au1 0.00107 -0.00077 0.00152
Au2 -0.01200 0.01087 -0.01257
Au3 0.02927 -0.13696 -0.09737
Au4 0.00242 -0.00143 0.00030

Au3 moved by 0.00010 -0.01500 -0.00004
Mg1 -0.00070 0.00100 0.00061
Mg2 0.00005 -0.00018 -0.00009
Mg3 -0.00071 -0.00130 -0.00142
Mg4 -0.00154 0.00313 -0.00312
Br1 0.00051 0.00081 -0.00234
Br2 0.00025 0.00005 -0.00069
Br3 0.00038 0.00009 0.00133
Br4 0.02081 -0.06948 -0.06361
Br5 0.01138 -0.05164 -0.04472
Br6 0.00318 -0.00076 0.00049
Br7 -0.00293 -0.00395 0.00157
Br8 -0.00039 0.00226 0.00002
Br9 -0.00012 -0.00163 -0.00016
Br10 0.00039 -0.00033 -0.00001
Br11 -0.00098 0.00072 0.00168
Br12 0.00010 0.00013 0.00078
Br13 0.00047 -0.00057 0.00077
Br14 0.00028 0.00004 -0.00138
Br15 0.00036 0.00029 0.00027
Br16 -0.00126 0.00075 0.00147
Rb1 -0.00556 -0.00360 0.00139
Rb2 -0.00019 0.00140 -0.00014
Rb3 0.00073 -0.00152 -0.00122
Rb4 -0.00043 -0.00160 -0.00055
Au1 0.00127 0.00016 0.00013
Au2 0.01072 -0.01066 0.01290
Au3 -0.03196 0.13597 0.09561
Au4 -0.00410 0.00042 0.00042

Au3 moved by -0.00040 -0.00405 0.01444
Mg1 0.00005 0.00144 0.00141
Mg2 -0.00010 -0.00082 0.00227
Mg3 -0.00072 -0.00066 0.00169
Mg4 0.00101 0.00144 0.00484
Br1 0.00015 0.00094 -0.00140
Br2 0.00020 0.00021 -0.00182
Br3 0.00097 0.00003 0.00029
Br4 -0.01235 0.03611 0.04789
Br5 -0.00442 0.03726 0.04430
Br6 0.00267 -0.00109 0.00106
Br7 -0.00272 -0.00357 0.00088
Br8 -0.00030 0.00124 0.00005
Br9 -0.00012 -0.00036 -0.00059
Br10 0.00048 -0.00026 -0.00064
Br11 -0.00038 0.00044 -0.00004
Br12 -0.00077 -0.00097 -0.00037
Br13 0.00051 -0.00045 -0.00116
Br14 0.00044 0.00083 -0.00167
Br15 0.00049 -0.00145 -0.00097
Br16 -0.00116 0.00081 0.00002
Rb1 -0.00321 -0.00251 -0.00212
Rb2 -0.00037 0.00021 0.00113
Rb3 0.00073 -0.00005 0.00062
Rb4 0.00025 -0.00029 -0.00242
Au1 0.00105 0.00068 0.00065
Au2 0.01069 -0.01383 0.01250
Au3 0.00793 -0.05668 -0.11002
Au4 -0.00099 0.00136 0.00359

Au3 moved by 0.00040 0.00405 -0.01444
Mg1 -0.00087 0.00108 -0.00083
Mg2 -0.00020 -0.00047 -0.00252
Mg3 -0.00068 -0.00062 -0.00217
Mg4 0.00029 0.00095 -0.00452
Br1 0.00111 -0.00079 -0.00192
Br2 0.00064 -0.00022 0.00072
Br3 -0.00046 0.00029 0.00159
Br4 0.01322 -0.03750 -0.04576
Br5 0.00656 -0.03588 -0.04261
Br6 -0.00182 -0.00159 0.00035
Br7 0.00196 0.00345 -0.00148
Br8 -0.00056 0.00142 -0.00013
Br9 -0.00028 -0.00107 0.00033
Br10 0.00048 -0.00004 0.00059
Br11 -0.00027 0.00045 0.00071
Br12 -0.00003 -0.00042 0.00104
Br13 0.00053 -0.00047 0.00092
Br14 0.00020 0.00028 -0.00048
Br15 -0.00064 0.00147 0.00156
Br16 -0.00110 0.00071 0.00257
Rb1 0.00286 0.00334 -0.00025
Rb2 -0.00019 0.00026 -0.00132
Rb3 0.00095 -0.00026 -0.00202
Rb4 -0.00013 -0.00051 0.00164
Au1 0.00128 -0.00128 0.00100
Au2 -0.01182 0.01368 -0.01221
Au3 -0.01034 0.05609 0.10803
Au4 -0.00070 -0.00234 -0.00285

Au4 moved by 0.01500 0.00001 0.00005
Mg1 0.00008 0.00109 0.00053
Mg2 -0.00050 -0.00059 0.00010
Mg3 -0.00375 -0.00152 0.00314
Mg4 0.00087 0.00158 0.00092
Br1 0.00051 0.00088 -0.00298
Br2 0.00056 -0.00024 -0.00042
Br3 0.06906 0.01803 0.05859
Br4 0.00026 0.00018 0.00198
Br5 0.07401 -0.00541 0.04321
Br6 -0.00011 -0.00158 -0.00013
Br7 -0.00055 -0.00022 -0.00010
Br8 0.00019 0.00240 -0.00091
Br9 -0.00013 -0.00095 -0.00028
Br10 0.00030 0.00040 -0.00063
Br11 0.00002 0.00012 0.00003
Br12 -0.00120 -0.00075 -0.00103
Br13 0.00091 -0.00017 -0.00027
Br14 0.00031 0.00054 -0.00133
Br15 0.00021 0.00008 0.00015
Br16 -0.00109 0.00058 0.00110
Rb1 -0.00072 0.00043 -0.00127
Rb2 0.00057 0.00030 -0.00051
Rb3 0.00574 -0.00623 -0.00374
Rb4 0.00020 -0.00063 -0.00069
Au1 0.00094 0.00006 0.00093
Au2 -0.00134 0.00014 -0.00038
Au3 -0.00250 0.00254 -0.00005
Au4 -0.14282 -0.01106 -0.09599

Au4 moved by -0.01500 -0.00001 -0.00005
Mg1 -0.00094 0.00141 0.00012
Mg2 0.00021 -0.00068 -0.00035
Mg3 0.00240 0.00025 -0.00366
Mg4 0.00039 0.00086 -0.00065
Br1 0.00074 -0.00068 -0.00038
Br2 0.00028 0.00022 -0.00065
Br3 -0.06606 -0.01664 -0.05312
Br4 0.00008 0.00028 0.00133
Br5 -0.07630 0.00507 -0.04647
Br6 0.00089 -0.00104 0.00157
Br7 -0.00022 0.00010 -0.00047
Br8 -0.00108 0.00027 0.00080
Br9 -0.00027 -0.00050 0.00005
Br10 0.00067 -0.00070 0.00057
Br11 -0.00069 0.00077 0.00067
Br12 0.00044 -0.00061 0.00173
Br13 0.00016 -0.00074 -0.00002
Br14 0.00036 0.00056 -0.00079
Br15 -0.00036 -0.00004 0.00043
Br16 -0.00117 0.00093 0.00149
Rb1 0.00032 0.00037 -0.00115
Rb2 -0.00115 0.00015 0.00032
Rb3 -0.00419 0.00615 0.00242
Rb4 -0.00007 -0.00019 -0.00008
Au1 0.00139 -0.00066 0.00071
Au2 -0.00057 0.00052 0.00005
Au3 0.00127 -0.00395 -0.00149
Au4 0.14346 0.00854 0.09697

Au4 moved by -0.00010 0.01500 0.00004
Mg1 -0.00020 0.00131 0.00044
Mg2 -0.00021 -0.00087 -0.00036
Mg3 -0.00190 -0.00032 0.00146
Mg4 0.00057 0.00132 0.00025
Br1 0.00062 0.00018 -0.00206
Br2 0.00058 -0.00043 -0.00037
Br3 0.01413 0.00947 0.01209
Br4 -0.00050 0.00028 0.00093
Br5 0.00020 0.00827 0.00320
Br6 -0.00171 -0.00055 0.00171
Br7 -0.00026 -0.00039 -0.00011
Br8 0.00103 0.00231 -0.00155
Br9 -0.00018 -0.00066 -0.00010
Br10 0.00054 0.00067 -0.00040
Br11 -0.00019 0.00009 0.00014
Br12 -0.00066 -0.00096 0.00008
Br13 0.00028 -0.00033 -0.00025
Br14 0.00033 0.00064 -0.00129
Br15 -0.00001 0.00005 0.00026
Br16 -0.00115 0.00087 0.00144
Rb1 -0.00008 -0.00005 -0.00149
Rb2 -0.00036 -0.00005 -0.00089
Rb3 -0.00481 0.00579 0.00192
Rb4 -0.00001 0.00022 -0.00019
Au1 0.00042 0.00043 0.00135
Au2 0.00023 -0.00007 -0.00176
Au3 0.00317 -0.00161 0.00098
Au4 -0.00987 -0.02561 -0.01547

Au4 moved by 0.00010 -0.01500 -0.00004
Mg1 -0.00065 0.00120 0.00017
Mg2 -0.00008 -0.00040 0.00011
Mg3 0.00055 -0.00096 -0.00201
Mg4 0.00069 0.00113 0.00002
Br1 0.00063 0.00003 -0.00130
Br2 0.00026 0.00042 -0.00071
Br3 -0.01372 -0.00924 -0.01012
Br4 0.00083 0.00018 0.00242
Br5 0.00220 -0.00862 -0.00238
Br6 0.00264 -0.00209 -0.00026
Br7 -0.00051 0.00026 -0.00046
Br8 -0.00186 0.00036 0.00143
Br9 -0.00023 -0.00080 -0.00013
Br10 0.00043 -0.00097 0.00034
Br11 -0.00048 0.00080 0.00057
Br12 -0.00010 -0.00040 0.00063
Br13 0.00078 -0.00058 -0.00003
Br14 0.00034 0.00046 -0.00083
Br15 -0.00014 -0.00001 0.00033
Br16 -0.00111 0.00064 0.00114
Rb1 -0.00032 0.00084 -0.00090
Rb2 -0.00021 0.00052 0.00070
Rb3 0.00628 -0.00597 -0.00322
Rb4 0.00014 -0.00103 -0.00059
Au1 0.00190 -0.00103 0.00031
Au2 -0.00215 0.00082 0.00151
Au3 -0.00439 0.00024 -0.00257
Au4 0.00827 0.02421 0.01581

Au4 moved by -0.00040 -0.00405 0.01444
Mg1 -0.00089 0.00073 0.00287
Mg2 -0.00023 -0.00069 0.00012
Mg3 0.00024 0.00004 0.00426
Mg4 0.00050 0.00149 0.00133
Br1 0.00086 0.00009 -0.00235
Br2 0.00027 0.00027 0.00054
Br3 0.04374 0.01051 0.05160
Br4 -0.00022 0.00061 0.00087
Br5 0.04626 -0.00221 0.03810
Br6 -0.00207 -0.00247 0.00116
Br7 -0.00032 -0.00020 0.00018
Br8 -0.00114 0.00166 0.00123
Br9 -0.00018 -0.00050 -0.00047
Br10 0.00038 0.00027 -0.00057
Br11 -0.00005 -0.00044 -0.00029
Br12 -0.00037 -0.00099 -0.00034
Br13 -0.00120 -0.00085 0.00127
Br14 0.00032 0.00059 -0.00184
Br15 -0.00023 -0.00003 -0.00095
Br16 -0.00100 0.00045 0.00118
Rb1 -0.00034 -0.00007 0.00088
Rb2 -0.00031 -0.00099 -0.00185
Rb3 0.00089 0.00171 -0.00321
Rb4 0.00004 -0.00012 0.00063
Au1 0.00156 -0.00101 -0.00054
Au2 0.00001 0.00197 -0.00028
Au3 0.00046 -0.00059 0.00199
Au4 -0.08696 -0.00923 -0.09553

Au4 moved by 0.00040 0.00405 -0.01444
Mg1 0.00001 0.00177 -0.00220
Mg2 -0.00006 -0.00059 -0.00036
Mg3 -0.00154 -0.00129 -0.00476
Mg4 0.00076 0.00095 -0.00105
Br1 0.00039 0.00012 -0.00101
Br2 0.00056 -0.00029 -0.00161
Br3 -0.04086 -0.00929 -0.04806
Br4 0.00056 -0.00015 0.00245
Br5 -0.04615 0.00153 -0.03831
Br6 0.00296 -0.00016 0.00034
Br7 -0.00045 0.00008 -0.00074
Br8 0.00028 0.00093 -0.00128
Br9 -0.00022 -0.00095 0.00024
Br10 0.00057 -0.00057 0.00051
Br11 -0.00062 0.00132 0.00100
Br12 -0.00038 -0.00037 0.00105
Br13 0.00217 -0.00010 -0.00145
Br14 0.00036 0.00051 -0.00028
Br15 0.00007 0.00007 0.00152
Br16 -0.00126 0.00106 0.00140
Rb1 -0.00005 0.00086 -0.00330
Rb2 -0.00029 0.00144 0.00165
Rb3 0.00079 -0.00202 0.00179
Rb4 0.00009 -0.00068 -0.00140
Au1 0.00076 0.00042 0.00219
Au2 -0.00191 -0.00130 -0.00003
Au3 -0.00175 -0.00081 -0.00354
Au4 0.08517 0.00752 0.09525
```

### The stretched cell

Its vectors, as rows in Å, are:

```
 6.7743  -0.0024   0.0033
-0.0740   9.8531   0.0040
-0.3790  -3.5734  12.6537
```

It returned this stress in GPa, positive in tension:

```
 0.2343   0.0006  -0.0015
 0.0006   0.2315   0.0003
-0.0015   0.0003   0.2320
```

So its pressure is -0.2333 GPa from the relaxed cell's 0.0006, at a volume +1.20% from it. The largest force left on an atom is 1.8 meV/Å. Its displaced cells returned these forces in eV/Å, with the shifts in Å:

```
at rest
Mg1 -0.00041 0.00121 0.00030
Mg2 -0.00014 -0.00064 -0.00010
Mg3 -0.00071 -0.00062 -0.00023
Mg4 0.00063 0.00123 0.00013
Br1 0.00063 0.00007 -0.00157
Br2 0.00042 0.00002 -0.00062
Br3 0.00023 0.00017 0.00077
Br4 0.00019 0.00023 0.00177
Br5 0.00118 -0.00032 0.00030
Br6 0.00041 -0.00126 0.00070
Br7 -0.00037 -0.00011 -0.00029
Br8 -0.00044 0.00128 -0.00001
Br9 -0.00024 -0.00068 -0.00009
Br10 0.00048 -0.00017 -0.00003
Br11 -0.00032 0.00042 0.00031
Br12 -0.00037 -0.00066 0.00034
Br13 0.00049 -0.00046 -0.00023
Br14 0.00032 0.00056 -0.00099
Br15 -0.00007 0.00007 0.00038
Br16 -0.00111 0.00074 0.00125
Rb1 -0.00020 0.00037 -0.00114
Rb2 -0.00022 0.00028 -0.00016
Rb3 0.00081 -0.00019 -0.00070
Rb4 0.00002 -0.00040 -0.00033
Au1 0.00119 -0.00036 0.00085
Au2 -0.00093 0.00040 -0.00019
Au3 -0.00067 -0.00066 -0.00079
Au4 -0.00081 -0.00050 0.00034

Mg1 moved by 0.01500 -0.00001 0.00001
Mg1 -0.06373 -0.01027 0.00398
Mg2 0.00592 0.00520 -0.00137
Mg3 0.01299 -0.00286 -0.00488
Mg4 -0.00514 -0.00411 -0.00100
Br1 0.00791 0.00251 -0.01490
Br2 -0.00034 -0.00080 -0.00155
Br3 -0.00062 0.00052 -0.00008
Br4 0.00047 0.00087 0.00123
Br5 0.00138 -0.00035 0.00055
Br6 0.00040 -0.00117 0.00058
Br7 -0.00042 -0.00003 -0.00054
Br8 -0.00043 0.00136 -0.00024
Br9 0.00192 -0.00086 0.00095
Br10 0.01121 0.00444 0.00722
Br11 -0.00075 0.00020 0.00102
Br12 0.00455 -0.00415 0.00170
Br13 0.00500 0.00092 -0.00453
Br14 -0.00007 0.00048 -0.00004
Br15 0.01845 0.00918 0.01085
Br16 -0.00017 0.00070 0.00070
Rb1 0.00163 -0.00087 0.00026
Rb2 -0.00136 -0.00017 0.00074
Rb3 0.00044 0.00047 -0.00093
Rb4 0.00180 -0.00045 -0.00035
Au1 0.00082 -0.00041 0.00095
Au2 -0.00096 0.00034 -0.00008
Au3 -0.00060 -0.00040 -0.00022
Au4 -0.00030 -0.00028 -0.00002

Mg1 moved by -0.01500 0.00001 -0.00001
Mg1 0.06233 0.01220 -0.00324
Mg2 -0.00625 -0.00652 0.00118
Mg3 -0.01439 0.00172 0.00431
Mg4 0.00640 0.00656 0.00125
Br1 -0.00653 -0.00238 0.01184
Br2 0.00119 0.00085 0.00031
Br3 0.00110 -0.00018 0.00164
Br4 -0.00009 -0.00043 0.00230
Br5 0.00097 -0.00028 0.00006
Br6 0.00043 -0.00136 0.00082
Br7 -0.00032 -0.00020 -0.00004
Br8 -0.00045 0.00121 0.00022
Br9 -0.00232 -0.00063 -0.00114
Br10 -0.01134 -0.00530 -0.00794
Br11 0.00010 0.00062 -0.00038
Br12 -0.00538 0.00307 -0.00109
Br13 -0.00398 -0.00179 0.00392
Br14 0.00071 0.00064 -0.00194
Br15 -0.01705 -0.00822 -0.00935
Br16 -0.00205 0.00080 0.00181
Rb1 -0.00201 0.00159 -0.00252
Rb2 0.00092 0.00073 -0.00107
Rb3 0.00118 -0.00085 -0.00047
Rb4 -0.00175 -0.00034 -0.00031
Au1 0.00155 -0.00032 0.00075
Au2 -0.00089 0.00045 -0.00029
Au3 -0.00073 -0.00091 -0.00135
Au4 -0.00133 -0.00072 0.00071

Mg1 moved by -0.00011 0.01500 0.00001
Mg1 -0.01110 -0.03920 0.00558
Mg2 -0.00582 0.00500 0.00462
Mg3 -0.00290 -0.00689 -0.00693
Mg4 0.00634 0.01594 0.00180
Br1 0.00262 0.00602 -0.00977
Br2 0.00053 -0.00068 -0.00186
Br3 0.00057 0.00072 0.00126
Br4 0.00009 -0.00150 0.00192
Br5 0.00133 -0.00032 0.00039
Br6 0.00038 -0.00119 0.00071
Br7 -0.00057 -0.00015 -0.00052
Br8 -0.00050 0.00127 -0.00005
Br9 -0.00005 0.00036 -0.00255
Br10 0.00510 0.00825 0.00298
Br11 0.00094 -0.00510 -0.00036
Br12 -0.00549 0.01142 0.00026
Br13 0.00139 0.00337 -0.00214
Br14 0.00203 -0.00305 -0.00077
Br15 0.00908 0.00809 0.00484
Br16 -0.00139 -0.00179 0.00122
Rb1 -0.00091 -0.00076 -0.00286
Rb2 -0.00050 -0.00016 0.00078
Rb3 0.00094 0.00032 -0.00131
Rb4 -0.00006 0.00044 0.00245
Au1 0.00094 0.00005 0.00108
Au2 -0.00095 0.00042 -0.00014
Au3 -0.00101 -0.00044 -0.00049
Au4 -0.00101 -0.00044 -0.00016

Mg1 moved by 0.00011 -0.01500 -0.00001
Mg1 0.01041 0.04115 -0.00466
Mg2 0.00560 -0.00627 -0.00487
Mg3 0.00142 0.00557 0.00644
Mg4 -0.00509 -0.01351 -0.00155
Br1 -0.00131 -0.00575 0.00642
Br2 0.00032 0.00072 0.00063
Br3 -0.00008 -0.00037 0.00030
Br4 0.00029 0.00195 0.00159
Br5 0.00102 -0.00032 0.00021
Br6 0.00044 -0.00134 0.00069
Br7 -0.00017 -0.00007 -0.00007
Br8 -0.00038 0.00131 0.00004
Br9 -0.00007 -0.00254 0.00235
Br10 -0.00428 -0.00860 -0.00310
Br11 -0.00158 0.00595 0.00100
Br12 0.00413 -0.01150 0.00023
Br13 -0.00044 -0.00433 0.00178
Br14 -0.00140 0.00417 -0.00121
Br15 -0.00895 -0.00795 -0.00398
Br16 -0.00081 0.00327 0.00130
Rb1 0.00053 0.00152 0.00059
Rb2 0.00005 0.00073 -0.00111
Rb3 0.00068 -0.00071 -0.00009
Rb4 0.00008 -0.00125 -0.00310
Au1 0.00143 -0.00078 0.00061
Au2 -0.00091 0.00038 -0.00023
Au3 -0.00033 -0.00086 -0.00107
Au4 -0.00061 -0.00056 0.00085

Mg1 moved by -0.00043 -0.00407 0.01443
Mg1 0.00836 0.01757 -0.08631
Mg2 0.00244 0.00147 -0.00245
Mg3 -0.00445 -0.00499 -0.00743
Mg4 -0.00074 -0.00255 -0.00197
Br1 -0.01361 -0.00887 0.04727
Br2 0.00055 -0.00054 -0.00187
Br3 0.00153 0.00065 -0.00126
Br4 0.00029 0.00045 0.00231
Br5 0.00057 -0.00088 -0.00139
Br6 0.00051 -0.00148 -0.00024
Br7 -0.00053 -0.00033 -0.00128
Br8 -0.00016 0.00067 -0.00194
Br9 -0.00175 -0.00124 0.00300
Br10 0.00581 -0.00021 0.00622
Br11 -0.00061 0.00319 0.00180
Br12 0.00177 -0.00541 0.00392
Br13 -0.00322 -0.00152 0.01843
Br14 -0.00002 0.00176 0.00117
Br15 0.00415 0.00103 0.01038
Br16 -0.00082 0.00064 0.00181
Rb1 -0.00002 -0.00210 0.00047
Rb2 0.00066 0.00205 0.00266
Rb3 0.00096 -0.00173 0.00123
Rb4 -0.00093 0.00264 -0.00001
Au1 0.00074 0.00070 0.00237
Au2 -0.00065 0.00033 0.00001
Au3 -0.00034 -0.00094 0.00009
Au4 -0.00051 -0.00037 0.00298

Mg1 moved by 0.00043 0.00407 -0.01443
Mg1 -0.00849 -0.01492 0.08513
Mg2 -0.00272 -0.00274 0.00227
Mg3 0.00310 0.00376 0.00703
Mg4 0.00200 0.00501 0.00222
Br1 0.01358 0.00842 -0.04693
Br2 0.00029 0.00059 0.00063
Br3 -0.00106 -0.00030 0.00281
Br4 0.00008 0.00000 0.00124
Br5 0.00179 0.00025 0.00199
Br6 0.00032 -0.00105 0.00165
Br7 -0.00021 0.00010 0.00069
Br8 -0.00073 0.00189 0.00191
Br9 0.00124 -0.00009 -0.00319
Br10 -0.00490 -0.00015 -0.00622
Br11 -0.00003 -0.00237 -0.00118
Br12 -0.00255 0.00416 -0.00321
Br13 0.00497 0.00088 -0.02061
Br14 0.00066 -0.00063 -0.00313
Br15 -0.00438 -0.00093 -0.00972
Br16 -0.00139 0.00085 0.00068
Rb1 -0.00035 0.00282 -0.00275
Rb2 -0.00111 -0.00150 -0.00300
Rb3 0.00065 0.00136 -0.00263
Rb4 0.00095 -0.00343 -0.00067
Au1 0.00163 -0.00142 -0.00067
Au2 -0.00121 0.00046 -0.00039
Au3 -0.00100 -0.00037 -0.00167
Au4 -0.00112 -0.00063 -0.00229

Mg2 moved by 0.01500 -0.00001 0.00001
Mg1 0.00565 -0.00444 0.00156
Mg2 -0.07378 0.00929 0.00202
Mg3 -0.00643 0.00512 -0.00057
Mg4 0.01644 0.00318 0.00453
Br1 -0.00093 0.00100 -0.00106
Br2 0.00649 -0.00437 0.00531
Br3 0.00101 -0.00025 0.00123
Br4 -0.00036 -0.00024 0.00235
Br5 0.00116 -0.00014 0.00050
Br6 0.00081 -0.00096 0.00017
Br7 -0.00097 -0.00038 -0.00020
Br8 -0.00019 0.00091 -0.00001
Br9 0.01489 -0.00670 -0.00936
Br10 0.00435 0.00294 -0.00013
Br11 0.00603 0.00579 0.00059
Br12 -0.00097 -0.00049 -0.00024
Br13 -0.00005 -0.00071 -0.00104
Br14 0.00724 -0.00277 0.00993
Br15 0.00102 0.00019 0.00062
Br16 0.02014 -0.00754 -0.01221
Rb1 -0.00157 0.00081 -0.00181
Rb2 0.00043 0.00149 -0.00175
Rb3 0.00232 -0.00104 -0.00128
Rb4 -0.00002 -0.00132 0.00026
Au1 -0.00027 0.00162 0.00103
Au2 -0.00094 0.00045 0.00013
Au3 -0.00037 -0.00087 -0.00078
Au4 -0.00115 -0.00056 0.00021

Mg2 moved by -0.01500 0.00001 -0.00001
Mg1 -0.00651 0.00689 -0.00096
Mg2 0.07328 -0.01022 -0.00227
Mg3 0.00502 -0.00637 0.00010
Mg4 -0.01517 -0.00085 -0.00418
Br1 0.00219 -0.00086 -0.00208
Br2 -0.00560 0.00447 -0.00667
Br3 -0.00055 0.00060 0.00032
Br4 0.00074 0.00069 0.00118
Br5 0.00119 -0.00049 0.00011
Br6 0.00002 -0.00157 0.00124
Br7 0.00022 0.00016 -0.00039
Br8 -0.00070 0.00165 -0.00002
Br9 -0.01671 0.00595 0.00998
Br10 -0.00334 -0.00310 0.00010
Br11 -0.00678 -0.00525 0.00002
Br12 0.00023 -0.00081 0.00090
Br13 0.00103 -0.00023 0.00059
Br14 -0.00657 0.00378 -0.01160
Br15 -0.00115 -0.00007 0.00014
Br16 -0.02082 0.00833 0.01372
Rb1 0.00119 -0.00007 -0.00047
Rb2 -0.00087 -0.00092 0.00141
Rb3 -0.00070 0.00066 -0.00012
Rb4 0.00005 0.00053 -0.00093
Au1 0.00263 -0.00234 0.00068
Au2 -0.00091 0.00034 -0.00050
Au3 -0.00098 -0.00044 -0.00080
Au4 -0.00046 -0.00043 0.00047

Mg2 moved by -0.00011 0.01500 0.00001
Mg1 0.00543 0.00692 0.00428
Mg2 0.01023 -0.05115 0.00193
Mg3 -0.00623 0.01443 -0.00034
Mg4 0.00188 -0.00374 -0.00645
Br1 0.00042 -0.00035 -0.00343
Br2 -0.00366 0.00580 -0.00624
Br3 0.00046 -0.00120 0.00128
Br4 0.00027 0.00098 0.00257
Br5 0.00124 -0.00028 0.00034
Br6 0.00039 -0.00138 0.00106
Br7 0.00000 0.00005 0.00012
Br8 -0.00084 0.00141 0.00001
Br9 -0.00692 0.00878 0.00454
Br10 0.00381 0.00946 -0.00122
Br11 0.00562 0.01404 0.00278
Br12 -0.00174 -0.00669 0.00022
Br13 -0.00106 -0.00415 0.00046
Br14 -0.00208 0.00551 -0.00722
Br15 0.00034 -0.00243 0.00046
Br16 -0.00973 0.00703 0.00584
Rb1 0.00002 -0.00020 0.00021
Rb2 0.00055 -0.00058 -0.00190
Rb3 0.00118 0.00058 0.00177
Rb4 -0.00010 0.00040 -0.00080
Au1 0.00305 -0.00167 0.00092
Au2 -0.00091 0.00030 -0.00031
Au3 -0.00085 -0.00110 -0.00112
Au4 -0.00077 -0.00075 0.00024

Mg2 moved by 0.00011 -0.01500 -0.00001
Mg1 -0.00620 -0.00452 -0.00363
Mg2 -0.01029 0.04983 -0.00196
Mg3 0.00480 -0.01566 -0.00013
Mg4 -0.00067 0.00627 0.00673
Br1 0.00082 0.00050 0.00027
Br2 0.00449 -0.00582 0.00499
Br3 0.00000 0.00154 0.00028
Br4 0.00011 -0.00054 0.00096
Br5 0.00111 -0.00035 0.00027
Br6 0.00044 -0.00115 0.00035
Br7 -0.00075 -0.00028 -0.00071
Br8 -0.00005 0.00115 -0.00003
Br9 0.00629 -0.01015 -0.00465
Br10 -0.00226 -0.00851 0.00120
Br11 -0.00700 -0.01461 -0.00232
Br12 0.00100 0.00537 0.00045
Br13 0.00204 0.00321 -0.00090
Br14 0.00270 -0.00431 0.00518
Br15 -0.00046 0.00256 0.00028
Br16 0.00764 -0.00547 -0.00339
Rb1 -0.00042 0.00093 -0.00249
Rb2 -0.00099 0.00112 0.00156
Rb3 0.00043 -0.00095 -0.00318
Rb4 0.00013 -0.00118 0.00014
Au1 -0.00066 0.00097 0.00079
Au2 -0.00094 0.00049 -0.00006
Au3 -0.00049 -0.00021 -0.00045
Au4 -0.00085 -0.00025 0.00044

Mg2 moved by -0.00043 -0.00407 0.01443
Mg1 -0.00340 0.00438 -0.00193
Mg2 0.00110 0.01470 -0.07291
Mg3 -0.00009 -0.00313 -0.00179
Mg4 0.00437 -0.00420 -0.00957
Br1 0.00098 -0.00105 -0.00213
Br2 0.00938 -0.00831 0.01469
Br3 -0.00015 0.00037 0.00140
Br4 -0.00157 0.00126 -0.00111
Br5 0.00098 -0.00015 -0.00028
Br6 0.00091 -0.00021 -0.00119
Br7 -0.00144 0.00019 -0.00248
Br8 0.00000 -0.00002 -0.00203
Br9 -0.00710 0.00011 0.00717
Br10 0.00090 -0.00361 0.00270
Br11 -0.00076 -0.00177 0.00344
Br12 -0.00018 0.00170 0.00167
Br13 0.00059 0.00020 0.00169
Br14 0.01022 -0.00521 0.03217
Br15 -0.00042 -0.00024 0.00140
Br16 -0.01090 0.00354 0.01473
Rb1 -0.00091 0.00254 0.00216
Rb2 -0.00074 -0.00191 0.00111
Rb3 0.00077 0.00162 -0.00068
Rb4 0.00003 -0.00231 0.00221
Au1 -0.00105 0.00325 0.00589
Au2 -0.00114 -0.00055 0.00140
Au3 0.00016 -0.00053 0.00169
Au4 -0.00057 -0.00065 0.00054

Mg2 moved by 0.00043 0.00407 -0.01443
Mg1 0.00258 -0.00197 0.00252
Mg2 -0.00196 -0.01597 0.07230
Mg3 -0.00133 0.00189 0.00133
Mg4 -0.00308 0.00664 0.00975
Br1 0.00026 0.00119 -0.00100
Br2 -0.00926 0.00887 -0.01761
Br3 0.00061 -0.00003 0.00013
Br4 0.00195 -0.00081 0.00465
Br5 0.00137 -0.00048 0.00088
Br6 -0.00008 -0.00232 0.00260
Br7 0.00069 -0.00042 0.00189
Br8 -0.00089 0.00259 0.00201
Br9 0.00649 -0.00141 -0.00738
Br10 0.00004 0.00324 -0.00271
Br11 0.00018 0.00271 -0.00282
Br12 -0.00055 -0.00300 -0.00099
Br13 0.00039 -0.00114 -0.00215
Br14 -0.00844 0.00577 -0.03196
Br15 0.00029 0.00037 -0.00063
Br16 0.00889 -0.00216 -0.01221
Rb1 0.00051 -0.00178 -0.00443
Rb2 0.00031 0.00248 -0.00145
Rb3 0.00084 -0.00200 -0.00070
Rb4 0.00000 0.00151 -0.00288
Au1 0.00343 -0.00399 -0.00426
Au2 -0.00071 0.00134 -0.00177
Au3 -0.00150 -0.00078 -0.00327
Au4 -0.00105 -0.00035 0.00015

Mg3 moved by 0.01500 -0.00001 0.00001
Mg1 0.01328 -0.00090 -0.00374
Mg2 -0.00587 -0.00621 -0.00120
Mg3 -0.07456 -0.01370 0.00009
Mg4 0.00655 0.00712 -0.00092
Br1 -0.00023 0.00072 -0.00256
Br2 0.00101 0.00071 -0.00125
Br3 0.00840 0.00236 -0.00601
Br4 -0.00035 -0.00060 0.00093
Br5 0.00163 -0.00013 0.00020
Br6 0.00028 -0.00092 0.00088
Br7 -0.00035 -0.00004 -0.00043
Br8 -0.00042 0.00075 0.00027
Br9 -0.00054 -0.00089 0.00052
Br10 0.00667 -0.00545 0.00116
Br11 0.00219 0.00014 0.00177
Br12 0.01442 0.00565 0.00765
Br13 0.02416 0.00997 0.01265
Br14 0.00126 0.00034 -0.00147
Br15 0.00724 0.00227 -0.01203
Br16 -0.00145 0.00070 0.00234
Rb1 -0.00068 0.00132 -0.00151
Rb2 0.00135 0.00070 0.00027
Rb3 0.00198 -0.00082 0.00025
Rb4 -0.00112 -0.00090 0.00075
Au1 0.00110 -0.00013 0.00147
Au2 -0.00104 0.00029 -0.00010
Au3 -0.00101 -0.00065 -0.00080
Au4 -0.00389 -0.00169 0.00081

Mg3 moved by -0.01500 0.00001 -0.00001
Mg1 -0.01410 0.00321 0.00445
Mg2 0.00559 0.00492 0.00100
Mg3 0.07352 0.01301 -0.00043
Mg4 -0.00524 -0.00464 0.00116
Br1 0.00147 -0.00058 -0.00059
Br2 -0.00016 -0.00065 0.00001
Br3 -0.00791 -0.00199 0.00735
Br4 0.00072 0.00105 0.00261
Br5 0.00073 -0.00051 0.00041
Br6 0.00055 -0.00160 0.00053
Br7 -0.00039 -0.00019 -0.00016
Br8 -0.00047 0.00182 -0.00030
Br9 0.00007 -0.00046 -0.00069
Br10 -0.00558 0.00482 -0.00117
Br11 -0.00289 0.00083 -0.00113
Br12 -0.01385 -0.00632 -0.00629
Br13 -0.02498 -0.01183 -0.01409
Br14 -0.00062 0.00076 -0.00051
Br15 -0.00734 -0.00220 0.01304
Br16 -0.00077 0.00078 0.00017
Rb1 0.00029 -0.00058 -0.00078
Rb2 -0.00180 -0.00014 -0.00060
Rb3 -0.00037 0.00044 -0.00165
Rb4 0.00114 0.00010 -0.00141
Au1 0.00127 -0.00059 0.00022
Au2 -0.00081 0.00051 -0.00028
Au3 -0.00032 -0.00066 -0.00078
Au4 0.00228 0.00069 -0.00011

Mg3 moved by -0.00011 0.01500 0.00001
Mg1 -0.00277 -0.00499 -0.00604
Mg2 0.00566 0.01450 0.00173
Mg3 -0.01363 -0.04122 -0.00091
Mg4 -0.00478 0.00706 0.00501
Br1 0.00119 0.00070 -0.00039
Br2 0.00033 -0.00193 -0.00033
Br3 0.00168 0.00242 -0.00032
Br4 0.00018 -0.00060 0.00057
Br5 0.00120 -0.00050 0.00004
Br6 0.00021 -0.00122 0.00071
Br7 -0.00029 -0.00014 -0.00051
Br8 -0.00030 0.00151 -0.00005
Br9 0.00074 -0.00621 -0.00091
Br10 -0.00490 0.01183 0.00021
Br11 -0.00076 0.00362 -0.00301
Br12 0.00579 0.00810 0.00310
Br13 0.01149 0.00772 0.00513
Br14 0.00007 -0.00195 -0.00107
Br15 0.00180 0.00357 -0.00381
Br16 0.00051 -0.00287 0.00142
Rb1 0.00001 0.00098 -0.00200
Rb2 -0.00041 0.00146 0.00219
Rb3 0.00001 -0.00090 -0.00253
Rb4 -0.00024 -0.00089 0.00057
Au1 0.00077 -0.00035 0.00094
Au2 -0.00098 0.00043 -0.00021
Au3 -0.00088 -0.00002 -0.00059
Au4 -0.00168 -0.00012 0.00104

Mg3 moved by 0.00011 -0.01500 -0.00001
Mg1 0.00202 0.00748 0.00667
Mg2 -0.00593 -0.01576 -0.00193
Mg3 0.01193 0.04014 0.00048
Mg4 0.00598 -0.00463 -0.00472
Br1 0.00005 -0.00057 -0.00276
Br2 0.00052 0.00197 -0.00089
Br3 -0.00127 -0.00212 0.00199
Br4 0.00020 0.00105 0.00296
Br5 0.00115 -0.00014 0.00057
Br6 0.00062 -0.00132 0.00069
Br7 -0.00045 -0.00009 -0.00008
Br8 -0.00058 0.00107 0.00003
Br9 -0.00121 0.00483 0.00073
Br10 0.00657 -0.01347 -0.00016
Br11 -0.00030 -0.00181 0.00359
Br12 -0.00636 -0.00940 -0.00236
Br13 -0.01073 -0.00860 -0.00566
Br14 0.00055 0.00307 -0.00093
Br15 -0.00185 -0.00336 0.00435
Br16 -0.00272 0.00435 0.00108
Rb1 -0.00040 -0.00023 -0.00028
Rb2 -0.00003 -0.00088 -0.00253
Rb3 0.00159 0.00050 0.00112
Rb4 0.00027 0.00008 -0.00124
Au1 0.00161 -0.00038 0.00074
Au2 -0.00087 0.00036 -0.00016
Au3 -0.00046 -0.00128 -0.00098
Au4 0.00009 -0.00086 -0.00034

Mg3 moved by -0.00043 -0.00407 0.01443
Mg1 -0.00463 -0.00351 -0.00706
Mg2 -0.00186 -0.00468 -0.00216
Mg3 0.00568 0.01034 -0.07440
Mg4 0.00353 0.00306 -0.00215
Br1 0.00217 0.00206 -0.00399
Br2 0.00069 0.00009 0.00005
Br3 -0.00864 -0.00353 0.01368
Br4 -0.00010 -0.00010 0.00042
Br5 0.00072 -0.00146 -0.00162
Br6 0.00070 -0.00235 -0.00092
Br7 -0.00049 -0.00008 -0.00100
Br8 -0.00045 0.00230 -0.00179
Br9 -0.00055 0.00217 0.00142
Br10 0.00205 -0.00381 0.00302
Br11 -0.00151 -0.00090 0.00453
Br12 0.00407 -0.00120 0.00541
Br13 0.00834 0.00210 0.01173
Br14 0.00062 0.00054 -0.00034
Br15 -0.01297 -0.00353 0.04060
Br16 -0.00149 0.00170 0.00318
Rb1 -0.00002 -0.00220 0.00177
Rb2 -0.00069 0.00244 -0.00056
Rb3 0.00073 -0.00236 -0.00010
Rb4 0.00116 0.00149 0.00298
Au1 0.00137 -0.00038 0.00096
Au2 -0.00052 0.00049 -0.00011
Au3 -0.00082 0.00033 0.00138
Au4 0.00292 0.00102 0.00503

Mg3 moved by 0.00043 0.00407 -0.01443
Mg1 0.00376 0.00591 0.00761
Mg2 0.00158 0.00340 0.00196
Mg3 -0.00649 -0.01131 0.07276
Mg4 -0.00228 -0.00062 0.00238
Br1 -0.00093 -0.00192 0.00085
Br2 0.00016 -0.00004 -0.00131
Br3 0.00982 0.00397 -0.01361
Br4 0.00048 0.00054 0.00312
Br5 0.00163 0.00083 0.00223
Br6 0.00012 -0.00017 0.00233
Br7 -0.00025 -0.00014 0.00041
Br8 -0.00044 0.00026 0.00176
Br9 0.00007 -0.00352 -0.00159
Br10 -0.00108 0.00347 -0.00311
Br11 0.00087 0.00175 -0.00387
Br12 -0.00482 -0.00011 -0.00482
Br13 -0.00734 -0.00305 -0.01206
Br14 0.00001 0.00058 -0.00162
Br15 0.01159 0.00333 -0.03714
Br16 -0.00073 -0.00021 -0.00069
Rb1 -0.00038 0.00293 -0.00406
Rb2 0.00025 -0.00189 0.00024
Rb3 0.00088 0.00200 -0.00129
Rb4 -0.00112 -0.00228 -0.00364
Au1 0.00100 -0.00034 0.00075
Au2 -0.00133 0.00030 -0.00026
Au3 -0.00051 -0.00165 -0.00295
Au4 -0.00454 -0.00203 -0.00441

Mg4 moved by 0.01500 -0.00001 0.00001
Mg1 -0.00617 0.00688 0.00031
Mg2 0.01565 0.00082 0.00459
Mg3 0.00520 -0.00598 0.00146
Mg4 -0.06445 0.00692 -0.00767
Br1 0.00172 -0.00033 -0.00140
Br2 -0.00030 -0.00031 -0.00007
Br3 -0.00071 0.00085 0.00113
Br4 0.00726 -0.00641 0.01178
Br5 0.00118 -0.00063 0.00004
Br6 -0.00006 -0.00139 0.00119
Br7 -0.00008 0.00035 -0.00102
Br8 -0.00051 0.00129 0.00001
Br9 0.00668 0.00697 -0.00019
Br10 -0.00023 -0.00005 -0.00057
Br11 0.00656 -0.00178 -0.00475
Br12 0.00247 0.00145 0.00043
Br13 0.00167 -0.00027 0.00002
Br14 0.01962 -0.00641 -0.01416
Br15 -0.00062 -0.00004 -0.00034
Br16 0.00593 -0.00279 0.01192
Rb1 0.00141 -0.00062 -0.00149
Rb2 -0.00044 -0.00058 0.00042
Rb3 -0.00062 0.00053 -0.00109
Rb4 0.00020 0.00080 -0.00215
Au1 0.00163 -0.00064 0.00117
Au2 -0.00088 0.00044 -0.00004
Au3 -0.00154 0.00151 0.00024
Au4 -0.00056 -0.00055 0.00022

Mg4 moved by -0.01500 0.00001 -0.00001
Mg1 0.00536 -0.00446 0.00030
Mg2 -0.01595 -0.00196 -0.00488
Mg3 -0.00658 0.00470 -0.00192
Mg4 0.06639 -0.00511 0.00762
Br1 -0.00047 0.00046 -0.00175
Br2 0.00113 0.00036 -0.00116
Br3 0.00117 -0.00050 0.00042
Br4 -0.00693 0.00678 -0.00800
Br5 0.00117 0.00000 0.00057
Br6 0.00089 -0.00113 0.00022
Br7 -0.00067 -0.00057 0.00044
Br8 -0.00038 0.00128 -0.00004
Br9 -0.00703 -0.00798 0.00002
Br10 0.00120 -0.00030 0.00052
Br11 -0.00634 0.00223 0.00485
Br12 -0.00326 -0.00292 0.00021
Br13 -0.00069 -0.00064 -0.00047
Br14 -0.02054 0.00823 0.01317
Br15 0.00048 0.00019 0.00110
Br16 -0.00817 0.00438 -0.00973
Rb1 -0.00181 0.00136 -0.00079
Rb2 -0.00001 0.00113 -0.00074
Rb3 0.00223 -0.00090 -0.00031
Rb4 -0.00017 -0.00160 0.00150
Au1 0.00075 -0.00009 0.00053
Au2 -0.00098 0.00036 -0.00034
Au3 0.00022 -0.00283 -0.00183
Au4 -0.00105 -0.00045 0.00047

Mg4 moved by -0.00011 0.01500 0.00001
Mg1 -0.00568 0.01584 0.00036
Mg2 0.00178 -0.00568 -0.00713
Mg3 0.00510 0.00531 0.00348
Mg4 0.00688 -0.05016 0.00834
Br1 0.00122 -0.00270 -0.00139
Br2 0.00037 0.00063 0.00036
Br3 -0.00011 -0.00037 -0.00029
Br4 -0.00531 0.00779 -0.00653
Br5 0.00086 -0.00004 0.00042
Br6 0.00077 -0.00123 0.00054
Br7 -0.00027 -0.00032 0.00023
Br8 -0.00041 0.00148 0.00014
Br9 0.00801 0.01798 0.00205
Br10 -0.00098 -0.00638 -0.00013
Br11 -0.00299 0.00815 0.00275
Br12 0.00096 0.00599 -0.00073
Br13 0.00084 -0.00291 -0.00012
Br14 -0.00812 0.00726 0.00389
Br15 -0.00159 -0.00320 0.00105
Br16 -0.00380 0.00510 -0.00484
Rb1 0.00012 0.00164 0.00103
Rb2 -0.00033 0.00107 -0.00088
Rb3 0.00121 -0.00098 0.00019
Rb4 0.00079 -0.00081 -0.00234
Au1 0.00101 -0.00081 0.00029
Au2 -0.00091 0.00033 -0.00025
Au3 0.00098 -0.00253 -0.00116
Au4 -0.00044 -0.00042 0.00065

Mg4 moved by 0.00011 -0.01500 -0.00001
Mg1 0.00488 -0.01344 0.00025
Mg2 -0.00202 0.00432 0.00691
Mg3 -0.00657 -0.00655 -0.00399
Mg4 -0.00602 0.05239 -0.00820
Br1 0.00003 0.00285 -0.00178
Br2 0.00046 -0.00057 -0.00158
Br3 0.00058 0.00072 0.00184
Br4 0.00573 -0.00724 0.01012
Br5 0.00149 -0.00059 0.00019
Br6 0.00005 -0.00129 0.00087
Br7 -0.00047 0.00009 -0.00081
Br8 -0.00047 0.00108 -0.00017
Br9 -0.00761 -0.01780 -0.00214
Br10 0.00194 0.00606 0.00009
Br11 0.00246 -0.00735 -0.00219
Br12 -0.00223 -0.00847 0.00133
Br13 0.00013 0.00199 -0.00031
Br14 0.00863 -0.00620 -0.00581
Br15 0.00146 0.00334 -0.00030
Br16 0.00161 -0.00371 0.00741
Rb1 -0.00051 -0.00091 -0.00330
Rb2 -0.00012 -0.00052 0.00055
Rb3 0.00041 0.00062 -0.00158
Rb4 -0.00076 0.00003 0.00170
Au1 0.00136 0.00009 0.00140
Au2 -0.00095 0.00046 -0.00013
Au3 -0.00233 0.00121 -0.00043
Au4 -0.00118 -0.00058 0.00003

Mg4 moved by -0.00043 -0.00407 0.01443
Mg1 0.00013 -0.00134 -0.00139
Mg2 0.00303 -0.00562 -0.00962
Mg3 -0.00347 0.00261 -0.00227
Mg4 -0.00631 0.02296 -0.07867
Br1 0.00026 0.00011 -0.00049
Br2 -0.00108 0.00128 -0.00354
Br3 0.00005 -0.00025 -0.00031
Br4 0.01308 -0.01255 0.02439
Br5 0.00113 -0.00092 -0.00120
Br6 0.00010 -0.00118 -0.00078
Br7 -0.00032 0.00113 -0.00265
Br8 -0.00055 0.00116 -0.00138
Br9 -0.00160 -0.00460 0.00269
Br10 0.00054 0.00225 0.00116
Br11 -0.00347 -0.00070 0.00642
Br12 0.00098 -0.00318 0.00314
Br13 0.00013 -0.00076 0.00043
Br14 -0.00915 0.00297 0.01325
Br15 0.00007 0.00067 0.00246
Br16 0.00904 -0.00508 0.03200
Rb1 -0.00023 0.00175 -0.00126
Rb2 -0.00028 -0.00173 0.00230
Rb3 -0.00005 0.00184 0.00306
Rb4 -0.00096 -0.00291 0.00142
Au1 0.00193 0.00012 0.00343
Au2 -0.00096 -0.00046 0.00106
Au3 -0.00197 0.00290 0.00487
Au4 -0.00010 -0.00045 0.00149

Mg4 moved by 0.00043 0.00407 -0.01443
Mg1 -0.00094 0.00376 0.00199
Mg2 -0.00335 0.00436 0.00949
Mg3 0.00206 -0.00385 0.00182
Mg4 0.00788 -0.02041 0.07913
Br1 0.00099 0.00003 -0.00264
Br2 0.00192 -0.00123 0.00230
Br3 0.00042 0.00059 0.00185
Br4 -0.01171 0.01233 -0.01895
Br5 0.00121 0.00029 0.00180
Br6 0.00073 -0.00135 0.00218
Br7 -0.00042 -0.00135 0.00207
Br8 -0.00034 0.00141 0.00136
Br9 0.00107 0.00314 -0.00283
Br10 0.00042 -0.00260 -0.00122
Br11 0.00296 0.00147 -0.00581
Br12 -0.00169 0.00193 -0.00250
Br13 0.00085 -0.00016 -0.00089
Br14 0.00957 -0.00174 -0.01522
Br15 -0.00021 -0.00053 -0.00169
Br16 -0.01242 0.00713 -0.03170
Rb1 -0.00015 -0.00101 -0.00104
Rb2 -0.00017 0.00229 -0.00263
Rb3 0.00167 -0.00223 -0.00448
Rb4 0.00097 0.00209 -0.00207
Au1 0.00045 -0.00085 -0.00174
Au2 -0.00090 0.00125 -0.00143
Au3 0.00064 -0.00421 -0.00638
Au4 -0.00151 -0.00055 -0.00079

Br1 moved by 0.01500 -0.00001 0.00001
Mg1 0.00677 0.00325 -0.01312
Mg2 -0.00171 -0.00086 0.00017
Mg3 -0.00157 -0.00006 0.00152
Mg4 0.00172 0.00183 -0.00005
Br1 -0.03091 -0.00594 0.01846
Br2 0.00061 -0.00013 -0.00108
Br3 0.00032 0.00013 0.00054
Br4 0.00017 0.00000 0.00208
Br5 0.00135 -0.00079 0.00129
Br6 0.00055 -0.00136 0.00057
Br7 -0.00041 -0.00011 -0.00015
Br8 0.00022 0.00036 -0.00127
Br9 0.00261 -0.00418 -0.00314
Br10 0.00124 0.00006 0.00267
Br11 -0.00021 0.00030 0.00004
Br12 -0.00006 -0.00084 0.00074
Br13 0.00041 -0.00047 -0.00077
Br14 0.00045 0.00123 -0.00026
Br15 0.01182 0.00535 -0.00491
Br16 -0.00131 0.00074 0.00112
Rb1 0.00746 0.00373 -0.00301
Rb2 -0.00009 0.00032 -0.00008
Rb3 0.00088 -0.00025 -0.00047
Rb4 0.00113 -0.00211 -0.00104
Au1 0.00102 0.00043 0.00102
Au2 -0.00103 0.00040 -0.00026
Au3 -0.00054 -0.00052 -0.00123
Au4 -0.00091 -0.00050 0.00057

Br1 moved by -0.01500 0.00001 -0.00001
Mg1 -0.00766 -0.00079 0.01350
Mg2 0.00142 -0.00044 -0.00037
Mg3 0.00013 -0.00118 -0.00197
Mg4 -0.00046 0.00062 0.00030
Br1 0.03246 0.00615 -0.02138
Br2 0.00023 0.00018 -0.00015
Br3 0.00015 0.00022 0.00101
Br4 0.00021 0.00045 0.00145
Br5 0.00099 0.00015 -0.00069
Br6 0.00028 -0.00117 0.00084
Br7 -0.00033 -0.00012 -0.00044
Br8 -0.00112 0.00222 0.00127
Br9 -0.00309 0.00278 0.00292
Br10 -0.00025 -0.00039 -0.00271
Br11 -0.00043 0.00054 0.00058
Br12 -0.00065 -0.00052 -0.00004
Br13 0.00057 -0.00046 0.00032
Br14 0.00019 -0.00012 -0.00173
Br15 -0.01179 -0.00507 0.00548
Br16 -0.00090 0.00075 0.00138
Rb1 -0.00824 -0.00324 0.00085
Rb2 -0.00036 0.00023 -0.00025
Rb3 0.00073 -0.00013 -0.00093
Rb4 -0.00112 0.00138 0.00039
Au1 0.00135 -0.00117 0.00067
Au2 -0.00082 0.00039 -0.00011
Au3 -0.00080 -0.00079 -0.00034
Au4 -0.00070 -0.00049 0.00012

Br1 moved by -0.00011 0.01500 0.00001
Mg1 0.00197 0.00703 -0.00677
Mg2 0.00080 -0.00107 -0.00136
Mg3 -0.00005 0.00002 0.00201
Mg4 0.00022 -0.00156 -0.00062
Br1 -0.00508 -0.02129 0.00816
Br2 0.00038 0.00017 -0.00045
Br3 -0.00004 0.00002 0.00044
Br4 0.00004 0.00087 0.00206
Br5 0.00013 0.00002 -0.00193
Br6 0.00030 -0.00088 0.00083
Br7 -0.00002 0.00045 -0.00006
Br8 -0.00069 0.00137 0.00048
Br9 -0.00335 0.00201 0.00311
Br10 0.00099 -0.00154 0.00093
Br11 -0.00037 0.00155 0.00047
Br12 -0.00109 0.00365 -0.00356
Br13 0.00053 -0.00073 -0.00090
Br14 0.00068 0.00298 0.00034
Br15 0.00424 0.00111 -0.00307
Br16 -0.00115 0.00127 0.00126
Rb1 0.00356 0.00276 -0.00168
Rb2 -0.00020 0.00018 -0.00008
Rb3 0.00075 -0.00007 -0.00048
Rb4 -0.00238 0.00410 -0.00028
Au1 0.00118 -0.00061 0.00091
Au2 -0.00121 0.00002 0.00000
Au3 -0.00008 -0.00140 -0.00020
Au4 -0.00007 -0.00042 0.00040

Br1 moved by 0.00011 -0.01500 -0.00001
Mg1 -0.00281 -0.00474 0.00747
Mg2 -0.00108 -0.00024 0.00116
Mg3 -0.00136 -0.00125 -0.00250
Mg4 0.00102 0.00400 0.00088
Br1 0.00654 0.02126 -0.01142
Br2 0.00047 -0.00012 -0.00078
Br3 0.00051 0.00032 0.00111
Br4 0.00033 -0.00043 0.00146
Br5 0.00224 -0.00065 0.00260
Br6 0.00053 -0.00164 0.00058
Br7 -0.00072 -0.00067 -0.00052
Br8 -0.00019 0.00120 -0.00050
Br9 0.00290 -0.00338 -0.00333
Br10 0.00000 0.00123 -0.00093
Br11 -0.00027 -0.00072 0.00016
Br12 0.00034 -0.00493 0.00416
Br13 0.00045 -0.00020 0.00046
Br14 -0.00008 -0.00193 -0.00236
Br15 -0.00437 -0.00101 0.00382
Br16 -0.00107 0.00022 0.00124
Rb1 -0.00398 -0.00202 -0.00058
Rb2 -0.00024 0.00038 -0.00026
Rb3 0.00086 -0.00031 -0.00092
Rb4 0.00224 -0.00456 -0.00031
Au1 0.00119 -0.00011 0.00078
Au2 -0.00065 0.00078 -0.00038
Au3 -0.00127 0.00008 -0.00139
Au4 -0.00155 -0.00058 0.00028

Br1 moved by -0.00043 -0.00407 0.01443
Mg1 -0.01352 -0.00808 0.04539
Mg2 0.00014 -0.00230 -0.00083
Mg3 -0.00181 0.00032 -0.00305
Mg4 0.00087 0.00214 0.00146
Br1 0.02172 0.01535 -0.06826
Br2 0.00052 0.00074 0.00131
Br3 0.00057 0.00011 0.00240
Br4 0.00003 0.00001 0.00036
Br5 0.00310 -0.00141 0.00373
Br6 0.00042 -0.00138 0.00080
Br7 -0.00029 0.00017 0.00018
Br8 -0.00138 0.00303 0.00239
Br9 -0.00305 0.00303 0.00187
Br10 0.00447 0.00186 0.00664
Br11 -0.00042 0.00028 0.00061
Br12 0.00020 -0.00656 0.00406
Br13 0.00016 -0.00072 0.00152
Br14 0.00031 0.00053 -0.00237
Br15 -0.00705 -0.00333 0.00216
Br16 -0.00100 0.00047 0.00223
Rb1 -0.00252 -0.00048 0.00124
Rb2 -0.00005 0.00021 -0.00172
Rb3 0.00084 -0.00023 -0.00230
Rb4 0.00060 -0.00155 0.00176
Au1 0.00153 -0.00197 -0.00030
Au2 -0.00106 0.00047 -0.00030
Au3 -0.00114 0.00019 -0.00047
Au4 -0.00222 -0.00090 -0.00052

Br1 moved by 0.00043 0.00407 -0.01443
Mg1 0.01403 0.01106 -0.04827
Mg2 -0.00042 0.00102 0.00061
Mg3 0.00040 -0.00157 0.00255
Mg4 0.00038 0.00029 -0.00122
Br1 -0.02181 -0.01578 0.06860
Br2 0.00032 -0.00069 -0.00253
Br3 -0.00010 0.00024 -0.00084
Br4 0.00035 0.00044 0.00317
Br5 -0.00068 0.00071 -0.00301
Br6 0.00040 -0.00115 0.00060
Br7 -0.00046 -0.00039 -0.00077
Br8 0.00047 -0.00043 -0.00237
Br9 0.00258 -0.00441 -0.00205
Br10 -0.00358 -0.00223 -0.00681
Br11 -0.00022 0.00055 0.00003
Br12 -0.00096 0.00534 -0.00346
Br13 0.00082 -0.00020 -0.00196
Br14 0.00032 0.00060 0.00041
Br15 0.00699 0.00349 -0.00137
Br16 -0.00122 0.00102 0.00028
Rb1 0.00212 0.00121 -0.00352
Rb2 -0.00040 0.00034 0.00139
Rb3 0.00077 -0.00016 0.00089
Rb4 -0.00056 0.00075 -0.00241
Au1 0.00084 0.00123 0.00200
Au2 -0.00079 0.00033 -0.00007
Au3 -0.00020 -0.00150 -0.00110
Au4 0.00059 -0.00011 0.00121

Br2 moved by 0.01500 -0.00001 0.00001
Mg1 -0.00116 0.00131 0.00044
Mg2 0.00587 -0.00472 0.00874
Mg3 -0.00013 -0.00072 0.00003
Mg4 -0.00009 0.00118 -0.00148
Br1 0.00081 0.00002 -0.00148
Br2 -0.04793 0.03756 0.01484
Br3 0.00022 0.00008 0.00070
Br4 0.00026 0.00021 0.00193
Br5 0.00114 -0.00029 0.00034
Br6 0.00040 -0.00120 0.00074
Br7 0.00103 0.00038 0.00227
Br8 -0.00362 -0.00138 -0.00398
Br9 0.00074 -0.00070 -0.00245
Br10 0.00267 0.00269 0.00319
Br11 -0.00038 0.00094 -0.00018
Br12 -0.00031 -0.00076 0.00040
Br13 0.00129 -0.00216 -0.00127
Br14 0.00023 0.00056 -0.00070
Br15 -0.00015 0.00014 0.00030
Br16 0.01033 -0.00385 0.00620
Rb1 -0.00004 0.00051 -0.00105
Rb2 0.00457 0.00049 0.00047
Rb3 0.00035 -0.00083 -0.00060
Rb4 -0.00004 -0.00052 -0.00057
Au1 0.02739 -0.02889 -0.02488
Au2 -0.00203 0.00080 -0.00128
Au3 -0.00077 -0.00049 -0.00096
Au4 -0.00066 -0.00035 0.00026

Br2 moved by -0.01500 0.00001 -0.00001
Mg1 0.00037 0.00111 0.00016
Mg2 -0.00622 0.00336 -0.00872
Mg3 -0.00130 -0.00053 -0.00050
Mg4 0.00134 0.00128 0.00171
Br1 0.00043 0.00012 -0.00167
Br2 0.04884 -0.03683 -0.01568
Br3 0.00025 0.00026 0.00084
Br4 0.00012 0.00024 0.00161
Br5 0.00121 -0.00035 0.00026
Br6 0.00042 -0.00134 0.00067
Br7 -0.00177 -0.00063 -0.00291
Br8 0.00271 0.00388 0.00390
Br9 -0.00121 -0.00068 0.00231
Br10 -0.00174 -0.00303 -0.00323
Br11 -0.00024 -0.00005 0.00079
Br12 -0.00043 -0.00056 0.00027
Br13 -0.00031 0.00129 0.00085
Br14 0.00040 0.00057 -0.00128
Br15 0.00002 -0.00001 0.00046
Br16 -0.01239 0.00518 -0.00354
Rb1 -0.00035 0.00022 -0.00123
Rb2 -0.00499 0.00022 -0.00088
Rb3 0.00126 0.00045 -0.00079
Rb4 0.00007 -0.00027 -0.00010
Au1 -0.02515 0.02760 0.02592
Au2 0.00018 -0.00003 0.00097
Au3 -0.00057 -0.00082 -0.00061
Au4 -0.00095 -0.00065 0.00044

Br2 moved by -0.00011 0.01500 0.00001
Mg1 -0.00123 0.00051 -0.00051
Mg2 -0.00457 0.00521 -0.00754
Mg3 -0.00004 -0.00257 -0.00070
Mg4 0.00030 0.00182 0.00161
Br1 0.00047 0.00021 -0.00080
Br2 0.03719 -0.07087 -0.04215
Br3 0.00034 0.00063 0.00095
Br4 0.00014 0.00010 0.00155
Br5 0.00122 -0.00031 0.00024
Br6 0.00059 -0.00112 0.00028
Br7 0.00043 -0.00087 0.00041
Br8 -0.00310 0.00183 0.00672
Br9 -0.00102 -0.00145 0.00166
Br10 0.00413 0.00253 0.00383
Br11 0.00028 0.00681 -0.00420
Br12 -0.00033 0.00006 0.00039
Br13 -0.00074 0.00329 0.00184
Br14 0.00029 0.00037 -0.00126
Br15 -0.00005 0.00053 0.00031
Br16 -0.00595 0.00224 -0.00218
Rb1 -0.00036 0.00005 -0.00142
Rb2 -0.00068 0.00090 -0.00020
Rb3 0.00095 -0.00021 -0.00106
Rb4 0.00000 -0.00009 -0.00035
Au1 -0.02610 0.05292 0.04198
Au2 -0.00059 -0.00089 0.00062
Au3 -0.00058 -0.00070 -0.00059
Au4 -0.00101 -0.00093 0.00054

Br2 moved by 0.00011 -0.01500 -0.00001
Mg1 0.00041 0.00192 0.00111
Mg2 0.00434 -0.00639 0.00743
Mg3 -0.00139 0.00132 0.00023
Mg4 0.00096 0.00062 -0.00134
Br1 0.00078 -0.00007 -0.00235
Br2 -0.03794 0.07242 0.04311
Br3 0.00014 -0.00027 0.00060
Br4 0.00023 0.00035 0.00199
Br5 0.00113 -0.00033 0.00036
Br6 0.00024 -0.00141 0.00111
Br7 -0.00116 0.00064 -0.00099
Br8 0.00231 0.00065 -0.00694
Br9 0.00056 0.00005 -0.00188
Br10 -0.00312 -0.00286 -0.00382
Br11 -0.00094 -0.00612 0.00496
Br12 -0.00041 -0.00137 0.00028
Br13 0.00166 -0.00408 -0.00221
Br14 0.00034 0.00075 -0.00072
Br15 -0.00009 -0.00040 0.00045
Br16 0.00377 -0.00074 0.00469
Rb1 -0.00003 0.00069 -0.00086
Rb2 0.00025 -0.00034 -0.00013
Rb3 0.00064 -0.00021 -0.00034
Rb4 0.00003 -0.00071 -0.00032
Au1 0.02989 -0.05508 -0.04267
Au2 -0.00126 0.00165 -0.00092
Au3 -0.00076 -0.00061 -0.00098
Au4 -0.00061 -0.00007 0.00015

Br2 moved by -0.00043 -0.00407 0.01443
Mg1 -0.00105 0.00019 -0.00110
Mg2 0.00701 -0.00769 0.01730
Mg3 -0.00152 0.00018 0.00063
Mg4 0.00127 0.00200 -0.00286
Br1 0.00021 0.00019 0.00017
Br2 0.00568 -0.02148 -0.08968
Br3 0.00024 -0.00006 -0.00067
Br4 0.00083 0.00016 0.00443
Br5 0.00133 -0.00095 -0.00002
Br6 -0.00091 -0.00324 0.00213
Br7 0.00504 0.00150 0.00397
Br8 -0.00199 0.00589 0.00001
Br9 -0.00332 0.00051 0.00585
Br10 0.00443 0.00411 0.00319
Br11 -0.00088 -0.00767 0.00440
Br12 -0.00017 -0.00038 0.00080
Br13 0.00000 0.00094 -0.00055
Br14 0.00069 0.00022 0.00048
Br15 -0.00015 -0.00016 0.00149
Br16 0.00400 -0.00214 0.00194
Rb1 -0.00035 0.00052 -0.00270
Rb2 -0.00004 -0.00035 0.00246
Rb3 0.00095 -0.00009 0.00141
Rb4 -0.00008 -0.00064 -0.00195
Au1 -0.01934 0.03221 0.04201
Au2 -0.00028 -0.00305 0.00757
Au3 -0.00095 -0.00051 -0.00210
Au4 -0.00063 -0.00019 0.00138

Br2 moved by 0.00043 0.00407 -0.01443
Mg1 0.00024 0.00222 0.00170
Mg2 -0.00656 0.00595 -0.01585
Mg3 0.00009 -0.00142 -0.00109
Mg4 0.00000 0.00045 0.00312
Br1 0.00104 -0.00005 -0.00330
Br2 -0.00632 0.02359 0.08783
Br3 0.00023 0.00040 0.00221
Br4 -0.00045 0.00029 -0.00090
Br5 0.00102 0.00032 0.00062
Br6 0.00178 0.00075 -0.00076
Br7 -0.00589 -0.00179 -0.00464
Br8 0.00116 -0.00348 -0.00003
Br9 0.00276 -0.00185 -0.00588
Br10 -0.00341 -0.00439 -0.00321
Br11 0.00022 0.00833 -0.00370
Br12 -0.00056 -0.00094 -0.00013
Br13 0.00098 -0.00186 0.00007
Br14 -0.00005 0.00089 -0.00245
Br15 0.00001 0.00029 -0.00072
Br16 -0.00618 0.00361 0.00051
Rb1 -0.00004 0.00022 0.00041
Rb2 -0.00039 0.00093 -0.00277
Rb3 0.00066 -0.00030 -0.00281
Rb4 0.00011 -0.00015 0.00127
Au1 0.02248 -0.03428 -0.04124
Au2 -0.00159 0.00391 -0.00815
Au3 -0.00037 -0.00081 0.00053
Au4 -0.00099 -0.00080 -0.00069

Br3 moved by 0.01500 -0.00001 0.00001
Mg1 -0.00126 0.00153 0.00170
Mg2 0.00064 -0.00041 -0.00040
Mg3 0.00743 0.00089 -0.00899
Mg4 -0.00032 0.00087 -0.00019
Br1 0.00071 -0.00020 -0.00130
Br2 0.00041 0.00012 -0.00059
Br3 -0.09347 -0.01889 -0.04508
Br4 0.00003 0.00044 0.00173
Br5 0.00353 0.00181 0.00751
Br6 0.00012 -0.00062 0.00139
Br7 -0.00029 0.00002 -0.00059
Br8 -0.00153 0.00079 0.00023
Br9 -0.00024 -0.00059 -0.00013
Br10 0.00026 -0.00072 0.00063
Br11 0.00116 -0.00141 -0.00112
Br12 0.00099 -0.00029 0.00353
Br13 0.01153 0.00299 -0.00548
Br14 0.00023 0.00054 -0.00077
Br15 -0.00028 0.00001 0.00017
Br16 -0.00107 0.00107 0.00177
Rb1 -0.00012 0.00040 -0.00097
Rb2 0.00065 -0.00198 -0.00064
Rb3 0.00401 0.00267 -0.00185
Rb4 0.00007 -0.00044 -0.00037
Au1 0.00135 -0.00066 0.00080
Au2 -0.00096 0.00031 -0.00008
Au3 0.00051 -0.00085 -0.00005
Au4 0.06592 0.01260 0.04911

Br3 moved by -0.01500 0.00001 -0.00001
Mg1 0.00045 0.00089 -0.00111
Mg2 -0.00092 -0.00088 0.00021
Mg3 -0.00888 -0.00219 0.00881
Mg4 0.00157 0.00157 0.00044
Br1 0.00054 0.00034 -0.00185
Br2 0.00044 -0.00008 -0.00065
Br3 0.09676 0.02021 0.04974
Br4 0.00035 0.00001 0.00180
Br5 -0.00132 -0.00247 -0.00716
Br6 0.00069 -0.00188 0.00003
Br7 -0.00045 -0.00024 0.00000
Br8 0.00063 0.00175 -0.00024
Br9 -0.00024 -0.00078 -0.00005
Br10 0.00068 0.00044 -0.00072
Br11 -0.00180 0.00226 0.00177
Br12 -0.00174 -0.00103 -0.00283
Br13 -0.01066 -0.00403 0.00520
Br14 0.00040 0.00058 -0.00120
Br15 0.00015 0.00012 0.00059
Br16 -0.00115 0.00042 0.00074
Rb1 -0.00027 0.00034 -0.00132
Rb2 -0.00109 0.00249 0.00031
Rb3 -0.00226 -0.00289 0.00041
Rb4 -0.00004 -0.00036 -0.00030
Au1 0.00103 -0.00006 0.00090
Au2 -0.00090 0.00047 -0.00030
Au3 -0.00187 -0.00045 -0.00153
Au4 -0.07011 -0.01457 -0.05171

Br3 moved by -0.00011 0.01500 0.00001
Mg1 -0.00005 0.00175 0.00097
Mg2 -0.00057 -0.00202 -0.00029
Mg3 0.00144 0.00169 -0.00339
Mg4 0.00131 0.00069 -0.00044
Br1 0.00058 -0.00008 -0.00169
Br2 0.00033 0.00047 -0.00073
Br3 -0.01896 -0.02586 -0.00412
Br4 0.00028 0.00029 0.00202
Br5 0.00116 -0.00410 0.00031
Br6 -0.00023 0.00006 0.00243
Br7 -0.00056 0.00009 -0.00020
Br8 -0.00028 0.00322 -0.00339
Br9 -0.00028 -0.00016 0.00002
Br10 -0.00031 0.00387 -0.00483
Br11 -0.00234 0.00243 0.00225
Br12 0.00052 -0.00075 0.00179
Br13 0.00340 -0.00012 -0.00262
Br14 0.00028 0.00089 -0.00096
Br15 -0.00010 -0.00012 0.00031
Br16 -0.00106 0.00156 0.00150
Rb1 -0.00024 0.00052 -0.00102
Rb2 -0.00296 0.00569 0.00076
Rb3 0.00416 0.00179 -0.00130
Rb4 0.00003 -0.00061 -0.00041
Au1 0.00143 -0.00025 0.00084
Au2 -0.00110 0.00029 -0.00004
Au3 -0.00116 -0.00057 -0.00092
Au4 0.01527 0.00936 0.01315

Br3 moved by 0.00011 -0.01500 -0.00001
Mg1 -0.00076 0.00067 -0.00034
Mg2 0.00029 0.00073 0.00009
Mg3 -0.00279 -0.00286 0.00284
Mg4 -0.00005 0.00176 0.00069
Br1 0.00067 0.00022 -0.00146
Br2 0.00052 -0.00043 -0.00050
Br3 0.01874 0.02607 0.00556
Br4 0.00009 0.00016 0.00152
Br5 0.00115 0.00352 0.00031
Br6 0.00106 -0.00257 -0.00102
Br7 -0.00018 -0.00032 -0.00039
Br8 -0.00061 -0.00063 0.00329
Br9 -0.00020 -0.00121 -0.00020
Br10 0.00130 -0.00424 0.00488
Br11 0.00167 -0.00158 -0.00159
Br12 -0.00125 -0.00057 -0.00109
Br13 -0.00240 -0.00078 0.00214
Br14 0.00035 0.00023 -0.00102
Br15 -0.00003 0.00025 0.00045
Br16 -0.00115 -0.00005 0.00102
Rb1 -0.00015 0.00022 -0.00126
Rb2 0.00270 -0.00544 -0.00116
Rb3 -0.00245 -0.00214 -0.00012
Rb4 0.00000 -0.00019 -0.00026
Au1 0.00094 -0.00046 0.00086
Au2 -0.00075 0.00050 -0.00033
Au3 -0.00017 -0.00074 -0.00064
Au4 -0.01654 -0.01012 -0.01227

Br3 moved by -0.00043 -0.00407 0.01443
Mg1 -0.00131 0.00151 -0.00185
Mg2 0.00039 0.00021 0.00076
Mg3 -0.00832 -0.00249 0.01471
Mg4 0.00081 0.00035 -0.00107
Br1 0.00041 -0.00021 -0.00002
Br2 0.00038 0.00007 -0.00199
Br3 -0.03572 0.00331 -0.09038
Br4 0.00038 0.00048 0.00319
Br5 0.00525 0.00248 0.00174
Br6 -0.00052 0.00179 0.00362
Br7 -0.00041 -0.00011 -0.00045
Br8 -0.00127 -0.00473 0.00526
Br9 -0.00033 -0.00075 0.00016
Br10 0.00137 -0.00810 0.00617
Br11 -0.00212 0.00293 0.00162
Br12 0.00267 0.00105 0.00550
Br13 -0.00412 -0.00290 0.00093
Br14 0.00045 0.00012 0.00003
Br15 -0.00029 0.00001 0.00154
Br16 -0.00113 0.00095 0.00056
Rb1 -0.00013 0.00059 -0.00260
Rb2 0.00022 -0.00013 0.00154
Rb3 -0.00130 -0.00161 0.00155
Rb4 0.00013 -0.00057 -0.00183
Au1 0.00080 -0.00006 0.00203
Au2 -0.00134 0.00019 0.00007
Au3 -0.00027 -0.00107 -0.00156
Au4 0.04531 0.00669 0.05075

Br3 moved by 0.00043 0.00407 -0.01443
Mg1 0.00048 0.00091 0.00246
Mg2 -0.00067 -0.00148 -0.00094
Mg3 0.00622 0.00118 -0.01377
Mg4 0.00044 0.00209 0.00132
Br1 0.00084 0.00034 -0.00311
Br2 0.00047 -0.00002 0.00074
Br3 0.03926 -0.00208 0.09200
Br4 0.00000 -0.00003 0.00036
Br5 -0.00308 -0.00315 -0.00119
Br6 0.00135 -0.00434 -0.00223
Br7 -0.00033 -0.00012 -0.00013
Br8 0.00038 0.00744 -0.00544
Br9 -0.00015 -0.00062 -0.00034
Br10 -0.00039 0.00755 -0.00605
Br11 0.00147 -0.00208 -0.00099
Br12 -0.00333 -0.00233 -0.00468
Br13 0.00506 0.00195 -0.00140
Br14 0.00019 0.00099 -0.00199
Br15 0.00015 0.00012 -0.00078
Br16 -0.00109 0.00054 0.00192
Rb1 -0.00026 0.00015 0.00031
Rb2 -0.00068 0.00071 -0.00186
Rb3 0.00293 0.00125 -0.00292
Rb4 -0.00010 -0.00022 0.00115
Au1 0.00157 -0.00065 -0.00033
Au2 -0.00051 0.00060 -0.00044
Au3 -0.00107 -0.00024 -0.00002
Au4 -0.04917 -0.00846 -0.05165

Br4 moved by 0.01500 -0.00001 0.00001
Mg1 -0.00012 0.00111 0.00040
Mg2 -0.00068 -0.00056 -0.00191
Mg3 -0.00126 -0.00065 -0.00055
Mg4 0.00775 -0.00420 0.01152
Br1 0.00061 -0.00008 -0.00178
Br2 0.00049 -0.00002 0.00004
Br3 0.00007 0.00027 0.00099
Br4 -0.03535 0.02608 0.00567
Br5 -0.00300 0.00062 0.00064
Br6 0.00224 -0.00058 0.00096
Br7 -0.00095 -0.00019 -0.00025
Br8 -0.00049 0.00111 -0.00010
Br9 -0.00027 -0.00048 -0.00033
Br10 0.00053 -0.00021 0.00014
Br11 0.00031 0.00030 -0.00143
Br12 0.00166 0.00178 0.00300
Br13 0.00042 -0.00040 -0.00005
Br14 0.01115 -0.00313 0.00232
Br15 0.00080 -0.00227 -0.00091
Br16 -0.00115 0.00070 0.00177
Rb1 -0.00053 0.00009 -0.00069
Rb2 -0.00020 0.00026 -0.00056
Rb3 0.00084 -0.00019 -0.00099
Rb4 0.00515 0.00146 -0.00093
Au1 0.00112 -0.00028 0.00056
Au2 -0.00111 -0.00002 0.00099
Au3 0.01261 -0.01931 -0.01826
Au4 -0.00065 -0.00122 -0.00027

Br4 moved by -0.01500 0.00001 -0.00001
Mg1 -0.00068 0.00130 0.00022
Mg2 0.00041 -0.00072 0.00173
Mg3 -0.00018 -0.00061 0.00009
Mg4 -0.00643 0.00676 -0.01159
Br1 0.00064 0.00021 -0.00136
Br2 0.00036 0.00007 -0.00127
Br3 0.00040 0.00008 0.00056
Br4 0.03558 -0.02545 -0.00159
Br5 0.00539 -0.00122 0.00000
Br6 -0.00140 -0.00194 0.00046
Br7 0.00021 -0.00002 -0.00035
Br8 -0.00040 0.00146 0.00008
Br9 -0.00023 -0.00094 0.00018
Br10 0.00044 -0.00012 -0.00019
Br11 -0.00096 0.00054 0.00204
Br12 -0.00237 -0.00309 -0.00233
Br13 0.00056 -0.00053 -0.00040
Br14 -0.01062 0.00441 -0.00444
Br15 -0.00092 0.00235 0.00164
Br16 -0.00106 0.00078 0.00074
Rb1 0.00014 0.00065 -0.00160
Rb2 -0.00025 0.00030 0.00023
Rb3 0.00077 -0.00019 -0.00041
Rb4 -0.00536 -0.00243 0.00037
Au1 0.00125 -0.00044 0.00113
Au2 -0.00078 0.00082 -0.00140
Au3 -0.01355 0.01774 0.01651
Au4 -0.00097 0.00023 0.00095

Br4 moved by -0.00011 0.01500 0.00001
Mg1 0.00025 -0.00051 0.00007
Mg2 -0.00060 0.00012 0.00119
Mg3 -0.00153 -0.00145 -0.00082
Mg4 -0.00604 0.00866 -0.01102
Br1 0.00040 0.00071 -0.00162
Br2 0.00041 -0.00010 -0.00073
Br3 0.00045 0.00024 0.00107
Br4 0.02678 -0.08924 -0.05284
Br5 -0.00016 -0.00015 0.00575
Br6 0.00059 -0.00165 0.00100
Br7 -0.00010 -0.00002 -0.00166
Br8 -0.00041 0.00137 -0.00010
Br9 0.00034 0.00531 -0.00454
Br10 0.00053 0.00051 0.00001
Br11 -0.00120 -0.00019 0.00223
Br12 0.00308 0.00192 0.00363
Br13 0.00053 -0.00001 -0.00027
Br14 -0.00345 0.00188 -0.00363
Br15 -0.00214 0.00618 0.00344
Br16 -0.00116 0.00055 0.00104
Rb1 -0.00029 0.00019 -0.00148
Rb2 -0.00024 0.00046 -0.00001
Rb3 0.00076 -0.00048 -0.00086
Rb4 0.00173 0.00016 -0.00054
Au1 0.00127 -0.00047 0.00100
Au2 0.00021 -0.00100 0.00168
Au3 -0.01906 0.06742 0.05720
Au4 -0.00096 -0.00038 0.00080

Br4 moved by 0.00011 -0.01500 -0.00001
Mg1 -0.00105 0.00293 0.00054
Mg2 0.00032 -0.00139 -0.00139
Mg3 0.00011 0.00020 0.00036
Mg4 0.00722 -0.00635 0.01116
Br1 0.00085 -0.00058 -0.00153
Br2 0.00044 0.00015 -0.00052
Br3 0.00002 0.00010 0.00048
Br4 -0.02529 0.08768 0.05332
Br5 0.00251 -0.00036 -0.00490
Br6 0.00023 -0.00088 0.00040
Br7 -0.00065 -0.00019 0.00111
Br8 -0.00048 0.00120 0.00008
Br9 -0.00081 -0.00654 0.00424
Br10 0.00043 -0.00084 -0.00006
Br11 0.00054 0.00105 -0.00156
Br12 -0.00386 -0.00324 -0.00301
Br13 0.00046 -0.00091 -0.00018
Br14 0.00405 -0.00077 0.00164
Br15 0.00211 -0.00628 -0.00279
Br16 -0.00106 0.00094 0.00146
Rb1 -0.00009 0.00058 -0.00081
Rb2 -0.00020 0.00010 -0.00031
Rb3 0.00085 0.00010 -0.00054
Rb4 -0.00174 -0.00095 -0.00012
Au1 0.00110 -0.00025 0.00069
Au2 -0.00210 0.00180 -0.00211
Au3 0.01675 -0.06667 -0.05556
Au4 -0.00067 -0.00061 -0.00011

Br4 moved by -0.00043 -0.00407 0.01443
Mg1 -0.00110 0.00183 0.00092
Mg2 0.00056 -0.00007 -0.00304
Mg3 -0.00128 -0.00155 -0.00176
Mg4 0.01123 -0.00829 0.02158
Br1 0.00099 0.00019 -0.00286
Br2 0.00058 -0.00015 0.00200
Br3 0.00015 0.00039 0.00216
Br4 -0.00153 -0.02879 -0.09805
Br5 -0.00042 0.00364 0.00033
Br6 0.00230 -0.00014 0.00183
Br7 -0.00242 -0.00360 0.00467
Br8 -0.00051 0.00051 -0.00006
Br9 -0.00084 -0.00804 0.00383
Br10 0.00056 0.00010 0.00049
Br11 -0.00328 0.00170 0.00641
Br12 0.00333 0.00304 0.00338
Br13 0.00041 -0.00070 0.00103
Br14 0.00447 -0.00205 -0.00018
Br15 -0.00088 0.00211 0.00042
Br16 -0.00078 0.00047 0.00288
Rb1 -0.00013 0.00041 0.00053
Rb2 -0.00029 0.00000 -0.00172
Rb3 0.00074 0.00004 -0.00229
Rb4 -0.00209 -0.00106 0.00241
Au1 0.00106 -0.00061 -0.00020
Au2 0.00346 -0.00122 0.00669
Au3 -0.01378 0.04299 0.04928
Au4 -0.00052 -0.00114 -0.00068

Br4 moved by 0.00043 0.00407 -0.01443
Mg1 0.00030 0.00059 -0.00033
Mg2 -0.00085 -0.00121 0.00283
Mg3 -0.00014 0.00031 0.00130
Mg4 -0.01096 0.01135 -0.02316
Br1 0.00026 -0.00006 -0.00027
Br2 0.00027 0.00020 -0.00324
Br3 0.00032 -0.00005 -0.00063
Br4 0.00337 0.02669 0.10210
Br5 0.00274 -0.00409 0.00034
Br6 -0.00144 -0.00237 -0.00041
Br7 0.00162 0.00330 -0.00511
Br8 -0.00038 0.00206 0.00003
Br9 0.00037 0.00684 -0.00408
Br10 0.00040 -0.00044 -0.00054
Br11 0.00272 -0.00089 -0.00594
Br12 -0.00413 -0.00441 -0.00274
Br13 0.00057 -0.00022 -0.00149
Br14 -0.00385 0.00318 -0.00175
Br15 0.00074 -0.00199 0.00038
Br16 -0.00144 0.00102 -0.00038
Rb1 -0.00025 0.00035 -0.00282
Rb2 -0.00015 0.00055 0.00140
Rb3 0.00087 -0.00041 0.00090
Rb4 0.00209 0.00024 -0.00309
Au1 0.00131 -0.00010 0.00189
Au2 -0.00525 0.00201 -0.00694
Au3 0.01197 -0.04258 -0.04965
Au4 -0.00109 0.00014 0.00137

Br5 moved by 0.01500 -0.00001 0.00001
Mg1 -0.00021 0.00136 -0.00026
Mg2 -0.00015 -0.00058 -0.00028
Mg3 -0.00025 -0.00059 -0.00067
Mg4 0.00063 0.00091 0.00000
Br1 0.00081 -0.00099 0.00009
Br2 0.00039 0.00007 -0.00045
Br3 0.00268 0.00024 0.00530
Br4 -0.00400 -0.00115 -0.00043
Br5 -0.09805 0.01577 -0.04476
Br6 0.00979 -0.00031 -0.00120
Br7 -0.00016 -0.00006 -0.00036
Br8 0.00120 0.00230 -0.00055
Br9 -0.00029 -0.00070 0.00000
Br10 0.00054 -0.00033 0.00013
Br11 -0.00032 0.00048 0.00039
Br12 -0.00040 -0.00078 0.00061
Br13 0.00038 -0.00060 0.00058
Br14 0.00039 0.00054 -0.00082
Br15 -0.00009 0.00014 0.00053
Br16 -0.00106 0.00078 0.00128
Rb1 0.00127 0.00086 -0.00227
Rb2 -0.00018 -0.00001 0.00008
Rb3 -0.00019 -0.00030 -0.00084
Rb4 -0.00008 -0.00034 -0.00007
Au1 0.00137 -0.00043 0.00081
Au2 -0.00033 -0.00334 0.00024
Au3 0.01072 -0.01148 -0.00939
Au4 0.07560 -0.00146 0.05232

Br5 moved by -0.01500 0.00001 -0.00001
Mg1 -0.00061 0.00105 0.00090
Mg2 -0.00013 -0.00071 0.00010
Mg3 -0.00115 -0.00064 0.00023
Mg4 0.00063 0.00154 0.00027
Br1 0.00046 0.00113 -0.00325
Br2 0.00046 -0.00002 -0.00079
Br3 -0.00217 0.00019 -0.00353
Br4 0.00438 0.00157 0.00388
Br5 0.09632 -0.01626 0.04134
Br6 -0.00907 -0.00240 0.00258
Br7 -0.00059 -0.00017 -0.00022
Br8 -0.00211 0.00029 0.00055
Br9 -0.00019 -0.00066 -0.00018
Br10 0.00042 0.00000 -0.00018
Br11 -0.00031 0.00035 0.00023
Br12 -0.00033 -0.00054 0.00006
Br13 0.00061 -0.00032 -0.00106
Br14 0.00024 0.00058 -0.00116
Br15 -0.00005 -0.00001 0.00022
Br16 -0.00115 0.00071 0.00122
Rb1 -0.00161 -0.00011 -0.00008
Rb2 -0.00026 0.00056 -0.00042
Rb3 0.00180 -0.00010 -0.00060
Rb4 0.00012 -0.00045 -0.00060
Au1 0.00100 -0.00029 0.00088
Au2 -0.00154 0.00414 -0.00065
Au3 -0.01225 0.01039 0.00826
Au4 -0.07293 0.00020 -0.04802

Br5 moved by -0.00011 0.01500 0.00001
Mg1 -0.00044 0.00121 -0.00028
Mg2 0.00004 -0.00061 0.00008
Mg3 -0.00052 -0.00079 -0.00148
Mg4 0.00031 0.00150 -0.00045
Br1 0.00015 0.00041 -0.00263
Br2 0.00046 0.00004 -0.00128
Br3 0.00236 -0.00362 0.00269
Br4 0.00115 0.00031 0.00575
Br5 0.01786 -0.07327 -0.05818
Br6 0.00187 0.00090 0.00115
Br7 0.00033 0.00165 -0.00097
Br8 -0.00020 0.00344 0.00004
Br9 -0.00023 -0.00082 -0.00008
Br10 0.00041 -0.00047 0.00013
Br11 -0.00044 0.00068 0.00067
Br12 -0.00014 -0.00042 0.00067
Br13 0.00054 -0.00065 0.00031
Br14 0.00039 0.00049 -0.00081
Br15 -0.00014 0.00036 0.00074
Br16 -0.00136 0.00090 0.00131
Rb1 -0.00057 0.00032 -0.00086
Rb2 0.00016 0.00167 -0.00023
Rb3 0.00011 0.00360 0.00443
Rb4 0.00015 -0.00057 -0.00065
Au1 0.00137 -0.00061 0.00069
Au2 -0.00473 0.00532 -0.00094
Au3 -0.01246 0.05031 0.04960
Au4 -0.00642 0.00873 0.00055

Br5 moved by 0.00011 -0.01500 -0.00001
Mg1 -0.00037 0.00121 0.00089
Mg2 -0.00032 -0.00068 -0.00029
Mg3 -0.00089 -0.00044 0.00099
Mg4 0.00095 0.00094 0.00068
Br1 0.00109 -0.00026 -0.00055
Br2 0.00039 0.00001 0.00004
Br3 -0.00188 0.00397 -0.00109
Br4 -0.00074 0.00007 -0.00243
Br5 -0.01561 0.07472 0.06218
Br6 -0.00108 -0.00342 0.00023
Br7 -0.00108 -0.00189 0.00038
Br8 -0.00070 -0.00085 -0.00005
Br9 -0.00025 -0.00055 -0.00009
Br10 0.00055 0.00013 -0.00018
Br11 -0.00020 0.00016 -0.00004
Br12 -0.00059 -0.00090 0.00000
Br13 0.00044 -0.00028 -0.00077
Br14 0.00024 0.00063 -0.00115
Br15 0.00000 -0.00022 0.00002
Br16 -0.00087 0.00060 0.00121
Rb1 0.00018 0.00044 -0.00141
Rb2 -0.00063 -0.00114 -0.00005
Rb3 0.00149 -0.00383 -0.00563
Rb4 -0.00012 -0.00024 -0.00002
Au1 0.00101 -0.00011 0.00100
Au2 0.00292 -0.00461 0.00058
Au3 0.01165 -0.05373 -0.05415
Au4 0.00439 -0.00972 -0.00033

Br5 moved by -0.00043 -0.00407 0.01443
Mg1 -0.00017 0.00130 -0.00118
Mg2 0.00000 -0.00062 -0.00070
Mg3 -0.00087 -0.00083 -0.00189
Mg4 0.00046 0.00126 -0.00119
Br1 0.00168 -0.00213 0.00140
Br2 0.00046 -0.00004 -0.00079
Br3 0.00672 0.00129 0.00186
Br4 0.00040 0.00527 0.00214
Br5 -0.04284 -0.03827 -0.08802
Br6 0.00193 -0.00083 -0.00105
Br7 -0.00023 0.00034 -0.00057
Br8 -0.00018 0.00176 -0.00040
Br9 -0.00025 -0.00083 0.00019
Br10 0.00046 -0.00026 0.00035
Br11 -0.00037 0.00064 0.00067
Br12 -0.00020 -0.00052 0.00091
Br13 0.00025 -0.00080 0.00192
Br14 0.00040 0.00051 -0.00046
Br15 -0.00012 0.00056 0.00128
Br16 -0.00126 0.00082 0.00173
Rb1 -0.00119 -0.00007 0.00000
Rb2 -0.00037 0.00025 0.00058
Rb3 0.00010 0.00333 0.00216
Rb4 -0.00003 -0.00043 -0.00008
Au1 0.00116 -0.00024 0.00093
Au2 -0.00163 -0.00002 -0.00112
Au3 -0.00730 0.02840 0.03992
Au4 0.04299 0.00019 0.04140

Br5 moved by 0.00043 0.00407 -0.01443
Mg1 -0.00064 0.00112 0.00178
Mg2 -0.00028 -0.00066 0.00051
Mg3 -0.00055 -0.00041 0.00141
Mg4 0.00080 0.00118 0.00145
Br1 -0.00047 0.00233 -0.00464
Br2 0.00039 0.00009 -0.00046
Br3 -0.00608 -0.00088 -0.00023
Br4 0.00003 -0.00500 0.00132
Br5 0.04297 0.03883 0.08871
Br6 -0.00109 -0.00166 0.00246
Br7 -0.00050 -0.00055 -0.00003
Br8 -0.00071 0.00080 0.00038
Br9 -0.00023 -0.00053 -0.00036
Br10 0.00050 -0.00007 -0.00040
Br11 -0.00027 0.00020 -0.00004
Br12 -0.00054 -0.00080 -0.00024
Br13 0.00073 -0.00013 -0.00236
Br14 0.00023 0.00061 -0.00152
Br15 -0.00001 -0.00043 -0.00052
Br16 -0.00096 0.00067 0.00077
Rb1 0.00086 0.00082 -0.00234
Rb2 -0.00011 0.00026 -0.00086
Rb3 0.00150 -0.00362 -0.00350
Rb4 0.00006 -0.00037 -0.00060
Au1 0.00121 -0.00047 0.00077
Au2 -0.00026 0.00085 0.00074
Au3 0.00604 -0.03117 -0.04242
Au4 -0.04265 -0.00101 -0.03983

Br6 moved by 0.01500 -0.00001 0.00001
Mg1 -0.00042 0.00118 0.00039
Mg2 0.00025 -0.00066 0.00043
Mg3 -0.00084 -0.00083 0.00000
Mg4 0.00015 0.00158 -0.00011
Br1 0.00076 -0.00004 -0.00159
Br2 0.00042 0.00020 -0.00197
Br3 -0.00004 -0.00047 -0.00038
Br4 0.00201 0.00041 0.00379
Br5 0.01066 0.00134 0.00264
Br6 -0.09906 -0.05517 0.01142
Br7 0.00437 0.00231 -0.00151
Br8 0.00007 0.00202 0.00034
Br9 -0.00023 -0.00077 -0.00021
Br10 0.00041 -0.00007 0.00000
Br11 -0.00039 0.00043 0.00028
Br12 -0.00024 -0.00057 0.00029
Br13 0.00066 -0.00030 -0.00026
Br14 0.00043 0.00055 -0.00168
Br15 -0.00013 0.00009 0.00030
Br16 -0.00107 0.00058 0.00107
Rb1 0.00090 -0.00149 0.00038
Rb2 0.00116 -0.00036 0.00282
Rb3 0.00077 -0.00021 -0.00047
Rb4 -0.00024 -0.00043 -0.00059
Au1 0.00097 0.00149 -0.00030
Au2 0.07637 0.05475 -0.01380
Au3 0.00345 -0.00314 0.00119
Au4 -0.00116 -0.00238 -0.00249

Br6 moved by -0.01500 0.00001 -0.00001
Mg1 -0.00039 0.00124 0.00022
Mg2 -0.00053 -0.00062 -0.00061
Mg3 -0.00057 -0.00041 -0.00047
Mg4 0.00110 0.00087 0.00037
Br1 0.00049 0.00018 -0.00156
Br2 0.00043 -0.00015 0.00072
Br3 0.00052 0.00082 0.00194
Br4 -0.00163 0.00001 -0.00031
Br5 -0.00819 -0.00175 -0.00193
Br6 0.10407 0.05646 -0.01121
Br7 -0.00528 -0.00284 0.00099
Br8 -0.00096 0.00056 -0.00036
Br9 -0.00025 -0.00060 0.00004
Br10 0.00054 -0.00027 -0.00005
Br11 -0.00025 0.00041 0.00034
Br12 -0.00050 -0.00074 0.00038
Br13 0.00033 -0.00062 -0.00019
Br14 0.00019 0.00056 -0.00029
Br15 0.00000 0.00004 0.00046
Br16 -0.00115 0.00091 0.00143
Rb1 -0.00128 0.00225 -0.00267
Rb2 -0.00158 0.00091 -0.00307
Rb3 0.00084 -0.00017 -0.00094
Rb4 0.00027 -0.00035 -0.00008
Au1 0.00141 -0.00221 0.00200
Au2 -0.08231 -0.05773 0.01448
Au3 -0.00490 0.00182 -0.00286
Au4 -0.00044 0.00145 0.00322

Br6 moved by -0.00011 0.01500 0.00001
Mg1 -0.00031 0.00129 0.00010
Mg2 0.00016 -0.00075 0.00097
Mg3 -0.00036 -0.00057 -0.00135
Mg4 0.00050 0.00125 0.00021
Br1 0.00053 0.00045 -0.00159
Br2 0.00049 0.00017 -0.00264
Br3 0.00087 0.00150 0.00440
Br4 0.00086 -0.00016 0.00284
Br5 0.00216 0.00185 0.00138
Br6 -0.05333 -0.06353 0.01087
Br7 0.00205 0.00011 -0.00237
Br8 -0.00043 0.00344 0.00052
Br9 -0.00021 -0.00090 -0.00039
Br10 0.00037 -0.00054 -0.00006
Br11 -0.00045 0.00079 0.00030
Br12 -0.00018 -0.00044 0.00081
Br13 0.00027 -0.00079 0.00032
Br14 0.00051 0.00040 -0.00140
Br15 0.00012 0.00032 0.00041
Br16 -0.00126 0.00088 0.00075
Rb1 -0.00137 0.00212 -0.00270
Rb2 -0.00131 0.00182 -0.00200
Rb3 0.00080 -0.00153 -0.00044
Rb4 -0.00114 0.00426 0.00243
Au1 0.00142 0.00171 -0.00070
Au2 0.05063 0.04776 -0.00926
Au3 -0.00052 -0.00102 -0.00065
Au4 -0.00088 0.00012 -0.00075

Br6 moved by 0.00011 -0.01500 -0.00001
Mg1 -0.00050 0.00113 0.00051
Mg2 -0.00044 -0.00053 -0.00116
Mg3 -0.00105 -0.00067 0.00087
Mg4 0.00075 0.00120 0.00003
Br1 0.00072 -0.00031 -0.00156
Br2 0.00035 -0.00012 0.00140
Br3 -0.00039 -0.00114 -0.00278
Br4 -0.00048 0.00061 0.00073
Br5 0.00021 -0.00247 -0.00075
Br6 0.05677 0.06223 -0.00981
Br7 -0.00294 -0.00039 0.00182
Br8 -0.00045 -0.00086 -0.00053
Br9 -0.00028 -0.00048 0.00021
Br10 0.00059 0.00020 0.00001
Br11 -0.00019 0.00005 0.00034
Br12 -0.00055 -0.00087 -0.00013
Br13 0.00071 -0.00014 -0.00076
Br14 0.00013 0.00071 -0.00056
Br15 -0.00025 -0.00018 0.00035
Br16 -0.00096 0.00061 0.00175
Rb1 0.00092 -0.00128 0.00031
Rb2 0.00086 -0.00123 0.00167
Rb3 0.00081 0.00114 -0.00095
Rb4 0.00123 -0.00528 -0.00331
Au1 0.00096 -0.00244 0.00240
Au2 -0.05501 -0.04811 0.00940
Au3 -0.00079 -0.00029 -0.00092
Au4 -0.00077 -0.00108 0.00144

Br6 moved by -0.00043 -0.00407 0.01443
Mg1 -0.00054 0.00120 -0.00059
Mg2 -0.00075 -0.00027 -0.00221
Mg3 -0.00063 -0.00062 -0.00155
Mg4 0.00114 0.00106 -0.00140
Br1 0.00052 0.00009 -0.00144
Br2 0.00044 -0.00042 0.00130
Br3 0.00074 0.00151 0.00327
Br4 0.00020 0.00061 0.00263
Br5 -0.00119 -0.00053 -0.00173
Br6 0.02955 0.02770 -0.02680
Br7 -0.00088 -0.00073 -0.00430
Br8 -0.00042 0.00042 -0.00069
Br9 -0.00031 -0.00073 0.00047
Br10 0.00054 -0.00023 0.00044
Br11 -0.00039 0.00051 0.00083
Br12 -0.00016 -0.00040 0.00089
Br13 0.00061 -0.00034 0.00039
Br14 -0.00002 0.00039 0.00192
Br15 0.00001 -0.00001 0.00109
Br16 -0.00118 0.00065 0.00244
Rb1 0.00084 -0.00110 0.00072
Rb2 0.00399 -0.00188 0.00810
Rb3 0.00088 -0.00003 -0.00075
Rb4 -0.00028 0.00079 0.00151
Au1 0.00120 -0.00213 0.00212
Au2 -0.03288 -0.02528 0.01255
Au3 0.00034 -0.00031 -0.00045
Au4 -0.00135 0.00013 0.00126

Br6 moved by 0.00043 0.00407 -0.01443
Mg1 -0.00027 0.00122 0.00120
Mg2 0.00047 -0.00101 0.00203
Mg3 -0.00079 -0.00062 0.00109
Mg4 0.00011 0.00140 0.00165
Br1 0.00073 0.00005 -0.00171
Br2 0.00041 0.00046 -0.00254
Br3 -0.00025 -0.00114 -0.00169
Br4 0.00019 -0.00017 0.00091
Br5 0.00355 -0.00012 0.00237
Br6 -0.02840 -0.02999 0.02822
Br7 0.00007 0.00049 0.00364
Br8 -0.00047 0.00216 0.00067
Br9 -0.00017 -0.00064 -0.00065
Br10 0.00042 -0.00010 -0.00049
Br11 -0.00025 0.00033 -0.00020
Br12 -0.00057 -0.00092 -0.00022
Br13 0.00037 -0.00058 -0.00084
Br14 0.00066 0.00073 -0.00398
Br15 -0.00015 0.00015 -0.00033
Br16 -0.00103 0.00084 0.00005
Rb1 -0.00129 0.00198 -0.00310
Rb2 -0.00418 0.00235 -0.00801
Rb3 0.00073 -0.00035 -0.00064
Rb4 0.00032 -0.00163 -0.00219
Au1 0.00117 0.00140 -0.00042
Au2 0.03057 0.02585 -0.01315
Au3 -0.00166 -0.00101 -0.00112
Au4 -0.00031 -0.00111 -0.00058

Br7 moved by 0.01500 -0.00001 0.00001
Mg1 -0.00045 0.00100 0.00008
Mg2 -0.00073 -0.00027 -0.00112
Mg3 -0.00068 -0.00054 -0.00034
Mg4 0.00092 0.00133 0.00021
Br1 0.00059 0.00042 -0.00139
Br2 0.00183 0.00084 0.00537
Br3 0.00031 -0.00002 0.00068
Br4 -0.00039 0.00050 -0.00026
Br5 0.00139 0.00038 0.00065
Br6 0.00532 0.00144 0.00103
Br7 -0.10953 -0.06069 0.00213
Br8 0.00725 0.00344 -0.00065
Br9 -0.00040 -0.00051 0.00024
Br10 0.00077 0.00009 0.00007
Br11 -0.00030 0.00016 0.00027
Br12 -0.00045 -0.00072 0.00044
Br13 0.00034 -0.00040 -0.00029
Br14 0.00027 0.00050 -0.00090
Br15 0.00006 0.00014 0.00059
Br16 -0.00061 0.00069 0.00157
Rb1 -0.00017 0.00024 -0.00113
Rb2 0.00038 -0.00136 -0.00163
Rb3 0.00049 -0.00118 0.00047
Rb4 0.00229 -0.00049 0.00283
Au1 0.00756 -0.00414 0.00519
Au2 0.08609 0.05776 -0.01209
Au3 -0.00119 0.00179 -0.00244
Au4 -0.00094 -0.00037 0.00040

Br7 moved by -0.01500 0.00001 -0.00001
Mg1 -0.00036 0.00141 0.00053
Mg2 0.00045 -0.00101 0.00092
Mg3 -0.00073 -0.00070 -0.00013
Mg4 0.00033 0.00113 0.00003
Br1 0.00066 -0.00028 -0.00176
Br2 -0.00097 -0.00076 -0.00652
Br3 0.00016 0.00036 0.00087
Br4 0.00077 -0.00005 0.00381
Br5 0.00096 -0.00102 -0.00004
Br6 -0.00432 -0.00363 0.00030
Br7 0.10408 0.05645 -0.00206
Br8 -0.00828 -0.00111 0.00059
Br9 -0.00009 -0.00086 -0.00042
Br10 0.00019 -0.00042 -0.00012
Br11 -0.00034 0.00068 0.00036
Br12 -0.00028 -0.00060 0.00024
Br13 0.00064 -0.00052 -0.00016
Br14 0.00037 0.00062 -0.00107
Br15 -0.00020 -0.00001 0.00017
Br16 -0.00160 0.00079 0.00093
Rb1 -0.00022 0.00050 -0.00115
Rb2 -0.00082 0.00194 0.00133
Rb3 0.00110 0.00085 -0.00191
Rb4 -0.00234 -0.00031 -0.00365
Au1 -0.00506 0.00336 -0.00338
Au2 -0.08329 -0.05307 0.01112
Au3 -0.00017 -0.00312 0.00088
Au4 -0.00066 -0.00061 0.00028

Br7 moved by -0.00011 0.01500 0.00001
Mg1 -0.00032 0.00117 0.00008
Mg2 -0.00041 -0.00048 0.00026
Mg3 -0.00064 -0.00065 -0.00021
Mg4 0.00108 0.00102 0.00137
Br1 0.00063 0.00062 -0.00113
Br2 0.00092 -0.00074 0.00084
Br3 0.00036 0.00038 0.00084
Br4 0.00012 0.00030 -0.00179
Br5 0.00123 0.00146 0.00127
Br6 0.00302 -0.00098 0.00019
Br7 -0.05927 -0.06408 0.01019
Br8 0.00277 0.00475 0.00026
Br9 -0.00031 -0.00055 -0.00021
Br10 0.00046 -0.00016 0.00009
Br11 -0.00028 0.00029 -0.00016
Br12 -0.00051 -0.00077 0.00026
Br13 0.00057 -0.00034 -0.00028
Br14 0.00025 0.00058 -0.00141
Br15 -0.00003 -0.00002 0.00040
Br16 -0.00094 0.00062 0.00065
Rb1 -0.00037 -0.00045 -0.00129
Rb2 -0.00271 0.00527 0.00455
Rb3 0.00074 0.00455 -0.00536
Rb4 -0.00043 0.00016 -0.00154
Au1 0.00172 -0.00121 0.00133
Au2 0.05442 0.04712 -0.00608
Au3 -0.00111 0.00292 -0.00322
Au4 -0.00098 -0.00078 0.00009

Br7 moved by 0.00011 -0.01500 -0.00001
Mg1 -0.00049 0.00125 0.00053
Mg2 0.00013 -0.00080 -0.00045
Mg3 -0.00078 -0.00060 -0.00026
Mg4 0.00017 0.00143 -0.00112
Br1 0.00062 -0.00049 -0.00203
Br2 -0.00007 0.00078 -0.00210
Br3 0.00011 -0.00004 0.00071
Br4 0.00027 0.00014 0.00531
Br5 0.00113 -0.00207 -0.00065
Br6 -0.00206 -0.00148 0.00116
Br7 0.05627 0.06306 -0.01088
Br8 -0.00377 -0.00226 -0.00028
Br9 -0.00017 -0.00082 0.00003
Br10 0.00050 -0.00018 -0.00014
Br11 -0.00036 0.00055 0.00079
Br12 -0.00023 -0.00054 0.00042
Br13 0.00041 -0.00059 -0.00017
Br14 0.00038 0.00053 -0.00056
Br15 -0.00010 0.00015 0.00036
Br16 -0.00128 0.00087 0.00185
Rb1 -0.00003 0.00120 -0.00099
Rb2 0.00217 -0.00460 -0.00469
Rb3 0.00087 -0.00515 0.00421
Rb4 0.00049 -0.00098 0.00090
Au1 0.00060 0.00051 0.00033
Au2 -0.05392 -0.04549 0.00551
Au3 -0.00023 -0.00416 0.00159
Au4 -0.00063 -0.00020 0.00059

Br7 moved by -0.00043 -0.00407 0.01443
Mg1 -0.00067 0.00101 -0.00068
Mg2 0.00004 -0.00029 -0.00223
Mg3 -0.00086 -0.00082 -0.00101
Mg4 -0.00020 0.00177 -0.00246
Br1 0.00077 0.00013 -0.00116
Br2 0.00277 0.00092 0.00340
Br3 -0.00009 0.00021 0.00061
Br4 0.00028 -0.00111 0.00724
Br5 0.00109 -0.00147 -0.00042
Br6 -0.00160 -0.00342 -0.00374
Br7 0.02066 0.02920 -0.03247
Br8 -0.00169 -0.00057 -0.00104
Br9 -0.00038 -0.00085 0.00052
Br10 0.00074 0.00028 0.00056
Br11 -0.00048 0.00034 0.00112
Br12 -0.00017 -0.00051 0.00079
Br13 0.00064 -0.00039 0.00032
Br14 0.00042 0.00040 -0.00006
Br15 0.00007 0.00023 0.00096
Br16 -0.00105 0.00058 0.00245
Rb1 0.00006 0.00070 -0.00111
Rb2 -0.00194 0.00275 0.00373
Rb3 0.00096 -0.00636 0.00549
Rb4 0.00392 -0.00119 0.00471
Au1 0.00324 -0.00092 0.00160
Au2 -0.02558 -0.01704 0.01137
Au3 -0.00040 -0.00330 0.00058
Au4 -0.00056 -0.00027 0.00091

Br7 moved by 0.00043 0.00407 -0.01443
Mg1 -0.00014 0.00141 0.00129
Mg2 -0.00032 -0.00099 0.00203
Mg3 -0.00056 -0.00042 0.00054
Mg4 0.00147 0.00068 0.00271
Br1 0.00048 0.00000 -0.00199
Br2 -0.00185 -0.00083 -0.00458
Br3 0.00055 0.00013 0.00093
Br4 0.00013 0.00162 -0.00384
Br5 0.00126 0.00083 0.00103
Br6 0.00248 0.00092 0.00518
Br7 -0.02137 -0.02927 0.03150
Br8 0.00075 0.00312 0.00100
Br9 -0.00011 -0.00052 -0.00069
Br10 0.00022 -0.00061 -0.00061
Br11 -0.00016 0.00050 -0.00049
Br12 -0.00056 -0.00080 -0.00012
Br13 0.00035 -0.00054 -0.00077
Br14 0.00021 0.00072 -0.00191
Br15 -0.00020 -0.00010 -0.00020
Br16 -0.00116 0.00091 0.00006
Rb1 -0.00045 0.00004 -0.00118
Rb2 0.00144 -0.00210 -0.00398
Rb3 0.00065 0.00563 -0.00663
Rb4 -0.00408 0.00039 -0.00556
Au1 -0.00086 0.00021 0.00007
Au2 0.02381 0.01778 -0.01142
Au3 -0.00093 0.00204 -0.00215
Au4 -0.00105 -0.00073 -0.00022

Br8 moved by 0.01500 -0.00001 0.00001
Mg1 -0.00040 0.00115 0.00059
Mg2 0.00011 -0.00103 0.00026
Mg3 -0.00069 -0.00048 -0.00020
Mg4 0.00056 0.00125 0.00003
Br1 0.00131 -0.00018 -0.00260
Br2 -0.00273 -0.00267 -0.00308
Br3 -0.00084 0.00033 -0.00008
Br4 0.00014 0.00026 0.00171
Br5 0.00283 -0.00008 0.00069
Br6 0.00094 -0.00125 0.00074
Br7 0.00747 0.00329 -0.00039
Br8 -0.03447 0.03093 0.03436
Br9 -0.00016 -0.00068 -0.00020
Br10 0.00028 -0.00026 -0.00020
Br11 -0.00026 0.00045 0.00041
Br12 -0.00037 -0.00077 0.00025
Br13 0.00054 -0.00063 -0.00038
Br14 0.00031 0.00061 -0.00099
Br15 -0.00006 0.00009 0.00032
Br16 -0.00121 0.00079 0.00136
Rb1 0.00056 0.00144 0.00053
Rb2 -0.00031 0.00008 -0.00021
Rb3 0.00145 -0.00027 0.00035
Rb4 0.00023 -0.00006 -0.00071
Au1 0.02744 -0.03061 -0.03261
Au2 -0.00194 -0.00166 0.00059
Au3 -0.00049 -0.00068 -0.00067
Au4 -0.00026 0.00066 0.00011

Br8 moved by -0.01500 0.00001 -0.00001
Mg1 -0.00041 0.00127 0.00003
Mg2 -0.00040 -0.00024 -0.00045
Mg3 -0.00073 -0.00076 -0.00027
Mg4 0.00070 0.00119 0.00023
Br1 -0.00004 0.00031 -0.00058
Br2 0.00361 0.00277 0.00192
Br3 0.00131 0.00003 0.00161
Br4 0.00023 0.00019 0.00183
Br5 -0.00048 -0.00059 -0.00010
Br6 -0.00010 -0.00127 0.00066
Br7 -0.00806 -0.00337 -0.00020
Br8 0.03302 -0.02907 -0.03507
Br9 -0.00032 -0.00069 0.00002
Br10 0.00068 -0.00007 0.00014
Br11 -0.00038 0.00039 0.00022
Br12 -0.00037 -0.00055 0.00042
Br13 0.00044 -0.00030 -0.00007
Br14 0.00032 0.00051 -0.00099
Br15 -0.00007 0.00004 0.00044
Br16 -0.00101 0.00070 0.00113
Rb1 -0.00092 -0.00070 -0.00281
Rb2 -0.00013 0.00049 -0.00012
Rb3 0.00025 -0.00012 -0.00166
Rb4 -0.00021 -0.00074 0.00005
Au1 -0.02481 0.03048 0.03485
Au2 0.00006 0.00245 -0.00096
Au3 -0.00085 -0.00063 -0.00089
Au4 -0.00135 -0.00168 0.00059

Br8 moved by -0.00011 0.01500 0.00001
Mg1 -0.00033 0.00119 -0.00033
Mg2 -0.00052 -0.00051 -0.00143
Mg3 -0.00124 -0.00041 0.00086
Mg4 0.00064 0.00142 0.00005
Br1 -0.00031 0.00015 0.00022
Br2 -0.00224 0.00063 0.00445
Br3 -0.00022 0.00208 -0.00494
Br4 0.00002 0.00031 0.00099
Br5 0.00215 0.00181 0.00143
Br6 0.00114 0.00089 0.00043
Br7 0.00188 0.00341 -0.00114
Br8 0.03071 -0.08045 -0.06148
Br9 -0.00041 -0.00020 0.00054
Br10 0.00073 0.00058 0.00005
Br11 -0.00021 -0.00006 0.00027
Br12 -0.00058 -0.00110 0.00003
Br13 0.00071 -0.00002 -0.00060
Br14 0.00010 0.00078 -0.00092
Br15 -0.00027 -0.00019 0.00054
Br16 -0.00069 0.00058 0.00222
Rb1 0.00047 0.00118 0.00067
Rb2 -0.00019 -0.00098 -0.00054
Rb3 0.00082 0.00110 -0.00020
Rb4 0.00088 0.00344 -0.00313
Au1 -0.02955 0.06369 0.06280
Au2 -0.00300 0.00218 -0.00080
Au3 -0.00043 -0.00161 -0.00109
Au4 -0.00005 0.00010 0.00103

Br8 moved by 0.00011 -0.01500 -0.00001
Mg1 -0.00048 0.00123 0.00095
Mg2 0.00023 -0.00076 0.00125
Mg3 -0.00017 -0.00084 -0.00135
Mg4 0.00062 0.00103 0.00021
Br1 0.00157 0.00000 -0.00338
Br2 0.00298 -0.00054 -0.00549
Br3 0.00071 -0.00177 0.00663
Br4 0.00036 0.00014 0.00255
Br5 0.00017 -0.00249 -0.00083
Br6 -0.00030 -0.00342 0.00098
Br7 -0.00255 -0.00359 0.00056
Br8 -0.02986 0.08076 0.05826
Br9 -0.00008 -0.00118 -0.00072
Br10 0.00023 -0.00092 -0.00010
Br11 -0.00043 0.00090 0.00036
Br12 -0.00015 -0.00021 0.00064
Br13 0.00027 -0.00091 0.00016
Br14 0.00053 0.00034 -0.00106
Br15 0.00014 0.00032 0.00022
Br16 -0.00152 0.00091 0.00027
Rb1 -0.00088 -0.00048 -0.00303
Rb2 -0.00025 0.00156 0.00021
Rb3 0.00079 -0.00150 -0.00119
Rb4 -0.00081 -0.00413 0.00230
Au1 0.03024 -0.06220 -0.05797
Au2 0.00114 -0.00136 0.00041
Au3 -0.00090 0.00030 -0.00048
Au4 -0.00160 -0.00114 -0.00035

Br8 moved by -0.00043 -0.00407 0.01443
Mg1 -0.00064 0.00117 -0.00147
Mg2 -0.00004 -0.00064 -0.00175
Mg3 -0.00029 -0.00072 -0.00231
Mg4 0.00065 0.00132 -0.00118
Br1 -0.00035 0.00051 0.00041
Br2 -0.00259 0.00655 -0.00011
Br3 0.00062 -0.00364 0.00691
Br4 0.00015 0.00011 0.00191
Br5 0.00032 -0.00087 -0.00041
Br6 0.00053 -0.00134 0.00025
Br7 -0.00181 -0.00092 -0.00101
Br8 0.02612 -0.03583 -0.06460
Br9 -0.00027 -0.00040 0.00048
Br10 0.00070 -0.00028 0.00069
Br11 -0.00038 0.00038 0.00082
Br12 -0.00027 -0.00062 0.00102
Br13 0.00033 -0.00012 0.00072
Br14 0.00021 0.00046 -0.00013
Br15 -0.00001 0.00000 0.00146
Br16 -0.00073 0.00070 0.00260
Rb1 0.00059 0.00138 0.00035
Rb2 -0.00024 0.00027 0.00042
Rb3 0.00210 -0.00027 0.00107
Rb4 -0.00062 -0.00291 0.00277
Au1 -0.02084 0.03742 0.05112
Au2 -0.00079 0.00069 -0.00038
Au3 -0.00075 -0.00046 -0.00064
Au4 -0.00172 -0.00193 0.00097

Br8 moved by 0.00043 0.00407 -0.01443
Mg1 -0.00017 0.00125 0.00209
Mg2 -0.00024 -0.00063 0.00157
Mg3 -0.00113 -0.00053 0.00185
Mg4 0.00060 0.00113 0.00143
Br1 0.00163 -0.00038 -0.00361
Br2 0.00337 -0.00638 -0.00107
Br3 -0.00014 0.00384 -0.00518
Br4 0.00023 0.00034 0.00164
Br5 0.00202 0.00024 0.00101
Br6 0.00029 -0.00119 0.00116
Br7 0.00106 0.00068 0.00044
Br8 -0.02635 0.03684 0.06395
Br9 -0.00021 -0.00098 -0.00067
Br10 0.00026 -0.00006 -0.00074
Br11 -0.00025 0.00046 -0.00019
Br12 -0.00046 -0.00070 -0.00035
Br13 0.00065 -0.00080 -0.00118
Br14 0.00042 0.00065 -0.00185
Br15 -0.00013 0.00013 -0.00071
Br16 -0.00148 0.00079 -0.00010
Rb1 -0.00100 -0.00070 -0.00269
Rb2 -0.00020 0.00030 -0.00073
Rb3 -0.00042 -0.00011 -0.00241
Rb4 0.00071 0.00232 -0.00367
Au1 0.02251 -0.03660 -0.04881
Au2 -0.00106 0.00008 0.00002
Au3 -0.00059 -0.00085 -0.00095
Au4 0.00006 0.00088 -0.00027

Br9 moved by 0.01500 -0.00001 0.00001
Mg1 0.00166 0.00134 -0.00118
Mg2 0.01629 -0.00745 -0.00893
Mg3 -0.00100 0.00034 -0.00030
Mg4 0.00741 0.00884 0.00116
Br1 0.00347 -0.00301 -0.00526
Br2 0.00139 -0.00075 -0.00397
Br3 0.00023 0.00013 0.00067
Br4 0.00017 0.00081 0.00129
Br5 0.00112 -0.00031 0.00029
Br6 0.00043 -0.00123 0.00065
Br7 -0.00052 -0.00018 -0.00046
Br8 -0.00036 0.00112 -0.00009
Br9 -0.05875 0.00090 0.00986
Br10 0.01071 0.00175 0.00038
Br11 -0.00008 -0.00403 -0.00105
Br12 -0.00022 -0.00060 0.00048
Br13 0.00018 -0.00126 0.00022
Br14 0.01424 -0.00168 -0.00051
Br15 -0.00007 0.00132 0.00089
Br16 0.00321 0.00343 0.00549
Rb1 0.00116 0.00088 0.00129
Rb2 -0.00032 0.00041 -0.00031
Rb3 0.00109 -0.00028 -0.00069
Rb4 -0.00010 -0.00002 -0.00037
Au1 0.00082 0.00032 0.00092
Au2 -0.00086 0.00043 -0.00016
Au3 -0.00059 -0.00073 -0.00069
Au4 -0.00074 -0.00047 0.00037

Br9 moved by -0.01500 0.00001 -0.00001
Mg1 -0.00257 0.00129 0.00178
Mg2 -0.01530 0.00553 0.00793
Mg3 -0.00040 -0.00161 -0.00018
Mg4 -0.00629 -0.00685 -0.00091
Br1 -0.00223 0.00319 0.00216
Br2 -0.00055 0.00080 0.00273
Br3 0.00023 0.00022 0.00087
Br4 0.00021 -0.00032 0.00222
Br5 0.00123 -0.00033 0.00031
Br6 0.00040 -0.00130 0.00076
Br7 -0.00022 -0.00004 -0.00013
Br8 -0.00053 0.00145 0.00006
Br9 0.05721 -0.00137 -0.00928
Br10 -0.00971 -0.00192 -0.00052
Br11 -0.00060 0.00488 0.00168
Br12 -0.00052 -0.00071 0.00019
Br13 0.00080 0.00030 -0.00064
Br14 -0.01356 0.00263 -0.00135
Br15 -0.00009 -0.00120 -0.00012
Br16 -0.00546 -0.00200 -0.00307
Rb1 -0.00153 -0.00012 -0.00350
Rb2 -0.00013 0.00015 -0.00001
Rb3 0.00052 -0.00010 -0.00071
Rb4 0.00013 -0.00077 -0.00030
Au1 0.00155 -0.00105 0.00077
Au2 -0.00099 0.00036 -0.00021
Au3 -0.00075 -0.00058 -0.00088
Au4 -0.00087 -0.00053 0.00032

Br9 moved by -0.00011 0.01500 0.00001
Mg1 -0.00073 0.00304 0.00015
Mg2 -0.00644 0.00881 0.00314
Mg3 -0.00094 -0.00614 0.00116
Mg4 0.00759 0.01835 0.00133
Br1 -0.00291 0.00277 0.00301
Br2 0.00040 -0.00071 0.00045
Br3 0.00033 0.00070 0.00085
Br4 0.00042 0.00609 -0.00421
Br5 0.00116 -0.00045 0.00011
Br6 0.00033 -0.00148 0.00059
Br7 -0.00019 0.00003 -0.00042
Br8 -0.00044 0.00178 0.00043
Br9 0.00182 -0.06737 -0.00661
Br10 0.00059 0.00157 -0.00188
Br11 -0.00490 0.01407 0.00509
Br12 -0.00020 0.00153 0.00014
Br13 0.00145 0.00685 -0.00614
Br14 -0.00152 0.00176 -0.00290
Br15 0.00282 0.00735 0.00181
Br16 0.00244 0.00168 0.00505
Rb1 0.00016 0.00193 -0.00086
Rb2 -0.00007 0.00103 0.00046
Rb3 0.00075 -0.00093 -0.00131
Rb4 -0.00022 -0.00172 -0.00049
Au1 0.00112 -0.00069 0.00071
Au2 -0.00093 0.00042 -0.00014
Au3 -0.00088 0.00021 -0.00011
Au4 -0.00101 -0.00044 0.00058

Br9 moved by 0.00011 -0.01500 -0.00001
Mg1 -0.00046 0.00014 0.00051
Mg2 0.00643 -0.01012 -0.00352
Mg3 -0.00051 0.00492 -0.00163
Mg4 -0.00728 -0.01743 -0.00119
Br1 0.00410 -0.00261 -0.00608
Br2 0.00043 0.00078 -0.00163
Br3 0.00014 -0.00035 0.00068
Br4 -0.00006 -0.00576 0.00788
Br5 0.00119 -0.00018 0.00050
Br6 0.00049 -0.00105 0.00081
Br7 -0.00055 -0.00025 -0.00016
Br8 -0.00045 0.00079 -0.00045
Br9 -0.00127 0.06679 0.00666
Br10 0.00034 -0.00194 0.00181
Br11 0.00437 -0.01350 -0.00459
Br12 -0.00053 -0.00283 0.00053
Br13 -0.00047 -0.00765 0.00554
Br14 0.00216 -0.00059 0.00092
Br15 -0.00288 -0.00702 -0.00099
Br16 -0.00468 -0.00017 -0.00256
Rb1 -0.00055 -0.00118 -0.00141
Rb2 -0.00038 -0.00046 -0.00079
Rb3 0.00087 0.00055 -0.00008
Rb4 0.00025 0.00091 -0.00018
Au1 0.00126 -0.00005 0.00099
Au2 -0.00093 0.00037 -0.00023
Au3 -0.00046 -0.00152 -0.00146
Au4 -0.00060 -0.00056 0.00012

Br9 moved by -0.00043 -0.00407 0.01443
Mg1 0.00058 -0.00154 0.00290
Mg2 -0.00809 0.00128 0.00752
Mg3 -0.00006 0.00006 0.00069
Mg4 -0.00169 -0.00184 0.00306
Br1 -0.00144 0.00253 0.00006
Br2 -0.00185 0.00191 0.00540
Br3 0.00017 0.00014 0.00104
Br4 -0.00013 -0.00571 0.00621
Br5 0.00126 -0.00027 0.00064
Br6 0.00032 -0.00150 0.00121
Br7 -0.00010 -0.00026 0.00033
Br8 -0.00055 0.00176 0.00062
Br9 0.01016 0.01121 -0.03053
Br10 -0.00118 -0.00234 -0.00003
Br11 -0.00038 0.00132 -0.00055
Br12 -0.00055 -0.00122 -0.00016
Br13 0.00016 -0.00568 0.00293
Br14 0.00031 -0.00133 -0.00140
Br15 -0.00016 -0.00027 -0.00078
Br16 0.00164 0.00302 0.00261
Rb1 0.00206 0.00125 0.00279
Rb2 -0.00034 0.00041 -0.00093
Rb3 0.00079 -0.00025 -0.00113
Rb4 0.00020 -0.00016 -0.00064
Au1 0.00147 -0.00175 0.00025
Au2 -0.00098 0.00061 -0.00053
Au3 -0.00068 -0.00085 -0.00153
Au4 -0.00093 -0.00051 -0.00006

Br9 moved by 0.00043 0.00407 -0.01443
Mg1 -0.00137 0.00394 -0.00222
Mg2 0.00799 -0.00267 -0.00764
Mg3 -0.00136 -0.00131 -0.00116
Mg4 0.00297 0.00433 -0.00284
Br1 0.00266 -0.00235 -0.00319
Br2 0.00277 -0.00191 -0.00678
Br3 0.00030 0.00021 0.00051
Br4 0.00049 0.00600 -0.00260
Br5 0.00109 -0.00036 -0.00003
Br6 0.00051 -0.00103 0.00020
Br7 -0.00064 0.00004 -0.00091
Br8 -0.00033 0.00080 -0.00064
Br9 -0.01100 -0.01255 0.03019
Br10 0.00217 0.00201 -0.00001
Br11 -0.00027 -0.00043 0.00119
Br12 -0.00019 -0.00009 0.00083
Br13 0.00082 0.00489 -0.00346
Br14 0.00032 0.00244 -0.00060
Br15 0.00003 0.00040 0.00153
Br16 -0.00388 -0.00156 -0.00011
Rb1 -0.00234 -0.00043 -0.00489
Rb2 -0.00010 0.00015 0.00060
Rb3 0.00082 -0.00013 -0.00028
Rb4 -0.00016 -0.00063 -0.00003
Au1 0.00091 0.00105 0.00144
Au2 -0.00087 0.00019 0.00016
Au3 -0.00066 -0.00046 -0.00003
Au4 -0.00069 -0.00049 0.00075

Br10 moved by 0.01500 -0.00001 0.00001
Mg1 0.01138 0.00626 0.00791
Mg2 0.00367 0.00227 0.00133
Mg3 0.00535 -0.00610 -0.00005
Mg4 -0.00008 -0.00022 -0.00024
Br1 0.00136 0.00057 0.00278
Br2 0.00263 0.00364 0.00452
Br3 0.00003 -0.00065 0.00148
Br4 0.00023 0.00027 0.00187
Br5 0.00123 -0.00038 0.00027
Br6 0.00035 -0.00138 0.00073
Br7 -0.00008 -0.00013 -0.00002
Br8 -0.00064 0.00153 0.00028
Br9 0.00996 -0.00057 -0.00143
Br10 -0.05403 -0.00703 -0.01104
Br11 -0.00023 0.00062 0.00024
Br12 0.00028 0.00500 0.00116
Br13 0.01401 0.00216 -0.00119
Br14 0.00005 0.00094 -0.00100
Br15 0.00435 -0.00343 -0.00381
Br16 -0.00098 -0.00162 0.00012
Rb1 -0.00015 0.00031 -0.00081
Rb2 0.00074 0.00024 -0.00174
Rb3 0.00075 -0.00041 -0.00058
Rb4 0.00031 -0.00056 -0.00054
Au1 0.00215 -0.00072 0.00052
Au2 -0.00096 0.00043 -0.00029
Au3 -0.00069 -0.00057 -0.00077
Au4 -0.00099 -0.00045 0.00026

Br10 moved by -0.01500 0.00001 -0.00001
Mg1 -0.01117 -0.00329 -0.00661
Mg2 -0.00403 -0.00383 -0.00152
Mg3 -0.00690 0.00527 -0.00047
Mg4 0.00135 0.00270 0.00050
Br1 -0.00013 -0.00043 -0.00591
Br2 -0.00178 -0.00364 -0.00582
Br3 0.00045 0.00096 0.00011
Br4 0.00014 0.00017 0.00167
Br5 0.00112 -0.00025 0.00034
Br6 0.00048 -0.00115 0.00067
Br7 -0.00066 -0.00010 -0.00056
Br8 -0.00024 0.00103 -0.00030
Br9 -0.01046 -0.00097 0.00133
Br10 0.05424 0.00596 0.01041
Br11 -0.00041 0.00022 0.00039
Br12 -0.00105 -0.00632 -0.00049
Br13 -0.01295 -0.00292 0.00060
Br14 0.00058 0.00022 -0.00101
Br15 -0.00451 0.00363 0.00464
Br16 -0.00127 0.00312 0.00238
Rb1 -0.00024 0.00043 -0.00147
Rb2 -0.00117 0.00032 0.00137
Rb3 0.00087 0.00002 -0.00082
Rb4 -0.00028 -0.00024 -0.00013
Au1 0.00021 0.00000 0.00118
Au2 -0.00090 0.00037 -0.00008
Au3 -0.00065 -0.00074 -0.00081
Au4 -0.00063 -0.00055 0.00043

Br10 moved by -0.00011 0.01500 0.00001
Mg1 0.00451 0.00967 0.00284
Mg2 0.00256 0.00773 -0.00106
Mg3 -0.00628 0.01269 -0.00066
Mg4 0.00074 -0.00500 0.00089
Br1 0.00083 -0.00133 0.00010
Br2 0.00325 0.00271 0.00458
Br3 -0.00035 0.00426 -0.00630
Br4 0.00015 0.00090 0.00224
Br5 0.00101 -0.00062 0.00012
Br6 0.00051 -0.00163 0.00053
Br7 -0.00012 -0.00010 0.00018
Br8 -0.00054 0.00203 0.00008
Br9 0.00150 0.00110 -0.00177
Br10 -0.00510 -0.07373 -0.00452
Br11 -0.00035 0.00270 0.00029
Br12 0.00573 0.01697 0.00417
Br13 0.00225 0.00056 -0.00224
Br14 -0.00104 0.00835 -0.00625
Br15 -0.00451 0.00218 0.00482
Br16 -0.00514 0.01077 0.00448
Rb1 -0.00040 0.00128 -0.00051
Rb2 -0.00032 0.00185 -0.00009
Rb3 0.00082 -0.00140 -0.00088
Rb4 0.00002 -0.00124 -0.00103
Au1 0.00192 -0.00103 0.00016
Au2 -0.00091 0.00049 -0.00033
Au3 -0.00053 -0.00047 -0.00086
Au4 -0.00021 0.00033 0.00100

Br10 moved by 0.00011 -0.01500 -0.00001
Mg1 -0.00506 -0.00719 -0.00207
Mg2 -0.00345 -0.01024 0.00082
Mg3 0.00409 -0.01263 0.00011
Mg4 0.00048 0.00742 -0.00065
Br1 0.00040 0.00145 -0.00332
Br2 -0.00244 -0.00268 -0.00589
Br3 0.00079 -0.00386 0.00773
Br4 0.00024 -0.00045 0.00131
Br5 0.00134 -0.00002 0.00049
Br6 0.00031 -0.00090 0.00087
Br7 -0.00063 -0.00012 -0.00077
Br8 -0.00035 0.00053 -0.00010
Br9 -0.00202 -0.00243 0.00162
Br10 0.00711 0.07326 0.00450
Br11 -0.00028 -0.00187 0.00034
Br12 -0.00630 -0.01786 -0.00337
Br13 -0.00127 -0.00153 0.00180
Br14 0.00168 -0.00737 0.00441
Br15 0.00432 -0.00205 -0.00401
Br16 0.00305 -0.00955 -0.00211
Rb1 0.00001 -0.00055 -0.00177
Rb2 -0.00013 -0.00130 -0.00024
Rb3 0.00079 0.00103 -0.00051
Rb4 0.00001 0.00046 0.00036
Au1 0.00045 0.00031 0.00154
Au2 -0.00095 0.00030 -0.00004
Au3 -0.00081 -0.00085 -0.00072
Au4 -0.00139 -0.00132 -0.00032

Br10 moved by -0.00043 -0.00407 0.01443
Mg1 0.00528 0.00178 0.00665
Mg2 -0.00117 -0.00432 0.00245
Mg3 0.00162 -0.00368 0.00303
Mg4 0.00009 0.00285 0.00107
Br1 0.00317 0.00136 0.00495
Br2 0.00265 0.00286 0.00212
Br3 0.00103 -0.00548 0.00738
Br4 0.00035 0.00007 0.00216
Br5 0.00137 -0.00009 0.00078
Br6 0.00041 -0.00119 0.00120
Br7 -0.00035 -0.00001 0.00019
Br8 -0.00057 0.00115 0.00068
Br9 -0.00060 -0.00295 -0.00009
Br10 -0.00660 0.01552 -0.03154
Br11 -0.00022 -0.00032 -0.00022
Br12 -0.00119 -0.00206 -0.00132
Br13 -0.00040 -0.00239 -0.00034
Br14 0.00105 -0.00527 0.00206
Br15 -0.00274 0.00287 0.00117
Br16 -0.00100 0.00082 -0.00013
Rb1 0.00019 0.00059 -0.00250
Rb2 -0.00174 0.00018 0.00348
Rb3 0.00089 0.00016 -0.00078
Rb4 0.00009 -0.00054 -0.00085
Au1 0.00164 -0.00053 0.00053
Au2 -0.00097 0.00047 -0.00032
Au3 -0.00075 -0.00075 -0.00138
Au4 -0.00154 -0.00110 -0.00047

Br10 moved by 0.00043 0.00407 -0.01443
Mg1 -0.00599 0.00070 -0.00612
Mg2 0.00092 0.00307 -0.00273
Mg3 -0.00306 0.00247 -0.00346
Mg4 0.00116 -0.00039 -0.00081
Br1 -0.00185 -0.00119 -0.00797
Br2 -0.00184 -0.00286 -0.00339
Br3 -0.00059 0.00601 -0.00601
Br4 0.00002 0.00038 0.00137
Br5 0.00098 -0.00055 -0.00017
Br6 0.00041 -0.00134 0.00020
Br7 -0.00039 -0.00022 -0.00078
Br8 -0.00031 0.00142 -0.00071
Br9 0.00013 0.00157 -0.00010
Br10 0.00734 -0.01599 0.03186
Br11 -0.00042 0.00116 0.00085
Br12 0.00044 0.00069 0.00200
Br13 0.00140 0.00147 -0.00009
Br14 -0.00041 0.00625 -0.00397
Br15 0.00259 -0.00271 -0.00043
Br16 -0.00123 0.00070 0.00264
Rb1 -0.00058 0.00015 0.00022
Rb2 0.00141 0.00033 -0.00406
Rb3 0.00072 -0.00054 -0.00062
Rb4 -0.00006 -0.00025 0.00019
Au1 0.00073 -0.00020 0.00116
Au2 -0.00089 0.00032 -0.00005
Au3 -0.00059 -0.00056 -0.00020
Au4 -0.00007 0.00011 0.00116

Br11 moved by 0.01500 -0.00001 0.00001
Mg1 -0.00084 0.00248 0.00035
Mg2 0.00632 0.00591 0.00141
Mg3 0.00188 -0.00094 -0.00144
Mg4 0.00668 -0.00125 -0.00351
Br1 0.00074 0.00002 -0.00168
Br2 0.00035 0.00061 -0.00100
Br3 0.00172 -0.00183 -0.00162
Br4 0.00083 -0.00064 -0.00157
Br5 0.00117 -0.00044 0.00022
Br6 0.00034 -0.00140 0.00060
Br7 -0.00035 -0.00007 -0.00045
Br8 -0.00038 0.00139 -0.00005
Br9 0.00004 -0.00532 -0.00145
Br10 0.00057 -0.00020 0.00007
Br11 -0.04734 -0.00134 0.00303
Br12 0.01001 0.00045 0.00157
Br13 0.00052 0.00145 0.00036
Br14 0.00383 0.00264 0.00246
Br15 -0.00028 -0.00062 0.00080
Br16 0.01315 -0.00088 0.00119
Rb1 0.00004 0.00033 -0.00105
Rb2 -0.00029 0.00052 -0.00020
Rb3 0.00229 -0.00017 0.00162
Rb4 -0.00008 -0.00033 -0.00044
Au1 0.00131 -0.00039 0.00093
Au2 -0.00090 0.00042 -0.00020
Au3 -0.00087 -0.00001 -0.00065
Au4 -0.00045 -0.00037 0.00069

Br11 moved by -0.01500 0.00001 -0.00001
Mg1 0.00001 -0.00004 0.00026
Mg2 -0.00649 -0.00678 -0.00158
Mg3 -0.00321 -0.00052 0.00100
Mg4 -0.00623 0.00411 0.00430
Br1 0.00052 0.00012 -0.00146
Br2 0.00049 -0.00060 -0.00020
Br3 -0.00124 0.00215 0.00314
Br4 -0.00044 0.00109 0.00511
Br5 0.00118 -0.00020 0.00039
Br6 0.00048 -0.00113 0.00081
Br7 -0.00039 -0.00015 -0.00014
Br8 -0.00050 0.00118 0.00002
Br9 -0.00048 0.00395 0.00127
Br10 0.00039 -0.00013 -0.00012
Br11 0.04730 0.00153 -0.00293
Br12 -0.01076 -0.00193 -0.00081
Br13 0.00050 -0.00236 -0.00082
Br14 -0.00318 -0.00148 -0.00438
Br15 0.00015 0.00079 -0.00007
Br16 -0.01540 0.00256 0.00120
Rb1 -0.00043 0.00041 -0.00123
Rb2 -0.00015 0.00003 -0.00012
Rb3 -0.00071 -0.00021 -0.00309
Rb4 0.00012 -0.00047 -0.00023
Au1 0.00107 -0.00033 0.00077
Au2 -0.00095 0.00037 -0.00017
Au3 -0.00046 -0.00130 -0.00093
Au4 -0.00117 -0.00063 0.00000

Br11 moved by -0.00011 0.01500 0.00001
Mg1 -0.00060 -0.00434 0.00162
Mg2 0.00575 0.01437 0.00188
Mg3 -0.00086 0.00163 -0.00084
Mg4 -0.00153 0.00902 0.00124
Br1 0.00050 0.00120 -0.00139
Br2 0.00094 0.00655 -0.00715
Br3 -0.00159 0.00216 0.00388
Br4 0.00007 -0.00040 0.00294
Br5 0.00124 -0.00006 0.00061
Br6 0.00042 -0.00090 0.00090
Br7 -0.00063 -0.00025 -0.00042
Br8 -0.00042 0.00081 -0.00018
Br9 -0.00475 0.01324 0.00464
Br10 0.00068 0.00211 -0.00015
Br11 -0.00191 -0.06414 -0.00171
Br12 -0.00139 0.00081 -0.00166
Br13 0.00449 0.00912 0.00163
Br14 0.00330 0.00117 0.00230
Br15 0.00056 0.00680 -0.00538
Br16 -0.00271 0.00219 -0.00069
Rb1 -0.00019 -0.00051 -0.00160
Rb2 -0.00039 -0.00100 -0.00029
Rb3 0.00075 0.00124 -0.00069
Rb4 0.00023 0.00023 0.00030
Au1 0.00086 0.00037 0.00168
Au2 -0.00094 0.00033 0.00002
Au3 -0.00073 -0.00095 -0.00086
Au4 -0.00115 -0.00081 -0.00065

Br11 moved by 0.00011 -0.01500 -0.00001
Mg1 -0.00018 0.00673 -0.00102
Mg2 -0.00522 -0.01426 -0.00188
Mg3 -0.00013 -0.00380 0.00039
Mg4 0.00256 -0.00650 -0.00082
Br1 0.00074 -0.00106 -0.00174
Br2 -0.00006 -0.00637 0.00578
Br3 0.00210 -0.00185 -0.00238
Br4 0.00032 0.00083 0.00054
Br5 0.00111 -0.00058 0.00000
Br6 0.00040 -0.00163 0.00051
Br7 -0.00011 0.00002 -0.00016
Br8 -0.00047 0.00176 0.00016
Br9 0.00416 -0.01434 -0.00469
Br10 0.00028 -0.00246 0.00010
Br11 0.00031 0.06447 0.00196
Br12 0.00070 -0.00208 0.00235
Br13 -0.00362 -0.01031 -0.00216
Br14 -0.00264 -0.00007 -0.00426
Br15 -0.00068 -0.00677 0.00627
Br16 0.00049 -0.00075 0.00319
Rb1 -0.00020 0.00126 -0.00069
Rb2 -0.00005 0.00157 -0.00003
Rb3 0.00087 -0.00163 -0.00071
Rb4 -0.00020 -0.00103 -0.00096
Au1 0.00151 -0.00109 0.00002
Au2 -0.00092 0.00046 -0.00039
Au3 -0.00061 -0.00035 -0.00071
Au4 -0.00046 -0.00018 0.00135

Br11 moved by -0.00043 -0.00407 0.01443
Mg1 0.00034 0.00202 0.00127
Mg2 -0.00157 -0.00229 0.00318
Mg3 0.00070 -0.00454 0.00327
Mg4 -0.00373 0.00159 0.00660
Br1 0.00040 -0.00009 -0.00130
Br2 -0.00017 -0.00608 0.00390
Br3 -0.00069 0.00151 0.00177
Br4 -0.00150 0.00225 0.00826
Br5 0.00124 -0.00004 0.00068
Br6 0.00038 -0.00138 0.00116
Br7 -0.00035 -0.00053 0.00043
Br8 -0.00036 0.00137 0.00053
Br9 -0.00034 0.00033 -0.00092
Br10 0.00036 -0.00081 -0.00054
Br11 0.00451 0.01620 -0.02942
Br12 -0.00154 -0.00279 0.00032
Br13 0.00041 -0.00074 -0.00168
Br14 0.00264 0.00245 0.00024
Br15 -0.00032 -0.00545 0.00390
Br16 -0.00156 -0.00111 0.00058
Rb1 -0.00025 0.00044 -0.00167
Rb2 -0.00014 0.00063 -0.00035
Rb3 0.00300 -0.00014 0.00296
Rb4 -0.00003 -0.00031 -0.00114
Au1 0.00125 -0.00067 0.00010
Au2 -0.00081 0.00066 -0.00050
Au3 -0.00081 -0.00189 -0.00154
Au4 -0.00105 -0.00060 -0.00008

Br11 moved by 0.00043 0.00407 -0.01443
Mg1 -0.00115 0.00040 -0.00066
Mg2 0.00125 0.00096 -0.00338
Mg3 -0.00213 0.00326 -0.00383
Mg4 0.00479 0.00096 -0.00636
Br1 0.00086 0.00023 -0.00185
Br2 0.00104 0.00629 -0.00522
Br3 0.00117 -0.00119 -0.00023
Br4 0.00181 -0.00175 -0.00457
Br5 0.00112 -0.00059 -0.00007
Br6 0.00044 -0.00115 0.00025
Br7 -0.00040 0.00031 -0.00101
Br8 -0.00052 0.00120 -0.00055
Br9 -0.00012 -0.00176 0.00073
Br10 0.00061 0.00048 0.00049
Br11 -0.00477 -0.01536 0.03019
Br12 0.00077 0.00147 0.00034
Br13 0.00057 -0.00018 0.00124
Br14 -0.00199 -0.00131 -0.00222
Br15 0.00020 0.00544 -0.00306
Br16 -0.00064 0.00260 0.00196
Rb1 -0.00014 0.00030 -0.00060
Rb2 -0.00031 -0.00007 0.00002
Rb3 -0.00152 -0.00028 -0.00456
Rb4 0.00007 -0.00049 0.00048
Au1 0.00113 -0.00005 0.00159
Au2 -0.00105 0.00013 0.00013
Au3 -0.00053 0.00056 -0.00002
Au4 -0.00057 -0.00040 0.00077

Br12 moved by 0.01500 -0.00001 0.00001
Mg1 0.00462 -0.00374 0.00139
Mg2 -0.00075 -0.00202 -0.00031
Mg3 0.01281 0.00523 0.00622
Mg4 0.00353 0.00296 0.00206
Br1 0.00091 -0.00063 -0.00117
Br2 0.00049 0.00007 -0.00041
Br3 0.00161 0.00106 0.00418
Br4 0.00220 0.00374 0.00673
Br5 0.00114 -0.00009 0.00054
Br6 0.00054 -0.00107 0.00097
Br7 -0.00046 -0.00025 -0.00013
Br8 -0.00044 0.00107 0.00003
Br9 -0.00009 -0.00052 -0.00022
Br10 0.00117 0.00584 0.00085
Br11 0.01007 -0.00046 -0.00089
Br12 -0.05589 -0.00699 -0.00820
Br13 0.00592 -0.00467 -0.00534
Br14 0.00024 -0.00134 -0.00205
Br15 0.01322 0.00273 -0.00078
Br16 -0.00144 0.00117 0.00120
Rb1 -0.00021 0.00014 -0.00097
Rb2 0.00007 0.00020 -0.00034
Rb3 0.00084 -0.00021 -0.00060
Rb4 0.00099 -0.00036 -0.00235
Au1 0.00116 -0.00035 0.00086
Au2 -0.00094 0.00040 -0.00020
Au3 0.00035 -0.00114 -0.00133
Au4 -0.00166 -0.00076 0.00024

Br12 moved by -0.01500 0.00001 -0.00001
Mg1 -0.00531 0.00581 -0.00071
Mg2 0.00045 0.00072 0.00010
Mg3 -0.01546 -0.00714 -0.00737
Mg4 -0.00219 -0.00026 -0.00180
Br1 0.00033 0.00080 -0.00200
Br2 0.00036 -0.00002 -0.00083
Br3 -0.00113 -0.00072 -0.00265
Br4 -0.00182 -0.00323 -0.00312
Br5 0.00121 -0.00054 0.00007
Br6 0.00029 -0.00145 0.00043
Br7 -0.00028 0.00003 -0.00046
Br8 -0.00044 0.00149 -0.00006
Br9 -0.00039 -0.00084 0.00005
Br10 -0.00017 -0.00618 -0.00090
Br11 -0.01070 0.00147 0.00143
Br12 0.05613 0.00653 0.00944
Br13 -0.00490 0.00365 0.00480
Br14 0.00043 0.00243 0.00007
Br15 -0.01344 -0.00277 0.00167
Br16 -0.00077 0.00027 0.00134
Rb1 -0.00019 0.00060 -0.00132
Rb2 -0.00051 0.00036 0.00001
Rb3 0.00078 -0.00017 -0.00080
Rb4 -0.00095 -0.00044 0.00170
Au1 0.00122 -0.00037 0.00084
Au2 -0.00091 0.00039 -0.00017
Au3 -0.00168 -0.00018 -0.00024
Au4 0.00005 -0.00024 0.00045

Br12 moved by -0.00011 0.01500 0.00001
Mg1 -0.00372 0.01206 -0.00147
Mg2 0.00004 -0.00664 0.00065
Mg3 0.00502 0.00809 0.00173
Mg4 0.00307 0.00901 -0.00039
Br1 0.00048 0.00435 -0.00652
Br2 0.00032 0.00074 -0.00014
Br3 0.00060 0.00009 0.00251
Br4 0.00263 0.00281 0.00644
Br5 0.00106 -0.00008 0.00051
Br6 0.00050 -0.00105 0.00104
Br7 -0.00043 -0.00023 -0.00018
Br8 -0.00055 0.00083 -0.00010
Br9 -0.00019 0.00150 -0.00005
Br10 0.00606 0.01704 0.00358
Br11 0.00082 0.00186 -0.00146
Br12 -0.00717 -0.07086 -0.00481
Br13 -0.00477 0.00183 0.00498
Br14 -0.00371 0.01027 0.00224
Br15 0.00219 0.00092 -0.00154
Br16 -0.00230 0.00947 -0.00466
Rb1 -0.00010 -0.00085 -0.00106
Rb2 -0.00022 -0.00066 -0.00076
Rb3 0.00064 0.00054 0.00012
Rb4 0.00005 0.00107 -0.00008
Au1 0.00141 -0.00023 0.00094
Au2 -0.00090 0.00038 -0.00019
Au3 0.00008 -0.00145 -0.00133
Au4 -0.00091 -0.00078 -0.00004

Br12 moved by 0.00011 -0.01500 -0.00001
Mg1 0.00359 -0.01088 0.00226
Mg2 -0.00029 0.00540 -0.00084
Mg3 -0.00673 -0.00941 -0.00236
Mg4 -0.00127 -0.00546 0.00073
Br1 0.00079 -0.00424 0.00344
Br2 0.00052 -0.00069 -0.00111
Br3 -0.00011 0.00027 -0.00092
Br4 -0.00222 -0.00234 -0.00285
Br5 0.00130 -0.00055 0.00010
Br6 0.00033 -0.00148 0.00037
Br7 -0.00031 0.00000 -0.00041
Br8 -0.00033 0.00173 0.00007
Br9 -0.00030 -0.00286 -0.00012
Br10 -0.00526 -0.01779 -0.00375
Br11 -0.00141 -0.00106 0.00206
Br12 0.00555 0.06973 0.00546
Br13 0.00582 -0.00276 -0.00548
Br14 0.00424 -0.00891 -0.00410
Br15 -0.00232 -0.00074 0.00229
Br16 0.00008 -0.00781 0.00700
Rb1 -0.00028 0.00158 -0.00123
Rb2 -0.00023 0.00121 0.00044
Rb3 0.00097 -0.00090 -0.00152
Rb4 0.00000 -0.00186 -0.00060
Au1 0.00096 -0.00049 0.00076
Au2 -0.00095 0.00042 -0.00018
Au3 -0.00142 0.00013 -0.00025
Au4 -0.00071 -0.00022 0.00072

Br12 moved by -0.00043 -0.00407 0.01443
Mg1 0.00180 -0.00179 0.00437
Mg2 -0.00072 0.00092 0.00098
Mg3 0.00395 -0.00053 0.00512
Mg4 0.00004 -0.00179 0.00279
Br1 0.00104 -0.00484 0.00253
Br2 0.00051 -0.00012 -0.00028
Br3 0.00311 0.00156 0.00573
Br4 0.00205 0.00265 0.00441
Br5 0.00147 -0.00006 0.00092
Br6 0.00034 -0.00088 0.00128
Br7 -0.00025 -0.00015 0.00011
Br8 -0.00049 0.00112 0.00061
Br9 -0.00012 -0.00147 -0.00064
Br10 -0.00027 -0.00142 -0.00166
Br11 0.00019 -0.00186 0.00032
Br12 -0.00533 0.01369 -0.02965
Br13 -0.00279 0.00267 0.00069
Br14 0.00036 0.00080 -0.00229
Br15 -0.00131 -0.00190 0.00024
Br16 -0.00047 -0.00565 0.00454
Rb1 -0.00013 0.00090 -0.00146
Rb2 -0.00018 0.00026 -0.00055
Rb3 0.00111 -0.00002 -0.00184
Rb4 -0.00172 -0.00045 0.00542
Au1 0.00113 -0.00054 0.00036
Au2 -0.00104 0.00044 -0.00028
Au3 -0.00016 -0.00085 -0.00145
Au4 -0.00212 -0.00066 -0.00034

Br12 moved by 0.00043 0.00407 -0.01443
Mg1 -0.00256 0.00410 -0.00381
Mg2 0.00043 -0.00221 -0.00119
Mg3 -0.00538 -0.00075 -0.00549
Mg4 0.00119 0.00421 -0.00248
Br1 0.00023 0.00487 -0.00560
Br2 0.00033 0.00016 -0.00096
Br3 -0.00272 -0.00125 -0.00429
Br4 -0.00164 -0.00216 -0.00085
Br5 0.00087 -0.00057 -0.00031
Br6 0.00049 -0.00165 0.00012
Br7 -0.00048 -0.00007 -0.00069
Br8 -0.00039 0.00145 -0.00063
Br9 -0.00036 0.00010 0.00046
Br10 0.00125 0.00114 0.00161
Br11 -0.00085 0.00271 0.00032
Br12 0.00469 -0.01492 0.02989
Br13 0.00379 -0.00362 -0.00112
Br14 0.00029 0.00029 0.00030
Br15 0.00116 0.00202 0.00051
Br16 -0.00174 0.00730 -0.00211
Rb1 -0.00026 -0.00016 -0.00082
Rb2 -0.00027 0.00029 0.00021
Rb3 0.00050 -0.00035 0.00044
Rb4 0.00163 -0.00029 -0.00571
Au1 0.00124 -0.00019 0.00133
Au2 -0.00081 0.00036 -0.00009
Au3 -0.00118 -0.00046 -0.00012
Au4 0.00052 -0.00034 0.00103

Br13 moved by 0.01500 -0.00001 0.00001
Mg1 0.00406 0.00212 -0.00340
Mg2 -0.00067 -0.00218 -0.00044
Mg3 0.02475 0.01115 0.01236
Mg4 0.00180 0.00159 -0.00011
Br1 0.00055 0.00011 -0.00191
Br2 0.00122 -0.00118 -0.00144
Br3 0.01140 0.00321 -0.00291
Br4 0.00011 0.00026 0.00169
Br5 0.00106 -0.00027 0.00006
Br6 0.00058 -0.00148 0.00077
Br7 -0.00052 -0.00003 -0.00012
Br8 -0.00039 0.00151 -0.00011
Br9 -0.00055 0.00029 -0.00018
Br10 0.01392 0.00162 0.00003
Br11 -0.00032 0.00446 0.00137
Br12 0.00502 -0.00587 -0.00436
Br13 -0.06354 -0.01893 -0.00807
Br14 0.00046 0.00029 -0.00109
Br15 0.00020 0.00058 0.00695
Br16 -0.00112 0.00081 0.00125
Rb1 -0.00028 0.00070 -0.00102
Rb2 0.00247 0.00362 0.00273
Rb3 0.00096 -0.00025 -0.00080
Rb4 -0.00024 -0.00061 -0.00012
Au1 0.00109 -0.00063 0.00097
Au2 -0.00088 0.00044 -0.00017
Au3 -0.00069 -0.00060 -0.00078
Au4 -0.00046 -0.00070 -0.00115

Br13 moved by -0.01500 0.00001 -0.00001
Mg1 -0.00492 0.00023 0.00427
Mg2 0.00041 0.00093 0.00025
Mg3 -0.02440 -0.01144 -0.01181
Mg4 -0.00056 0.00086 0.00036
Br1 0.00071 0.00003 -0.00124
Br2 -0.00038 0.00121 0.00020
Br3 -0.01079 -0.00276 0.00429
Br4 0.00026 0.00019 0.00184
Br5 0.00129 -0.00037 0.00054
Br6 0.00025 -0.00105 0.00064
Br7 -0.00022 -0.00020 -0.00046
Br8 -0.00049 0.00106 0.00009
Br9 0.00006 -0.00162 -0.00002
Br10 -0.01304 -0.00211 0.00004
Br11 -0.00034 -0.00364 -0.00074
Br12 -0.00580 0.00464 0.00513
Br13 0.06295 0.01716 0.00648
Br14 0.00017 0.00083 -0.00088
Br15 -0.00039 -0.00045 -0.00622
Br16 -0.00110 0.00068 0.00126
Rb1 -0.00011 0.00003 -0.00126
Rb2 -0.00300 -0.00317 -0.00318
Rb3 0.00065 -0.00013 -0.00060
Rb4 0.00028 -0.00018 -0.00055
Au1 0.00129 -0.00009 0.00072
Au2 -0.00097 0.00036 -0.00020
Au3 -0.00065 -0.00071 -0.00079
Au4 -0.00116 -0.00028 0.00182

Br13 moved by -0.00011 0.01500 0.00001
Mg1 0.00091 0.00508 0.00022
Mg2 -0.00039 -0.00433 -0.00044
Mg3 0.01014 0.00751 0.00505
Mg4 0.00081 -0.00122 -0.00087
Br1 0.00062 -0.00019 -0.00192
Br2 -0.00127 0.00365 0.00179
Br3 0.00367 0.00050 -0.00151
Br4 0.00025 0.00068 0.00165
Br5 0.00104 -0.00050 -0.00010
Br6 0.00057 -0.00158 0.00074
Br7 -0.00031 0.00002 -0.00018
Br8 -0.00060 0.00173 0.00046
Br9 -0.00101 0.00650 -0.00349
Br10 0.00290 0.00090 -0.00165
Br11 0.00163 0.01023 0.00285
Br12 -0.00460 0.00164 0.00419
Br13 -0.01717 -0.03364 -0.01021
Br14 0.00043 0.00119 -0.00082
Br15 0.00041 -0.00180 0.00344
Br16 -0.00124 0.00126 0.00106
Rb1 -0.00015 0.00056 -0.00078
Rb2 0.00324 0.00359 0.00290
Rb3 0.00087 -0.00029 -0.00031
Rb4 -0.00006 -0.00045 -0.00067
Au1 0.00148 -0.00058 -0.00044
Au2 -0.00089 0.00046 -0.00031
Au3 -0.00072 -0.00054 -0.00076
Au4 -0.00056 -0.00035 0.00010

Br13 moved by 0.00011 -0.01500 -0.00001
Mg1 -0.00173 -0.00264 0.00037
Mg2 0.00009 0.00301 0.00025
Mg3 -0.01128 -0.00881 -0.00544
Mg4 0.00046 0.00369 0.00112
Br1 0.00063 0.00034 -0.00124
Br2 0.00219 -0.00372 -0.00311
Br3 -0.00318 -0.00017 0.00306
Br4 0.00012 -0.00023 0.00189
Br5 0.00132 -0.00013 0.00071
Br6 0.00026 -0.00094 0.00066
Br7 -0.00043 -0.00024 -0.00041
Br8 -0.00028 0.00083 -0.00049
Br9 0.00053 -0.00798 0.00344
Br10 -0.00197 -0.00120 0.00161
Br11 -0.00219 -0.00916 -0.00215
Br12 0.00380 -0.00297 -0.00346
Br13 0.01797 0.03279 0.00973
Br14 0.00021 -0.00007 -0.00116
Br15 -0.00058 0.00189 -0.00277
Br16 -0.00097 0.00023 0.00145
Rb1 -0.00024 0.00017 -0.00149
Rb2 -0.00380 -0.00309 -0.00335
Rb3 0.00074 -0.00003 -0.00113
Rb4 0.00009 -0.00034 0.00001
Au1 0.00090 -0.00014 0.00216
Au2 -0.00096 0.00033 -0.00006
Au3 -0.00062 -0.00077 -0.00081
Au4 -0.00107 -0.00065 0.00059

Br13 moved by -0.00043 -0.00407 0.01443
Mg1 -0.00540 -0.00193 0.02018
Mg2 -0.00084 0.00105 0.00209
Mg3 0.00854 0.00216 0.01171
Mg4 0.00077 0.00198 0.00110
Br1 0.00011 -0.00052 0.00006
Br2 -0.00015 0.00100 -0.00104
Br3 -0.00613 -0.00232 0.00189
Br4 0.00034 0.00006 0.00306
Br5 0.00199 0.00025 0.00269
Br6 0.00033 -0.00066 0.00145
Br7 -0.00044 -0.00020 0.00020
Br8 -0.00055 0.00080 0.00071
Br9 0.00040 -0.00837 0.00251
Br10 -0.00146 -0.00245 -0.00029
Br11 -0.00027 -0.00055 -0.00133
Br12 -0.00428 0.00388 0.00160
Br13 0.00053 -0.00040 -0.05710
Br14 0.00031 0.00055 -0.00101
Br15 0.00668 0.00388 0.01522
Br16 -0.00116 0.00066 -0.00014
Rb1 -0.00028 0.00132 -0.00301
Rb2 0.00199 0.00174 0.00234
Rb3 0.00072 0.00127 -0.00069
Rb4 -0.00043 -0.00110 -0.00186
Au1 0.00115 -0.00022 0.00063
Au2 -0.00109 0.00030 -0.00028
Au3 -0.00050 -0.00153 -0.00204
Au4 -0.00086 -0.00063 0.00133

Br13 moved by 0.00043 0.00407 -0.01443
Mg1 0.00376 0.00407 -0.01781
Mg2 0.00057 -0.00234 -0.00228
Mg3 -0.00982 -0.00328 -0.01225
Mg4 0.00048 0.00048 -0.00084
Br1 0.00115 0.00066 -0.00322
Br2 0.00099 -0.00095 -0.00016
Br3 0.00670 0.00271 -0.00028
Br4 0.00004 0.00039 0.00047
Br5 0.00033 -0.00089 -0.00216
Br6 0.00049 -0.00188 -0.00005
Br7 -0.00029 -0.00002 -0.00078
Br8 -0.00033 0.00178 -0.00072
Br9 -0.00087 0.00685 -0.00262
Br10 0.00241 0.00213 0.00022
Br11 -0.00037 0.00131 0.00194
Br12 0.00353 -0.00518 -0.00095
Br13 0.00100 -0.00033 0.05479
Br14 0.00032 0.00057 -0.00097
Br15 -0.00666 -0.00365 -0.01418
Br16 -0.00106 0.00083 0.00265
Rb1 -0.00011 -0.00058 0.00074
Rb2 -0.00249 -0.00123 -0.00270
Rb3 0.00088 -0.00161 -0.00075
Rb4 0.00046 0.00031 0.00120
Au1 0.00123 -0.00051 0.00105
Au2 -0.00077 0.00049 -0.00009
Au3 -0.00084 0.00023 0.00047
Au4 -0.00075 -0.00037 -0.00073

Br14 moved by 0.01500 -0.00001 0.00001
Mg1 -0.00078 0.00291 0.00042
Mg2 0.00673 -0.00292 0.00895
Mg3 0.00023 -0.00086 0.00005
Mg4 0.02147 -0.00736 -0.01183
Br1 0.00075 0.00045 -0.00147
Br2 0.00034 -0.00001 -0.00024
Br3 0.00015 0.00014 0.00090
Br4 0.01114 -0.00353 0.00544
Br5 0.00125 -0.00024 0.00042
Br6 0.00054 -0.00107 0.00040
Br7 -0.00042 -0.00018 -0.00020
Br8 -0.00045 0.00107 -0.00018
Br9 0.01363 -0.00234 -0.00023
Br10 0.00021 -0.00155 0.00035
Br11 0.00317 0.00339 0.00364
Br12 -0.00047 -0.00463 -0.00075
Br13 0.00063 -0.00035 -0.00020
Br14 -0.05680 0.01921 0.00234
Br15 -0.00011 -0.00019 0.00028
Br16 -0.00143 0.00094 -0.00441
Rb1 0.00101 -0.00148 -0.00229
Rb2 -0.00021 0.00003 -0.00025
Rb3 0.00055 0.00002 -0.00085
Rb4 0.00020 -0.00028 -0.00044
Au1 0.00119 -0.00034 0.00082
Au2 -0.00110 0.00034 -0.00019
Au3 -0.00059 -0.00065 -0.00081
Au4 -0.00084 -0.00050 0.00032

Br14 moved by -0.01500 0.00001 -0.00001
Mg1 -0.00001 -0.00052 0.00019
Mg2 -0.00707 0.00178 -0.00954
Mg3 -0.00166 -0.00039 -0.00052
Mg4 -0.01868 0.00909 0.01107
Br1 0.00049 -0.00031 -0.00167
Br2 0.00051 0.00005 -0.00099
Br3 0.00032 0.00020 0.00065
Br4 -0.01063 0.00381 -0.00178
Br5 0.00110 -0.00039 0.00019
Br6 0.00030 -0.00145 0.00099
Br7 -0.00032 -0.00005 -0.00038
Br8 -0.00044 0.00150 0.00016
Br9 -0.01417 0.00114 -0.00007
Br10 0.00075 0.00118 -0.00039
Br11 -0.00383 -0.00260 -0.00307
Br12 -0.00028 0.00333 0.00143
Br13 0.00035 -0.00057 -0.00026
Br14 0.05599 -0.01752 -0.00295
Br15 -0.00002 0.00033 0.00047
Br16 -0.00084 0.00056 0.00696
Rb1 -0.00143 0.00229 0.00006
Rb2 -0.00023 0.00053 -0.00008
Rb3 0.00107 -0.00040 -0.00055
Rb4 -0.00017 -0.00050 -0.00024
Au1 0.00118 -0.00038 0.00088
Au2 -0.00076 0.00045 -0.00019
Au3 -0.00074 -0.00066 -0.00076
Au4 -0.00078 -0.00049 0.00037

Br14 moved by -0.00011 0.01500 0.00001
Mg1 -0.00049 -0.00240 0.00052
Mg2 -0.00347 0.00422 -0.00458
Mg3 -0.00092 -0.00314 -0.00097
Mg4 -0.00676 0.00799 0.00430
Br1 0.00131 0.00255 -0.00089
Br2 0.00042 -0.00017 -0.00102
Br3 0.00021 0.00050 0.00041
Br4 -0.00364 0.00155 -0.00072
Br5 0.00115 -0.00039 0.00023
Br6 0.00041 -0.00142 0.00048
Br7 -0.00043 -0.00009 -0.00045
Br8 -0.00039 0.00151 -0.00004
Br9 -0.00252 0.00047 -0.00179
Br10 0.00084 0.00777 -0.00384
Br11 0.00170 0.00104 0.00248
Br12 -0.00221 0.00883 0.00321
Br13 0.00022 0.00017 -0.00007
Br14 0.01903 -0.03344 -0.00002
Br15 0.00004 0.00061 0.00036
Br16 -0.00103 -0.00133 0.00262
Rb1 -0.00257 0.00360 0.00090
Rb2 -0.00033 0.00042 0.00027
Rb3 0.00079 -0.00025 -0.00091
Rb4 -0.00010 0.00187 -0.00141
Au1 0.00117 -0.00031 0.00094
Au2 -0.00089 0.00040 -0.00010
Au3 -0.00075 -0.00015 -0.00034
Au4 -0.00081 -0.00041 0.00040

Br14 moved by 0.00011 -0.01500 -0.00001
Mg1 -0.00033 0.00484 0.00008
Mg2 0.00316 -0.00558 0.00438
Mg3 -0.00048 0.00188 0.00051
Mg4 0.00818 -0.00549 -0.00411
Br1 -0.00003 -0.00236 -0.00224
Br2 0.00043 0.00021 -0.00021
Br3 0.00025 -0.00015 0.00113
Br4 0.00406 -0.00110 0.00427
Br5 0.00120 -0.00025 0.00038
Br6 0.00042 -0.00111 0.00092
Br7 -0.00031 -0.00014 -0.00013
Br8 -0.00049 0.00106 0.00002
Br9 0.00200 -0.00187 0.00160
Br10 0.00011 -0.00797 0.00367
Br11 -0.00236 -0.00018 -0.00187
Br12 0.00156 -0.01038 -0.00263
Br13 0.00077 -0.00109 -0.00038
Br14 -0.01851 0.03465 -0.00203
Br15 -0.00017 -0.00048 0.00039
Br16 -0.00122 0.00283 -0.00001
Rb1 0.00206 -0.00275 -0.00306
Rb2 -0.00012 0.00014 -0.00060
Rb3 0.00083 -0.00013 -0.00049
Rb4 0.00014 -0.00283 0.00086
Au1 0.00120 -0.00042 0.00075
Au2 -0.00097 0.00040 -0.00028
Au3 -0.00059 -0.00116 -0.00124
Au4 -0.00080 -0.00058 0.00028

Br14 moved by -0.00043 -0.00407 0.01443
Mg1 0.00054 0.00237 0.00248
Mg2 0.01030 -0.00753 0.03045
Mg3 -0.00114 -0.00001 0.00055
Mg4 -0.01093 0.00410 0.01445
Br1 0.00115 0.00069 -0.00277
Br2 0.00071 -0.00018 0.00089
Br3 0.00045 0.00011 0.00190
Br4 0.00415 -0.00254 0.00247
Br5 0.00134 -0.00014 0.00090
Br6 -0.00027 -0.00164 0.00363
Br7 -0.00027 -0.00053 0.00055
Br8 -0.00046 0.00129 0.00088
Br9 0.00036 -0.00280 -0.00052
Br10 0.00039 -0.00732 0.00253
Br11 0.00231 0.00333 0.00185
Br12 -0.00087 -0.00007 -0.00088
Br13 0.00045 -0.00047 -0.00024
Br14 -0.00011 0.01012 -0.06849
Br15 -0.00005 -0.00019 -0.00101
Br16 -0.00649 0.00240 0.01629
Rb1 -0.00076 0.00095 0.00008
Rb2 -0.00021 0.00100 -0.00168
Rb3 0.00112 -0.00086 -0.00201
Rb4 0.00000 -0.00121 0.00063
Au1 0.00112 -0.00071 -0.00029
Au2 -0.00060 0.00112 -0.00064
Au3 -0.00113 -0.00057 -0.00154
Au4 -0.00111 -0.00071 -0.00048

Br14 moved by 0.00043 0.00407 -0.01443
Mg1 -0.00134 0.00007 -0.00187
Mg2 -0.01179 0.00680 -0.03284
Mg3 -0.00028 -0.00125 -0.00104
Mg4 0.01254 -0.00187 -0.01423
Br1 0.00010 -0.00056 -0.00040
Br2 0.00014 0.00023 -0.00211
Br3 0.00002 0.00023 -0.00034
Br4 -0.00377 0.00297 0.00099
Br5 0.00101 -0.00050 -0.00029
Br6 0.00107 -0.00089 -0.00213
Br7 -0.00047 0.00030 -0.00114
Br8 -0.00043 0.00127 -0.00090
Br9 -0.00082 0.00140 0.00037
Br10 0.00057 0.00712 -0.00263
Br11 -0.00296 -0.00250 -0.00121
Br12 0.00013 -0.00118 0.00157
Br13 0.00052 -0.00045 -0.00020
Br14 0.00150 -0.00929 0.06895
Br15 -0.00009 0.00032 0.00176
Br16 0.00441 -0.00096 -0.01412
Rb1 0.00036 -0.00019 -0.00235
Rb2 -0.00023 -0.00045 0.00134
Rb3 0.00050 0.00048 0.00061
Rb4 0.00003 0.00028 -0.00121
Au1 0.00126 -0.00002 0.00198
Au2 -0.00125 -0.00032 0.00027
Au3 -0.00023 -0.00073 -0.00002
Au4 -0.00051 -0.00029 0.00116

Br15 moved by 0.01500 -0.00001 0.00001
Mg1 0.01660 0.00994 0.00750
Mg2 0.00095 -0.00023 -0.00032
Mg3 0.00657 0.00130 -0.01240
Mg4 0.00007 -0.00031 -0.00018
Br1 0.01234 0.00438 -0.00720
Br2 0.00033 0.00004 -0.00070
Br3 0.00002 0.00013 0.00053
Br4 0.00106 -0.00188 0.00036
Br5 0.00115 -0.00039 0.00023
Br6 0.00034 -0.00108 0.00084
Br7 -0.00024 -0.00007 -0.00014
Br8 -0.00044 0.00107 -0.00001
Br9 -0.00022 0.00217 0.00062
Br10 0.00492 -0.00458 -0.00394
Br11 -0.00053 0.00101 0.00022
Br12 0.01300 0.00178 0.00005
Br13 0.00081 0.00004 0.00687
Br14 0.00027 0.00067 -0.00094
Br15 -0.05780 -0.01449 0.00585
Br16 -0.00099 0.00054 0.00111
Rb1 -0.00005 -0.00081 -0.00023
Rb2 -0.00049 0.00002 -0.00001
Rb3 0.00075 0.00008 -0.00060
Rb4 0.00264 0.00211 0.00191
Au1 0.00117 -0.00029 0.00086
Au2 -0.00097 0.00036 -0.00016
Au3 -0.00076 -0.00106 -0.00037
Au4 -0.00053 -0.00044 0.00022

Br15 moved by -0.01500 0.00001 -0.00001
Mg1 -0.01890 -0.00837 -0.00763
Mg2 -0.00122 -0.00105 0.00012
Mg3 -0.00801 -0.00246 0.01156
Mg4 0.00117 0.00274 0.00042
Br1 -0.01127 -0.00440 0.00421
Br2 0.00051 0.00000 -0.00054
Br3 0.00045 0.00021 0.00102
Br4 -0.00067 0.00235 0.00318
Br5 0.00120 -0.00025 0.00038
Br6 0.00048 -0.00145 0.00057
Br7 -0.00050 -0.00015 -0.00045
Br8 -0.00045 0.00149 -0.00001
Br9 -0.00025 -0.00353 -0.00079
Br10 -0.00393 0.00417 0.00381
Br11 -0.00010 -0.00021 0.00042
Br12 -0.01365 -0.00294 0.00048
Br13 0.00022 -0.00096 -0.00731
Br14 0.00036 0.00045 -0.00104
Br15 0.05907 0.01533 -0.00408
Br16 -0.00122 0.00096 0.00138
Rb1 -0.00036 0.00158 -0.00206
Rb2 0.00004 0.00053 -0.00031
Rb3 0.00086 -0.00046 -0.00080
Rb4 -0.00250 -0.00279 -0.00245
Au1 0.00120 -0.00043 0.00083
Au2 -0.00089 0.00043 -0.00021
Au3 -0.00058 -0.00024 -0.00120
Au4 -0.00109 -0.00056 0.00047

Br15 moved by -0.00011 0.01500 0.00001
Mg1 0.00801 0.00923 0.00377
Mg2 -0.00003 -0.00315 -0.00112
Mg3 0.00144 0.00281 -0.00257
Mg4 0.00052 -0.00202 -0.00018
Br1 0.00573 0.00115 -0.00461
Br2 0.00050 0.00049 -0.00071
Br3 0.00018 -0.00002 0.00067
Br4 -0.00218 0.00656 0.00566
Br5 0.00125 -0.00002 0.00091
Br6 0.00044 -0.00102 0.00069
Br7 -0.00029 -0.00020 -0.00014
Br8 -0.00042 0.00103 -0.00015
Br9 0.00099 0.00640 0.00160
Br10 -0.00306 0.00195 0.00336
Br11 -0.00102 0.00724 -0.00351
Br12 0.00229 0.00016 -0.00139
Br13 0.00102 -0.00229 0.00318
Br14 0.00006 0.00110 -0.00111
Br15 -0.01438 -0.03781 0.00080
Br16 -0.00103 0.00137 0.00145
Rb1 -0.00157 0.00674 -0.00551
Rb2 -0.00024 0.00013 -0.00056
Rb3 0.00093 -0.00004 -0.00039
Rb4 0.00240 0.00148 0.00123
Au1 0.00114 -0.00027 0.00087
Au2 -0.00097 0.00036 -0.00026
Au3 -0.00098 -0.00090 -0.00232
Au4 -0.00075 -0.00047 0.00031

Br15 moved by 0.00011 -0.01500 -0.00001
Mg1 -0.00912 -0.00681 -0.00325
Mg2 -0.00027 0.00185 0.00092
Mg3 -0.00291 -0.00412 0.00224
Mg4 0.00075 0.00450 0.00043
Br1 -0.00451 -0.00099 0.00146
Br2 0.00035 -0.00044 -0.00052
Br3 0.00028 0.00036 0.00089
Br4 0.00246 -0.00590 -0.00200
Br5 0.00110 -0.00060 -0.00028
Br6 0.00039 -0.00151 0.00072
Br7 -0.00045 -0.00003 -0.00044
Br8 -0.00047 0.00153 0.00013
Br9 -0.00153 -0.00795 -0.00183
Br10 0.00408 -0.00228 -0.00346
Br11 0.00038 -0.00630 0.00402
Br12 -0.00300 -0.00151 0.00204
Br13 0.00000 0.00140 -0.00354
Br14 0.00057 0.00002 -0.00087
Br15 0.01457 0.03810 -0.00039
Br16 -0.00119 0.00012 0.00105
Rb1 0.00124 -0.00628 0.00350
Rb2 -0.00021 0.00042 0.00023
Rb3 0.00068 -0.00033 -0.00101
Rb4 -0.00231 -0.00226 -0.00184
Au1 0.00124 -0.00045 0.00082
Au2 -0.00089 0.00043 -0.00012
Au3 -0.00037 -0.00041 0.00072
Au4 -0.00087 -0.00053 0.00037

Br15 moved by -0.00043 -0.00407 0.01443
Mg1 0.00640 0.00302 0.01071
Mg2 0.00002 0.00011 0.00123
Mg3 -0.01296 -0.00550 0.03682
Mg4 -0.00002 0.00281 0.00245
Br1 -0.00616 -0.00373 0.00007
Br2 0.00033 -0.00017 0.00050
Br3 0.00005 0.00015 0.00195
Br4 -0.00043 0.00158 0.00157
Br5 0.00130 -0.00005 0.00114
Br6 0.00033 -0.00131 0.00142
Br7 -0.00019 -0.00007 0.00025
Br8 -0.00051 0.00151 0.00116
Br9 -0.00009 -0.00135 -0.00133
Br10 -0.00274 0.00361 0.00104
Br11 0.00029 -0.00697 0.00321
Br12 -0.00267 -0.00281 0.00012
Br13 0.00660 0.00300 0.01425
Br14 0.00030 0.00039 -0.00236
Br15 0.00992 0.01149 -0.07291
Br16 -0.00111 0.00076 0.00114
Rb1 0.00111 -0.00456 0.00283
Rb2 -0.00054 -0.00036 -0.00138
Rb3 0.00062 0.00031 -0.00194
Rb4 0.00149 -0.00018 0.00099
Au1 0.00150 -0.00096 -0.00010
Au2 -0.00103 0.00040 -0.00045
Au3 -0.00078 -0.00058 -0.00157
Au4 -0.00100 -0.00055 -0.00084

Br15 moved by 0.00043 0.00407 -0.01443
Mg1 -0.00727 -0.00068 -0.01003
Mg2 -0.00030 -0.00140 -0.00144
Mg3 0.01286 0.00457 -0.03997
Mg4 0.00127 -0.00035 -0.00220
Br1 0.00735 0.00383 -0.00326
Br2 0.00052 0.00022 -0.00173
Br3 0.00041 0.00019 -0.00039
Br4 0.00081 -0.00115 0.00192
Br5 0.00105 -0.00059 -0.00054
Br6 0.00049 -0.00122 -0.00001
Br7 -0.00055 -0.00015 -0.00084
Br8 -0.00038 0.00106 -0.00117
Br9 -0.00038 0.00003 0.00117
Br10 0.00372 -0.00395 -0.00108
Br11 -0.00094 0.00795 -0.00266
Br12 0.00194 0.00148 0.00056
Br13 -0.00576 -0.00402 -0.01498
Br14 0.00034 0.00072 0.00037
Br15 -0.01122 -0.01135 0.07647
Br16 -0.00110 0.00072 0.00137
Rb1 -0.00143 0.00500 -0.00492
Rb2 0.00010 0.00091 0.00105
Rb3 0.00099 -0.00069 0.00053
Rb4 -0.00143 -0.00060 -0.00164
Au1 0.00088 0.00023 0.00179
Au2 -0.00082 0.00039 0.00007
Au3 -0.00056 -0.00073 0.00001
Au4 -0.00062 -0.00045 0.00153

Br16 moved by 0.01500 -0.00001 0.00001
Mg1 0.00054 0.00092 0.00055
Mg2 0.01958 -0.00881 -0.01167
Mg3 -0.00106 0.00101 -0.00018
Mg4 0.00769 -0.00150 0.01095
Br1 0.00042 0.00003 -0.00148
Br2 0.01169 -0.00466 0.00359
Br3 0.00028 0.00022 0.00077
Br4 0.00014 0.00018 0.00209
Br5 0.00122 -0.00056 0.00008
Br6 0.00046 -0.00141 0.00058
Br7 0.00012 0.00006 -0.00017
Br8 -0.00054 0.00170 0.00049
Br9 0.00412 0.00294 0.00397
Br10 0.00064 -0.00427 -0.00106
Br11 0.01398 -0.00117 -0.00010
Br12 -0.00070 -0.00184 0.00064
Br13 0.00048 -0.00060 -0.00032
Br14 0.00004 0.00065 -0.00664
Br15 0.00005 0.00015 0.00040
Br16 -0.06255 0.02334 0.00540
Rb1 -0.00049 0.00051 -0.00134
Rb2 -0.00026 0.00066 -0.00050
Rb3 0.00473 -0.00609 -0.00684
Rb4 0.00005 -0.00062 -0.00044
Au1 0.00194 -0.00022 0.00195
Au2 -0.00113 0.00045 -0.00042
Au3 -0.00066 -0.00053 -0.00080
Au4 -0.00077 -0.00052 0.00047

Br16 moved by -0.01500 0.00001 -0.00001
Mg1 -0.00134 0.00149 0.00006
Mg2 -0.02138 0.00825 0.01250
Mg3 -0.00038 -0.00223 -0.00029
Mg4 -0.00641 0.00382 -0.01029
Br1 0.00083 0.00011 -0.00167
Br2 -0.01104 0.00490 -0.00498
Br3 0.00019 0.00012 0.00078
Br4 0.00023 0.00028 0.00144
Br5 0.00113 -0.00007 0.00052
Br6 0.00037 -0.00111 0.00082
Br7 -0.00087 -0.00028 -0.00041
Br8 -0.00034 0.00087 -0.00052
Br9 -0.00456 -0.00425 -0.00406
Br10 0.00034 0.00392 0.00101
Br11 -0.01458 0.00182 0.00084
Br12 -0.00003 0.00056 0.00001
Br13 0.00050 -0.00033 -0.00013
Br14 0.00064 0.00046 0.00463
Br15 -0.00018 -0.00002 0.00036
Br16 0.06186 -0.02236 -0.00412
Rb1 0.00010 0.00023 -0.00094
Rb2 -0.00019 -0.00013 0.00018
Rb3 -0.00308 0.00556 0.00528
Rb4 -0.00002 -0.00018 -0.00023
Au1 0.00042 -0.00050 -0.00030
Au2 -0.00072 0.00034 0.00005
Au3 -0.00068 -0.00078 -0.00078
Au4 -0.00085 -0.00047 0.00021

Br16 moved by -0.00011 0.01500 0.00001
Mg1 -0.00047 -0.00131 -0.00052
Mg2 -0.00831 0.00558 0.00450
Mg3 -0.00074 -0.00426 -0.00026
Mg4 -0.00299 0.00567 -0.00515
Br1 0.00062 0.00059 -0.00171
Br2 -0.00420 0.00151 -0.00337
Br3 0.00055 0.00097 0.00121
Br4 0.00015 0.00003 0.00142
Br5 0.00121 -0.00017 0.00042
Br6 0.00025 -0.00113 0.00064
Br7 -0.00042 -0.00024 -0.00050
Br8 -0.00040 0.00112 -0.00010
Br9 0.00245 0.00022 0.00262
Br10 -0.00194 0.01013 0.00289
Br11 -0.00213 0.00190 -0.00124
Br12 0.00009 0.00791 -0.00387
Br13 0.00056 0.00005 -0.00017
Br14 0.00052 -0.00153 0.00018
Br15 -0.00028 0.00069 0.00057
Br16 0.02220 -0.03805 0.00023
Rb1 -0.00020 0.00029 -0.00137
Rb2 0.00028 0.00535 -0.00343
Rb3 -0.00512 0.00575 0.00639
Rb4 -0.00008 -0.00026 0.00012
Au1 0.00098 -0.00013 0.00124
Au2 -0.00092 0.00036 -0.00008
Au3 -0.00068 -0.00066 -0.00073
Au4 -0.00098 -0.00037 0.00006

Br16 moved by 0.00011 -0.01500 -0.00001
Mg1 -0.00036 0.00375 0.00113
Mg2 0.00786 -0.00693 -0.00464
Mg3 -0.00067 0.00299 -0.00020
Mg4 0.00427 -0.00313 0.00540
Br1 0.00063 -0.00046 -0.00144
Br2 0.00500 -0.00147 0.00212
Br3 -0.00010 -0.00065 0.00032
Br4 0.00023 0.00042 0.00211
Br5 0.00114 -0.00047 0.00018
Br6 0.00058 -0.00140 0.00076
Br7 -0.00032 0.00002 -0.00009
Br8 -0.00049 0.00145 0.00008
Br9 -0.00291 -0.00161 -0.00277
Br10 0.00281 -0.01021 -0.00284
Br11 0.00152 -0.00104 0.00189
Br12 -0.00082 -0.00939 0.00468
Br13 0.00042 -0.00098 -0.00028
Br14 0.00014 0.00263 -0.00225
Br15 0.00014 -0.00056 0.00019
Br16 -0.02439 0.03934 0.00248
Rb1 -0.00019 0.00046 -0.00091
Rb2 -0.00070 -0.00456 0.00289
Rb3 0.00691 -0.00622 -0.00802
Rb4 0.00011 -0.00054 -0.00079
Au1 0.00140 -0.00060 0.00046
Au2 -0.00094 0.00043 -0.00029
Au3 -0.00065 -0.00065 -0.00084
Au4 -0.00063 -0.00063 0.00064

Br16 moved by -0.00043 -0.00407 0.01443
Mg1 -0.00095 0.00187 0.00106
Mg2 -0.01122 0.00237 0.01337
Mg3 0.00035 0.00048 0.00179
Mg4 0.01243 -0.00600 0.03286
Br1 0.00051 -0.00007 -0.00058
Br2 0.00598 -0.00348 -0.00003
Br3 0.00064 0.00019 0.00006
Br4 0.00069 0.00008 0.00343
Br5 0.00120 -0.00030 0.00077
Br6 0.00028 -0.00178 0.00177
Br7 -0.00006 -0.00066 0.00080
Br8 -0.00034 0.00224 0.00160
Br9 0.00302 0.00265 0.00158
Br10 0.00004 0.00032 -0.00130
Br11 -0.00028 -0.00178 -0.00048
Br12 -0.00055 -0.00865 0.00325
Br13 0.00047 -0.00078 -0.00168
Br14 -0.00527 0.00237 0.01441
Br15 -0.00014 0.00009 0.00025
Br16 -0.00134 0.00971 -0.07506
Rb1 0.00011 -0.00039 -0.00260
Rb2 -0.00086 -0.00306 0.00280
Rb3 -0.00363 0.00452 0.00492
Rb4 0.00003 0.00025 -0.00208
Au1 0.00148 -0.00018 0.00155
Au2 -0.00073 0.00123 -0.00071
Au3 -0.00090 -0.00084 -0.00211
Au4 -0.00096 -0.00038 0.00033

Br16 moved by 0.00043 0.00407 -0.01443
Mg1 0.00014 0.00056 -0.00044
Mg2 0.01059 -0.00344 -0.01354
Mg3 -0.00178 -0.00174 -0.00227
Mg4 -0.00994 0.00790 -0.03039
Br1 0.00075 0.00020 -0.00258
Br2 -0.00519 0.00357 -0.00113
Br3 -0.00018 0.00016 0.00150
Br4 -0.00032 0.00037 0.00009
Br5 0.00115 -0.00033 -0.00016
Br6 0.00054 -0.00075 -0.00037
Br7 -0.00068 0.00044 -0.00140
Br8 -0.00055 0.00030 -0.00166
Br9 -0.00349 -0.00401 -0.00176
Br10 0.00094 -0.00073 0.00123
Br11 -0.00038 0.00265 0.00108
Br12 -0.00018 0.00719 -0.00252
Br13 0.00051 -0.00014 0.00124
Br14 0.00577 -0.00119 -0.01605
Br15 0.00001 0.00005 0.00050
Br16 -0.00171 -0.00788 0.07521
Rb1 -0.00049 0.00113 0.00032
Rb2 0.00045 0.00386 -0.00329
Rb3 0.00535 -0.00504 -0.00640
Rb4 0.00000 -0.00104 0.00142
Au1 0.00089 -0.00056 0.00010
Au2 -0.00112 -0.00045 0.00034
Au3 -0.00043 -0.00047 0.00055
Au4 -0.00066 -0.00061 0.00035

Rb1 moved by 0.01500 -0.00001 0.00001
Mg1 0.00143 0.00051 0.00031
Mg2 -0.00152 -0.00043 -0.00081
Mg3 -0.00120 -0.00042 0.00000
Mg4 0.00223 0.00155 0.00022
Br1 0.00869 0.00403 -0.00273
Br2 0.00058 -0.00014 -0.00083
Br3 0.00031 0.00013 0.00083
Br4 -0.00015 0.00012 0.00179
Br5 0.00259 -0.00068 -0.00079
Br6 0.00149 -0.00241 0.00153
Br7 -0.00034 -0.00028 -0.00008
Br8 0.00029 0.00197 0.00103
Br9 0.00109 -0.00033 0.00231
Br10 0.00053 -0.00037 0.00032
Br11 -0.00008 0.00042 0.00026
Br12 -0.00038 -0.00057 0.00043
Br13 0.00041 -0.00042 -0.00031
Br14 0.00155 -0.00178 -0.00221
Br15 0.00010 -0.00135 0.00132
Br16 -0.00141 0.00074 0.00155
Rb1 -0.01840 -0.00487 -0.00141
Rb2 -0.00006 0.00043 -0.00028
Rb3 0.00091 -0.00039 -0.00086
Rb4 0.00007 0.00015 -0.00027
Au1 0.00092 0.00018 0.00106
Au2 -0.00152 0.00045 -0.00042
Au3 0.00314 0.00419 -0.00219
Au4 -0.00129 -0.00040 0.00022

Rb1 moved by -0.01500 0.00001 -0.00001
Mg1 -0.00222 0.00193 0.00026
Mg2 0.00124 -0.00085 0.00062
Mg3 -0.00023 -0.00082 -0.00046
Mg4 -0.00098 0.00090 0.00003
Br1 -0.00701 -0.00363 -0.00054
Br2 0.00027 0.00019 -0.00041
Br3 0.00015 0.00021 0.00072
Br4 0.00052 0.00033 0.00174
Br5 -0.00030 0.00004 0.00146
Br6 -0.00068 -0.00014 -0.00011
Br7 -0.00040 0.00006 -0.00051
Br8 -0.00119 0.00061 -0.00104
Br9 -0.00160 -0.00105 -0.00255
Br10 0.00044 0.00004 -0.00036
Br11 -0.00056 0.00042 0.00037
Br12 -0.00035 -0.00075 0.00025
Br13 0.00057 -0.00051 -0.00014
Br14 -0.00089 0.00283 0.00018
Br15 -0.00021 0.00146 -0.00055
Br16 -0.00081 0.00075 0.00095
Rb1 0.01770 0.00562 -0.00075
Rb2 -0.00039 0.00013 -0.00004
Rb3 0.00070 0.00001 -0.00054
Rb4 -0.00005 -0.00094 -0.00040
Au1 0.00147 -0.00090 0.00064
Au2 -0.00033 0.00034 0.00005
Au3 -0.00456 -0.00566 0.00067
Au4 -0.00032 -0.00060 0.00047

Rb1 moved by -0.00011 0.01500 0.00001
Mg1 -0.00165 0.00006 -0.00261
Mg2 0.00030 -0.00120 0.00201
Mg3 0.00024 -0.00001 -0.00271
Mg4 -0.00038 0.00249 0.00188
Br1 0.00407 0.00246 -0.00167
Br2 0.00057 -0.00029 -0.00055
Br3 0.00027 0.00032 0.00104
Br4 -0.00009 0.00002 0.00173
Br5 0.00165 -0.00037 -0.00015
Br6 -0.00143 0.00037 -0.00043
Br7 -0.00050 -0.00094 -0.00019
Br8 0.00064 0.00215 0.00138
Br9 0.00025 0.00087 0.00122
Br10 0.00042 0.00075 0.00045
Br11 -0.00036 -0.00047 0.00014
Br12 -0.00060 -0.00188 0.00053
Br13 0.00083 -0.00026 0.00083
Br14 -0.00152 0.00368 0.00039
Br15 -0.00129 0.00673 -0.00293
Br16 -0.00097 0.00066 0.00044
Rb1 -0.00533 -0.02258 0.00242
Rb2 -0.00032 0.00032 -0.00069
Rb3 0.00089 -0.00027 -0.00049
Rb4 0.00090 0.00315 -0.00006
Au1 0.00060 0.00079 0.00125
Au2 0.00011 0.00139 -0.00060
Au3 0.00351 0.00295 -0.00245
Au4 -0.00082 -0.00089 -0.00021

Rb1 moved by 0.00011 -0.01500 -0.00001
Mg1 0.00083 0.00235 0.00323
Mg2 -0.00059 -0.00007 -0.00221
Mg3 -0.00166 -0.00123 0.00223
Mg4 0.00163 -0.00003 -0.00164
Br1 -0.00278 -0.00232 -0.00150
Br2 0.00028 0.00034 -0.00069
Br3 0.00020 0.00002 0.00051
Br4 0.00047 0.00041 0.00179
Br5 0.00070 -0.00026 0.00076
Br6 0.00232 -0.00302 0.00194
Br7 -0.00024 0.00071 -0.00040
Br8 -0.00150 0.00048 -0.00130
Br9 -0.00073 -0.00224 -0.00140
Br10 0.00054 -0.00108 -0.00050
Br11 -0.00027 0.00131 0.00049
Br12 -0.00014 0.00056 0.00014
Br13 0.00016 -0.00066 -0.00128
Br14 0.00227 -0.00268 -0.00249
Br15 0.00109 -0.00629 0.00342
Br16 -0.00125 0.00083 0.00206
Rb1 0.00490 0.02328 -0.00453
Rb2 -0.00013 0.00023 0.00036
Rb3 0.00072 -0.00011 -0.00091
Rb4 -0.00085 -0.00393 -0.00061
Au1 0.00178 -0.00151 0.00045
Au2 -0.00197 -0.00061 0.00023
Au3 -0.00500 -0.00435 0.00094
Au4 -0.00080 -0.00011 0.00089

Rb1 moved by -0.00043 -0.00407 0.01443
Mg1 0.00120 -0.00010 0.00229
Mg2 -0.00086 0.00079 0.00299
Mg3 -0.00131 -0.00161 0.00310
Mg4 0.00051 0.00295 0.00011
Br1 -0.00239 -0.00124 0.00065
Br2 0.00047 -0.00015 -0.00226
Br3 0.00039 0.00025 -0.00072
Br4 0.00071 -0.00004 0.00338
Br5 -0.00009 -0.00004 0.00170
Br6 0.00239 -0.00320 0.00260
Br7 -0.00032 -0.00003 -0.00033
Br8 0.00087 0.00287 0.00171
Br9 0.00183 -0.00087 0.00338
Br10 0.00081 0.00020 -0.00134
Br11 -0.00023 0.00023 -0.00029
Br12 -0.00014 -0.00025 -0.00002
Br13 0.00052 -0.00018 -0.00228
Br14 -0.00033 0.00165 0.00036
Br15 0.00109 -0.00582 0.00379
Br16 -0.00133 0.00055 -0.00007
Rb1 0.00155 0.01007 -0.02102
Rb2 -0.00015 0.00011 0.00135
Rb3 0.00076 0.00010 0.00056
Rb4 -0.00024 -0.00155 -0.00225
Au1 0.00061 0.00033 0.00211
Au2 -0.00185 -0.00013 0.00006
Au3 -0.00373 -0.00426 -0.00188
Au4 -0.00076 -0.00061 0.00230

Rb1 moved by 0.00043 0.00407 -0.01443
Mg1 -0.00203 0.00253 -0.00166
Mg2 0.00058 -0.00210 -0.00319
Mg3 -0.00012 0.00039 -0.00356
Mg4 0.00073 -0.00050 0.00014
Br1 0.00366 0.00138 -0.00380
Br2 0.00038 0.00020 0.00102
Br3 0.00008 0.00010 0.00226
Br4 -0.00033 0.00049 0.00016
Br5 0.00237 -0.00061 -0.00103
Br6 -0.00150 0.00053 -0.00109
Br7 -0.00042 -0.00019 -0.00025
Br8 -0.00173 -0.00022 -0.00165
Br9 -0.00242 -0.00057 -0.00374
Br10 0.00014 -0.00053 0.00130
Br11 -0.00041 0.00061 0.00092
Br12 -0.00060 -0.00107 0.00068
Br13 0.00046 -0.00075 0.00183
Br14 0.00098 -0.00056 -0.00235
Br15 -0.00130 0.00628 -0.00324
Br16 -0.00089 0.00095 0.00257
Rb1 -0.00172 -0.00941 0.01887
Rb2 -0.00030 0.00044 -0.00168
Rb3 0.00085 -0.00047 -0.00196
Rb4 0.00027 0.00075 0.00158
Au1 0.00177 -0.00105 -0.00041
Au2 -0.00001 0.00091 -0.00043
Au3 0.00234 0.00290 0.00028
Au4 -0.00087 -0.00040 -0.00157

Rb2 moved by 0.01500 -0.00001 0.00001
Mg1 -0.00154 0.00092 0.00111
Mg2 0.00052 0.00013 -0.00039
Mg3 0.00086 -0.00080 -0.00073
Mg4 0.00041 0.00112 0.00003
Br1 0.00076 0.00009 -0.00138
Br2 0.00521 -0.00048 -0.00036
Br3 0.00109 -0.00262 0.00047
Br4 0.00021 0.00021 0.00169
Br5 0.00122 0.00008 0.00027
Br6 0.00177 -0.00233 0.00464
Br7 0.00023 -0.00256 -0.00273
Br8 -0.00054 0.00132 -0.00002
Br9 -0.00033 -0.00053 -0.00017
Br10 0.00143 -0.00025 -0.00164
Br11 -0.00039 0.00025 0.00035
Br12 -0.00008 -0.00065 0.00039
Br13 0.00327 0.00314 0.00325
Br14 0.00033 0.00045 -0.00101
Br15 -0.00033 0.00005 0.00003
Br16 -0.00114 0.00124 0.00070
Rb1 -0.00003 0.00027 -0.00109
Rb2 -0.01542 0.00152 -0.00251
Rb3 0.00077 -0.00037 -0.00069
Rb4 -0.00005 -0.00028 -0.00031
Au1 0.00216 0.00072 0.00100
Au2 0.00035 0.00071 -0.00042
Au3 -0.00075 -0.00076 -0.00090
Au4 0.00000 -0.00056 0.00039

Rb2 moved by -0.01500 0.00001 -0.00001
Mg1 0.00073 0.00149 -0.00051
Mg2 -0.00078 -0.00142 0.00022
Mg3 -0.00228 -0.00045 0.00026
Mg4 0.00084 0.00133 0.00021
Br1 0.00049 0.00005 -0.00176
Br2 -0.00436 0.00038 -0.00077
Br3 -0.00065 0.00303 0.00108
Br4 0.00016 0.00025 0.00185
Br5 0.00114 -0.00071 0.00032
Br6 -0.00097 -0.00018 -0.00333
Br7 -0.00097 0.00231 0.00211
Br8 -0.00035 0.00125 0.00000
Br9 -0.00015 -0.00084 0.00000
Br10 -0.00048 -0.00008 0.00162
Br11 -0.00025 0.00059 0.00028
Br12 -0.00065 -0.00067 0.00028
Br13 -0.00220 -0.00394 -0.00357
Br14 0.00030 0.00066 -0.00096
Br15 0.00020 0.00009 0.00073
Br16 -0.00107 0.00027 0.00179
Rb1 -0.00036 0.00047 -0.00120
Rb2 0.01495 -0.00099 0.00209
Rb3 0.00084 -0.00001 -0.00070
Rb4 0.00008 -0.00051 -0.00036
Au1 0.00020 -0.00150 0.00066
Au2 -0.00220 0.00008 0.00003
Au3 -0.00059 -0.00055 -0.00068
Au4 -0.00161 -0.00042 0.00030

Rb2 moved by -0.00011 0.01500 0.00001
Mg1 -0.00085 0.00076 0.00200
Mg2 0.00105 -0.00149 -0.00258
Mg3 -0.00030 0.00055 0.00237
Mg4 -0.00023 0.00201 -0.00177
Br1 0.00067 -0.00003 -0.00167
Br2 0.00052 0.00065 -0.00110
Br3 -0.00210 0.00590 0.00188
Br4 0.00017 0.00040 0.00153
Br5 0.00090 0.00110 0.00067
Br6 -0.00023 0.00026 -0.00111
Br7 -0.00198 0.00477 0.00349
Br8 -0.00065 0.00001 -0.00039
Br9 -0.00011 0.00006 0.00026
Br10 0.00044 0.00141 0.00035
Br11 -0.00008 -0.00087 0.00032
Br12 -0.00045 -0.00159 0.00005
Br13 0.00393 0.00291 0.00240
Br14 0.00006 0.00070 -0.00020
Br15 -0.00032 -0.00008 -0.00032
Br16 -0.00072 0.00557 -0.00082
Rb1 -0.00005 0.00042 -0.00130
Rb2 0.00114 -0.02416 -0.00422
Rb3 0.00064 0.00341 -0.00068
Rb4 0.00016 -0.00041 0.00023
Au1 0.00202 0.00148 0.00216
Au2 -0.00230 -0.00113 0.00046
Au3 -0.00053 -0.00180 -0.00108
Au4 -0.00082 -0.00080 -0.00097

Rb2 moved by 0.00011 -0.01500 -0.00001
Mg1 0.00003 0.00165 -0.00139
Mg2 -0.00134 0.00022 0.00238
Mg3 -0.00112 -0.00180 -0.00282
Mg4 0.00148 0.00044 0.00202
Br1 0.00058 0.00017 -0.00148
Br2 0.00032 -0.00061 -0.00013
Br3 0.00239 -0.00524 -0.00026
Br4 0.00021 0.00005 0.00201
Br5 0.00147 -0.00170 -0.00009
Br6 0.00106 -0.00280 0.00253
Br7 0.00134 -0.00511 -0.00427
Br8 -0.00024 0.00255 0.00037
Br9 -0.00037 -0.00143 -0.00044
Br10 0.00053 -0.00174 -0.00041
Br11 -0.00056 0.00171 0.00031
Br12 -0.00028 0.00028 0.00061
Br13 -0.00282 -0.00377 -0.00274
Br14 0.00057 0.00042 -0.00178
Br15 0.00018 0.00021 0.00109
Br16 -0.00152 -0.00433 0.00354
Rb1 -0.00035 0.00032 -0.00099
Rb2 -0.00158 0.02474 0.00369
Rb3 0.00099 -0.00380 -0.00072
Rb4 -0.00013 -0.00038 -0.00089
Au1 0.00031 -0.00224 -0.00048
Au2 0.00045 0.00193 -0.00083
Au3 -0.00080 0.00048 -0.00049
Au4 -0.00080 -0.00020 0.00165

Rb2 moved by -0.00043 -0.00407 0.01443
Mg1 0.00062 0.00226 0.00294
Mg2 -0.00202 -0.00212 0.00134
Mg3 -0.00046 0.00134 -0.00068
Mg4 0.00142 0.00032 0.00293
Br1 0.00069 0.00018 -0.00308
Br2 0.00090 -0.00017 0.00213
Br3 0.00036 -0.00035 0.00244
Br4 -0.00018 0.00032 0.00030
Br5 0.00150 -0.00077 0.00088
Br6 0.00326 -0.00335 0.00852
Br7 -0.00134 0.00300 0.00375
Br8 -0.00043 0.00126 0.00056
Br9 -0.00042 -0.00029 -0.00078
Br10 -0.00109 -0.00051 0.00379
Br11 -0.00043 0.00065 0.00009
Br12 -0.00052 -0.00098 -0.00014
Br13 0.00235 0.00157 0.00245
Br14 0.00030 0.00095 -0.00259
Br15 0.00016 -0.00027 -0.00073
Br16 -0.00156 -0.00379 0.00412
Rb1 -0.00036 -0.00014 0.00027
Rb2 -0.00220 0.00315 -0.02430
Rb3 0.00105 -0.00102 -0.00249
Rb4 0.00007 0.00019 0.00108
Au1 0.00096 -0.00102 -0.00125
Au2 -0.00077 0.00101 -0.00086
Au3 -0.00067 -0.00028 0.00051
Au4 -0.00123 -0.00114 -0.00121

Rb2 moved by 0.00043 0.00407 -0.01443
Mg1 -0.00142 0.00017 -0.00232
Mg2 0.00171 0.00082 -0.00154
Mg3 -0.00097 -0.00258 0.00019
Mg4 -0.00017 0.00212 -0.00268
Br1 0.00056 -0.00004 -0.00007
Br2 -0.00005 0.00021 -0.00337
Br3 0.00011 0.00066 -0.00089
Br4 0.00056 0.00013 0.00323
Br5 0.00087 0.00018 -0.00032
Br6 -0.00267 0.00091 -0.00752
Br7 0.00065 -0.00333 -0.00442
Br8 -0.00046 0.00130 -0.00059
Br9 -0.00007 -0.00108 0.00060
Br10 0.00194 0.00022 -0.00359
Br11 -0.00022 0.00019 0.00054
Br12 -0.00021 -0.00034 0.00081
Br13 -0.00132 -0.00244 -0.00287
Br14 0.00033 0.00017 0.00062
Br15 -0.00029 0.00040 0.00150
Br16 -0.00068 0.00503 -0.00145
Rb1 -0.00003 0.00089 -0.00256
Rb2 0.00201 -0.00244 0.02406
Rb3 0.00056 0.00065 0.00110
Rb4 -0.00004 -0.00099 -0.00175
Au1 0.00142 0.00031 0.00296
Au2 -0.00109 -0.00023 0.00049
Au3 -0.00067 -0.00104 -0.00208
Au4 -0.00038 0.00015 0.00191

Rb3 moved by 0.01500 -0.00001 0.00001
Mg1 -0.00077 0.00134 0.00049
Mg2 0.00138 -0.00025 0.00002
Mg3 0.00046 -0.00141 -0.00048
Mg4 -0.00080 0.00161 -0.00070
Br1 0.00070 0.00001 -0.00155
Br2 -0.00002 0.00019 -0.00044
Br3 0.00328 0.00342 -0.00036
Br4 0.00022 0.00018 0.00169
Br5 0.00018 -0.00100 -0.00065
Br6 0.00038 -0.00128 0.00077
Br7 -0.00067 -0.00020 -0.00014
Br8 0.00011 0.00130 0.00127
Br9 0.00004 -0.00074 -0.00011
Br10 0.00042 -0.00015 0.00007
Br11 0.00119 0.00037 0.00274
Br12 -0.00033 -0.00083 0.00060
Br13 0.00065 -0.00040 -0.00029
Br14 0.00005 0.00054 -0.00068
Br15 -0.00012 0.00019 0.00022
Br16 0.00278 -0.00517 -0.00491
Rb1 -0.00009 0.00046 -0.00117
Rb2 -0.00025 0.00010 0.00004
Rb3 -0.01662 0.00680 0.00632
Rb4 0.00001 -0.00052 -0.00035
Au1 0.00559 0.00125 -0.00034
Au2 -0.00109 0.00033 -0.00041
Au3 -0.00055 -0.00056 -0.00088
Au4 0.00387 -0.00557 -0.00081

Rb3 moved by -0.01500 0.00001 -0.00001
Mg1 -0.00004 0.00108 0.00011
Mg2 -0.00165 -0.00103 -0.00021
Mg3 -0.00189 0.00016 0.00003
Mg4 0.00205 0.00084 0.00095
Br1 0.00055 0.00013 -0.00159
Br2 0.00088 -0.00012 -0.00079
Br3 -0.00300 -0.00323 0.00197
Br4 0.00015 0.00027 0.00185
Br5 0.00216 0.00039 0.00127
Br6 0.00045 -0.00126 0.00063
Br7 -0.00006 -0.00005 -0.00041
Br8 -0.00109 0.00127 -0.00139
Br9 -0.00052 -0.00063 -0.00006
Br10 0.00054 -0.00017 -0.00012
Br11 -0.00180 0.00047 -0.00203
Br12 -0.00040 -0.00049 0.00007
Br13 0.00033 -0.00053 -0.00016
Br14 0.00058 0.00058 -0.00129
Br15 -0.00001 -0.00006 0.00054
Br16 -0.00503 0.00680 0.00758
Rb1 -0.00030 0.00028 -0.00112
Rb2 -0.00019 0.00045 -0.00037
Rb3 0.01835 -0.00713 -0.00789
Rb4 0.00003 -0.00027 -0.00033
Au1 -0.00310 -0.00184 0.00199
Au2 -0.00078 0.00046 0.00003
Au3 -0.00079 -0.00075 -0.00070
Au4 -0.00542 0.00440 0.00143

Rb3 moved by -0.00011 0.01500 0.00001
Mg1 0.00025 0.00173 -0.00113
Mg2 -0.00100 0.00010 0.00197
Mg3 -0.00134 -0.00131 -0.00271
Mg4 0.00135 0.00043 0.00204
Br1 0.00056 0.00019 -0.00158
Br2 -0.00021 0.00004 -0.00053
Br3 0.00294 0.00211 -0.00005
Br4 0.00019 -0.00007 0.00192
Br5 0.00109 0.00332 0.00486
Br6 0.00040 -0.00260 0.00049
Br7 -0.00138 0.00485 -0.00531
Br8 -0.00052 0.00258 0.00026
Br9 -0.00033 -0.00142 -0.00036
Br10 0.00027 -0.00138 -0.00001
Br11 -0.00032 0.00186 0.00077
Br12 -0.00039 0.00006 0.00071
Br13 0.00043 -0.00062 0.00124
Br14 0.00053 0.00050 -0.00170
Br15 0.00020 0.00021 0.00095
Br16 -0.00706 0.00678 0.00790
Rb1 -0.00040 0.00028 -0.00087
Rb2 -0.00041 0.00389 -0.00002
Rb3 0.00791 -0.02846 -0.00984
Rb4 -0.00012 -0.00038 -0.00088
Au1 0.00380 0.00026 -0.00073
Au2 0.00044 0.00162 -0.00051
Au3 -0.00054 0.00076 -0.00029
Au4 -0.00636 0.00467 0.00341

Rb3 moved by 0.00011 -0.01500 -0.00001
Mg1 -0.00107 0.00069 0.00175
Mg2 0.00073 -0.00140 -0.00216
Mg3 -0.00007 0.00008 0.00225
Mg4 -0.00010 0.00202 -0.00180
Br1 0.00069 -0.00005 -0.00157
Br2 0.00106 0.00005 -0.00070
Br3 -0.00257 -0.00182 0.00162
Br4 0.00019 0.00052 0.00162
Br5 0.00127 -0.00412 -0.00448
Br6 0.00044 0.00007 0.00092
Br7 0.00064 -0.00484 0.00447
Br8 -0.00036 -0.00002 -0.00028
Br9 -0.00015 0.00006 0.00019
Br10 0.00069 0.00105 -0.00004
Br11 -0.00033 -0.00102 -0.00016
Br12 -0.00035 -0.00138 -0.00004
Br13 0.00055 -0.00036 -0.00167
Br14 0.00010 0.00062 -0.00027
Br15 -0.00033 -0.00008 -0.00019
Br16 0.00465 -0.00518 -0.00515
Rb1 0.00001 0.00046 -0.00141
Rb2 -0.00005 -0.00333 -0.00031
Rb3 -0.00627 0.02810 0.00873
Rb4 0.00015 -0.00042 0.00021
Au1 -0.00137 -0.00098 0.00240
Au2 -0.00230 -0.00082 0.00013
Au3 -0.00081 -0.00207 -0.00128
Au4 0.00494 -0.00581 -0.00279

Rb3 moved by -0.00043 -0.00407 0.01443
Mg1 -0.00080 0.00047 0.00244
Mg2 -0.00050 0.00152 0.00000
Mg3 0.00035 -0.00216 0.00057
Mg4 0.00009 0.00229 0.00364
Br1 0.00087 0.00026 -0.00310
Br2 0.00071 -0.00033 0.00137
Br3 -0.00172 -0.00105 0.00307
Br4 -0.00009 0.00015 0.00008
Br5 0.00112 0.00348 0.00323
Br6 0.00065 -0.00066 0.00078
Br7 0.00105 -0.00584 0.00569
Br8 0.00049 0.00141 0.00175
Br9 -0.00022 -0.00107 -0.00060
Br10 0.00066 -0.00001 -0.00016
Br11 0.00196 0.00007 0.00406
Br12 -0.00026 -0.00006 -0.00069
Br13 0.00041 -0.00006 -0.00047
Br14 0.00012 0.00037 -0.00217
Br15 -0.00004 0.00032 -0.00092
Br16 -0.00552 0.00626 0.00714
Rb1 -0.00030 0.00059 0.00010
Rb2 -0.00017 -0.00067 -0.00200
Rb3 0.00629 -0.00183 -0.02226
Rb4 0.00017 -0.00059 0.00129
Au1 -0.00023 -0.00231 -0.00086
Au2 -0.00244 -0.00044 -0.00024
Au3 -0.00047 -0.00051 0.00058
Au4 -0.00216 0.00040 -0.00233

Rb3 moved by 0.00043 0.00407 -0.01443
Mg1 -0.00001 0.00194 -0.00184
Mg2 0.00023 -0.00280 -0.00020
Mg3 -0.00176 0.00091 -0.00106
Mg4 0.00116 0.00018 -0.00337
Br1 0.00038 -0.00011 -0.00004
Br2 0.00014 0.00037 -0.00261
Br3 0.00215 0.00137 -0.00153
Br4 0.00047 0.00030 0.00345
Br5 0.00124 -0.00421 -0.00268
Br6 0.00018 -0.00188 0.00063
Br7 -0.00180 0.00598 -0.00655
Br8 -0.00144 0.00116 -0.00183
Br9 -0.00026 -0.00030 0.00043
Br10 0.00030 -0.00032 0.00011
Br11 -0.00247 0.00080 -0.00321
Br12 -0.00046 -0.00125 0.00135
Br13 0.00058 -0.00091 0.00005
Br14 0.00051 0.00075 0.00020
Br15 -0.00009 -0.00018 0.00168
Br16 0.00319 -0.00462 -0.00456
Rb1 -0.00009 0.00015 -0.00238
Rb2 -0.00028 0.00123 0.00167
Rb3 -0.00461 0.00097 0.02087
Rb4 -0.00015 -0.00020 -0.00196
Au1 0.00262 0.00161 0.00258
Au2 0.00060 0.00124 -0.00014
Au3 -0.00086 -0.00079 -0.00214
Au4 0.00052 -0.00137 0.00304

Rb4 moved by 0.01500 -0.00001 0.00001
Mg1 0.00137 0.00115 -0.00064
Mg2 -0.00017 -0.00076 -0.00012
Mg3 -0.00184 -0.00089 0.00084
Mg4 0.00080 0.00201 -0.00066
Br1 0.00176 -0.00227 -0.00159
Br2 0.00036 0.00001 -0.00072
Br3 0.00029 0.00019 0.00090
Br4 0.00557 0.00208 0.00020
Br5 0.00108 -0.00019 0.00028
Br6 0.00016 -0.00245 0.00004
Br7 0.00199 -0.00055 0.00389
Br8 -0.00022 0.00213 -0.00046
Br9 -0.00036 -0.00092 0.00003
Br10 0.00077 -0.00016 0.00006
Br11 -0.00042 0.00063 0.00032
Br12 0.00060 -0.00063 -0.00137
Br13 0.00023 -0.00054 -0.00072
Br14 0.00050 0.00043 -0.00103
Br15 0.00244 0.00238 0.00258
Br16 -0.00107 0.00065 0.00124
Rb1 -0.00013 0.00124 -0.00116
Rb2 -0.00029 0.00042 -0.00007
Rb3 0.00080 -0.00033 -0.00057
Rb4 -0.01578 -0.00265 -0.00022
Au1 0.00142 -0.00047 0.00070
Au2 0.00130 0.00024 -0.00167
Au3 -0.00050 -0.00019 -0.00040
Au4 -0.00067 -0.00056 0.00030

Rb4 moved by -0.01500 0.00001 -0.00001
Mg1 -0.00218 0.00126 0.00125
Mg2 -0.00010 -0.00052 -0.00007
Mg3 0.00043 -0.00036 -0.00132
Mg4 0.00044 0.00045 0.00089
Br1 -0.00049 0.00234 -0.00157
Br2 0.00048 0.00004 -0.00052
Br3 0.00018 0.00015 0.00065
Br4 -0.00495 -0.00147 0.00322
Br5 0.00127 -0.00045 0.00032
Br6 0.00067 -0.00008 0.00136
Br7 -0.00263 0.00033 -0.00432
Br8 -0.00066 0.00045 0.00043
Br9 -0.00012 -0.00046 -0.00020
Br10 0.00018 -0.00017 -0.00011
Br11 -0.00022 0.00020 0.00031
Br12 -0.00134 -0.00069 0.00203
Br13 0.00075 -0.00039 0.00027
Br14 0.00014 0.00068 -0.00094
Br15 -0.00269 -0.00236 -0.00194
Br16 -0.00114 0.00084 0.00126
Rb1 -0.00025 -0.00050 -0.00113
Rb2 -0.00016 0.00014 -0.00026
Rb3 0.00082 -0.00005 -0.00083
Rb4 0.01557 0.00185 -0.00039
Au1 0.00096 -0.00026 0.00100
Au2 -0.00318 0.00058 0.00135
Au3 -0.00084 -0.00110 -0.00115
Au4 -0.00094 -0.00043 0.00039

Rb4 moved by -0.00011 0.01500 0.00001
Mg1 -0.00047 0.00206 0.00369
Mg2 -0.00106 0.00015 -0.00189
Mg3 -0.00120 -0.00111 0.00157
Mg4 0.00184 0.00080 -0.00255
Br1 -0.00104 0.00423 -0.00163
Br2 0.00030 0.00033 -0.00079
Br3 0.00019 -0.00004 0.00053
Br4 0.00211 0.00079 0.00132
Br5 0.00123 -0.00048 0.00023
Br6 0.00035 0.00363 0.00341
Br7 -0.00049 0.00046 -0.00100
Br8 -0.00011 0.00501 -0.00158
Br9 0.00013 -0.00200 -0.00020
Br10 0.00032 -0.00102 -0.00042
Br11 -0.00025 0.00105 0.00059
Br12 -0.00034 0.00081 0.00069
Br13 0.00028 -0.00052 -0.00098
Br14 0.00043 0.00300 -0.00115
Br15 0.00233 0.00192 0.00116
Br16 -0.00133 0.00088 0.00195
Rb1 0.00034 0.00389 -0.00132
Rb2 -0.00011 0.00027 0.00045
Rb3 0.00068 -0.00017 -0.00089
Rb4 -0.00213 -0.02230 -0.00344
Au1 0.00175 -0.00173 0.00045
Au2 -0.00271 -0.00040 0.00131
Au3 -0.00004 0.00044 -0.00029
Au4 -0.00099 0.00005 0.00078

Rb4 moved by 0.00011 -0.01500 -0.00001
Mg1 -0.00033 0.00037 -0.00310
Mg2 0.00078 -0.00142 0.00169
Mg3 -0.00022 -0.00013 -0.00203
Mg4 -0.00057 0.00163 0.00279
Br1 0.00246 -0.00443 -0.00158
Br2 0.00055 -0.00029 -0.00044
Br3 0.00028 0.00039 0.00102
Br4 -0.00170 -0.00033 0.00220
Br5 0.00112 -0.00015 0.00038
Br6 0.00042 -0.00593 -0.00181
Br7 -0.00027 -0.00068 0.00039
Br8 -0.00080 -0.00255 0.00169
Br9 -0.00061 0.00063 0.00003
Br10 0.00065 0.00068 0.00037
Br11 -0.00039 -0.00021 0.00004
Br12 -0.00040 -0.00212 0.00000
Br13 0.00071 -0.00041 0.00053
Br14 0.00020 -0.00171 -0.00094
Br15 -0.00254 -0.00182 -0.00046
Br16 -0.00089 0.00061 0.00055
Rb1 -0.00075 -0.00318 -0.00096
Rb2 -0.00034 0.00029 -0.00078
Rb3 0.00093 -0.00021 -0.00050
Rb4 0.00214 0.02157 0.00272
Au1 0.00062 0.00102 0.00125
Au2 0.00084 0.00118 -0.00168
Au3 -0.00127 -0.00175 -0.00129
Au4 -0.00062 -0.00105 -0.00010

Rb4 moved by -0.00043 -0.00407 0.01443
Mg1 -0.00045 0.00364 0.00050
Mg2 0.00068 -0.00130 0.00282
Mg3 0.00049 0.00039 0.00282
Mg4 -0.00145 -0.00063 0.00201
Br1 0.00037 -0.00101 0.00050
Br2 0.00024 -0.00007 -0.00219
Br3 0.00021 0.00016 -0.00067
Br4 -0.00111 -0.00018 0.00460
Br5 0.00142 -0.00058 0.00050
Br6 0.00018 0.00025 0.00264
Br7 0.00279 -0.00140 0.00477
Br8 -0.00094 -0.00250 0.00303
Br9 -0.00037 -0.00047 -0.00041
Br10 0.00032 -0.00060 -0.00063
Br11 -0.00043 0.00085 -0.00040
Br12 -0.00230 -0.00084 0.00568
Br13 0.00076 -0.00077 -0.00162
Br14 0.00018 -0.00110 -0.00040
Br15 0.00127 0.00096 0.00187
Br16 -0.00115 0.00114 -0.00057
Rb1 -0.00028 -0.00035 -0.00293
Rb2 -0.00023 0.00082 0.00124
Rb3 0.00083 -0.00072 0.00083
Rb4 0.00107 0.00271 -0.02496
Au1 0.00091 0.00083 0.00228
Au2 -0.00124 0.00211 0.00034
Au3 -0.00078 -0.00083 -0.00292
Au4 -0.00102 -0.00046 0.00125

Rb4 moved by 0.00043 0.00407 -0.01443
Mg1 -0.00035 -0.00124 0.00013
Mg2 -0.00096 0.00003 -0.00301
Mg3 -0.00192 -0.00165 -0.00330
Mg4 0.00273 0.00311 -0.00177
Br1 0.00087 0.00118 -0.00365
Br2 0.00061 0.00012 0.00095
Br3 0.00026 0.00019 0.00222
Br4 0.00151 0.00065 -0.00107
Br5 0.00094 -0.00006 0.00011
Br6 0.00064 -0.00274 -0.00122
Br7 -0.00335 0.00118 -0.00516
Br8 -0.00001 0.00484 -0.00282
Br9 -0.00011 -0.00090 0.00023
Br10 0.00065 0.00027 0.00058
Br11 -0.00020 -0.00001 0.00103
Br12 0.00168 -0.00051 -0.00538
Br13 0.00022 -0.00015 0.00117
Br14 0.00045 0.00236 -0.00167
Br15 -0.00145 -0.00086 -0.00114
Br16 -0.00106 0.00034 0.00307
Rb1 -0.00011 0.00110 0.00064
Rb2 -0.00022 -0.00026 -0.00156
Rb3 0.00078 0.00034 -0.00222
Rb4 -0.00125 -0.00345 0.02434
Au1 0.00146 -0.00155 -0.00057
Au2 -0.00065 -0.00129 -0.00070
Au3 -0.00056 -0.00049 0.00134
Au4 -0.00060 -0.00054 -0.00056

Au1 moved by 0.01500 -0.00001 0.00001
Mg1 -0.00077 0.00096 -0.00024
Mg2 -0.00162 0.00122 -0.00197
Mg3 -0.00080 -0.00104 -0.00017
Mg4 0.00107 0.00105 0.00087
Br1 0.00046 0.00007 -0.00123
Br2 0.02672 -0.02737 -0.02896
Br3 0.00039 0.00041 0.00045
Br4 0.00013 0.00031 0.00167
Br5 0.00136 -0.00014 0.00033
Br6 0.00019 -0.00105 0.00078
Br7 0.00590 0.00049 0.00215
Br8 0.02557 -0.02875 -0.03049
Br9 -0.00061 -0.00076 0.00018
Br10 0.00145 0.00057 0.00069
Br11 -0.00020 0.00009 0.00029
Br12 -0.00040 -0.00043 0.00034
Br13 0.00039 -0.00016 -0.00019
Br14 0.00033 0.00054 -0.00107
Br15 -0.00008 0.00002 0.00069
Br16 -0.00035 0.00054 0.00150
Rb1 -0.00047 -0.00022 -0.00192
Rb2 0.00078 0.00117 -0.00011
Rb3 0.00510 0.00236 -0.00129
Rb4 0.00024 0.00016 -0.00045
Au1 -0.06420 0.05885 0.05218
Au2 0.00121 -0.00689 0.00635
Au3 -0.00079 -0.00076 -0.00094
Au4 -0.00102 -0.00123 0.00054

Au1 moved by -0.01500 0.00001 -0.00001
Mg1 -0.00004 0.00145 0.00085
Mg2 0.00129 -0.00247 0.00173
Mg3 -0.00063 -0.00021 -0.00030
Mg4 0.00020 0.00140 -0.00060
Br1 0.00079 0.00008 -0.00193
Br2 -0.02582 0.02818 0.02861
Br3 0.00007 -0.00007 0.00110
Br4 0.00025 0.00014 0.00189
Br5 0.00099 -0.00051 0.00027
Br6 0.00063 -0.00151 0.00063
Br7 -0.00672 -0.00072 -0.00282
Br8 -0.02667 0.03059 0.02974
Br9 0.00012 -0.00062 -0.00034
Br10 -0.00049 -0.00091 -0.00074
Br11 -0.00044 0.00074 0.00034
Br12 -0.00034 -0.00088 0.00033
Br13 0.00059 -0.00074 -0.00025
Br14 0.00031 0.00057 -0.00091
Br15 -0.00005 0.00012 0.00008
Br16 -0.00187 0.00095 0.00096
Rb1 0.00009 0.00097 -0.00036
Rb2 -0.00118 -0.00055 -0.00018
Rb3 -0.00359 -0.00287 -0.00005
Rb4 -0.00022 -0.00097 -0.00022
Au1 0.06689 -0.05973 -0.05045
Au2 -0.00303 0.00787 -0.00686
Au3 -0.00055 -0.00053 -0.00065
Au4 -0.00059 0.00024 0.00015

Au1 moved by -0.00011 0.01500 0.00001
Mg1 -0.00045 0.00162 0.00153
Mg2 0.00184 -0.00194 0.00336
Mg3 -0.00048 -0.00061 -0.00025
Mg4 0.00035 0.00077 0.00049
Br1 0.00143 -0.00017 -0.00328
Br2 -0.02879 0.05476 0.04987
Br3 -0.00006 0.00026 0.00111
Br4 0.00027 0.00012 0.00148
Br5 0.00111 -0.00058 0.00034
Br6 0.00228 0.00083 -0.00050
Br7 -0.00416 -0.00102 -0.00127
Br8 -0.03035 0.06311 0.05389
Br9 0.00044 -0.00101 -0.00161
Br10 0.00011 -0.00084 -0.00040
Br11 -0.00035 0.00115 0.00020
Br12 -0.00035 -0.00053 0.00019
Br13 0.00022 -0.00068 -0.00014
Br14 0.00034 0.00061 -0.00133
Br15 0.00000 0.00016 -0.00021
Br16 -0.00097 0.00098 0.00150
Rb1 0.00035 0.00153 -0.00007
Rb2 0.00091 0.00217 -0.00028
Rb3 0.00229 0.00040 -0.00250
Rb4 -0.00009 -0.00178 0.00051
Au1 0.06110 -0.13014 -0.09123
Au2 -0.00635 0.01187 -0.01138
Au3 -0.00017 -0.00111 0.00010
Au4 -0.00047 0.00009 -0.00016

Au1 moved by 0.00011 -0.01500 -0.00001
Mg1 -0.00036 0.00079 -0.00092
Mg2 -0.00214 0.00070 -0.00358
Mg3 -0.00094 -0.00065 -0.00022
Mg4 0.00091 0.00168 -0.00024
Br1 -0.00017 0.00031 0.00013
Br2 0.02814 -0.05322 -0.04842
Br3 0.00054 0.00006 0.00045
Br4 0.00011 0.00033 0.00206
Br5 0.00125 -0.00007 0.00025
Br6 -0.00142 -0.00335 0.00188
Br7 0.00343 0.00076 0.00068
Br8 0.03119 -0.06278 -0.05717
Br9 -0.00093 -0.00037 0.00144
Br10 0.00086 0.00052 0.00035
Br11 -0.00029 -0.00032 0.00043
Br12 -0.00038 -0.00078 0.00048
Br13 0.00076 -0.00023 -0.00030
Br14 0.00030 0.00050 -0.00065
Br15 -0.00013 -0.00002 0.00097
Br16 -0.00125 0.00050 0.00097
Rb1 -0.00073 -0.00078 -0.00220
Rb2 -0.00129 -0.00155 -0.00001
Rb3 -0.00073 -0.00082 0.00112
Rb4 0.00012 0.00097 -0.00119
Au1 -0.05856 0.12946 0.09421
Au2 0.00405 -0.01035 0.01027
Au3 -0.00117 -0.00020 -0.00167
Au4 -0.00115 -0.00108 0.00085

Au1 moved by -0.00043 -0.00407 0.01443
Mg1 -0.00029 0.00132 0.00158
Mg2 -0.00050 -0.00024 0.00410
Mg3 -0.00017 -0.00052 -0.00008
Mg4 0.00100 0.00083 0.00245
Br1 0.00059 0.00020 -0.00225
Br2 -0.01754 0.02749 0.03981
Br3 0.00027 0.00013 0.00187
Br4 -0.00010 0.00040 0.00086
Br5 0.00116 -0.00041 0.00032
Br6 -0.00118 -0.00334 0.00184
Br7 0.00460 0.00063 0.00094
Br8 -0.02493 0.04198 0.05083
Br9 -0.00035 -0.00074 -0.00030
Br10 0.00024 -0.00066 -0.00045
Br11 -0.00024 0.00102 -0.00016
Br12 -0.00036 -0.00061 -0.00009
Br13 0.00068 -0.00165 -0.00081
Br14 0.00029 0.00063 -0.00200
Br15 -0.00007 0.00007 -0.00041
Br16 -0.00005 0.00106 0.00205
Rb1 -0.00013 0.00047 -0.00003
Rb2 -0.00038 0.00102 -0.00185
Rb3 -0.00086 -0.00196 -0.00238
Rb4 -0.00011 -0.00044 0.00075
Au1 0.03659 -0.05599 -0.10400
Au2 0.00383 -0.01066 0.00909
Au3 -0.00116 0.00013 -0.00100
Au4 -0.00081 -0.00016 -0.00069

Au1 moved by 0.00043 0.00407 -0.01443
Mg1 -0.00052 0.00108 -0.00097
Mg2 0.00016 -0.00097 -0.00433
Mg3 -0.00125 -0.00074 -0.00039
Mg4 0.00026 0.00163 -0.00219
Br1 0.00067 -0.00006 -0.00091
Br2 0.01752 -0.02592 -0.03994
Br3 0.00020 0.00023 -0.00033
Br4 0.00048 0.00005 0.00271
Br5 0.00120 -0.00024 0.00028
Br6 0.00203 0.00081 -0.00043
Br7 -0.00532 -0.00084 -0.00150
Br8 0.02489 -0.04129 -0.05152
Br9 -0.00015 -0.00065 0.00015
Br10 0.00073 0.00034 0.00041
Br11 -0.00040 -0.00020 0.00081
Br12 -0.00037 -0.00070 0.00076
Br13 0.00030 0.00074 0.00036
Br14 0.00035 0.00048 0.00003
Br15 -0.00006 0.00007 0.00117
Br16 -0.00210 0.00042 0.00049
Rb1 -0.00025 0.00029 -0.00225
Rb2 -0.00005 -0.00046 0.00155
Rb3 0.00247 0.00156 0.00096
Rb4 0.00014 -0.00038 -0.00142
Au1 -0.03376 0.05466 0.10576
Au2 -0.00621 0.01235 -0.01008
Au3 -0.00018 -0.00144 -0.00058
Au4 -0.00080 -0.00082 0.00137

Au2 moved by 0.01500 -0.00001 0.00001
Mg1 -0.00044 0.00119 0.00059
Mg2 -0.00015 -0.00063 -0.00031
Mg3 -0.00083 -0.00068 0.00017
Mg4 0.00067 0.00125 0.00010
Br1 0.00052 -0.00021 -0.00180
Br2 -0.00068 0.00034 0.00009
Br3 0.00020 0.00000 0.00030
Br4 0.00004 0.00138 0.00662
Br5 0.00180 -0.00414 -0.00147
Br6 0.08178 0.05413 -0.01538
Br7 0.08194 0.05270 -0.00764
Br8 -0.00147 -0.00079 -0.00048
Br9 -0.00017 -0.00069 -0.00015
Br10 0.00045 -0.00015 -0.00006
Br11 -0.00030 0.00041 0.00044
Br12 -0.00038 -0.00063 0.00022
Br13 0.00054 -0.00043 -0.00038
Br14 0.00015 0.00060 -0.00064
Br15 -0.00011 0.00003 0.00026
Br16 -0.00131 0.00075 0.00145
Rb1 -0.00078 0.00140 -0.00182
Rb2 0.00105 -0.00109 -0.00035
Rb3 0.00065 0.00119 -0.00190
Rb4 0.00228 -0.00217 -0.00109
Au1 0.00329 -0.00565 0.00475
Au2 -0.17518 -0.08771 0.00961
Au3 0.00759 -0.01101 0.00729
Au4 -0.00116 0.00060 0.00158

Au2 moved by -0.01500 0.00001 -0.00001
Mg1 -0.00037 0.00123 0.00002
Mg2 -0.00012 -0.00066 0.00013
Mg3 -0.00059 -0.00057 -0.00064
Mg4 0.00058 0.00120 0.00014
Br1 0.00073 0.00035 -0.00135
Br2 0.00154 -0.00030 -0.00140
Br3 0.00027 0.00035 0.00126
Br4 0.00038 -0.00093 -0.00309
Br5 0.00059 0.00351 0.00208
Br6 -0.07689 -0.05272 0.01567
Br7 -0.08743 -0.05694 0.00768
Br8 0.00053 0.00337 0.00047
Br9 -0.00031 -0.00069 -0.00003
Br10 0.00051 -0.00019 0.00001
Br11 -0.00034 0.00043 0.00019
Br12 -0.00035 -0.00068 0.00045
Br13 0.00045 -0.00050 -0.00007
Br14 0.00049 0.00052 -0.00133
Br15 -0.00003 0.00011 0.00050
Br16 -0.00090 0.00074 0.00105
Rb1 0.00040 -0.00067 -0.00046
Rb2 -0.00150 0.00164 0.00002
Rb3 0.00096 -0.00156 0.00049
Rb4 -0.00219 0.00134 0.00038
Au1 -0.00096 0.00473 -0.00289
Au2 0.17427 0.08824 -0.00904
Au3 -0.00927 0.01022 -0.00936
Au4 -0.00043 -0.00158 -0.00092

Au2 moved by -0.00011 0.01500 0.00001
Mg1 -0.00046 0.00123 0.00024
Mg2 -0.00008 -0.00074 -0.00110
Mg3 -0.00082 -0.00059 -0.00013
Mg4 0.00066 0.00116 -0.00078
Br1 0.00063 -0.00031 -0.00161
Br2 0.00085 -0.00122 -0.00460
Br3 0.00015 0.00007 0.00054
Br4 -0.00022 -0.00119 -0.00032
Br5 -0.00262 0.00470 0.00115
Br6 0.05744 0.04728 -0.01071
Br7 0.05311 0.04575 -0.00336
Br8 -0.00248 0.00303 0.00073
Br9 -0.00020 -0.00067 0.00014
Br10 0.00051 -0.00007 0.00008
Br11 -0.00030 0.00036 0.00058
Br12 -0.00036 -0.00068 0.00037
Br13 0.00053 -0.00040 -0.00030
Br14 0.00026 0.00056 -0.00025
Br15 -0.00010 0.00003 0.00037
Br16 -0.00105 0.00071 0.00211
Rb1 -0.00013 0.00136 -0.00139
Rb2 0.00008 -0.00124 0.00006
Rb3 0.00074 0.00103 -0.00122
Rb4 -0.00016 -0.00118 0.00120
Au1 -0.00598 0.01037 -0.00786
Au2 -0.08758 -0.11829 0.03675
Au3 -0.01146 0.00998 -0.01247
Au4 -0.00096 -0.00103 0.00178

Au2 moved by 0.00011 -0.01500 -0.00001
Mg1 -0.00035 0.00119 0.00037
Mg2 -0.00019 -0.00054 0.00091
Mg3 -0.00060 -0.00066 -0.00034
Mg4 0.00058 0.00129 0.00103
Br1 0.00062 0.00045 -0.00154
Br2 0.00000 0.00131 0.00333
Br3 0.00032 0.00029 0.00102
Br4 0.00061 0.00163 0.00391
Br5 0.00487 -0.00523 -0.00053
Br6 -0.05384 -0.04863 0.01153
Br7 -0.05641 -0.04687 0.00300
Br8 0.00161 -0.00051 -0.00077
Br9 -0.00028 -0.00071 -0.00032
Br10 0.00045 -0.00026 -0.00013
Br11 -0.00034 0.00048 0.00005
Br12 -0.00037 -0.00064 0.00030
Br13 0.00045 -0.00053 -0.00015
Br14 0.00037 0.00056 -0.00173
Br15 -0.00003 0.00010 0.00039
Br16 -0.00117 0.00078 0.00039
Rb1 -0.00025 -0.00062 -0.00089
Rb2 -0.00053 0.00179 -0.00039
Rb3 0.00086 -0.00140 -0.00019
Rb4 0.00022 0.00038 -0.00188
Au1 0.00879 -0.01181 0.01030
Au2 0.08574 0.11900 -0.03684
Au3 0.00949 -0.01083 0.01022
Au4 -0.00064 -0.00001 -0.00110

Au2 moved by -0.00043 -0.00407 0.01443
Mg1 -0.00029 0.00125 0.00053
Mg2 0.00016 -0.00074 0.00176
Mg3 -0.00059 -0.00065 -0.00020
Mg4 0.00075 0.00119 0.00160
Br1 0.00056 0.00036 -0.00163
Br2 -0.00075 0.00111 0.00859
Br3 0.00036 0.00035 0.00116
Br4 0.00143 0.00237 0.00948
Br5 0.00261 -0.00229 -0.00098
Br6 -0.03040 -0.02479 0.01419
Br7 -0.02922 -0.02010 0.01007
Br8 0.00087 0.00028 -0.00054
Br9 -0.00023 -0.00065 -0.00049
Br10 0.00037 -0.00034 -0.00023
Br11 -0.00034 0.00064 -0.00001
Br12 -0.00038 -0.00065 0.00023
Br13 0.00049 -0.00060 -0.00032
Br14 0.00034 0.00064 -0.00163
Br15 -0.00003 0.00001 0.00011
Br16 -0.00135 0.00086 0.00050
Rb1 -0.00041 -0.00034 -0.00092
Rb2 -0.00056 0.00136 -0.00073
Rb3 0.00061 -0.00087 -0.00068
Rb4 -0.00144 0.00129 0.00015
Au1 0.00974 -0.01408 0.01036
Au2 0.03698 0.07076 -0.06048
Au3 0.01162 -0.01442 0.01072
Au4 -0.00093 -0.00194 -0.00063

Au2 moved by 0.00043 0.00407 -0.01443
Mg1 -0.00052 0.00117 0.00008
Mg2 -0.00042 -0.00055 -0.00192
Mg3 -0.00083 -0.00059 -0.00027
Mg4 0.00049 0.00127 -0.00136
Br1 0.00070 -0.00022 -0.00153
Br2 0.00158 -0.00102 -0.00959
Br3 0.00011 0.00000 0.00040
Br4 -0.00109 -0.00198 -0.00610
Br5 -0.00024 0.00163 0.00162
Br6 0.03192 0.02271 -0.01256
Br7 0.02809 0.01976 -0.01106
Br8 -0.00179 0.00227 0.00052
Br9 -0.00025 -0.00073 0.00030
Br10 0.00058 0.00000 0.00018
Br11 -0.00030 0.00020 0.00065
Br12 -0.00035 -0.00066 0.00044
Br13 0.00049 -0.00033 -0.00012
Br14 0.00030 0.00047 -0.00035
Br15 -0.00010 0.00012 0.00065
Br16 -0.00087 0.00063 0.00200
Rb1 0.00003 0.00108 -0.00135
Rb2 0.00011 -0.00080 0.00038
Rb3 0.00100 0.00049 -0.00075
Rb4 0.00151 -0.00210 -0.00081
Au1 -0.00684 0.01237 -0.00804
Au2 -0.03883 -0.07010 0.06019
Au3 -0.01380 0.01397 -0.01290
Au4 -0.00068 0.00093 0.00129

Au3 moved by 0.01500 -0.00001 0.00001
Mg1 -0.00033 0.00087 0.00055
Mg2 0.00016 -0.00082 0.00072
Mg3 -0.00106 -0.00083 -0.00046
Mg4 -0.00022 0.00286 -0.00076
Br1 0.00075 0.00066 -0.00189
Br2 0.00032 0.00011 -0.00091
Br3 0.00143 -0.00032 0.00108
Br4 0.01313 -0.01756 -0.01628
Br5 0.01279 -0.01227 -0.00969
Br6 0.00463 -0.00108 0.00192
Br7 -0.00088 -0.00053 -0.00017
Br8 -0.00026 0.00153 -0.00002
Br9 -0.00016 -0.00089 -0.00016
Br10 0.00046 -0.00003 -0.00007
Br11 -0.00052 0.00037 0.00013
Br12 0.00064 0.00010 0.00111
Br13 0.00047 -0.00051 -0.00007
Br14 0.00039 0.00048 -0.00146
Br15 -0.00015 -0.00026 0.00017
Br16 -0.00110 0.00073 0.00100
Rb1 0.00369 0.00472 -0.00300
Rb2 -0.00029 0.00042 -0.00012
Rb3 0.00093 -0.00006 -0.00045
Rb4 0.00018 0.00020 -0.00029
Au1 0.00107 0.00014 0.00048
Au2 0.00761 -0.01027 0.01055
Au3 -0.04064 0.02873 0.01552
Au4 -0.00304 0.00352 0.00255

Au3 moved by -0.01500 0.00001 -0.00001
Mg1 -0.00046 0.00155 0.00005
Mg2 -0.00045 -0.00046 -0.00092
Mg3 -0.00037 -0.00040 0.00000
Mg4 0.00154 -0.00044 0.00107
Br1 0.00049 -0.00053 -0.00125
Br2 0.00053 -0.00006 -0.00035
Br3 -0.00095 0.00066 0.00045
Br4 -0.01302 0.01802 0.01972
Br5 -0.01018 0.01164 0.01022
Br6 -0.00371 -0.00141 -0.00050
Br7 0.00014 0.00036 -0.00044
Br8 -0.00063 0.00106 0.00000
Br9 -0.00032 -0.00047 -0.00003
Br10 0.00050 -0.00031 0.00002
Br11 -0.00011 0.00048 0.00047
Br12 -0.00138 -0.00142 -0.00044
Br13 0.00051 -0.00042 -0.00039
Br14 0.00024 0.00064 -0.00048
Br15 0.00003 0.00036 0.00058
Br16 -0.00112 0.00076 0.00150
Rb1 -0.00401 -0.00384 0.00066
Rb2 -0.00014 0.00015 -0.00019
Rb3 0.00069 -0.00034 -0.00094
Rb4 -0.00016 -0.00103 -0.00041
Au1 0.00131 -0.00086 0.00123
Au2 -0.00926 0.01057 -0.01050
Au3 0.03889 -0.02973 -0.01736
Au4 0.00139 -0.00451 -0.00179

Au3 moved by -0.00011 0.01500 0.00001
Mg1 -0.00014 0.00143 0.00007
Mg2 -0.00035 -0.00109 -0.00010
Mg3 -0.00070 0.00001 0.00097
Mg4 0.00281 -0.00067 0.00339
Br1 0.00076 -0.00068 -0.00089
Br2 0.00059 -0.00002 -0.00048
Br3 0.00004 0.00026 0.00037
Br4 -0.01798 0.06621 0.06294
Br5 -0.01006 0.05283 0.04731
Br6 -0.00210 -0.00165 0.00086
Br7 0.00207 0.00342 -0.00196
Br8 -0.00047 0.00034 -0.00008
Br9 -0.00032 0.00019 -0.00004
Br10 0.00057 0.00002 -0.00006
Br11 0.00034 0.00013 -0.00103
Br12 -0.00086 -0.00147 -0.00012
Br13 0.00055 -0.00035 -0.00111
Br14 0.00032 0.00107 -0.00075
Br15 -0.00047 -0.00019 0.00037
Br16 -0.00099 0.00074 0.00106
Rb1 0.00479 0.00408 -0.00369
Rb2 -0.00033 -0.00086 -0.00009
Rb3 0.00090 0.00121 -0.00015
Rb4 0.00046 0.00069 -0.00020
Au1 0.00107 -0.00082 0.00153
Au2 -0.01129 0.01056 -0.01210
Au3 0.02825 -0.13397 -0.09634
Au4 0.00256 -0.00143 0.00029

Au3 moved by 0.00011 -0.01500 -0.00001
Mg1 -0.00066 0.00101 0.00052
Mg2 0.00008 -0.00020 -0.00009
Mg3 -0.00071 -0.00125 -0.00144
Mg4 -0.00153 0.00307 -0.00310
Br1 0.00049 0.00081 -0.00225
Br2 0.00026 0.00007 -0.00078
Br3 0.00045 0.00008 0.00120
Br4 0.01931 -0.06786 -0.06302
Br5 0.01200 -0.05123 -0.04351
Br6 0.00292 -0.00088 0.00052
Br7 -0.00285 -0.00370 0.00144
Br8 -0.00042 0.00226 0.00005
Br9 -0.00017 -0.00155 -0.00013
Br10 0.00039 -0.00036 0.00001
Br11 -0.00097 0.00072 0.00165
Br12 0.00011 0.00013 0.00078
Br13 0.00043 -0.00058 0.00066
Br14 0.00031 0.00006 -0.00121
Br15 0.00034 0.00029 0.00038
Br16 -0.00123 0.00075 0.00143
Rb1 -0.00502 -0.00322 0.00134
Rb2 -0.00012 0.00143 -0.00022
Rb3 0.00072 -0.00162 -0.00125
Rb4 -0.00045 -0.00150 -0.00050
Au1 0.00131 0.00010 0.00017
Au2 0.01004 -0.01024 0.01237
Au3 -0.03085 0.13294 0.09454
Au4 -0.00421 0.00047 0.00040

Au3 moved by -0.00043 -0.00407 0.01443
Mg1 0.00007 0.00145 0.00132
Mg2 -0.00008 -0.00084 0.00227
Mg3 -0.00071 -0.00059 0.00166
Mg4 0.00108 0.00130 0.00485
Br1 0.00016 0.00080 -0.00127
Br2 0.00022 0.00022 -0.00194
Br3 0.00098 0.00003 0.00010
Br4 -0.01164 0.03569 0.04880
Br5 -0.00478 0.03666 0.04379
Br6 0.00291 -0.00104 0.00103
Br7 -0.00263 -0.00339 0.00081
Br8 -0.00033 0.00126 0.00008
Br9 -0.00013 -0.00025 -0.00068
Br10 0.00048 -0.00029 -0.00062
Br11 -0.00035 0.00043 -0.00011
Br12 -0.00080 -0.00100 -0.00040
Br13 0.00048 -0.00047 -0.00124
Br14 0.00028 0.00086 -0.00169
Br15 0.00045 -0.00133 -0.00080
Br16 -0.00115 0.00081 -0.00001
Rb1 -0.00299 -0.00238 -0.00199
Rb2 -0.00030 0.00031 0.00103
Rb3 0.00069 -0.00012 0.00064
Rb4 0.00025 -0.00023 -0.00238
Au1 0.00108 0.00060 0.00071
Au2 0.01009 -0.01339 0.01210
Au3 0.00783 -0.05648 -0.10971
Au4 -0.00114 0.00139 0.00359

Au3 moved by 0.00043 0.00407 -0.01443
Mg1 -0.00087 0.00098 -0.00074
Mg2 -0.00020 -0.00045 -0.00246
Mg3 -0.00070 -0.00064 -0.00214
Mg4 0.00022 0.00108 -0.00455
Br1 0.00110 -0.00071 -0.00184
Br2 0.00063 -0.00017 0.00066
Br3 -0.00049 0.00031 0.00146
Br4 0.01252 -0.03714 -0.04658
Br5 0.00694 -0.03543 -0.04213
Br6 -0.00209 -0.00152 0.00033
Br7 0.00188 0.00316 -0.00143
Br8 -0.00055 0.00133 -0.00010
Br9 -0.00035 -0.00109 0.00047
Br10 0.00048 -0.00005 0.00057
Br11 -0.00028 0.00041 0.00071
Br12 0.00005 -0.00034 0.00106
Br13 0.00050 -0.00046 0.00079
Br14 0.00033 0.00027 -0.00031
Br15 -0.00058 0.00144 0.00157
Br16 -0.00107 0.00069 0.00250
Rb1 0.00265 0.00316 -0.00029
Rb2 -0.00015 0.00027 -0.00135
Rb3 0.00092 -0.00029 -0.00203
Rb4 -0.00022 -0.00056 0.00168
Au1 0.00130 -0.00132 0.00100
Au2 -0.01119 0.01335 -0.01187
Au3 -0.01027 0.05606 0.10787
Au4 -0.00052 -0.00232 -0.00288

Au4 moved by 0.01500 -0.00001 0.00001
Mg1 0.00010 0.00102 0.00060
Mg2 -0.00048 -0.00060 0.00015
Mg3 -0.00377 -0.00152 0.00327
Mg4 0.00087 0.00159 0.00097
Br1 0.00052 0.00081 -0.00283
Br2 0.00057 -0.00018 -0.00049
Br3 0.06949 0.01708 0.05839
Br4 0.00035 0.00008 0.00202
Br5 0.07324 -0.00513 0.04379
Br6 0.00002 -0.00131 0.00013
Br7 -0.00051 -0.00029 -0.00009
Br8 0.00010 0.00207 -0.00071
Br9 -0.00017 -0.00089 -0.00027
Br10 0.00030 0.00042 -0.00063
Br11 0.00004 0.00008 -0.00002
Br12 -0.00121 -0.00076 -0.00108
Br13 0.00086 -0.00020 -0.00022
Br14 0.00029 0.00055 -0.00130
Br15 0.00021 0.00013 0.00020
Br16 -0.00107 0.00057 0.00104
Rb1 -0.00068 0.00036 -0.00112
Rb2 0.00057 0.00028 -0.00058
Rb3 0.00539 -0.00572 -0.00350
Rb4 0.00015 -0.00058 -0.00061
Au1 0.00097 -0.00002 0.00093
Au2 -0.00130 0.00022 -0.00038
Au3 -0.00288 0.00272 -0.00022
Au4 -0.14196 -0.01077 -0.09748

Au4 moved by -0.01500 0.00001 -0.00001
Mg1 -0.00093 0.00140 0.00004
Mg2 0.00021 -0.00068 -0.00034
Mg3 0.00240 0.00029 -0.00379
Mg4 0.00038 0.00085 -0.00072
Br1 0.00073 -0.00067 -0.00032
Br2 0.00028 0.00023 -0.00076
Br3 -0.06653 -0.01573 -0.05324
Br4 0.00003 0.00036 0.00150
Br5 -0.07529 0.00462 -0.04702
Br6 0.00074 -0.00119 0.00127
Br7 -0.00024 0.00006 -0.00049
Br8 -0.00100 0.00052 0.00066
Br9 -0.00031 -0.00048 0.00009
Br10 0.00066 -0.00076 0.00058
Br11 -0.00068 0.00077 0.00065
Br12 0.00049 -0.00055 0.00177
Br13 0.00015 -0.00072 -0.00028
Br14 0.00035 0.00056 -0.00067
Br15 -0.00035 0.00000 0.00055
Br16 -0.00115 0.00092 0.00146
Rb1 0.00029 0.00038 -0.00120
Rb2 -0.00103 0.00029 0.00026
Rb3 -0.00391 0.00552 0.00219
Rb4 -0.00012 -0.00022 -0.00008
Au1 0.00140 -0.00070 0.00077
Au2 -0.00057 0.00054 -0.00001
Au3 0.00155 -0.00402 -0.00133
Au4 0.14242 0.00841 0.09844

Au4 moved by -0.00011 0.01500 0.00001
Mg1 -0.00019 0.00127 0.00046
Mg2 -0.00020 -0.00089 -0.00032
Mg3 -0.00186 -0.00025 0.00135
Mg4 0.00057 0.00130 0.00019
Br1 0.00062 0.00014 -0.00195
Br2 0.00057 -0.00040 -0.00043
Br3 0.01325 0.00984 0.01146
Br4 -0.00054 0.00034 0.00112
Br5 -0.00014 0.00901 0.00331
Br6 -0.00147 -0.00068 0.00146
Br7 -0.00025 -0.00041 -0.00013
Br8 0.00073 0.00192 -0.00127
Br9 -0.00021 -0.00062 -0.00008
Br10 0.00053 0.00065 -0.00042
Br11 -0.00019 0.00012 0.00013
Br12 -0.00061 -0.00093 0.00012
Br13 0.00028 -0.00032 -0.00034
Br14 0.00031 0.00065 -0.00118
Br15 0.00000 0.00010 0.00035
Br16 -0.00113 0.00088 0.00140
Rb1 -0.00009 -0.00002 -0.00136
Rb2 -0.00030 -0.00001 -0.00091
Rb3 -0.00430 0.00510 0.00161
Rb4 -0.00005 0.00015 -0.00015
Au1 0.00045 0.00021 0.00134
Au2 0.00016 -0.00007 -0.00176
Au3 0.00338 -0.00158 0.00098
Au4 -0.00932 -0.02548 -0.01500

Au4 moved by 0.00011 -0.01500 -0.00001
Mg1 -0.00063 0.00116 0.00014
Mg2 -0.00008 -0.00040 0.00014
Mg3 0.00048 -0.00098 -0.00190
Mg4 0.00068 0.00114 0.00005
Br1 0.00063 0.00000 -0.00119
Br2 0.00027 0.00045 -0.00083
Br3 -0.01291 -0.00959 -0.00985
Br4 0.00091 0.00011 0.00244
Br5 0.00259 -0.00950 -0.00245
Br6 0.00235 -0.00185 -0.00006
Br7 -0.00050 0.00017 -0.00046
Br8 -0.00159 0.00067 0.00121
Br9 -0.00027 -0.00075 -0.00010
Br10 0.00043 -0.00099 0.00036
Br11 -0.00045 0.00074 0.00051
Br12 -0.00011 -0.00038 0.00059
Br13 0.00071 -0.00061 -0.00014
Br14 0.00032 0.00047 -0.00079
Br15 -0.00013 0.00003 0.00042
Br16 -0.00108 0.00062 0.00109
Rb1 -0.00030 0.00076 -0.00093
Rb2 -0.00014 0.00059 0.00060
Rb3 0.00573 -0.00539 -0.00291
Rb4 0.00008 -0.00095 -0.00054
Au1 0.00192 -0.00093 0.00037
Au2 -0.00203 0.00093 0.00144
Au3 -0.00469 0.00032 -0.00259
Au4 0.00778 0.02417 0.01536

Au4 moved by -0.00043 -0.00407 0.01443
Mg1 -0.00085 0.00071 0.00276
Mg2 -0.00023 -0.00067 0.00013
Mg3 0.00019 -0.00001 0.00413
Mg4 0.00051 0.00148 0.00130
Br1 0.00085 0.00009 -0.00228
Br2 0.00029 0.00033 0.00040
Br3 0.04427 0.01004 0.05322
Br4 -0.00020 0.00063 0.00102
Br5 0.04635 -0.00201 0.03996
Br6 -0.00179 -0.00249 0.00107
Br7 -0.00034 -0.00027 0.00016
Br8 -0.00101 0.00173 0.00116
Br9 -0.00023 -0.00047 -0.00043
Br10 0.00039 0.00023 -0.00054
Br11 -0.00004 -0.00044 -0.00031
Br12 -0.00036 -0.00094 -0.00033
Br13 -0.00093 -0.00077 0.00075
Br14 0.00029 0.00060 -0.00173
Br15 -0.00022 0.00002 -0.00081
Br16 -0.00098 0.00044 0.00113
Rb1 -0.00033 -0.00005 0.00068
Rb2 -0.00019 -0.00090 -0.00186
Rb3 0.00096 0.00152 -0.00311
Rb4 -0.00001 -0.00012 0.00064
Au1 0.00158 -0.00100 -0.00044
Au2 -0.00001 0.00193 -0.00028
Au3 0.00036 -0.00053 0.00200
Au4 -0.08833 -0.00905 -0.09838

Au4 moved by 0.00043 0.00407 -0.01443
Mg1 0.00001 0.00171 -0.00211
Mg2 -0.00004 -0.00061 -0.00031
Mg3 -0.00151 -0.00120 -0.00462
Mg4 0.00074 0.00095 -0.00105
Br1 0.00041 0.00006 -0.00087
Br2 0.00056 -0.00028 -0.00165
Br3 -0.04135 -0.00882 -0.04995
Br4 0.00059 -0.00018 0.00252
Br5 -0.04626 0.00118 -0.04024
Br6 0.00264 -0.00003 0.00038
Br7 -0.00040 0.00004 -0.00074
Br8 0.00013 0.00079 -0.00116
Br9 -0.00026 -0.00089 0.00025
Br10 0.00056 -0.00057 0.00048
Br11 -0.00061 0.00128 0.00094
Br12 -0.00035 -0.00037 0.00104
Br13 0.00184 -0.00019 -0.00114
Br14 0.00034 0.00052 -0.00024
Br15 0.00008 0.00010 0.00156
Br16 -0.00124 0.00106 0.00136
Rb1 -0.00006 0.00079 -0.00300
Rb2 -0.00028 0.00146 0.00153
Rb3 0.00066 -0.00192 0.00171
Rb4 0.00005 -0.00067 -0.00132
Au1 0.00079 0.00029 0.00214
Au2 -0.00185 -0.00114 -0.00010
Au3 -0.00176 -0.00076 -0.00357
Au4 0.08657 0.00742 0.09813
```

### The modes' shifts

Each relaxed mode's eigenvector was applied to the two cells' dynamical matrices, which gives its frequency in each to first order and keeps the modes paired. The bulk modulus from the two cells is 0.4818/0.02400 = 20.1 GPa. For the highest mode the slope is (288.24 − 285.26)/0.4818 = 6.19 cm⁻¹ per GPa, and its Grüneisen parameter, the modulus times the slope over the frequency, is 20.1 × 6.19/286.8 = 0.43. An error bar is half the difference between the slopes from squeezing and from stretching, so it holds both the noise and the curvature.

| cm⁻¹ | Symmetry | Squeezed | Stretched | Slope (cm⁻¹ per GPa) | Grüneisen parameter | Kinetic energy and motion |
| --- | --- | --- | --- | --- | --- | --- |
| 23.91 | A | 24.69 | 23.24 | 3.01 ± 0.13 | 2.53 | Br 64%, Au 27% |
| 26.79 | A | 27.52 | 26.17 | 2.80 ± 0.12 | 2.10 | Br 48%, Au 41% |
| 29.74 | A | 30.23 | 29.31 | 1.90 ± 0.04 | 1.28 | Au 58%, Br 33% |
| 30.11 | A | 30.61 | 29.64 | 2.02 ± 0.01 | 1.34 | Br 47%, Au 38% |
| 33.98 | A | 34.66 | 33.35 | 2.72 ± 0.03 | 1.60 | Au 57%, Br 32% |
| 35.50 | A | 36.00 | 35.04 | 2.01 ± 0.02 | 1.14 | Au 53%, Br 25%, Rb 22% |
| 37.54 | A | 38.14 | 37.00 | 2.35 ± 0.05 | 1.26 | Br 47%, Au 29%, Rb 24% |
| 39.52 | A | 40.40 | 38.71 | 3.52 ± 0.02 | 1.79 | Au 49%, Br 33%, Rb 16% |
| 40.73 | A | 41.54 | 39.98 | 3.23 ± 0.03 | 1.59 | Rb 53%, Br 30%, Au 17% |
| 41.82 | A | 42.71 | 40.98 | 3.59 ± 0.01 | 1.73 | Br 53%, Rb 31% |
| 44.11 | A | 44.89 | 43.37 | 3.16 ± 0.02 | 1.44 | Au 48%, Br 28%, Rb 23% |
| 47.13 | A | 47.88 | 46.42 | 3.03 ± 0.01 | 1.29 | Br 61%, Rb 24% |
| 48.66 | A | 49.52 | 47.85 | 3.46 ± 0.03 | 1.43 | Br 46%, Au 35%, Rb 17% |
| 49.94 | A | 50.79 | 49.14 | 3.43 ± 0.02 | 1.38 | Br 42%, Rb 33%, Au 24% |
| 50.53 | A | 51.39 | 49.72 | 3.48 ± 0.03 | 1.38 | Br 44%, Rb 36%, Au 17% |
| 53.45 | A | 54.54 | 52.44 | 4.35 ± 0.03 | 1.63 | Br 59%, Rb 24%, Au 16% |
| 54.54 | A | 55.42 | 53.71 | 3.57 ± 0.02 | 1.31 | Br 42%, Rb 36%, Au 20% |
| 56.11 | A | 57.26 | 55.02 | 4.64 ± 0.05 | 1.66 | Br 37%, Rb 30%, Au 30% |
| 57.13 | A | 58.09 | 56.23 | 3.85 ± 0.02 | 1.35 | Br 44%, Rb 35%, Au 18% |
| 57.70 | A | 59.22 | 56.24 | 6.19 ± 0.06 | 2.15 | Rb 49%, Br 35% |
| 58.95 | A | 60.05 | 57.94 | 4.37 ± 0.05 | 1.49 | Br 55%, Rb 22%, Au 21% |
| 61.76 | A | 62.95 | 60.63 | 4.82 ± 0.04 | 1.57 | Br 62%, Rb 19%, Au 17% |
| 62.32 | A | 63.60 | 61.09 | 5.22 ± 0.05 | 1.68 | Br 70%, Rb 22% |
| 64.21 | A | 65.37 | 63.10 | 4.72 ± 0.04 | 1.48 | Br 51%, Au 27%, Rb 21% |
| 65.40 | A | 66.53 | 64.31 | 4.62 ± 0.05 | 1.42 | Br 56%, Rb 24%, Au 18% |
| 66.55 | A | 68.03 | 65.13 | 6.03 ± 0.06 | 1.82 | Br 45%, Rb 38%, Au 16% |
| 68.57 | A | 69.58 | 67.60 | 4.10 ± 0.04 | 1.20 | Br 42%, Au 31%, Rb 27% |
| 70.21 | A | 71.29 | 69.18 | 4.36 ± 0.05 | 1.25 | Br 59%, Rb 23% |
| 71.81 | A | 73.40 | 70.27 | 6.50 ± 0.09 | 1.82 | Br 76%, Rb 19% |
| 73.02 | A | 74.40 | 71.68 | 5.64 ± 0.07 | 1.55 | Br 66%, Rb 30% |
| 75.78 | A | 77.16 | 74.44 | 5.63 ± 0.08 | 1.49 | Br 63%, Rb 31% |
| 76.91 | A | 78.24 | 75.64 | 5.38 ± 0.05 | 1.40 | Br 79% |
| 78.13 | A | 79.30 | 77.01 | 4.75 ± 0.06 | 1.22 | Br 69%, Rb 19% |
| 79.77 | A | 81.25 | 78.36 | 5.99 ± 0.06 | 1.51 | Br 66%, Rb 23% |
| 82.51 | A | 84.44 | 80.66 | 7.85 ± 0.08 | 1.91 | Br 68%, Rb 24% |
| 83.69 | A | 85.22 | 82.21 | 6.24 ± 0.11 | 1.50 | Br 72%, Rb 21% |
| 85.37 | A | 86.76 | 84.05 | 5.63 ± 0.05 | 1.32 | Br 73%, Mg 18% |
| 86.55 | A | 88.17 | 84.97 | 6.66 ± 0.12 | 1.54 | Br 68%, Rb 25% |
| 88.63 | A | 90.60 | 86.72 | 8.06 ± 0.13 | 1.83 | Br 67%, Rb 27% |
| 88.92 | A | 90.76 | 87.13 | 7.55 ± 0.16 | 1.70 | Br 61%, Rb 36% |
| 91.38 | A | 93.19 | 89.62 | 7.40 ± 0.14 | 1.63 | Br 73%, Rb 22% |
| 93.91 | A | 95.72 | 92.15 | 7.40 ± 0.14 | 1.58 | Br 52%, Rb 38% |
| 94.76 | A | 96.32 | 93.22 | 6.44 ± 0.15 | 1.36 | Br 61%, Au 18%, Rb 18% |
| 96.04 | A | 97.30 | 94.80 | 5.18 ± 0.12 | 1.08 | Br 58%, Au 30% |
| 96.39 | A | 98.00 | 94.81 | 6.63 ± 0.15 | 1.38 | Br 53%, Au 28%, Rb 16% |
| 100.59 | A | 102.09 | 99.13 | 6.15 ± 0.11 | 1.23 | Br 80% |
| 101.82 | A | 103.28 | 100.39 | 5.99 ± 0.12 | 1.18 | Br 72% |
| 103.10 | A | 104.59 | 101.65 | 6.11 ± 0.11 | 1.19 | Br 71% |
| 104.55 | A | 106.09 | 103.07 | 6.27 ± 0.10 | 1.20 | Br 83% |
| 104.85 | A | 106.86 | 102.91 | 8.18 ± 0.14 | 1.57 | Br 90% |
| 106.79 | A | 108.06 | 105.55 | 5.20 ± 0.12 | 0.98 | Br 80%, Mg 16% |
| 109.74 | A | 111.40 | 108.13 | 6.77 ± 0.12 | 1.24 | Br 81% |
| 113.34 | A | 115.08 | 111.63 | 7.16 ± 0.16 | 1.27 | Br 95% |
| 114.98 | A | 116.76 | 113.24 | 7.32 ± 0.15 | 1.28 | Br 95% |
| 118.59 | A | 119.77 | 117.43 | 4.84 ± 0.11 | 0.82 | Br 85% |
| 120.52 | A | 122.39 | 118.69 | 7.68 ± 0.18 | 1.28 | Br 85% |
| 124.85 | A | 125.83 | 123.89 | 4.03 ± 0.08 | 0.65 | Br 81% |
| 139.43 | A | 140.75 | 138.15 | 5.40 ± 0.10 | 0.78 | Br 89% |
| 140.42 | A | 141.93 | 138.94 | 6.20 ± 0.13 | 0.89 | Br 94% |
| 147.19 | A | 148.90 | 145.51 | 7.05 ± 0.17 | 0.96 | Br 96% |
| 154.07 | A | 156.40 | 151.80 | 9.56 ± 0.18 | 1.25 | Br 91%; stretches Mg–Br |
| 161.81 | A | 167.26 | 156.48 | 22.36 ± 0.46 | 2.77 | Mg 58%, Br 42%; stretches Mg–Br |
| 164.20 | A | 169.16 | 159.29 | 20.47 ± 0.54 | 2.50 | Br 55%, Mg 45%; stretches Mg–Br |
| 169.10 | A | 169.72 | 168.44 | 2.65 ± 0.15 | 0.31 | Br 91%; stretches Au–Br |
| 185.62 | A | 186.07 | 185.16 | 1.90 ± 0.08 | 0.21 | Br 99%; stretches Au–Br |
| 191.88 | A | 192.51 | 191.22 | 2.67 ± 0.17 | 0.28 | Br 98%; stretches Au–Br |
| 195.33 | A | 197.36 | 193.33 | 8.38 ± 0.22 | 0.86 | Br 64%, Mg 35%; stretches Mg–Br and Au–Br |
| 197.64 | A | 200.18 | 195.14 | 10.46 ± 0.27 | 1.06 | Br 59%, Mg 40%; stretches Mg–Br |
| 208.30 | A | 212.16 | 204.47 | 15.95 ± 0.42 | 1.54 | Mg 84%, Br 16%; stretches Mg–Br |
| 219.54 | A | 222.48 | 216.60 | 12.19 ± 0.40 | 1.12 | Mg 81%, Br 18%; stretches Mg–Br |
| 221.80 | A | 221.76 | 221.79 | -0.05 ± 0.11 | 0.00 | Br 61%, Au 36%; stretches Au–Br |
| 230.74 | A | 231.27 | 230.19 | 2.24 ± 0.13 | 0.19 | Br 59%, Au 40%; stretches Au–Br |
| 233.86 | A | 234.57 | 233.10 | 3.04 ± 0.20 | 0.26 | Br 62%, Au 36%; stretches Au–Br |
| 234.91 | A | 235.86 | 233.91 | 4.05 ± 0.25 | 0.35 | Br 56%, Au 37%; stretches Au–Br |
| 242.52 | A | 245.05 | 240.01 | 10.45 ± 0.32 | 0.86 | Mg 84%; stretches Mg–Br |
| 246.59 | A | 249.44 | 243.73 | 11.86 ± 0.38 | 0.97 | Mg 81%, Br 18%; stretches Mg–Br |
| 261.50 | A | 263.71 | 259.31 | 9.13 ± 0.27 | 0.70 | Mg 88%; stretches Mg–Br |
| 263.90 | A | 265.64 | 262.15 | 7.24 ± 0.24 | 0.55 | Mg 88%; stretches Mg–Br |
| 270.49 | A | 272.74 | 268.27 | 9.27 ± 0.27 | 0.69 | Mg 92%; stretches Mg–Br |
| 284.86 | A | 287.04 | 282.68 | 9.04 ± 0.28 | 0.64 | Mg 91%; stretches Mg–Br |
| 286.75 | A | 288.24 | 285.26 | 6.19 ± 0.20 | 0.43 | Mg 88%; stretches Mg–Br |

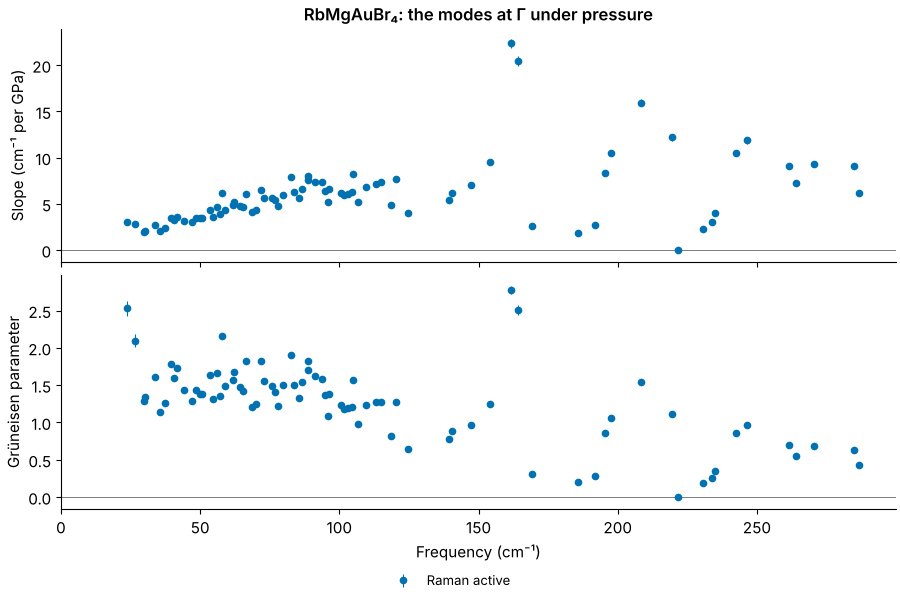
The slope with pressure (top) and the Grüneisen parameter (bottom) of each mode at Γ of polymorph S3 of RbMgAuBr4. An error bar is half the difference between the slopes from squeezing and from stretching.

The error bars are numerical, and rounded up. They leave out the functional's own error, which is usually the larger, and all effects of temperature.


```
Our DFT code, r²SCAN+rVV10, the forces in the squeezed cell: 28 atoms (P1 at rest), 4×3×2 k-points, 500 eV, 4 s (median of 169 runs) on one NVIDIA GB200 GPU
Our DFT code, r²SCAN+rVV10, the forces in the stretched cell: 28 atoms (P1 at rest), 4×3×2 k-points, 500 eV, 4 s (median of 169 runs) on one NVIDIA GB200 GPU
```

## Optical properties of RbMgAuBr4 in polymorph S3

It is one ordered structure, in space group P1.

#### Set-up

The cell has 28 atoms, and these vectors in Å, which fix the axes x, y and z and all fractional coordinates: a₁ = (6.7495, 0.0051, 0.0163); a₂ = (-0.0777, 9.8125, 0.0311); a₃ = (-0.4128, -3.6046, 12.6155). The ground state is that of r²SCAN+rVV10 in VASP, at 600 eV on a 3×2×2 mesh, with 232 valence electrons.

```
       N       E                     dE             d eps       ncg     rms          rms(c)
DAV:   1    -0.523358611923E+03   -0.52336E+03   -0.60464E+00  3435   0.181E+01    0.258E+01
DAV:   2    -0.523372087073E+03   -0.13475E-01   -0.88629E-01  3930   0.402E+00    0.207E+01
DAV:   3    -0.523376493794E+03   -0.44067E-02   -0.76260E-01  4230   0.521E+00    0.497E+01
DAV:   4    -0.523317540943E+03    0.58953E-01   -0.40549E-01  3885   0.302E+00    0.746E+00
DAV:   5    -0.523323150775E+03   -0.56098E-02   -0.10367E-01  4695   0.103E+00    0.105E+00
DAV:   6    -0.523323692344E+03   -0.54157E-03   -0.15024E-02  4530   0.383E-01    0.191E+00
DAV:   7    -0.523323257674E+03    0.43467E-03   -0.30764E-03  4665   0.299E-01    0.179E+00
DAV:   8    -0.523323130961E+03    0.12671E-03   -0.10084E-03  4650   0.132E-01    0.159E+00
DAV:   9    -0.523323027346E+03    0.10362E-03   -0.29358E-04  4050   0.960E-02    0.504E-01
DAV:  10    -0.523323027346E+03   -0.41109E-09   -0.14526E-04  3810   0.522E-02    0.409E-02
DAV:  11    -0.523323020240E+03    0.71067E-05   -0.10805E-05  2205   0.251E-02
   1 F= -.52332302E+03 E0= -.52332302E+03  d E =-.449488E-29
```

Its density was then held while many empty bands were found on other meshes. ε₂ is the sum of the squared dipoles of all the vertical transitions at each energy, integrated by tetrahedra, and ε₁ follows from it by the Kramers–Kronig relation. This treats electrons and holes as independent, so it has no excitons, no local fields and no transitions that need a phonon. These are the optical run's main settings.

```
ENCUT = 600
NBANDS = 353
ISMEAR = -5
SIGMA = 0.03
METAGGA = R2SCAN
LUSE_VDW = True
BPARAM = 11.95
CPARAM = 0.0093
ICHARG = 11
LOPTICS = True
OMEGAMAX = 120
NEDOS = 12001
CSHIFT = 1e-06
```

#### Convergence

On the 3×2×2 mesh VASP's real part begins with the static tensor:

```
  frequency dependent      REAL DIELECTRIC FUNCTION (independent particle, no local field effects) density-density
     E(ev)        X           Y           Z          XY          YZ          ZX
    0.000000    3.773825    3.757537    3.817611   -0.011422    0.099277    0.062116
```

On the 4×3×3 mesh VASP's real part begins with the static tensor:

```
  frequency dependent      REAL DIELECTRIC FUNCTION (independent particle, no local field effects) density-density
     E(ev)        X           Y           Z          XY          YZ          ZX
    0.000000    3.770106    3.753856    3.817474   -0.010815    0.099032    0.061537
```

| Mesh | Distinct points | Bands | Complete to (eV) | Least direct gap (eV) | ε₁(0) along x | Along y | Along z | Mean |
| --- | --- | --- | --- | --- | --- | --- | --- | --- |
| 3×2×2 | 8 | 360 | 23.97 | 2.655 | 3.774 | 3.757 | 3.818 | 3.783 |
| 4×3×3 | 19 | 360 | 23.86 | 2.655 | 3.770 | 3.754 | 3.817 | 3.780 |

A run is complete up to its top band's lowest level, measured from the valence top. VASP rounds the number of bands up to suit its processors, so two meshes can have unlike numbers. The finer mesh is the one used from here on. As a check, the static limit was also summed directly from the dipoles at the mesh's points, as ε = 1 + (8π e²/V) Σ w r²/ΔE, where r² is the squared dipole as a mean over x, y and z, with e² = 14.400 eV Å, V = 836.35 Å³ and w each point's weight with its spins. That gives 3.781, against 3.780 from VASP. Up to 21 eV, where both runs are complete, this sum is 3.710 on the coarser mesh and 3.707 on the finer. The table shows how this sum and the oscillator strengths build up with the transitions' energy.

| Up to (eV) | ε₁(0) so far | Electrons' worth of strength |
| --- | --- | --- |
| 3 | 1.010 | 0.05 |
| 4 | 1.080 | 0.59 |
| 5 | 1.326 | 3.76 |
| 6 | 1.640 | 9.62 |
| 7 | 1.998 | 18.83 |
| 8 | 2.331 | 30.21 |
| 9 | 2.638 | 43.63 |
| 10 | 2.890 | 57.42 |
| 12 | 3.246 | 83.11 |
| 14 | 3.416 | 100.25 |
| 16 | 3.516 | 113.92 |
| 18 | 3.604 | 129.38 |
| 20 | 3.683 | 146.36 |
| 22 | 3.726 | 157.79 |
| 24 | 3.752 | 166.11 |
| 26 | 3.768 | 172.25 |
| 28 | 3.775 | 175.19 |
| 30 | 3.777 | 176.41 |
| all | 3.781 | 182.03 |

A complete set of bands would give about the cell's 232 electrons, so 50 are missing, all in transitions above 23.86 eV. One electron's strength at the energy ΔE adds (4π e² ħ²/mV)/ΔE² = 1.65 eV²/ΔE² to the static permittivity. So the permittivity here is too low, by at most 50 × 1.65/23.86² = 0.14, and by less as far as those transitions lie higher.

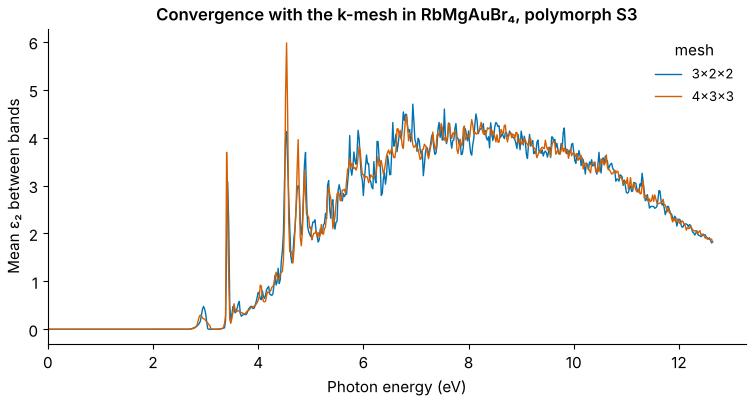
The mean ε₂ of transitions between bands on each k-mesh, as calculated, with no shift and no further smoothing.

#### The gap

The band edges were sought on the finer mesh and in a further run at the held density, at Γ and at the band edges' own points. These are VASP's levels in eV round the gap, where the edges and the least direct gap lie.

```
 k-point     2 :       0.5000    0.0000    0.0000
  band No.  band energies     occupation
    115       0.3040      2.00000
    116       0.9977      2.00000
    117       3.9780      0.00000
    118       4.3268      0.00000
 k-point     1 :       0.0000    0.0000    0.0000
  band No.  band energies     occupation
    115       0.2699      2.00000
    116       0.8051      2.00000
    117       3.4602      0.00000
    118       4.2126      0.00000
```

So r²SCAN+rVV10 has the valence top at (0.5, 0, 0) and the conduction bottom at Γ, and its gap is 3.4602 − 0.9977 = 2.462 eV. The least direct gap is 2.655 eV, at Γ.

A semilocal functional tends to make gaps too narrow, so the levels were calculated again in the hybrid HSE06. A gap needs fewer k-points than a spectrum does. It was run at 500 eV on a 3×2×2 mesh, with the band edges' own points added at no weight where the mesh lacks them. r²SCAN was run first with the same settings and no rVV10, to give the starting orbitals and a gap to compare with.

```
 k-point     9 :       0.5000    0.0000    0.0000
  band No.  band energies     occupation
    115       0.3157      2.00000
    116       1.0118      2.00000
    117       4.0130      0.00000
    118       4.3566      0.00000
 k-point     1 :       0.0000    0.0000    0.0000
  band No.  band energies     occupation
    115       0.2819      2.00000
    116       0.8209      2.00000
    117       3.5065      0.00000
    118       4.2470      0.00000
```

Its gap is 3.5065 − 1.0118 = 2.495 eV, and its least direct gap among these few points 2.686 eV. The hybrid then took these settings and cycles.

```
ENCUT = 500
NBANDS = 132
GGA = PE
LHFCALC = True
HFSCREEN = 0.20787
PRECFOCK = Fast
```

```
       N       E                     dE             d eps       ncg     rms          rms(c)
DAV:   1    -0.956141198839E+02   -0.95614E+02   -0.32356E+00  3540   0.195E+01    0.115E+01
DAV:   2    -0.956708946229E+02   -0.56775E-01   -0.38328E-01  4104   0.222E+00    0.106E+01
DAV:   3    -0.956701341126E+02    0.76051E-03   -0.34953E-02  4092   0.106E+00    0.857E+00
DAV:   4    -0.956672560410E+02    0.28781E-02   -0.15322E-02  3564   0.767E-01    0.633E+00
DAV:   5    -0.956669774224E+02    0.27862E-03   -0.80081E-03  2916   0.439E-01    0.490E+00
DAV:   6    -0.956670675429E+02   -0.90121E-04   -0.30346E-03  2268   0.259E-01    0.372E+00
DAV:   7    -0.956670740533E+02   -0.65104E-05   -0.74439E-04  1704   0.268E-01
   1 F= -.95667074E+02 E0= -.95667074E+02  d E =-.523659E-53
```

These are its levels at every point that was run.

```
 k-point     1 :       0.0000    0.0000    0.0000
  band No.  band energies     occupation
    115      -0.2272      2.00000
    116       0.3358      2.00000
    117       3.7791      0.00000
    118       4.5875      0.00000
 k-point     2 :       0.3333    0.0000    0.0000
  band No.  band energies     occupation
    115      -0.2253      2.00000
    116       0.5159      2.00000
    117       4.2442      0.00000
    118       4.7785      0.00000
 k-point     3 :       0.0000    0.5000    0.0000
  band No.  band energies     occupation
    115      -0.2936      2.00000
    116       0.3898      2.00000
    117       4.1818      0.00000
    118       4.6441      0.00000
 k-point     4 :       0.3333    0.5000    0.0000
  band No.  band energies     occupation
    115      -0.1944      2.00000
    116       0.4878      2.00000
    117       4.3557      0.00000
    118       4.7979      0.00000
 k-point     5 :       0.0000    0.0000    0.5000
  band No.  band energies     occupation
    115      -0.2277      2.00000
    116       0.3337      2.00000
    117       4.0018      0.00000
    118       4.5347      0.00000
 k-point     6 :       0.3333    0.0000    0.5000
  band No.  band energies     occupation
    115      -0.2538      2.00000
    116       0.4926      2.00000
    117       4.3023      0.00000
    118       4.7615      0.00000
 k-point     7 :       0.0000    0.5000    0.5000
  band No.  band energies     occupation
    115      -0.3195      2.00000
    116       0.3781      2.00000
    117       4.1360      0.00000
    118       4.5947      0.00000
 k-point     8 :       0.3333    0.5000    0.5000
  band No.  band energies     occupation
    115      -0.2036      2.00000
    116       0.4672      2.00000
    117       4.3661      0.00000
    118       4.7818      0.00000
 k-point     9 :       0.5000    0.0000    0.0000
  band No.  band energies     occupation
    115      -0.2019      2.00000
    116       0.5648      2.00000
    117       4.3855      0.00000
    118       4.7415      0.00000
```

The valence top lies at (0.5, 0, 0) and the conduction bottom at Γ, so the gap is 3.7791 − 0.5648 = 3.214 eV. Among these points the least direct gap is 3.443 eV, at Γ. At the same settings the hybrid thus changes the gap by +0.720 eV. Those settings, with no rVV10, a lower cutoff and fewer points, take the gap from r²SCAN+rVV10's 2.462 to 2.495 eV, which no error bar here covers. Against the gap of the spectrum's own bands, HSE06's lies 3.2143 − 2.4625 = 0.7518 eV higher. Moving all their empty levels up by that puts their least direct gap at 2.655 + 0.752 = 3.41 eV.

For an error bar both were run again on a 2×2×1 mesh. First r²SCAN, then HSE06:

```
 k-point     2 :       0.5000    0.0000    0.0000
  band No.  band energies     occupation
    115       0.3183      2.00000
    116       1.0146      2.00000
    117       4.0141      0.00000
    118       4.3580      0.00000
 k-point     1 :       0.0000    0.0000    0.0000
  band No.  band energies     occupation
    115       0.2831      2.00000
    116       0.8240      2.00000
    117       3.5079      0.00000
    118       4.2483      0.00000
```

```
 k-point     2 :       0.5000    0.0000    0.0000
  band No.  band energies     occupation
    115      -0.2016      2.00000
    116       0.5646      2.00000
    117       4.3872      0.00000
    118       4.7435      0.00000
 k-point     1 :       0.0000    0.0000    0.0000
  band No.  band energies     occupation
    115      -0.2270      2.00000
    116       0.3356      2.00000
    117       3.7813      0.00000
    118       4.5893      0.00000
```

Here the gaps are 3.5079 − 1.0146 = 2.493 eV and 3.7813 − 0.5646 = 3.217 eV, so the hybrid's change is +0.723 eV. HSE06's gaps on the two meshes differ by |3.2143 − 3.2167| = 0.0024 eV.

Heavy atoms' orbitals make up part of the band edges, so r²SCAN was also run with spinors and spin–orbit coupling, self-consistently on a 2×2×1 mesh with the band edges' own points added. These are the edges without the coupling, and then with it, where each level holds one electron.

```
 k-point     2 :       0.5000    0.0000    0.0000
  band No.  band energies     occupation
    115       0.0784      2.00000
    116       0.7745      2.00000
    117       3.7740      0.00000
    118       4.1183      0.00000
 k-point     1 :       0.0000    0.0000    0.0000
  band No.  band energies     occupation
    115       0.0431      2.00000
    116       0.5838      2.00000
    117       3.2680      0.00000
    118       4.0082      0.00000
```

```
 k-point     2 :       0.5000    0.0000    0.0000
  band No.  band energies     occupation
    229       0.2139      1.00000
    230       0.2139      1.00000
    231       0.8588      1.00000
    232       0.8588      1.00000
    233       3.7714      0.00000
    234       3.7714      0.00000
    235       4.1144      0.00000
    236       4.1144      0.00000
 k-point     1 :       0.0000    0.0000    0.0000
  band No.  band energies     occupation
    229       0.1749      1.00000
    230       0.1749      1.00000
    231       0.6837      1.00000
    232       0.6837      1.00000
    233       3.2743      0.00000
    234       3.2743      0.00000
    235       4.0027      0.00000
    236       4.0027      0.00000
```

The gap goes from 3.2680 − 0.7745 = 2.494 eV to 3.2743 − 0.8588 = 2.416 eV, a change of -0.078 eV. Added to HSE06's gap, that gives 3.14 eV. The spectrum below leaves the coupling out.

#### Which transitions are allowed

A transition's oscillator strength along an axis is f = ΔE |r|² / (ħ²/2m), with r the dipole between its two states, read from VASP's file WAVEDER. It is added up over degenerate levels, for one spin. ħ²/2m is 3.810 eV Å². Here and below, physical constants are CODATA's. V1 is the highest filled band and C1 the lowest empty one. Here a transition counts as allowed if f reaches 0.05 along some axis, as forbidden if it stays under 0.001, and as weak in between. These are the lowest at the points of the further run, among those from at most the 11 highest filled bands to at most the 7 lowest empty ones, with r²SCAN+rVV10's own energies.

At Γ:

| ΔE (eV) | From | To | r² along x, y, z (Å²) | f along x | f along y | f along z | Kind |
| --- | --- | --- | --- | --- | --- | --- | --- |
| 2.655 | V1 (Au d 71% and Br p 20%) | C1 (Br p 28%, Au d 28%, Au s 18% and Br s 16%) | 0.0103, 0.0104, 0.0001 | 0.0072 | 0.0073 | 0.0000 | weak |
| 3.190 | V2 (Br p 53% and Au d 42%) | C1 (Br p 28%, Au d 28%, Au s 18% and Br s 16%) | 0.1174, 0.0014, 0.0239 | 0.0983 | 0.0012 | 0.0200 | allowed |
| 3.354 | V3 (Br p 76% and Au d 22%) | C1 (Br p 28%, Au d 28%, Au s 18% and Br s 16%) | 0.0107, 0.0082, 0.0001 | 0.0094 | 0.0072 | 0.0001 | weak |
| 3.408 | V1 (Au d 71% and Br p 20%) | C2 (Br p 36%, Au s 21% and Au d 20%) | 0.1172, 0.2305, 0.2645 | 0.1049 | 0.2061 | 0.2366 | allowed |
| 3.466 | V4 (Br p 77% and Au d 21%) | C1 (Br p 28%, Au d 28%, Au s 18% and Br s 16%) | 0.1072, 0.0058, 0.0008 | 0.0976 | 0.0053 | 0.0008 | allowed |
| 3.488 | V5 (Br p 75% and Au d 21%) | C1 (Br p 28%, Au d 28%, Au s 18% and Br s 16%) | 0.0380, 0.2323, 0.0003 | 0.0347 | 0.2127 | 0.0003 | allowed |
| 3.518 | V6 (Br p 56% and Au d 40%) | C1 (Br p 28%, Au d 28%, Au s 18% and Br s 16%) | 0.1144, 0.0146, 0.0213 | 0.1056 | 0.0135 | 0.0197 | allowed |
| 3.563 | V7 (Br p 71% and Au d 28%) | C1 (Br p 28%, Au d 28%, Au s 18% and Br s 16%) | 0.0166, 0.0039, 0.0011 | 0.0155 | 0.0036 | 0.0010 | weak |
| 3.618 | V8 (Br p 73% and Au d 23%) | C1 (Br p 28%, Au d 28%, Au s 18% and Br s 16%) | 0.0092, 0.1264, 0.0073 | 0.0087 | 0.1200 | 0.0070 | allowed |
| 3.656 | V9 (Br p 65% and Au d 33%) | C1 (Br p 28%, Au d 28%, Au s 18% and Br s 16%) | 0.0046, 0.0574, 0.0250 | 0.0045 | 0.0551 | 0.0240 | allowed |
| 3.733 | V10 (Br p 62% and Au d 35%) | C1 (Br p 28%, Au d 28%, Au s 18% and Br s 16%) | 0.0001, 0.0285, 0.0801 | 0.0001 | 0.0279 | 0.0785 | allowed |
| 3.774 | V11 (Br p 68% and Au d 29%) | C1 (Br p 28%, Au d 28%, Au s 18% and Br s 16%) | 0.0612, 0.0582, 0.1492 | 0.0606 | 0.0576 | 0.1478 | allowed |

At (0.5, 0, 0):

| ΔE (eV) | From | To | r² along x, y, z (Å²) | f along x | f along y | f along z | Kind |
| --- | --- | --- | --- | --- | --- | --- | --- |
| 2.980 | V1 (Au d 66% and Br p 24%) | C1 (Br p 32%, Au s 28% and Au d 18%) | 0.0081, 0.1866, 0.0758 | 0.0063 | 0.1460 | 0.0593 | allowed |
| 3.329 | V1 (Au d 66% and Br p 24%) | C2 (Br p 35%, Au s 28% and Au d 17%) | 0.0134, 0.0583, 0.1616 | 0.0117 | 0.0510 | 0.1412 | allowed |
| 3.462 | V1 (Au d 66% and Br p 24%) | C3 (Br p 43%, Au d 23% and Au s 20%) | 0.0016, 0.0194, 0.0551 | 0.0015 | 0.0176 | 0.0500 | allowed |
| 3.609 | V1 (Au d 66% and Br p 24%) | C4 (Br p 33%, Au s 24% and Au d 17%) | 0.0649, 0.0891, 0.0084 | 0.0615 | 0.0844 | 0.0079 | allowed |
| 3.674 | V2 (Br p 54% and Au d 42%) | C1 (Br p 32%, Au s 28% and Au d 18%) | 0.0022, 0.0167, 0.0006 | 0.0021 | 0.0161 | 0.0005 | weak |
| 3.745 | V3 (Br p 59% and Au d 39%) | C1 (Br p 32%, Au s 28% and Au d 18%) | 0.0092, 0.0036, 0.0016 | 0.0091 | 0.0036 | 0.0015 | weak |
| 3.930 | V4 (Br p 85% and Au d 13%) | C1 (Br p 32%, Au s 28% and Au d 18%) | 0.0003, 0.0056, 0.0035 | 0.0003 | 0.0057 | 0.0036 | weak |
| 3.940 | V5 (Br p 68% and Au d 30%) | C1 (Br p 32%, Au s 28% and Au d 18%) | 0.0305, 0.0001, 0.0022 | 0.0315 | 0.0001 | 0.0023 | weak |
| 4.023 | V2 (Br p 54% and Au d 42%) | C2 (Br p 35%, Au s 28% and Au d 17%) | 0.0517, 0.0195, 0.0015 | 0.0546 | 0.0205 | 0.0016 | allowed |
| 4.036 | V6 (Br p 65% and Au d 30%) | C1 (Br p 32%, Au s 28% and Au d 18%) | 0.0452, 0.0000, 0.0219 | 0.0479 | 0.0000 | 0.0232 | weak |
| 4.064 | V7 (Br p 60% and Au d 35%) | C1 (Br p 32%, Au s 28% and Au d 18%) | 0.0194, 0.0011, 0.0338 | 0.0207 | 0.0012 | 0.0360 | weak |
| 4.089 | V8 (Br p 62% and Au d 35%) | C1 (Br p 32%, Au s 28% and Au d 18%) | 0.0003, 0.0508, 0.0006 | 0.0003 | 0.0545 | 0.0006 | allowed |

The lowest transition, at Γ, goes from Au d 71% and Br p 20% to Br p 28%, Au d 28%, Au s 18% and Br s 16%. It is weak, with f = 0.007 along y. The lowest allowed one at the points listed lies 0.325 eV higher, at (0.5, 0, 0).

#### The spectrum

These are rows of VASP's imaginary part, every 0.1 eV and then every 0.5, on the 4×3×3 mesh, from just under the gap, before any shift.

```
  frequency dependent IMAGINARY DIELECTRIC FUNCTION (independent particle, no local field effects) density-density
     E(ev)      X         Y         Z        XY        YZ        ZX
    2.400000    0.000000    0.000000    0.000000    0.000000    0.000000    0.000000
    2.500000    0.000000    0.000000    0.000000    0.000000    0.000000    0.000000
    2.600000    0.000000    0.000000    0.000000    0.000000    0.000000    0.000000
    2.700000    0.003173    0.003581    0.001123    0.000270   -0.001633   -0.000896
    2.800000    0.039243    0.044522    0.013904    0.003090   -0.020652   -0.009217
    2.900000    0.297410    0.437276    0.121376   -0.010181   -0.206475   -0.021442
    3.000000    0.103577    0.335210    0.116774    0.013826   -0.183695   -0.025220
    3.100000    0.014278    0.024073    0.013894    0.006437   -0.016044   -0.006637
    3.200000    0.000155    0.000038    0.000033    0.000029    0.000006   -0.000057
    3.300000    0.019802    0.004803    0.004178    0.003645    0.000814   -0.007289
    3.400000    3.897560    4.648234    7.543513   -3.730230   -5.680322    4.743160
    3.500000    0.367604    0.148955    0.194341    0.060084   -0.028469   -0.120978
    3.600000    0.364850    0.362496    0.404611   -0.035002   -0.165773    0.071615
    3.700000    0.390705    0.460527    0.176377   -0.056716   -0.040464    0.050090
    3.800000    0.504192    0.443427    0.208985   -0.064297   -0.010687    0.067885
    3.900000    0.540684    0.483540    0.407531   -0.143448   -0.026614    0.141028
    4.000000    0.652812    0.604899    0.544867   -0.164718   -0.034715    0.178117
    4.100000    0.634873    0.528852    0.571566   -0.139917    0.011415    0.203063
    4.200000    0.742881    0.870860    0.675149    0.213480    0.178842    0.070782
    4.300000    0.976224    0.927515    0.919478    0.405928    0.278426    0.112071
    4.400000    1.029347    0.807321    1.270258    0.280583    0.320890    0.064140
    4.500000    1.809647    2.589341    1.764017   -0.488578   -0.415775    0.332788
    4.600000    1.589693    1.761681    1.526297    0.147006    0.238530    0.071536
    4.700000    2.012383    2.315499    2.022042   -0.335764   -0.292709    0.305262
    4.800000    1.886282    1.657820    1.867650   -0.182755    0.295971    0.275131
    4.900000    2.945425    2.250637    3.141511   -0.816780   -0.336722    1.201957
    5.000000    2.001134    1.878916    2.771788   -0.139213    0.739514    0.240442
    5.100000    2.261634    1.679011    2.350492    0.075579    0.597310    0.715692
    5.200000    2.360301    1.816420    2.635142   -0.051055    0.654417   -0.213293
    5.300000    2.052173    2.270193    2.850747    0.308200    0.661969   -0.327133
    5.400000    2.112708    2.165318    3.341828   -0.020148    0.688083   -0.447537
    5.500000    2.688756    2.575173    3.237536    0.398067    0.562916   -0.003139
    5.600000    3.396736    2.537455    2.886115    0.988138    0.560439    0.114883
    5.700000    3.513213    3.164136    3.300191    1.096900    0.794028   -0.087843
    5.800000    3.406557    3.472432    3.554094    0.817375    0.914372    0.076220
    5.900000    3.473223    3.206712    4.100230    0.682586    0.877882   -0.772280
    6.000000    2.995844    2.567724    4.155604    0.276446    0.825176   -0.550358
    6.100000    2.942894    2.494492    3.635790    0.191577    0.699656   -0.340001
    6.200000    2.885764    3.016205    3.722991    0.245248    0.793181   -0.501335
    6.300000    2.932701    3.198140    3.894361    0.096383    1.126282   -0.248242
    6.400000    2.733106    3.461221    3.786574   -0.040447    1.095922   -0.125622
    6.500000    3.358085    3.754342    3.858978    0.057166    1.139251   -0.062480
    6.600000    3.393175    3.399860    4.040412    0.174514    1.322069   -0.266100
    6.700000    3.808456    4.240798    4.738133    0.498110    1.720813    0.043268
    6.800000    3.909529    4.280588    4.922025    0.222407    1.828288    0.266128
    6.900000    3.704275    3.849290    4.566176    0.370353    0.999456   -0.045137
    7.000000    3.753475    4.051774    3.976106    0.354064    0.510286    0.037383
    7.100000    3.297172    3.752634    3.551657    0.050902    0.492197    0.053338
    7.200000    3.999797    3.874434    3.462399   -0.015883    0.330629    0.268722
    7.300000    4.123745    4.182401    3.397854   -0.094664    0.376385    0.235334
    7.400000    4.308135    3.807805    4.067168   -0.094862    0.155200    0.283934
    7.500000    4.638506    3.874213    4.046187   -0.231891    0.176198    0.121218
    7.600000    4.321957    3.845446    3.603904   -0.387256    0.306559   -0.066860
    7.700000    4.398489    4.245244    3.683711   -0.274372    0.121859   -0.023503
    7.800000    4.068669    3.699000    3.147120   -0.012177   -0.060858   -0.033071
    7.900000    4.915443    4.343386    3.353296    0.056033    0.006347    0.144601
    8.000000    4.679549    4.124953    3.428152   -0.051560   -0.045164   -0.085572
    8.100000    4.525848    4.380041    3.263418   -0.230851    0.051490   -0.128102
    8.200000    4.472872    4.476211    3.333770   -0.042139   -0.087614   -0.104019
    8.300000    4.667733    4.389211    3.513643    0.039801   -0.141169   -0.068101
    8.400000    4.737444    4.393048    3.490298   -0.035928   -0.323707   -0.242293
    8.500000    4.286550    4.278232    3.691085    0.253975   -0.079411   -0.028175
    8.600000    4.350896    4.130584    3.677417   -0.151438   -0.354871   -0.192054
    8.700000    4.429854    4.308294    4.087892   -0.037205   -0.326581   -0.059097
    8.800000    4.135105    4.288128    4.035760   -0.344987   -0.191830    0.226923
    8.900000    4.237632    4.027287    3.875596   -0.072592   -0.093394    0.203217
    9.000000    3.905450    3.797802    3.728309    0.044739   -0.130395    0.135259
    9.100000    3.746140    3.875648    3.927723   -0.059614   -0.183055    0.141929
    9.200000    3.801666    3.739793    3.978782   -0.158567   -0.076736    0.002121
    9.300000    3.643513    3.515034    3.527278   -0.012865   -0.027893    0.195820
    9.400000    4.054357    3.629974    3.672239   -0.025417    0.037844    0.085645
    9.500000    3.677442    3.776197    3.852035   -0.228914   -0.040749    0.041149
    9.600000    3.846064    4.193308    3.842574   -0.236761    0.070476    0.144410
    9.700000    3.582290    4.112567    3.881186    0.047988   -0.072203    0.054358
    9.800000    3.687016    3.525143    3.739759   -0.089771   -0.107514    0.052691
    9.900000    3.428113    3.431744    3.720517    0.012619   -0.066072   -0.074247
   10.000000    3.776831    3.223730    3.926585   -0.010261   -0.041136    0.122722
   10.100000    3.671990    3.423935    3.722272    0.094310   -0.121870   -0.012937
   10.200000    3.443759    3.309950    3.644461    0.132398   -0.114470   -0.003873
   10.300000    3.288343    3.135469    3.592342    0.046870   -0.030693    0.084807
   10.400000    3.544009    3.337669    3.740078   -0.019494   -0.114721   -0.111098
   10.500000    3.425653    3.145368    3.725540    0.008916   -0.102541   -0.059301
   10.600000    3.410014    3.162468    3.893495    0.040420   -0.037998   -0.152810
   10.700000    3.075104    3.096934    3.616850    0.017906    0.003122    0.042682
   10.800000    3.086766    2.980338    3.648672    0.017394   -0.129637   -0.132417
   10.900000    3.110806    3.032705    3.532027    0.059221   -0.113710   -0.143904
   11.000000    2.883858    2.793229    3.327681   -0.036042   -0.025411   -0.217682
   11.100000    2.837674    2.713589    3.339261   -0.002416   -0.048782   -0.331281
   11.200000    2.713700    2.676731    3.236429    0.033147   -0.026543   -0.100104
   11.300000    2.902917    2.849578    3.149870    0.233843   -0.208021   -0.207977
   11.400000    2.577020    2.674404    2.944469   -0.001096   -0.190946   -0.081052
   11.500000    2.756929    2.773912    3.064342    0.036316   -0.068189    0.017381
   11.600000    2.524207    2.521840    2.686697    0.028909   -0.094936    0.040369
   11.700000    2.636857    2.773945    2.759371   -0.006242   -0.102588   -0.095118
   11.800000    2.458849    2.498937    2.657663   -0.034437   -0.013235   -0.060118
   11.900000    2.318550    2.362067    2.373061   -0.077463   -0.002489   -0.085058
   12.000000    2.134798    2.316062    2.277645   -0.064215   -0.025682   -0.009563
   12.100000    2.074163    2.204228    2.170281   -0.002078   -0.094408   -0.061544
   12.200000    2.001363    2.250734    2.019649   -0.065678   -0.094486   -0.015620
   12.300000    1.999612    2.131425    1.990519    0.025246   -0.115371    0.074554
   12.400000    2.043796    2.117070    2.050547    0.048314   -0.151286    0.044159
   12.500000    1.853248    1.943197    1.851199   -0.022650   -0.085948    0.023323
   12.600000    1.805928    1.961669    1.859905    0.078459   -0.110147   -0.018740
   13.000000    1.645441    1.749127    1.630257    0.056084   -0.083846   -0.004529
   13.500000    1.545717    1.527249    1.532402    0.069490   -0.092279   -0.016441
   14.000000    1.290978    1.337097    1.208966   -0.025032   -0.020932   -0.003664
   14.500000    1.265199    1.272883    1.209192    0.060989    0.006469   -0.031232
   15.000000    1.196107    1.244744    1.107829    0.038221    0.017250   -0.003004
   15.500000    1.124152    1.186776    1.022182    0.029627    0.008818   -0.011611
   16.000000    1.172336    1.287120    1.112569   -0.026032    0.069982   -0.026727
   16.500000    1.159365    1.096978    1.029277   -0.072892   -0.003512   -0.022941
   17.000000    1.263787    1.264258    1.177609    0.011512   -0.074503    0.009436
   17.500000    1.170355    1.077517    1.246978   -0.031507   -0.041511    0.026469
   18.000000    1.257242    1.109193    1.267714   -0.009503   -0.017696   -0.000170
   18.500000    1.304506    1.219914    1.298518   -0.033739    0.017869   -0.001792
   19.000000    1.234488    1.234318    1.246348   -0.027179   -0.009195   -0.011973
   19.500000    1.094516    1.006861    0.984038   -0.015417   -0.037047   -0.002462
   20.000000    0.875005    0.869099    0.901291   -0.000786   -0.052214    0.050178
   20.500000    0.767357    0.849278    0.811113   -0.008552   -0.018658    0.037253
   21.000000    0.651694    0.647328    0.649901   -0.004415   -0.035451   -0.016869
   21.500000    0.647409    0.672081    0.639048    0.004262   -0.010395   -0.015275
   22.000000    0.549976    0.562854    0.512120   -0.001087   -0.006076   -0.010670
   22.500000    0.508695    0.545892    0.524122   -0.017588   -0.006729   -0.039698
   23.000000    0.460051    0.453629    0.432973   -0.008218   -0.028827   -0.003870
   23.500000    0.415647    0.438192    0.411611    0.006345   -0.025614   -0.001634
```

Every transition under 30 eV was moved up by the 0.752 eV that brings the gap to HSE06's, with its dipole kept, and ε₁ was found again. That takes the mean static permittivity from 3.78 to 3.54, with principal values from 3.43 to 3.65.

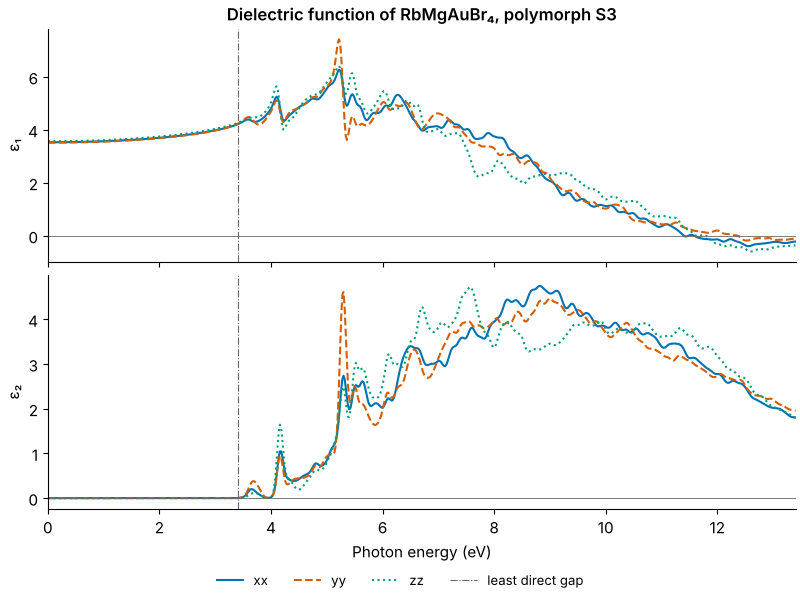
The real (top) and imaginary (bottom) diagonal parts of the dielectric tensor from independent transitions in r²SCAN+rVV10, moved up by 0.75 eV to HSE06's gap, smoothed by 0.05 eV.

The table gives the tensor that results, in the axes above, each value as a mean over 0.02 eV. The complex index is n + ik = √ε, the absorption coefficient is α = 4πk/λ, and the reflectance face on is |(√ε − 1)/(√ε + 1)|². In the table n, k and α are those of the mean of the tensor's diagonal, and R is the mean over its three principal polarisations.

| Energy (eV) | ε₁ xx | ε₁ yy | ε₁ zz | ε₁ xy | ε₁ xz | ε₁ yz | ε₂ xx | ε₂ yy | ε₂ zz | ε₂ xy | ε₂ xz | ε₂ yz | n | k | α (1/µm) | R (%) |
| --- | --- | --- | --- | --- | --- | --- | --- | --- | --- | --- | --- | --- | --- | --- | --- | --- |
| 0.0 | 3.53 | 3.51 | 3.57 | -0.01 | 0.05 | 0.09 | 0.00 | 0.00 | 0.00 | 0.00 | 0.00 | 0.00 | 1.881 | 0.000 | 0.00 | 9.3 |
| 0.5 | 3.54 | 3.52 | 3.58 | -0.01 | 0.05 | 0.09 | 0.00 | 0.00 | 0.00 | 0.00 | 0.00 | 0.00 | 1.883 | 0.000 | 0.00 | 9.4 |
| 1.0 | 3.57 | 3.55 | 3.61 | -0.01 | 0.05 | 0.09 | 0.00 | 0.00 | 0.00 | 0.00 | 0.00 | 0.00 | 1.891 | 0.000 | 0.00 | 9.5 |
| 1.5 | 3.62 | 3.60 | 3.66 | -0.01 | 0.06 | 0.09 | 0.00 | 0.00 | 0.00 | 0.00 | 0.00 | 0.00 | 1.905 | 0.000 | 0.00 | 9.7 |
| 2.0 | 3.70 | 3.68 | 3.74 | -0.01 | 0.06 | 0.09 | 0.00 | 0.00 | 0.00 | 0.00 | 0.00 | 0.00 | 1.925 | 0.000 | 0.00 | 10.0 |
| 2.5 | 3.81 | 3.80 | 3.86 | -0.02 | 0.07 | 0.09 | 0.00 | 0.00 | 0.00 | 0.00 | 0.00 | 0.00 | 1.955 | 0.000 | 0.00 | 10.4 |
| 2.6 | 3.84 | 3.83 | 3.89 | -0.02 | 0.08 | 0.09 | 0.00 | 0.00 | 0.00 | 0.00 | 0.00 | 0.00 | 1.963 | 0.000 | 0.00 | 10.6 |
| 2.7 | 3.87 | 3.86 | 3.92 | -0.02 | 0.08 | 0.09 | 0.00 | 0.00 | 0.00 | 0.00 | 0.00 | 0.00 | 1.971 | 0.000 | 0.00 | 10.7 |
| 2.8 | 3.90 | 3.89 | 3.96 | -0.02 | 0.08 | 0.08 | 0.00 | 0.00 | 0.00 | 0.00 | 0.00 | 0.00 | 1.979 | 0.000 | 0.00 | 10.8 |
| 2.9 | 3.94 | 3.93 | 3.99 | -0.03 | 0.09 | 0.08 | 0.00 | 0.00 | 0.00 | 0.00 | 0.00 | 0.00 | 1.989 | 0.000 | 0.00 | 10.9 |
| 3.0 | 3.98 | 3.97 | 4.04 | -0.03 | 0.09 | 0.08 | 0.00 | 0.00 | 0.00 | 0.00 | 0.00 | 0.00 | 1.999 | 0.000 | 0.00 | 11.1 |
| 3.1 | 4.02 | 4.02 | 4.08 | -0.03 | 0.10 | 0.07 | 0.00 | 0.00 | 0.00 | 0.00 | 0.00 | 0.00 | 2.010 | 0.000 | 0.00 | 11.3 |
| 3.2 | 4.07 | 4.07 | 4.13 | -0.04 | 0.10 | 0.06 | 0.00 | 0.00 | 0.00 | 0.00 | 0.00 | 0.00 | 2.023 | 0.000 | 0.00 | 11.4 |
| 3.3 | 4.13 | 4.14 | 4.19 | -0.04 | 0.11 | 0.05 | 0.00 | 0.00 | 0.00 | 0.00 | 0.00 | 0.00 | 2.037 | 0.000 | 0.00 | 11.7 |
| 3.4 | 4.20 | 4.22 | 4.25 | -0.05 | 0.12 | 0.03 | 0.00 | 0.00 | 0.00 | 0.00 | 0.00 | 0.00 | 2.055 | 0.000 | 0.00 | 11.9 |
| 3.5 | 4.30 | 4.34 | 4.34 | -0.05 | 0.12 | -0.01 | 0.01 | 0.02 | 0.00 | 0.00 | 0.00 | -0.01 | 2.080 | 0.003 | 0.10 | 12.3 |
| 3.6 | 4.47 | 4.58 | 4.47 | -0.07 | 0.14 | -0.10 | 0.15 | 0.19 | 0.06 | 0.00 | -0.02 | -0.09 | 2.123 | 0.031 | 1.15 | 12.9 |
| 3.7 | 4.26 | 4.27 | 4.46 | -0.07 | 0.18 | 0.06 | 0.16 | 0.41 | 0.12 | 0.01 | -0.03 | -0.21 | 2.081 | 0.055 | 2.07 | 12.4 |
| 3.8 | 4.35 | 4.16 | 4.49 | -0.11 | 0.22 | 0.15 | 0.08 | 0.20 | 0.08 | 0.02 | -0.02 | -0.12 | 2.082 | 0.028 | 1.09 | 12.3 |
| 3.9 | 4.52 | 4.39 | 4.67 | -0.15 | 0.28 | 0.05 | 0.00 | 0.00 | 0.00 | 0.00 | 0.00 | 0.00 | 2.128 | 0.000 | 0.00 | 13.0 |
| 4.0 | 4.76 | 4.65 | 4.97 | -0.23 | 0.38 | -0.10 | 0.01 | 0.00 | 0.00 | 0.00 | 0.00 | 0.00 | 2.190 | 0.001 | 0.03 | 13.9 |
| 4.1 | 5.38 | 5.28 | 5.94 | -0.63 | 0.91 | -0.72 | 0.08 | 0.05 | 0.09 | -0.02 | 0.02 | -0.05 | 2.352 | 0.015 | 0.63 | 16.1 |
| 4.2 | 3.58 | 3.56 | 2.72 | 1.05 | -1.29 | 1.70 | 0.77 | 0.51 | 0.85 | -0.46 | 0.57 | -0.59 | 1.823 | 0.195 | 8.28 | 13.6 |
| 4.3 | 4.49 | 4.63 | 4.38 | 0.18 | -0.10 | 0.53 | 0.52 | 0.32 | 0.61 | -0.07 | 0.12 | -0.24 | 2.124 | 0.114 | 4.98 | 13.1 |
| 4.4 | 4.68 | 4.75 | 4.43 | 0.09 | -0.03 | 0.54 | 0.37 | 0.43 | 0.30 | -0.03 | 0.06 | -0.11 | 2.152 | 0.085 | 3.80 | 13.4 |
| 4.5 | 4.87 | 4.81 | 4.80 | 0.05 | 0.06 | 0.45 | 0.39 | 0.43 | 0.15 | -0.07 | 0.06 | -0.03 | 2.199 | 0.074 | 3.38 | 14.1 |
| 4.6 | 4.96 | 4.96 | 5.12 | 0.00 | 0.12 | 0.38 | 0.52 | 0.46 | 0.31 | -0.11 | 0.09 | -0.01 | 2.241 | 0.096 | 4.48 | 14.7 |
| 4.7 | 5.12 | 5.16 | 5.25 | 0.05 | 0.11 | 0.37 | 0.54 | 0.51 | 0.46 | -0.15 | 0.16 | -0.03 | 2.279 | 0.111 | 5.28 | 15.3 |
| 4.8 | 5.15 | 5.21 | 5.31 | 0.15 | 0.10 | 0.43 | 1.01 | 0.97 | 0.76 | -0.29 | 0.17 | -0.08 | 2.295 | 0.199 | 9.67 | 15.8 |
| 4.9 | 5.32 | 5.55 | 5.49 | 0.40 | 0.02 | 0.46 | 0.68 | 0.64 | 0.58 | 0.09 | 0.10 | 0.10 | 2.340 | 0.136 | 6.73 | 16.2 |
| 5.0 | 5.56 | 5.63 | 5.79 | 0.12 | 0.15 | 0.33 | 0.76 | 0.98 | 0.78 | 0.34 | 0.10 | 0.25 | 2.386 | 0.176 | 8.90 | 17.0 |
| 5.1 | 5.61 | 5.83 | 6.03 | -0.39 | 0.22 | 0.06 | 1.33 | 1.04 | 1.09 | 0.51 | 0.07 | 0.35 | 2.425 | 0.238 | 12.31 | 17.8 |
| 5.2 | 6.14 | 7.26 | 6.33 | -1.02 | 0.53 | -0.65 | 1.30 | 0.93 | 1.35 | 0.22 | 0.04 | 0.26 | 2.575 | 0.232 | 12.23 | 19.7 |
| 5.3 | 5.20 | 3.40 | 5.03 | 0.81 | -0.39 | 1.56 | 4.24 | 8.16 | 3.72 | -3.24 | 1.88 | -3.44 | 2.406 | 1.117 | 59.98 | 26.4 |
| 5.4 | 5.03 | 4.15 | 5.72 | 0.18 | 0.01 | 0.71 | 1.68 | 1.53 | 1.35 | 0.40 | 0.01 | 0.43 | 2.254 | 0.337 | 18.46 | 15.6 |
| 5.5 | 5.34 | 4.47 | 6.28 | 0.05 | 0.40 | 0.65 | 3.19 | 3.30 | 4.24 | -1.02 | 1.41 | -1.41 | 2.430 | 0.736 | 41.04 | 21.2 |
| 5.6 | 5.44 | 4.63 | 5.85 | 0.01 | 0.31 | 0.66 | 2.34 | 1.88 | 2.64 | -0.43 | 0.74 | 0.04 | 2.354 | 0.486 | 27.58 | 17.9 |
| 5.7 | 4.19 | 4.18 | 4.56 | 0.85 | -0.87 | 1.48 | 2.39 | 1.96 | 2.74 | -0.40 | 0.57 | 0.24 | 2.148 | 0.549 | 31.75 | 16.7 |
| 5.8 | 4.73 | 4.31 | 4.81 | 0.68 | -0.43 | 0.89 | 2.04 | 1.66 | 2.21 | 0.05 | 0.35 | 0.65 | 2.195 | 0.449 | 26.38 | 15.5 |
| 5.9 | 4.62 | 4.72 | 4.97 | 0.51 | -1.00 | 0.78 | 2.14 | 1.58 | 2.22 | 0.03 | 0.27 | 0.47 | 2.228 | 0.444 | 26.56 | 16.0 |
| 6.0 | 4.72 | 5.11 | 5.43 | 0.77 | -0.80 | 0.73 | 1.85 | 1.87 | 2.37 | 0.19 | 0.08 | 0.66 | 2.298 | 0.442 | 26.85 | 16.8 |
| 6.1 | 4.84 | 4.60 | 5.24 | 0.27 | -0.50 | 0.52 | 2.51 | 2.66 | 3.59 | 0.30 | -0.70 | 0.53 | 2.301 | 0.634 | 39.18 | 18.3 |
| 6.2 | 5.26 | 5.08 | 4.88 | 0.74 | -0.06 | 0.56 | 2.03 | 2.12 | 2.68 | 0.19 | -0.18 | 0.62 | 2.306 | 0.493 | 31.00 | 17.3 |
| 6.3 | 5.27 | 4.75 | 4.61 | 0.77 | -0.17 | 0.52 | 2.77 | 2.53 | 2.99 | 0.47 | -0.05 | 0.55 | 2.289 | 0.604 | 38.59 | 17.9 |
| 6.4 | 4.88 | 5.04 | 5.08 | 0.34 | -0.43 | 0.67 | 3.19 | 2.58 | 2.89 | 0.89 | 0.20 | 0.46 | 2.321 | 0.622 | 40.34 | 18.6 |
| 6.5 | 4.49 | 4.78 | 4.94 | -0.05 | -0.40 | 0.67 | 3.50 | 3.27 | 3.70 | 0.86 | 0.13 | 0.71 | 2.304 | 0.757 | 49.90 | 19.7 |
| 6.6 | 4.29 | 4.20 | 5.00 | -0.27 | -0.91 | 0.47 | 3.30 | 3.38 | 3.38 | 0.70 | -0.30 | 0.96 | 2.248 | 0.746 | 49.90 | 19.0 |
| 6.7 | 3.71 | 3.81 | 4.33 | -0.44 | -0.10 | 0.28 | 3.22 | 2.92 | 4.68 | 0.28 | -0.93 | 1.02 | 2.157 | 0.836 | 56.79 | 19.0 |
| 6.8 | 4.10 | 4.28 | 3.92 | -0.26 | 0.06 | 0.27 | 2.93 | 2.79 | 3.85 | 0.13 | -0.49 | 0.89 | 2.155 | 0.740 | 50.99 | 18.0 |
| 6.9 | 4.03 | 4.61 | 3.97 | -0.11 | 0.01 | 0.33 | 3.06 | 2.82 | 3.75 | 0.28 | -0.54 | 0.75 | 2.179 | 0.737 | 51.54 | 18.2 |
| 7.0 | 4.21 | 4.70 | 4.22 | -0.20 | 0.20 | 0.59 | 3.16 | 3.08 | 3.73 | 0.39 | -0.31 | 0.78 | 2.222 | 0.748 | 53.05 | 18.8 |
| 7.1 | 4.01 | 4.50 | 3.64 | -0.23 | 0.25 | 0.25 | 2.97 | 3.47 | 3.97 | 0.11 | -0.18 | 1.22 | 2.166 | 0.800 | 57.60 | 18.8 |
| 7.2 | 4.52 | 4.38 | 3.88 | -0.07 | 0.17 | 0.18 | 3.35 | 3.76 | 3.84 | -0.10 | -0.30 | 1.14 | 2.221 | 0.822 | 59.97 | 19.6 |
| 7.3 | 4.10 | 3.95 | 3.84 | 0.06 | 0.14 | 0.16 | 3.39 | 3.73 | 4.08 | 0.27 | 0.00 | 1.38 | 2.169 | 0.861 | 63.69 | 19.5 |
| 7.4 | 4.14 | 4.08 | 3.98 | -0.07 | 0.30 | 0.02 | 3.80 | 4.13 | 4.63 | 0.25 | -0.13 | 1.61 | 2.225 | 0.940 | 70.52 | 21.1 |
| 7.5 | 3.97 | 3.81 | 3.30 | -0.07 | 0.30 | -0.50 | 3.33 | 3.71 | 4.37 | 0.32 | 0.11 | 1.65 | 2.121 | 0.897 | 68.18 | 20.0 |
| 7.6 | 3.67 | 3.29 | 2.58 | -0.14 | -0.03 | -1.21 | 3.91 | 3.70 | 4.72 | 0.29 | 0.16 | 1.19 | 2.047 | 1.004 | 77.34 | 21.5 |
| 7.7 | 3.64 | 3.50 | 2.09 | -0.26 | 0.07 | -1.22 | 3.54 | 3.85 | 4.09 | 0.36 | -0.05 | 0.72 | 1.998 | 0.958 | 74.74 | 20.6 |
| 7.8 | 3.58 | 3.33 | 2.26 | -0.47 | 0.13 | -0.90 | 3.64 | 3.72 | 3.79 | 0.21 | 0.12 | 0.37 | 1.983 | 0.938 | 74.12 | 19.6 |
| 7.9 | 4.07 | 3.40 | 2.31 | -0.45 | 0.19 | -0.86 | 3.86 | 3.80 | 3.73 | 0.19 | 0.20 | 0.38 | 2.033 | 0.935 | 74.85 | 20.0 |
| 8.0 | 3.74 | 3.45 | 2.62 | -0.43 | -0.05 | -0.69 | 3.83 | 3.92 | 3.12 | -0.12 | 0.16 | 0.29 | 2.018 | 0.897 | 72.71 | 18.8 |
| 8.1 | 3.53 | 2.81 | 2.81 | -0.33 | -0.08 | -0.86 | 3.88 | 3.82 | 3.84 | -0.10 | -0.01 | 0.36 | 1.995 | 0.965 | 79.20 | 19.9 |
| 8.2 | 3.63 | 3.15 | 2.61 | -0.41 | -0.15 | -0.73 | 4.39 | 4.02 | 3.85 | -0.14 | 0.17 | 0.21 | 2.034 | 1.004 | 83.46 | 20.7 |
| 8.3 | 3.18 | 3.01 | 2.25 | -0.30 | -0.19 | -0.52 | 4.23 | 3.83 | 3.86 | -0.43 | -0.21 | 0.19 | 1.960 | 1.014 | 85.26 | 20.1 |
| 8.4 | 2.92 | 2.88 | 2.05 | 0.02 | -0.09 | -0.75 | 4.50 | 4.32 | 3.65 | -0.25 | 0.11 | 0.37 | 1.941 | 1.070 | 91.13 | 21.0 |
| 8.5 | 2.87 | 2.59 | 1.90 | 0.06 | -0.08 | -0.85 | 4.31 | 4.16 | 3.87 | -0.27 | -0.12 | 0.06 | 1.903 | 1.081 | 93.13 | 21.1 |
| 8.6 | 3.04 | 2.82 | 2.10 | 0.04 | 0.06 | -0.61 | 4.50 | 3.98 | 3.26 | -0.05 | -0.01 | -0.04 | 1.921 | 1.018 | 88.75 | 19.8 |
| 8.7 | 2.60 | 2.68 | 2.24 | -0.13 | -0.23 | -0.61 | 4.54 | 4.09 | 3.28 | -0.04 | 0.07 | -0.12 | 1.898 | 1.046 | 92.26 | 20.1 |
| 8.8 | 2.62 | 2.79 | 2.31 | -0.16 | -0.12 | -0.48 | 4.91 | 4.60 | 3.31 | -0.42 | -0.02 | -0.17 | 1.945 | 1.099 | 98.01 | 21.1 |
| 8.9 | 2.24 | 2.34 | 2.33 | 0.21 | -0.07 | -0.51 | 4.71 | 4.12 | 3.41 | -0.10 | -0.16 | -0.03 | 1.869 | 1.091 | 98.42 | 20.7 |
| 9.0 | 2.02 | 2.05 | 2.28 | 0.10 | -0.05 | -0.54 | 4.61 | 4.59 | 3.57 | 0.03 | -0.12 | -0.15 | 1.853 | 1.148 | 104.72 | 21.6 |
| 9.1 | 1.96 | 2.03 | 2.37 | -0.07 | 0.00 | -0.47 | 4.66 | 4.41 | 3.38 | 0.08 | -0.28 | -0.18 | 1.841 | 1.127 | 103.96 | 21.1 |
| 9.2 | 1.50 | 1.81 | 2.36 | 0.06 | 0.21 | -0.28 | 4.52 | 4.31 | 3.39 | 0.02 | -0.04 | -0.03 | 1.786 | 1.141 | 106.37 | 21.3 |
| 9.3 | 1.64 | 1.63 | 2.29 | -0.27 | 0.05 | -0.46 | 4.18 | 4.12 | 3.69 | 0.06 | -0.08 | -0.17 | 1.769 | 1.130 | 106.49 | 21.1 |
| 9.4 | 1.47 | 1.74 | 2.29 | -0.03 | 0.18 | -0.32 | 4.39 | 4.06 | 3.85 | -0.10 | -0.02 | -0.33 | 1.778 | 1.153 | 109.82 | 21.5 |
| 9.5 | 1.30 | 1.66 | 2.06 | -0.20 | 0.32 | -0.14 | 3.96 | 4.18 | 3.74 | -0.17 | 0.13 | -0.25 | 1.728 | 1.145 | 110.28 | 21.2 |
| 9.6 | 1.43 | 1.34 | 1.88 | 0.09 | 0.08 | -0.13 | 4.12 | 4.08 | 4.01 | -0.26 | 0.19 | -0.10 | 1.718 | 1.184 | 115.22 | 21.8 |
| 9.7 | 1.19 | 1.16 | 1.77 | 0.08 | 0.01 | -0.20 | 4.08 | 3.81 | 3.81 | 0.10 | 0.24 | 0.00 | 1.659 | 1.175 | 115.54 | 21.6 |
| 9.8 | 1.02 | 1.39 | 1.81 | -0.06 | -0.10 | -0.16 | 3.88 | 4.04 | 3.84 | -0.11 | 0.01 | -0.18 | 1.668 | 1.174 | 116.59 | 21.6 |
| 9.9 | 1.26 | 1.10 | 1.67 | -0.05 | -0.06 | -0.08 | 3.86 | 3.85 | 3.93 | -0.09 | 0.09 | -0.01 | 1.651 | 1.176 | 117.97 | 21.5 |
| 10.0 | 1.10 | 1.04 | 1.26 | 0.07 | 0.05 | -0.13 | 3.88 | 3.73 | 3.75 | -0.17 | 0.11 | -0.06 | 1.595 | 1.187 | 120.27 | 21.6 |
| 10.1 | 1.19 | 1.19 | 1.48 | 0.03 | -0.06 | -0.09 | 3.80 | 3.57 | 3.72 | -0.04 | 0.17 | 0.05 | 1.612 | 1.146 | 117.36 | 20.8 |
| 10.2 | 0.93 | 1.22 | 1.54 | -0.06 | -0.12 | -0.19 | 4.00 | 3.72 | 3.81 | -0.05 | 0.04 | -0.15 | 1.623 | 1.184 | 122.42 | 21.7 |
| 10.3 | 0.86 | 1.10 | 1.26 | 0.11 | -0.08 | -0.16 | 3.69 | 3.68 | 3.68 | 0.00 | 0.13 | 0.02 | 1.567 | 1.175 | 122.69 | 21.4 |
| 10.4 | 0.66 | 0.70 | 1.23 | 0.23 | -0.18 | -0.18 | 3.81 | 3.90 | 3.65 | -0.25 | 0.07 | -0.12 | 1.540 | 1.229 | 129.57 | 22.7 |
| 10.5 | 0.99 | 0.59 | 1.35 | 0.11 | -0.06 | -0.21 | 3.78 | 3.64 | 3.63 | -0.04 | 0.03 | -0.08 | 1.547 | 1.191 | 126.72 | 21.9 |
| 10.6 | 0.60 | 0.60 | 1.20 | 0.18 | -0.14 | -0.13 | 3.73 | 3.48 | 3.97 | 0.02 | -0.07 | -0.15 | 1.518 | 1.227 | 131.80 | 22.8 |
| 10.7 | 0.70 | 0.40 | 1.04 | 0.09 | -0.04 | -0.10 | 3.68 | 3.48 | 3.95 | 0.03 | 0.17 | 0.12 | 1.498 | 1.236 | 134.09 | 23.0 |
| 10.8 | 0.47 | 0.59 | 0.75 | 0.12 | -0.21 | -0.23 | 3.68 | 3.35 | 3.86 | -0.03 | 0.02 | -0.12 | 1.463 | 1.240 | 135.73 | 23.1 |
| 10.9 | 0.33 | 0.41 | 0.68 | 0.06 | -0.16 | -0.10 | 3.70 | 3.32 | 3.76 | 0.19 | 0.02 | -0.11 | 1.432 | 1.255 | 138.59 | 23.6 |
| 11.0 | 0.29 | 0.42 | 0.74 | -0.05 | -0.14 | -0.03 | 3.41 | 3.28 | 3.66 | 0.11 | -0.03 | -0.12 | 1.408 | 1.225 | 136.54 | 22.9 |
| 11.1 | 0.49 | 0.55 | 0.77 | -0.06 | -0.20 | -0.14 | 3.48 | 3.18 | 3.70 | 0.06 | -0.02 | 0.03 | 1.434 | 1.205 | 135.57 | 22.3 |
| 11.2 | 0.36 | 0.44 | 0.72 | 0.01 | -0.14 | -0.12 | 3.50 | 2.93 | 3.58 | -0.02 | -0.06 | -0.06 | 1.393 | 1.197 | 135.92 | 22.2 |
| 11.3 | 0.16 | 0.46 | 0.59 | 0.01 | -0.12 | -0.08 | 3.46 | 3.25 | 3.79 | -0.02 | -0.16 | -0.02 | 1.401 | 1.249 | 143.10 | 23.6 |
| 11.4 | -0.12 | 0.30 | 0.19 | 0.02 | -0.02 | -0.09 | 3.34 | 3.06 | 3.68 | -0.02 | 0.02 | 0.10 | 1.320 | 1.273 | 147.13 | 24.6 |
| 11.5 | 0.07 | 0.30 | 0.25 | 0.00 | -0.23 | -0.20 | 3.09 | 3.06 | 3.65 | 0.08 | -0.14 | -0.04 | 1.318 | 1.238 | 144.30 | 23.8 |
| 11.6 | -0.03 | 0.14 | -0.05 | -0.03 | -0.08 | -0.14 | 3.20 | 2.98 | 3.55 | -0.02 | -0.12 | -0.06 | 1.277 | 1.270 | 149.32 | 24.8 |
| 11.7 | -0.05 | 0.12 | 0.01 | -0.03 | -0.13 | -0.11 | 3.01 | 2.88 | 3.24 | 0.00 | -0.13 | -0.12 | 1.239 | 1.228 | 145.59 | 24.1 |
| 11.8 | -0.10 | 0.11 | 0.02 | 0.03 | -0.14 | -0.09 | 2.82 | 2.78 | 3.28 | -0.02 | -0.29 | -0.03 | 1.219 | 1.215 | 145.30 | 23.9 |
| 11.9 | -0.16 | 0.15 | -0.19 | 0.05 | 0.09 | -0.10 | 2.91 | 2.76 | 3.41 | -0.05 | -0.13 | -0.10 | 1.217 | 1.244 | 150.05 | 24.6 |
| 12.0 | -0.09 | 0.21 | -0.38 | 0.15 | 0.03 | -0.22 | 2.77 | 2.74 | 3.16 | 0.03 | -0.18 | 0.07 | 1.184 | 1.220 | 148.39 | 24.3 |
| 12.1 | -0.27 | 0.01 | -0.45 | -0.12 | 0.15 | -0.14 | 2.62 | 2.70 | 2.97 | 0.18 | -0.20 | -0.17 | 1.126 | 1.227 | 150.46 | 25.2 |
| 12.2 | -0.15 | 0.08 | -0.33 | -0.11 | 0.13 | -0.05 | 2.54 | 2.72 | 2.84 | -0.01 | -0.07 | -0.18 | 1.133 | 1.191 | 147.26 | 24.1 |
| 12.3 | -0.23 | 0.03 | -0.42 | -0.03 | 0.11 | -0.08 | 2.72 | 2.67 | 2.92 | -0.07 | -0.03 | -0.08 | 1.134 | 1.221 | 152.25 | 25.0 |
| 12.4 | -0.22 | 0.04 | -0.44 | -0.01 | 0.00 | -0.06 | 2.56 | 2.66 | 2.69 | 0.01 | -0.05 | -0.15 | 1.104 | 1.194 | 150.10 | 24.6 |
| 12.5 | -0.38 | -0.26 | -0.50 | -0.05 | 0.04 | -0.03 | 2.49 | 2.47 | 2.74 | -0.04 | 0.00 | -0.03 | 1.053 | 1.219 | 154.50 | 26.1 |
| 12.6 | -0.42 | -0.20 | -0.64 | -0.04 | 0.02 | -0.08 | 2.26 | 2.38 | 2.51 | -0.01 | -0.06 | -0.07 | 0.999 | 1.192 | 152.22 | 26.3 |
| 12.7 | -0.30 | -0.08 | -0.50 | 0.00 | 0.09 | -0.11 | 2.19 | 2.27 | 2.28 | -0.07 | 0.00 | -0.06 | 0.993 | 1.131 | 145.58 | 24.5 |
| 12.8 | -0.26 | -0.10 | -0.46 | 0.01 | 0.03 | -0.14 | 2.14 | 2.29 | 2.30 | -0.06 | 0.02 | -0.14 | 0.997 | 1.125 | 145.89 | 24.2 |
| 12.9 | -0.28 | -0.06 | -0.53 | 0.01 | 0.10 | -0.06 | 2.04 | 2.15 | 2.08 | 0.01 | -0.05 | -0.10 | 0.954 | 1.095 | 143.15 | 24.1 |
| 13.0 | -0.24 | -0.19 | -0.45 | 0.07 | 0.11 | -0.10 | 1.99 | 2.22 | 2.08 | -0.02 | -0.02 | -0.10 | 0.955 | 1.100 | 144.88 | 24.2 |
| 13.1 | -0.22 | -0.16 | -0.40 | 0.02 | 0.04 | -0.09 | 1.99 | 2.07 | 1.96 | -0.04 | 0.05 | -0.13 | 0.939 | 1.070 | 142.06 | 23.6 |
| 13.2 | -0.27 | -0.16 | -0.39 | 0.02 | 0.01 | -0.02 | 1.93 | 2.08 | 1.94 | -0.01 | 0.06 | -0.16 | 0.930 | 1.067 | 142.77 | 23.6 |
| 13.3 | -0.27 | -0.12 | -0.37 | 0.06 | -0.03 | -0.03 | 1.80 | 1.98 | 1.87 | 0.04 | 0.03 | -0.07 | 0.907 | 1.037 | 139.85 | 23.1 |
| 13.4 | -0.22 | -0.11 | -0.35 | -0.02 | 0.00 | -0.01 | 1.80 | 1.95 | 1.77 | 0.01 | -0.01 | -0.11 | 0.901 | 1.020 | 138.48 | 22.7 |
| 13.5 | -0.23 | -0.15 | -0.33 | 0.04 | 0.01 | 0.00 | 1.76 | 1.88 | 1.75 | -0.04 | -0.02 | -0.10 | 0.886 | 1.012 | 138.52 | 22.7 |
| 14.0 | -0.09 | -0.09 | -0.26 | -0.02 | -0.06 | -0.02 | 1.51 | 1.57 | 1.61 | 0.02 | 0.07 | -0.07 | 0.844 | 0.925 | 131.29 | 20.7 |
| 14.5 | 0.01 | -0.02 | -0.12 | -0.04 | -0.07 | 0.00 | 1.39 | 1.51 | 1.34 | 0.02 | 0.03 | -0.02 | 0.828 | 0.853 | 125.42 | 18.7 |
| 15.0 | 0.14 | 0.13 | -0.01 | 0.00 | -0.01 | 0.00 | 1.34 | 1.30 | 1.28 | 0.04 | 0.02 | -0.03 | 0.835 | 0.782 | 118.83 | 16.1 |
| 15.5 | 0.23 | 0.21 | 0.06 | 0.03 | 0.01 | -0.03 | 1.28 | 1.20 | 1.14 | 0.02 | -0.08 | 0.00 | 0.832 | 0.724 | 113.71 | 14.3 |
| 16.0 | 0.21 | 0.29 | 0.23 | -0.01 | 0.01 | -0.02 | 1.21 | 1.24 | 1.04 | 0.05 | -0.01 | 0.04 | 0.847 | 0.688 | 111.49 | 12.8 |
| 16.5 | 0.31 | 0.30 | 0.40 | -0.12 | 0.01 | 0.00 | 1.10 | 1.18 | 1.02 | 0.07 | -0.01 | 0.00 | 0.861 | 0.637 | 106.61 | 11.0 |
| 17.0 | 0.35 | 0.31 | 0.49 | -0.12 | 0.01 | -0.06 | 1.12 | 1.20 | 1.02 | -0.03 | -0.05 | 0.00 | 0.883 | 0.631 | 108.74 | 10.6 |
| 17.5 | 0.49 | 0.42 | 0.58 | -0.01 | 0.05 | -0.11 | 1.15 | 1.31 | 1.19 | -0.02 | -0.03 | -0.06 | 0.951 | 0.639 | 113.34 | 9.8 |
| 18.0 | 0.38 | 0.29 | 0.50 | -0.03 | 0.06 | -0.02 | 1.25 | 1.11 | 1.21 | -0.05 | 0.02 | -0.06 | 0.906 | 0.656 | 119.65 | 10.9 |
| 18.5 | 0.36 | 0.38 | 0.39 | 0.00 | -0.04 | 0.00 | 1.11 | 1.12 | 1.26 | -0.04 | 0.06 | -0.06 | 0.894 | 0.649 | 121.65 | 10.8 |
| 19.0 | 0.24 | 0.26 | 0.22 | 0.02 | 0.01 | 0.03 | 1.31 | 1.28 | 1.39 | 0.00 | 0.00 | -0.01 | 0.890 | 0.745 | 143.49 | 13.7 |
| 19.5 | 0.22 | 0.22 | 0.06 | 0.06 | -0.02 | 0.00 | 1.27 | 1.23 | 1.34 | -0.02 | -0.04 | -0.02 | 0.854 | 0.749 | 148.08 | 14.6 |
| 20.0 | 0.01 | -0.01 | -0.07 | -0.01 | -0.03 | -0.05 | 1.19 | 1.09 | 1.05 | 0.01 | -0.01 | -0.02 | 0.738 | 0.754 | 152.85 | 17.9 |
| 20.5 | -0.06 | -0.04 | -0.06 | -0.01 | 0.01 | -0.04 | 0.96 | 1.00 | 0.93 | 0.02 | 0.00 | -0.05 | 0.675 | 0.715 | 148.48 | 18.6 |
| 21.0 | -0.02 | 0.03 | -0.04 | 0.00 | -0.01 | 0.02 | 0.84 | 0.90 | 0.86 | 0.00 | 0.00 | -0.07 | 0.654 | 0.661 | 140.74 | 17.5 |
| 21.5 | -0.03 | 0.02 | 0.01 | 0.02 | -0.02 | 0.01 | 0.77 | 0.78 | 0.77 | -0.03 | -0.02 | -0.02 | 0.621 | 0.622 | 135.53 | 17.6 |
| 22.0 | 0.04 | 0.05 | 0.03 | 0.00 | -0.02 | 0.01 | 0.63 | 0.66 | 0.65 | 0.00 | -0.02 | -0.02 | 0.587 | 0.551 | 122.76 | 16.8 |
| 22.5 | 0.08 | 0.04 | 0.07 | 0.00 | 0.01 | 0.01 | 0.58 | 0.61 | 0.61 | 0.01 | -0.01 | 0.00 | 0.576 | 0.521 | 118.81 | 16.4 |
| 23.0 | 0.09 | 0.09 | 0.12 | 0.01 | 0.00 | -0.01 | 0.52 | 0.55 | 0.52 | 0.00 | -0.01 | -0.01 | 0.565 | 0.468 | 109.04 | 15.3 |
| 23.5 | 0.09 | 0.12 | 0.09 | 0.00 | 0.02 | 0.00 | 0.51 | 0.49 | 0.49 | -0.02 | -0.03 | -0.02 | 0.549 | 0.450 | 107.10 | 15.6 |
| 24.0 | 0.14 | 0.11 | 0.14 | 0.01 | -0.01 | 0.01 | 0.44 | 0.45 | 0.43 | -0.01 | -0.01 | -0.02 | 0.542 | 0.403 | 98.11 | 14.7 |
| 24.5 | 0.15 | 0.17 | 0.17 | 0.01 | 0.01 | 0.00 | 0.43 | 0.41 | 0.41 | -0.02 | 0.01 | -0.03 | 0.552 | 0.378 | 93.80 | 13.5 |

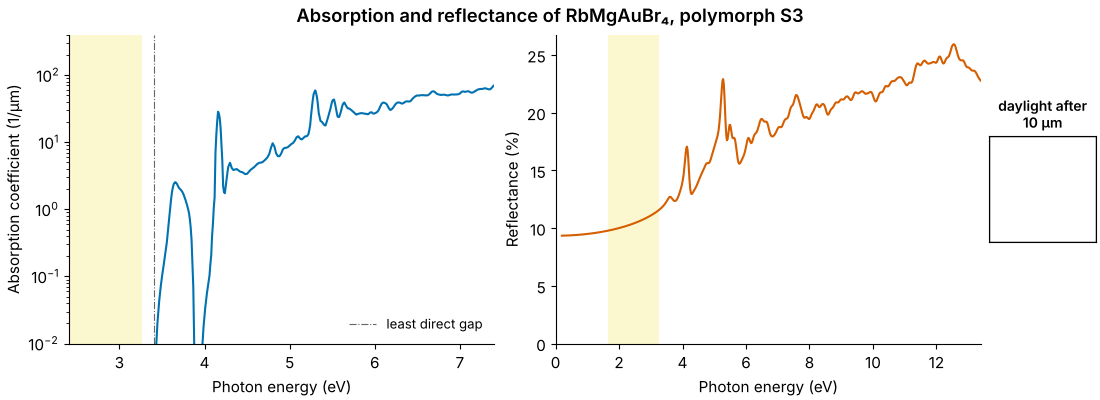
The absorption coefficient of the mean permittivity (left), and the reflectance face on as a mean over polarisations, smoothed by 0.05 eV (middle), moved up by 0.75 eV to HSE06's gap. Yellow marks the visible range. The square is the colour of daylight after 10 µm of the crystal, with no loss to reflection.

Daylight that has passed 10 µm of the crystal has the CIELAB coordinates L* 100, a* 0, b* 0, which is colourless. With no shift it has L* 100, a* -17, b* 36, which is yellow-green. Daylight and the eye are the CIE's standards, D65 and the observer of 1931. Excitons, which are left out, absorb below the gap, and so could colour it.

These are the most prominent peaks of the mean ε₂ between bands below 13 eV, after smoothing by 0.1 eV. The shares are those of the transitions within 0.25 eV of each, by the shells on which they start and end.

| Energy (eV) | ε₂ | Largest shares |
| --- | --- | --- |
| 3.68 | 0.17 | Au d → Br p 22%, Au d → Au s 16% and Au d → Au d 14% |
| 4.18 | 0.73 | Au d → Br p 22%, Au d → Au s 13% and Au d → Au d 12% |
| 5.34 | 2.53 | Br p → Br p 17%, Au d → Br p 12% and Br p → Au s 10% |
| 8.98 | 4.15 | Br p → Rb d 12%, Br p → Br p 12% and Br p → Br d 11% |

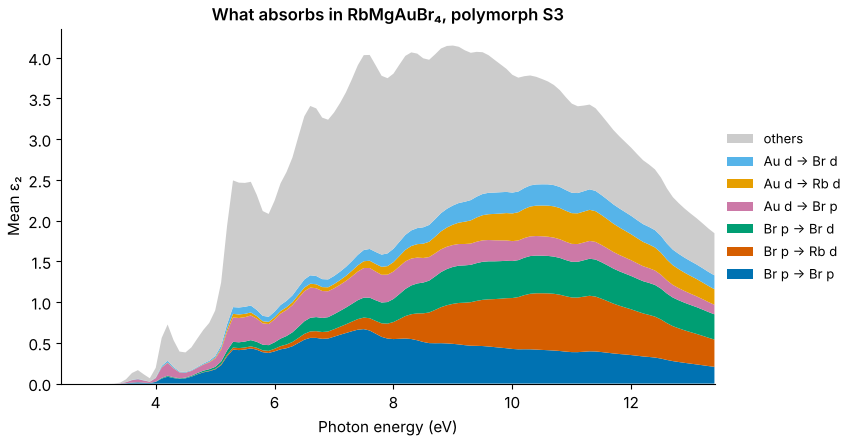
The mean ε₂, moved up by 0.75 eV to HSE06's gap, smoothed by 0.1 eV and split by the shells on which its transitions start and end. The shares are those at the coarser mesh's points, by the states' weights in the atoms' spheres.

#### Energy loss and films

A fast electron loses energy in proportion to −Im(1/ε), which peaks at a plasmon, where ε₁ passes through zero. A peak at which ε₁ stays far from zero comes from transitions between bands, and the main plasmon can lie above the range shown. Local fields, which are left out, move such peaks, and transitions above 30 eV count here only by their static part. The curve is highest near the end of its range, and isn't reliable there, since local fields can damp such a rise strongly and the calculated bands are running out.

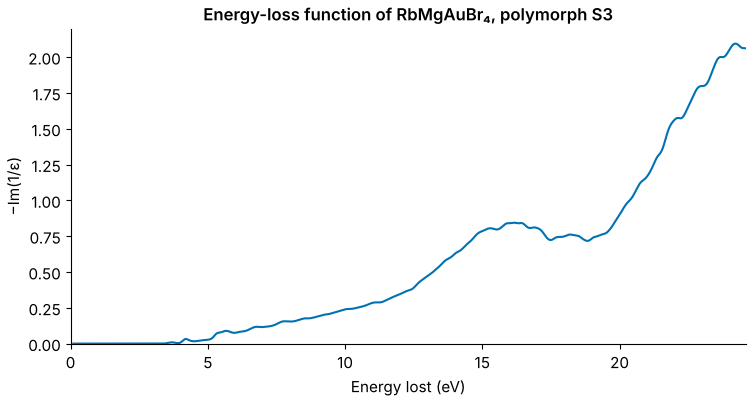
The loss function of the mean permittivity, as fast electrons would see it at small angles, moved up by 0.75 eV to HSE06's gap, smoothed by 0.1 eV.

A free-standing film of thickness d passes the share |(1 − r²) e^(iδ) / (1 − r² e^(2iδ))|² of the light, with r = (√ε − 1)/(√ε + 1) and δ = 2π √ε d/λ. The table gives it in %, for the mean permittivity.

| Wavelength (nm) | 50 nm | 200 nm | 1000 nm |
| --- | --- | --- | --- |
| 193 | 8.7 | 0.0 | 0.0 |
| 248 | 55.9 | 12.2 | 0.0 |
| 355 | 62.6 | 66.0 | 66.1 |
| 405 | 63.8 | 99.8 | 95.3 |
| 486 | 67.7 | 68.4 | 98.1 |
| 589 | 73.2 | 74.4 | 67.4 |
| 656 | 76.4 | 88.6 | 91.3 |
| 1064 | 88.4 | 77.6 | 69.0 |
| 1550 | 94.0 | 68.5 | 69.4 |
| 2500 | 97.6 | 76.9 | 68.6 |

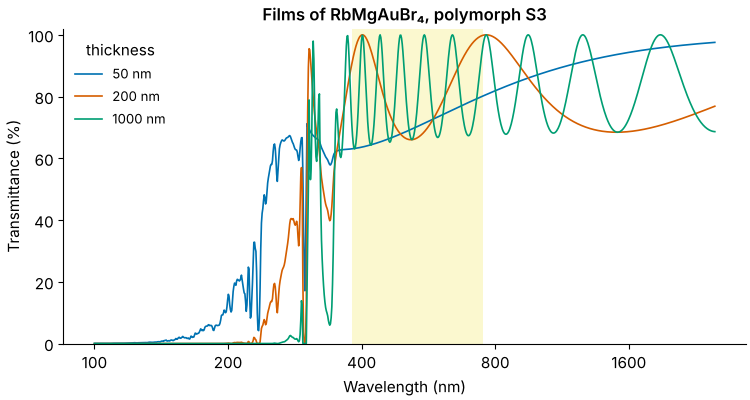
The transmittance of free-standing films of fine grains, with their interference fringes, moved up by 0.75 eV to HSE06's gap. Yellow marks the visible range.

#### Refractive index

Under the gap the principal indices are the roots of the tensor's eigenvalues, and the birefringence is the greatest less the least. The lattice's part, which lowers the index in the infrared, is left out.

| Wavelength (nm) | Least | Middle | Greatest | Mean | Birefringence |
| --- | --- | --- | --- | --- | --- |
| 405 | 1.972 | 2.008 | 2.037 | 2.005 | 0.065 |
| 486 | 1.927 | 1.959 | 1.990 | 1.959 | 0.063 |
| 589 | 1.900 | 1.930 | 1.961 | 1.931 | 0.061 |
| 656 | 1.890 | 1.919 | 1.951 | 1.920 | 0.060 |
| 1064 | 1.866 | 1.893 | 1.925 | 1.895 | 0.058 |
| 1550 | 1.859 | 1.886 | 1.917 | 1.887 | 0.058 |
| 2500 | 1.855 | 1.882 | 1.912 | 1.883 | 0.058 |
| 5000 | 1.853 | 1.880 | 1.910 | 1.881 | 0.057 |

The Abbe number is (n₅₈₉ − 1)/(n₄₈₆ − n₆₅₆) = 0.9307/0.03875 = 24. Infrared phonons and excitons, which are missing, would both lower it.

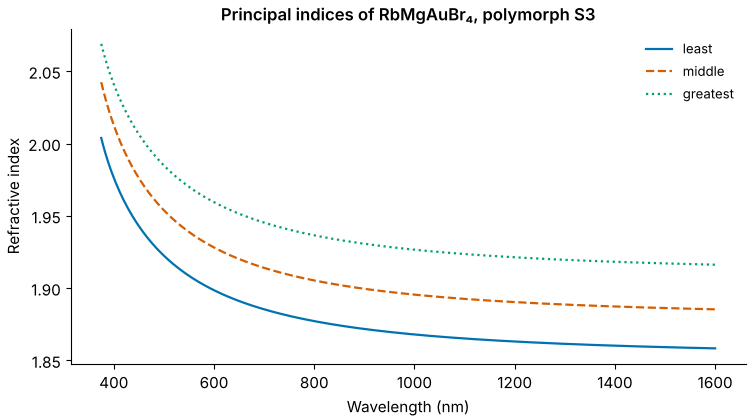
The three principal refractive indices where the crystal doesn't absorb by direct transitions, moved up by 0.75 eV to HSE06's gap. The lattice's part is left out.

Up to 2.56 eV the mean permittivity fits Sellmeier's form n² = 2.1009 + 1.4356 λ²/(λ² − 0.04092), with λ in µm, and misses by 1.1e-04 as a root mean square. From it come the group index, n − λ dn/dλ, and the dispersion of the group velocity, λ³/(2πc²) d²n/dλ². The lattice's part, which turns the dispersion negative in the infrared, is left out.

| Wavelength (nm) | Index | Group index | Dispersion (fs²/mm) |
| --- | --- | --- | --- |
| 486 | 1.959 | 2.145 | 598 |
| 589 | 1.931 | 2.044 | 409 |
| 656 | 1.920 | 2.007 | 340 |
| 1064 | 1.895 | 1.924 | 174 |
| 1550 | 1.887 | 1.901 | 113 |
| 2500 | 1.883 | 1.888 | 68 |

#### Excitons

The gap is indirect, so this is the exciton between the two band edges, and not the one that light makes directly. The band structure's run gave the edges' curvatures along x, y and z, as inverse masses in units of the free electron's: 0.483, 0.262, 0.252 for holes and 1.722, 1.617, 1.512 for electrons. Their means are 0.332 and 1.617, so the reduced mass is μ = 1/(0.332 + 1.617) = 0.513. With the electronic permittivity ε = 3.54, the hydrogen model binds an exciton by 13.606 eV × μ/ε² = 558 meV, at a radius of 0.529 Å × ε/μ = 3.6 Å. That radius is under 8 Å, the least at which the model is trusted here, so the number only says that the exciton is tightly bound.

#### As a solar absorber

A film of thickness d with a mirror behind it absorbs the share 1 − exp(−2αd) of each energy in the standard spectrum AM1.5G (ASTM G173, 1000 W/m²), which gives its short-circuit current J. Its dark current is taken as the emission of a perfect absorber with its gap of 3.2143 eV, without spin–orbit coupling, at 300 K: J₀ = 2πq (kT)³ (x² + 2x + 2) exp(−x)/(h³c²) = 4.32e-48 mA/cm², with q the electron's charge and x the gap over kT. So a weak edge lowers the current, and isn't allowed to raise the open-circuit voltage, V = kT ln(J/J₀ + 1)/q. The efficiency is the greatest power on the diode's curve, J × V × the fill factor, over the sunlight's. All the sunlight above the gap would give 1.0 mA/cm² and 2.7%, which is Shockley and Queisser's limit. Defects, reflection and transport are left out.

| Thickness (nm) | J (mA/cm²) | Share of the light above the gap (%) | V (V) | Fill factor | Efficiency (%) |
| --- | --- | --- | --- | --- | --- |
| 50 | 0.05 | 4 | 2.740 | 0.947 | 0.1 |
| 100 | 0.08 | 8 | 2.755 | 0.947 | 0.2 |
| 200 | 0.14 | 14 | 2.769 | 0.947 | 0.4 |
| 500 | 0.24 | 24 | 2.783 | 0.948 | 0.6 |
| 1000 | 0.31 | 30 | 2.789 | 0.948 | 0.8 |
| 2000 | 0.36 | 35 | 2.793 | 0.948 | 1.0 |
| 5000 | 0.42 | 41 | 2.797 | 0.948 | 1.1 |

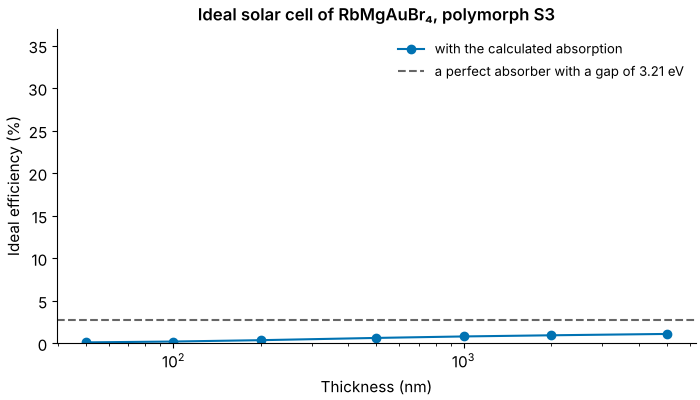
An ideal solar cell's efficiency against the film's thickness, with two passes of the light and a perfect absorber's dark current.

#### Error bars

Each value was found again from the coarser mesh's spectrum, and with the gap raised by its own error bar. Its error bar is the root of the sum of the two changes' squares. That covers the sampling of the Brillouin zone alone. The last column has each value with r²SCAN+rVV10's own gap, and so shows how much it hangs on the functional. Neither covers excitons, local fields or the lattice's motion.

|  | Finer mesh | Coarser mesh | Gap raised by its error bar | ± | With no shift |
| --- | --- | --- | --- | --- | --- |
| Mean electronic permittivity after the shift | 3.536 | 3.539 | 3.536 | 0.002 | 3.780 |
| Least principal permittivity | 3.431 | 3.433 | 3.431 | 0.002 | 3.662 |
| Greatest principal permittivity | 3.647 | 3.649 | 3.646 | 0.002 | 3.905 |
| Mean index at 589 nm | 1.9307 | 1.9313 | 1.9305 | 0.0007 | 2.0186 |
| Birefringence at 589 nm without local fields | 0.0610 | 0.0611 | 0.0610 | 0.0000 | 0.0664 |
| Abbe number | 24.0 | 24.0 | 24.0 | 0.0 | 15.3 |
| Energy at which absorption first reaches 1 per µm (eV) | 3.595 | 3.625 | 3.598 | 0.031 | 2.852 |
| Absorption 0.5 eV above the least direct gap (1/µm) | 0.00 | 0.00 | 0.00 | 0.00 | 0.00 |
| Absorption 1 eV above the least direct gap (1/µm) | 3.74 | 4.40 | 3.74 | 0.66 | 3.03 |
| Ideal solar efficiency of a 500 nm film (%) | 0.64 | 0.58 | 0.64 | 0.06 | 3.66 |
| Ideal solar efficiency of a 2 µm film (%) | 0.95 | 0.91 | 0.94 | 0.05 | 5.31 |
| Solar limit of a perfect absorber with the same gap (%) | 2.74 | 2.74 | 2.72 | 0.01 | 13.28 |
| Reflectance at 589 nm (%) | 10.09 | 10.09 | 10.08 | 0.01 | 11.39 |

The error bar of HSE06's gaps is the 0.0024 eV between its two meshes, and covers the mesh alone.

#### Limits

The least gap is 0.19 eV under the least direct one, and absorption between the two, which needs a phonon, is left out.

The shift rests on HSE06. Another hybrid can give another gap, which the error bars don't cover.

The exciton's radius is too small for the hydrogen model, so its binding is only a rough size.

Local fields differ between the axes, so they can change the birefringence by far more than its error bar here. A self-consistent response to a field includes them, and this spectrum doesn't.



Further known sources of error: the limited number of empty bands.

## The gap against temperature of RbMgAuBr4 in polymorph S3

Structure: S3 (P1), 28 atoms

Atoms move even at 0 K, and that moves the band edges. The shift is found here by freezing the motion. In a supercell every phonon is given its root mean square amplitude at a temperature, with a random sign, and DFT gives the levels of that one arrangement. Each pattern of signs is calculated forward and reversed, which cancels every term that is odd in the displacements, and several patterns show how much is left of the cross terms between modes. The same signs serve at every temperature. Freezing the atoms is sound between levels that lie far more than a phonon's energy apart, and is rough for closer ones.

The levels are from VASP with r²SCAN+rVV10 at a cutoff of 500 eV. The density is summed at the one wave vector (¼, ¼, ¼) of the supercell, which can split degenerate levels a little, and the wave vectors of the band edges are added with no weight. The weighted point alone sets the Fermi level, so the occupations that VASP prints at the others mean nothing, and the edges are found by counting bands. Only differences from the same supercell at rest are used. A single edge's shift is measured from the cell's mean electrostatic potential, and only the gap's is free of that reference.

### The supercells and their phonons

A displaced supercell samples only the phonons whose waves fit it, so it should be wide in every direction. Among the multiples of the cell of its size, the roundest was taken, and a smaller one to show how much the size matters.

| Supercell | Atoms | Rows, in the cell's vectors | Lengths (Å) | Volume (Å³) |
| --- | --- | --- | --- | --- |
| Main | 84 | −1 1 0; 1 0 −1; −1 −1 −1 | 11.95, 14.94, 15.43 | 2509 |
| Small | 28 | 1 0 0; 0 1 0; 0 0 1 | 6.75, 9.81, 13.13 | 836 |

The phonons come from PET-MAD, a potential learned from r²SCAN, which is the one meant here unless another is named, by displacements of 0.02 Å at DFT's lattice. Its atoms were first relaxed, and moved by at most 0.074 Å. The modes are then laid on DFT's own positions. The main supercell has 249 modes besides the translations, all real. Their frequencies in THz are:

```
0.46 0.46 0.57 0.57 0.64 0.71 0.75 0.75 0.82 0.82 0.86 0.86 0.91 0.92 0.92 0.92
0.99 0.99 1.01 1.05 1.05 1.05 1.08 1.10 1.10 1.12 1.12 1.15 1.20 1.20 1.23 1.23
1.23 1.25 1.27 1.27 1.34 1.36 1.36 1.40 1.40 1.40 1.41 1.46 1.46 1.47 1.49 1.49
1.52 1.55 1.55 1.58 1.58 1.59 1.63 1.63 1.66 1.68 1.68 1.68 1.72 1.72 1.73 1.75
1.75 1.76 1.78 1.84 1.85 1.85 1.86 1.87 1.87 1.93 1.93 1.95 1.95 1.96 1.98 1.99
1.99 2.00 2.03 2.03 2.04 2.04 2.09 2.12 2.14 2.14 2.14 2.20 2.20 2.20 2.21 2.21
2.27 2.27 2.27 2.29 2.29 2.30 2.32 2.32 2.35 2.35 2.35 2.39 2.44 2.44 2.44 2.50
2.50 2.50 2.54 2.54 2.57 2.57 2.58 2.61 2.65 2.66 2.67 2.67 2.73 2.73 2.75 2.76
2.76 2.81 2.81 2.83 2.85 2.85 2.85 2.86 2.86 2.88 2.92 2.92 2.94 2.96 2.96 3.01
3.01 3.05 3.09 3.09 3.09 3.15 3.16 3.17 3.17 3.20 3.22 3.22 3.23 3.27 3.27 3.32
3.35 3.35 3.40 3.45 3.45 3.45 3.48 3.48 3.57 3.62 3.63 3.63 3.67 3.67 3.75 3.79
3.79 4.18 4.18 4.18 4.22 4.28 4.28 4.38 4.38 4.42 4.62 4.62 4.67 4.96 5.02 5.02
5.02 5.03 5.20 5.20 5.32 5.32 5.51 5.51 5.53 5.70 5.70 5.73 5.80 5.80 5.96 6.00
6.00 6.06 6.29 6.29 6.37 6.70 6.71 6.71 6.72 6.90 6.90 6.90 6.96 6.96 7.00 7.02
7.02 7.06 7.12 7.12 7.28 7.28 7.41 7.49 7.80 7.80 7.91 7.91 7.94 8.03 8.18 8.18
8.28 8.36 8.36 8.65 8.67 8.67 8.76 8.85 8.85
```

A mode of angular frequency ω has the mean square amplitude σ² = (ħ/2ω) coth(ħω/2kT), in coordinates weighted by the square root of the mass. Summed over the modes, that gives each element's root mean square displacement along one axis, in pm:

| T (K) | Mg | Br | Rb | Au |
| --- | --- | --- | --- | --- |
| 0 | 6.2 | 5.2 | 5.8 | 4.3 |
| 75 | 7.2 | 7.8 | 8.9 | 7.8 |
| 150 | 8.9 | 10.7 | 12.2 | 10.8 |
| 300 | 12.0 | 14.9 | 17.1 | 15.2 |
| 600 | 16.7 | 21.0 | 24.1 | 21.5 |

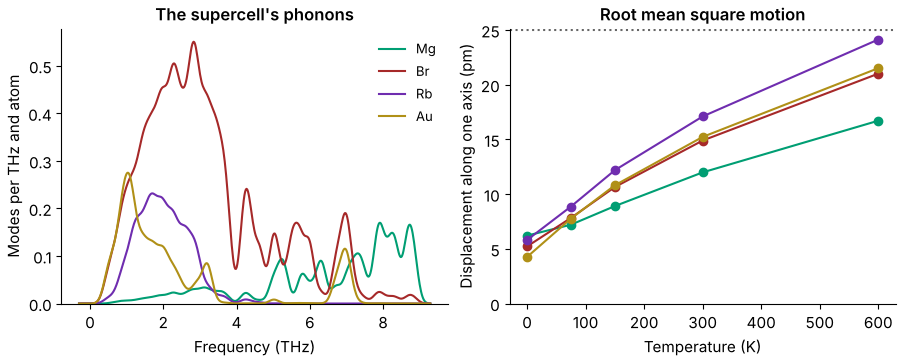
The phonons from which the supercell of 84 atoms is displaced, divided among the elements by their shares of each mode's kinetic energy (left), and each element's harmonic motion (right). Temperatures at which any element passes the dotted line aren't used.

Harmonic motion is taken as a guide only up to 25 pm, and the supercells are displaced as at 0, 300 and 600 K.

### The main supercell, of 84 atoms

At rest its 696 electrons fill 348 bands. VASP's settings, its cycles and its levels round the gap were:

```
ENCUT = 500
EDIFF = 2.52e-05
NBANDS = 424
ISMEAR = 0
SIGMA = 0.02
METAGGA = R2SCAN
LUSE_VDW = True
BPARAM = 11.95
CPARAM = 0.0093
ISYM = -1
```

```
       N       E                     dE             d eps       ncg     rms          rms(c)
DAV:   1    -0.156996468185E+04   -0.15700E+04   -0.16709E+01  3720   0.219E+01    0.217E+01
DAV:   2    -0.157002636387E+04   -0.61682E-01   -0.31324E+00  4155   0.582E+00    0.156E+01
DAV:   3    -0.156985504531E+04    0.17132E+00   -0.62550E-01  4965   0.402E+00    0.223E+00
DAV:   4    -0.156987857571E+04   -0.23530E-01   -0.45060E-01  4545   0.165E+00    0.283E+00
DAV:   5    -0.156987385360E+04    0.47221E-02   -0.77065E-02  5175   0.809E-01    0.325E+00
DAV:   6    -0.156987454510E+04   -0.69150E-03   -0.11843E-02  5100   0.552E-01    0.276E+00
DAV:   7    -0.156987033979E+04    0.42053E-02   -0.12204E-02  4815   0.363E-01    0.113E+00
DAV:   8    -0.156986741300E+04    0.29268E-02   -0.51383E-03  4260   0.477E-01    0.152E+00
DAV:   9    -0.156986733637E+04    0.76625E-04   -0.38445E-03  5040   0.181E-01    0.973E-01
DAV:  10    -0.156986727510E+04    0.61272E-04   -0.37311E-04  4215   0.776E-02    0.790E-01
DAV:  11    -0.156986711245E+04    0.16264E-03   -0.49347E-04  4110   0.103E-01    0.895E-02
DAV:  12    -0.156986709533E+04    0.17121E-04   -0.25198E-04  3390   0.524E-02
   1 F= -.15698671E+04 E0= -.15698671E+04  d E =-.157750E-27
```

```
 k-point     2 :      -0.5000   -0.5000   -0.5000
  band No.  band energies     occupation
    343       0.2499      2.00000
    344       0.2500      2.00000
    345       0.3062      2.00000
    346       0.8626      2.00000
    347       0.8626      2.00000
    348       0.9992      2.00000
    349       3.7669      0.00000
    350       3.7670      0.00000
    351       3.9786      0.00000
    352       4.2919      0.00000
    353       4.2919      0.00000
    354       4.3274      0.00000
 k-point     3 :       0.0000    0.0000    0.0000
  band No.  band energies     occupation
    343       0.2727      2.00000
    344       0.2974      2.00000
    345       0.2975      2.00000
    346       0.8066      2.00000
    347       0.9120      2.00000
    348       0.9121      2.00000
    349       3.4610      0.00000
    350       3.9444      0.00000
    351       3.9444      0.00000
    352       4.2141      0.00000
    353       4.3675      0.00000
    354       4.3675      0.00000
```

In the supercell's zone the valence edge lies at (−0.5, −0.5, −0.5), and the conduction edge at Γ. The gap at rest is 3.4610 − 0.9992 = 2.4618 eV, the energy is −1569.8671 eV, and the root mean square force 0.006 eV/Å.

Vibrations mix levels that are closer than a phonon's energy, which here reaches 37 meV. So each edge is followed as the mean of a group of levels, cut off at the widest spacing that starts within 37 meV of the edge and ends beyond 35 meV. That is one level for the valence edge, at 0.9992 eV, and one level for the conduction edge, at 3.4610 eV. Their separation at rest is 2.4618 eV, and its change is taken as the gap's shift.

#### Main supercell at 0 K

Pattern 1, forward: 12 cycles, energy −1569.0203 eV, root mean square force 0.216 eV/Å.

```
 k-point     2 :      -0.5000   -0.5000   -0.5000
  band No.  band energies     occupation
    343       0.2531      2.00000
    344       0.3091      2.00000
    345       0.3675      2.00000
    346       0.8301      2.00000
    347       0.8767      2.00000
    348       1.0319      2.00000
    349       3.6586      0.00000
    350       3.8316      0.00000
    351       3.9977      0.00000
    352       4.2663      0.00000
    353       4.3370      0.00000
    354       4.3755      0.00000
 k-point     3 :       0.0000    0.0000    0.0000
  band No.  band energies     occupation
    343       0.2671      2.00000
    344       0.3002      2.00000
    345       0.3646      2.00000
    346       0.7973      2.00000
    347       0.8696      2.00000
    348       0.9871      2.00000
    349       3.4405      0.00000
    350       3.8851      0.00000
    351       3.9726      0.00000
    352       4.2601      0.00000
    353       4.3554      0.00000
    354       4.3988      0.00000
```

Pattern 1, reversed: 12 cycles, energy −1568.9883 eV, root mean square force 0.216 eV/Å.

```
 k-point     2 :      -0.5000   -0.5000   -0.5000
  band No.  band energies     occupation
    343       0.2403      2.00000
    344       0.2837      2.00000
    345       0.3258      2.00000
    346       0.7861      2.00000
    347       0.8985      2.00000
    348       1.0220      2.00000
    349       3.6330      0.00000
    350       3.7433      0.00000
    351       3.9865      0.00000
    352       4.1054      0.00000
    353       4.2186      0.00000
    354       4.3007      0.00000
 k-point     3 :       0.0000    0.0000    0.0000
  band No.  band energies     occupation
    343       0.2776      2.00000
    344       0.2853      2.00000
    345       0.3415      2.00000
    346       0.7579      2.00000
    347       0.8912      2.00000
    348       0.9599      2.00000
    349       3.3930      0.00000
    350       3.8648      0.00000
    351       3.9503      0.00000
    352       4.0944      0.00000
    353       4.2819      0.00000
    354       4.3201      0.00000
```

Pattern 2, forward: 12 cycles, energy −1569.0064 eV, root mean square force 0.218 eV/Å.

```
 k-point     2 :      -0.5000   -0.5000   -0.5000
  band No.  band energies     occupation
    343       0.2476      2.00000
    344       0.2614      2.00000
    345       0.3100      2.00000
    346       0.8010      2.00000
    347       0.8670      2.00000
    348       0.9900      2.00000
    349       3.6502      0.00000
    350       3.7524      0.00000
    351       3.9492      0.00000
    352       4.1851      0.00000
    353       4.3063      0.00000
    354       4.3416      0.00000
 k-point     3 :       0.0000    0.0000    0.0000
  band No.  band energies     occupation
    343       0.2619      2.00000
    344       0.2820      2.00000
    345       0.3216      2.00000
    346       0.7611      2.00000
    347       0.8855      2.00000
    348       0.9215      2.00000
    349       3.4182      0.00000
    350       3.8263      0.00000
    351       3.9768      0.00000
    352       4.1374      0.00000
    353       4.3135      0.00000
    354       4.3725      0.00000
```

Pattern 2, reversed: 12 cycles, energy −1569.0116 eV, root mean square force 0.220 eV/Å.

```
 k-point     2 :      -0.5000   -0.5000   -0.5000
  band No.  band energies     occupation
    343       0.2608      2.00000
    344       0.2742      2.00000
    345       0.3540      2.00000
    346       0.8411      2.00000
    347       0.9005      2.00000
    348       1.0229      2.00000
    349       3.7198      0.00000
    350       3.7785      0.00000
    351       3.9612      0.00000
    352       4.1593      0.00000
    353       4.2981      0.00000
    354       4.3227      0.00000
 k-point     3 :       0.0000    0.0000    0.0000
  band No.  band energies     occupation
    343       0.2745      2.00000
    344       0.3137      2.00000
    345       0.3518      2.00000
    346       0.8068      2.00000
    347       0.8939      2.00000
    348       0.9728      2.00000
    349       3.4470      0.00000
    350       3.8722      0.00000
    351       3.9695      0.00000
    352       4.1698      0.00000
    353       4.3124      0.00000
    354       4.3648      0.00000
```

Pattern 3, forward: 12 cycles, energy −1569.0171 eV, root mean square force 0.207 eV/Å.

```
 k-point     2 :      -0.5000   -0.5000   -0.5000
  band No.  band energies     occupation
    343       0.2521      2.00000
    344       0.2695      2.00000
    345       0.3306      2.00000
    346       0.8888      2.00000
    347       0.9148      2.00000
    348       1.0522      2.00000
    349       3.7268      0.00000
    350       3.7392      0.00000
    351       3.9672      0.00000
    352       4.1707      0.00000
    353       4.2646      0.00000
    354       4.3315      0.00000
 k-point     3 :       0.0000    0.0000    0.0000
  band No.  band energies     occupation
    343       0.2770      2.00000
    344       0.2794      2.00000
    345       0.3527      2.00000
    346       0.8410      2.00000
    347       0.9400      2.00000
    348       0.9764      2.00000
    349       3.4310      0.00000
    350       3.8802      0.00000
    351       3.9502      0.00000
    352       4.1925      0.00000
    353       4.2779      0.00000
    354       4.3639      0.00000
```

Pattern 3, reversed: 12 cycles, energy −1568.9774 eV, root mean square force 0.230 eV/Å.

```
 k-point     2 :      -0.5000   -0.5000   -0.5000
  band No.  band energies     occupation
    343       0.2445      2.00000
    344       0.2569      2.00000
    345       0.3457      2.00000
    346       0.7949      2.00000
    347       0.8352      2.00000
    348       0.9502      2.00000
    349       3.7096      0.00000
    350       3.7496      0.00000
    351       3.9285      0.00000
    352       4.2217      0.00000
    353       4.2454      0.00000
    354       4.3049      0.00000
 k-point     3 :       0.0000    0.0000    0.0000
  band No.  band energies     occupation
    343       0.2481      2.00000
    344       0.2886      2.00000
    345       0.3453      2.00000
    346       0.7589      2.00000
    347       0.8460      2.00000
    348       0.8859      2.00000
    349       3.4354      0.00000
    350       3.8577      0.00000
    351       3.9207      0.00000
    352       4.2107      0.00000
    353       4.2531      0.00000
    354       4.3531      0.00000
```

| Pattern | Separation, forward (eV) | Reversed (eV) | Their mean (eV) | Less that at rest (meV) | Valence edge's shift (meV) | Conduction edge's shift (meV) |
| --- | --- | --- | --- | --- | --- | --- |
| 1 | 2.4086 | 2.3710 | 2.3898 | −72.0 | +27.8 | −44.2 |
| 2 | 2.4282 | 2.4241 | 2.4262 | −35.6 | +7.3 | −28.4 |
| 3 | 2.3788 | 2.4852 | 2.4320 | −29.8 | +2.0 | −27.8 |

The mean shift of the gap is −45.8 meV, with a standard error of 13.2 meV over the 3 patterns.

#### Main supercell at 300 K

Pattern 1, forward: 12 cycles, energy −1566.4034 eV, root mean square force 0.358 eV/Å.

```
 k-point     2 :      -0.5000   -0.5000   -0.5000
  band No.  band energies     occupation
    343       0.3295      2.00000
    344       0.3936      2.00000
    345       0.4748      2.00000
    346       0.7568      2.00000
    347       0.8490      2.00000
    348       1.1201      2.00000
    349       3.4344      0.00000
    350       3.8010      0.00000
    351       3.9503      0.00000
    352       4.1293      0.00000
    353       4.2150      0.00000
    354       4.3177      0.00000
 k-point     3 :       0.0000    0.0000    0.0000
  band No.  band energies     occupation
    343       0.3312      2.00000
    344       0.3695      2.00000
    345       0.4654      2.00000
    346       0.7398      2.00000
    347       0.8232      2.00000
    348       1.1045      2.00000
    349       3.2879      0.00000
    350       3.7667      0.00000
    351       3.9190      0.00000
    352       4.1976      0.00000
    353       4.2505      0.00000
    354       4.2980      0.00000
```

Pattern 1, reversed: 13 cycles, energy −1566.4009 eV, root mean square force 0.363 eV/Å.

```
 k-point     2 :      -0.5000   -0.5000   -0.5000
  band No.  band energies     occupation
    343       0.2535      2.00000
    344       0.3745      2.00000
    345       0.4090      2.00000
    346       0.6462      2.00000
    347       0.9542      2.00000
    348       1.0823      2.00000
    349       3.4069      0.00000
    350       3.5880      0.00000
    351       3.8864      0.00000
    352       3.9547      0.00000
    353       4.1704      0.00000
    354       4.2076      0.00000
 k-point     3 :       0.0000    0.0000    0.0000
  band No.  band energies     occupation
    343       0.2917      2.00000
    344       0.3579      2.00000
    345       0.4309      2.00000
    346       0.6362      2.00000
    347       0.9258      2.00000
    348       1.0283      2.00000
    349       3.2330      0.00000
    350       3.6723      0.00000
    351       3.8439      0.00000
    352       3.9372      0.00000
    353       4.1428      0.00000
    354       4.2776      0.00000
```

Pattern 2, forward: 12 cycles, energy −1566.4009 eV, root mean square force 0.355 eV/Å.

```
 k-point     2 :      -0.5000   -0.5000   -0.5000
  band No.  band energies     occupation
    343       0.2720      2.00000
    344       0.3294      2.00000
    345       0.3445      2.00000
    346       0.7052      2.00000
    347       0.8031      2.00000
    348       0.9816      2.00000
    349       3.3775      0.00000
    350       3.6161      0.00000
    351       3.8324      0.00000
    352       4.0870      0.00000
    353       4.2130      0.00000
    354       4.2642      0.00000
 k-point     3 :       0.0000    0.0000    0.0000
  band No.  band energies     occupation
    343       0.2491      2.00000
    344       0.3194      2.00000
    345       0.3632      2.00000
    346       0.6767      2.00000
    347       0.8010      2.00000
    348       0.9435      2.00000
    349       3.2484      0.00000
    350       3.6058      0.00000
    351       3.8923      0.00000
    352       3.9793      0.00000
    353       4.2080      0.00000
    354       4.2753      0.00000
```

Pattern 2, reversed: 12 cycles, energy −1566.4891 eV, root mean square force 0.349 eV/Å.

```
 k-point     2 :      -0.5000   -0.5000   -0.5000
  band No.  band energies     occupation
    343       0.3547      2.00000
    344       0.3911      2.00000
    345       0.4491      2.00000
    346       0.7748      2.00000
    347       0.9271      2.00000
    348       1.1020      2.00000
    349       3.6120      0.00000
    350       3.7287      0.00000
    351       3.9139      0.00000
    352       4.0195      0.00000
    353       4.1929      0.00000
    354       4.2647      0.00000
 k-point     3 :       0.0000    0.0000    0.0000
  band No.  band energies     occupation
    343       0.3591      2.00000
    344       0.3838      2.00000
    345       0.4617      2.00000
    346       0.7495      2.00000
    347       0.9023      2.00000
    348       1.0859      2.00000
    349       3.3838      0.00000
    350       3.7597      0.00000
    351       3.9358      0.00000
    352       4.0354      0.00000
    353       4.2208      0.00000
    354       4.3074      0.00000
```

Pattern 3, forward: 12 cycles, energy −1566.4244 eV, root mean square force 0.339 eV/Å.

```
 k-point     2 :      -0.5000   -0.5000   -0.5000
  band No.  band energies     occupation
    343       0.2529      2.00000
    344       0.3121      2.00000
    345       0.3533      2.00000
    346       0.8783      2.00000
    347       0.9842      2.00000
    348       1.1230      2.00000
    349       3.5052      0.00000
    350       3.5491      0.00000
    351       3.8029      0.00000
    352       3.9685      0.00000
    353       4.0806      0.00000
    354       4.1256      0.00000
 k-point     3 :       0.0000    0.0000    0.0000
  band No.  band energies     occupation
    343       0.2635      2.00000
    344       0.3156      2.00000
    345       0.3757      2.00000
    346       0.8424      2.00000
    347       0.9802      2.00000
    348       1.0726      2.00000
    349       3.2574      0.00000
    350       3.6590      0.00000
    351       3.7640      0.00000
    352       4.0097      0.00000
    353       4.0828      0.00000
    354       4.2448      0.00000
```

Pattern 3, reversed: 12 cycles, energy −1566.2178 eV, root mean square force 0.389 eV/Å.

```
 k-point     2 :      -0.5000   -0.5000   -0.5000
  band No.  band energies     occupation
    343       0.2686      2.00000
    344       0.2882      2.00000
    345       0.4416      2.00000
    346       0.6646      2.00000
    347       0.8111      2.00000
    348       0.9305      2.00000
    349       3.6160      0.00000
    350       3.6318      0.00000
    351       3.8135      0.00000
    352       4.0787      0.00000
    353       4.1246      0.00000
    354       4.1931      0.00000
 k-point     3 :       0.0000    0.0000    0.0000
  band No.  band energies     occupation
    343       0.2734      2.00000
    344       0.2942      2.00000
    345       0.4453      2.00000
    346       0.6499      2.00000
    347       0.7551      2.00000
    348       0.9026      2.00000
    349       3.3393      0.00000
    350       3.7239      0.00000
    351       3.7865      0.00000
    352       4.0935      0.00000
    353       4.1554      0.00000
    354       4.2865      0.00000
```

| Pattern | Separation, forward (eV) | Reversed (eV) | Their mean (eV) | Less that at rest (meV) | Valence edge's shift (meV) | Conduction edge's shift (meV) |
| --- | --- | --- | --- | --- | --- | --- |
| 1 | 2.1678 | 2.1507 | 2.1593 | −302.5 | +102.0 | −200.5 |
| 2 | 2.2668 | 2.2818 | 2.2743 | −187.5 | +42.6 | −144.9 |
| 3 | 2.1344 | 2.4088 | 2.2716 | −190.2 | +27.6 | −162.6 |

The mean shift of the gap is −226.7 meV, with a standard error of 37.9 meV over the 3 patterns.

#### Main supercell at 600 K

Pattern 1, forward: 13 cycles, energy −1562.8029 eV, root mean square force 0.538 eV/Å.

```
 k-point     2 :      -0.5000   -0.5000   -0.5000
  band No.  band energies     occupation
    343       0.4645      2.00000
    344       0.5447      2.00000
    345       0.5728      2.00000
    346       0.7102      2.00000
    347       0.8375      2.00000
    348       1.1725      2.00000
    349       3.2485      0.00000
    350       3.7526      0.00000
    351       3.8756      0.00000
    352       3.9919      0.00000
    353       4.0427      0.00000
    354       4.2477      0.00000
 k-point     3 :       0.0000    0.0000    0.0000
  band No.  band energies     occupation
    343       0.4504      2.00000
    344       0.5471      2.00000
    345       0.5726      2.00000
    346       0.6917      2.00000
    347       0.8133      2.00000
    348       1.1702      2.00000
    349       3.1312      0.00000
    350       3.6736      0.00000
    351       3.8421      0.00000
    352       4.0566      0.00000
    353       4.0885      0.00000
    354       4.2517      0.00000
```

Pattern 1, reversed: 12 cycles, energy −1562.8854 eV, root mean square force 0.543 eV/Å.

```
 k-point     2 :      -0.5000   -0.5000   -0.5000
  band No.  band energies     occupation
    343       0.3398      2.00000
    344       0.4417      2.00000
    345       0.4756      2.00000
    346       0.5481      2.00000
    347       0.9861      2.00000
    348       1.1337      2.00000
    349       3.1484      0.00000
    350       3.4091      0.00000
    351       3.7221      0.00000
    352       3.8500      0.00000
    353       4.0899      0.00000
    354       4.1718      0.00000
 k-point     3 :       0.0000    0.0000    0.0000
  band No.  band energies     occupation
    343       0.3331      2.00000
    344       0.4353      2.00000
    345       0.4895      2.00000
    346       0.5459      2.00000
    347       0.9476      2.00000
    348       1.0864      2.00000
    349       3.0313      0.00000
    350       3.4587      0.00000
    351       3.6920      0.00000
    352       3.8265      0.00000
    353       3.9924      0.00000
    354       4.2372      0.00000
```

Pattern 2, forward: 12 cycles, energy −1562.7716 eV, root mean square force 0.537 eV/Å.

```
 k-point     2 :      -0.5000   -0.5000   -0.5000
  band No.  band energies     occupation
    343       0.3294      2.00000
    344       0.4033      2.00000
    345       0.4914      2.00000
    346       0.6676      2.00000
    347       0.7440      2.00000
    348       0.9702      2.00000
    349       3.1369      0.00000
    350       3.4621      0.00000
    351       3.7240      0.00000
    352       4.0087      0.00000
    353       4.1260      0.00000
    354       4.2001      0.00000
 k-point     3 :       0.0000    0.0000    0.0000
  band No.  band energies     occupation
    343       0.3365      2.00000
    344       0.3961      2.00000
    345       0.4765      2.00000
    346       0.6451      2.00000
    347       0.7473      2.00000
    348       0.9429      2.00000
    349       3.0598      0.00000
    350       3.4307      0.00000
    351       3.7463      0.00000
    352       3.8932      0.00000
    353       4.1181      0.00000
    354       4.2220      0.00000
```

Pattern 2, reversed: 12 cycles, energy −1563.0920 eV, root mean square force 0.500 eV/Å.

```
 k-point     2 :      -0.5000   -0.5000   -0.5000
  band No.  band energies     occupation
    343       0.4293      2.00000
    344       0.5187      2.00000
    345       0.5661      2.00000
    346       0.7306      2.00000
    347       0.9332      2.00000
    348       1.1695      2.00000
    349       3.4945      0.00000
    350       3.6399      0.00000
    351       3.7905      0.00000
    352       3.8766      0.00000
    353       4.0881      0.00000
    354       4.2150      0.00000
 k-point     3 :       0.0000    0.0000    0.0000
  band No.  band energies     occupation
    343       0.4416      2.00000
    344       0.4974      2.00000
    345       0.5827      2.00000
    346       0.7091      2.00000
    347       0.9093      2.00000
    348       1.1709      2.00000
    349       3.2998      0.00000
    350       3.6428      0.00000
    351       3.8105      0.00000
    352       3.8907      0.00000
    353       4.1026      0.00000
    354       4.2516      0.00000
```

Pattern 3, forward: 12 cycles, energy −1562.9635 eV, root mean square force 0.487 eV/Å.

```
 k-point     2 :      -0.5000   -0.5000   -0.5000
  band No.  band energies     occupation
    343       0.3404      2.00000
    344       0.4011      2.00000
    345       0.4259      2.00000
    346       0.8759      2.00000
    347       1.0139      2.00000
    348       1.1527      2.00000
    349       3.2927      0.00000
    350       3.3883      0.00000
    351       3.6502      0.00000
    352       3.7523      0.00000
    353       3.9490      0.00000
    354       3.9968      0.00000
 k-point     3 :       0.0000    0.0000    0.0000
  band No.  band energies     occupation
    343       0.3325      2.00000
    344       0.4124      2.00000
    345       0.4434      2.00000
    346       0.8425      2.00000
    347       1.0038      2.00000
    348       1.1155      2.00000
    349       3.0910      0.00000
    350       3.4666      0.00000
    351       3.5942      0.00000
    352       3.7915      0.00000
    353       3.9751      0.00000
    354       4.1271      0.00000
```

Pattern 3, reversed: 13 cycles, energy −1562.3847 eV, root mean square force 0.588 eV/Å.

```
 k-point     2 :      -0.5000   -0.5000   -0.5000
  band No.  band energies     occupation
    343       0.3534      2.00000
    344       0.3620      2.00000
    345       0.5268      2.00000
    346       0.6086      2.00000
    347       0.8112      2.00000
    348       0.9259      2.00000
    349       3.4458      0.00000
    350       3.4971      0.00000
    351       3.6711      0.00000
    352       3.9335      0.00000
    353       3.9733      0.00000
    354       4.0852      0.00000
 k-point     3 :       0.0000    0.0000    0.0000
  band No.  band energies     occupation
    343       0.3356      2.00000
    344       0.3793      2.00000
    345       0.5341      2.00000
    346       0.6093      2.00000
    347       0.7180      2.00000
    348       0.9073      2.00000
    349       3.2042      0.00000
    350       3.5518      0.00000
    351       3.6292      0.00000
    352       3.9236      0.00000
    353       4.0468      0.00000
    354       4.1974      0.00000
```

| Pattern | Separation, forward (eV) | Reversed (eV) | Their mean (eV) | Less that at rest (meV) | Valence edge's shift (meV) | Conduction edge's shift (meV) |
| --- | --- | --- | --- | --- | --- | --- |
| 1 | 1.9587 | 1.8976 | 1.9282 | −533.6 | +153.9 | −379.8 |
| 2 | 2.0896 | 2.1303 | 2.1099 | −351.8 | +70.6 | −281.2 |
| 3 | 1.9383 | 2.2783 | 2.1083 | −353.5 | +40.1 | −313.4 |

The mean shift of the gap is −413.0 meV, with a standard error of 60.3 meV over the 3 patterns.

### The small supercell, of 28 atoms

At rest its 232 electrons fill 116 bands. VASP's settings, its cycles and its levels round the gap were:

```
ENCUT = 500
EDIFF = 8.4e-06
NBANDS = 142
ISMEAR = 0
SIGMA = 0.02
METAGGA = R2SCAN
LUSE_VDW = True
BPARAM = 11.95
CPARAM = 0.0093
ISYM = -1
```

```
       N       E                     dE             d eps       ncg     rms          rms(c)
DAV:   1    -0.523395193186E+03   -0.52340E+03   -0.63463E+00  1224   0.237E+01    0.250E+01
DAV:   2    -0.523411212213E+03   -0.16019E-01   -0.11551E+00  1448   0.572E+00    0.203E+01
DAV:   3    -0.523361618727E+03    0.49593E-01   -0.57060E-01  1592   0.733E+00    0.199E+01
DAV:   4    -0.523350611999E+03    0.11007E-01   -0.27476E-01  1424   0.376E+00    0.305E+00
DAV:   5    -0.523349806335E+03    0.80566E-03   -0.73841E-02  1720   0.145E+00    0.376E+00
DAV:   6    -0.523349703407E+03    0.10293E-03   -0.89962E-03  1656   0.683E-01    0.234E+00
DAV:   7    -0.523348595616E+03    0.11078E-02   -0.30874E-03  1600   0.356E-01    0.820E-01
DAV:   8    -0.523348382881E+03    0.21273E-03   -0.18405E-03  1632   0.246E-01    0.689E-01
DAV:   9    -0.523348365221E+03    0.17660E-04   -0.62130E-04  1544   0.162E-01    0.578E-01
DAV:  10    -0.523348350554E+03    0.14667E-04   -0.95069E-05  1376   0.608E-02    0.404E-01
DAV:  11    -0.523348344329E+03    0.62248E-05   -0.13128E-04  1320   0.520E-02    0.689E-02
DAV:  12    -0.523348345101E+03   -0.77124E-06   -0.13532E-05   664   0.244E-02
   1 F= -.52334835E+03 E0= -.52334835E+03  d E =-.143324E-57
```

```
 k-point     2 :      -0.5000    0.0000    0.0000
  band No.  band energies     occupation
    111      -0.0595      2.00000
    112       0.0347      2.00000
    113       0.0443      2.00000
    114       0.2303      2.00000
    115       0.3014      2.00000
    116       0.9961      2.00000
    117       3.9788      0.00000
    118       4.3271      0.00000
    119       4.4580      0.00000
    120       4.6056      0.00000
    121       5.4626      0.00000
    122       5.6576      0.00000
 k-point     3 :       0.0000    0.0000    0.0000
  band No.  band energies     occupation
    111      -0.0600      2.00000
    112      -0.0296      2.00000
    113      -0.0091      2.00000
    114       0.1023      2.00000
    115       0.2685      2.00000
    116       0.8031      2.00000
    117       3.4599      0.00000
    118       4.2130      0.00000
    119       4.6332      0.00000
    120       4.8491      0.00000
    121       5.4774      0.00000
    122       5.4908      0.00000
```

In the supercell's zone the valence edge lies at (−0.5, 0, 0), and the conduction edge at Γ. The gap at rest is 3.4599 − 0.9961 = 2.4638 eV, the energy is −523.3483 eV, and the root mean square force 0.010 eV/Å.

Vibrations mix levels that are closer than a phonon's energy, which here reaches 36 meV. So each edge is followed as the mean of a group of levels, cut off at the widest spacing that starts within 36 meV of the edge and ends beyond 35 meV. That is one level for the valence edge, at 0.9961 eV, and one level for the conduction edge, at 3.4599 eV. Their separation at rest is 2.4638 eV, and its change is taken as the gap's shift.

#### Small supercell at 300 K

Pattern 1, forward: 12 cycles, energy −522.2247 eV, root mean square force 0.420 eV/Å.

```
 k-point     2 :      -0.5000    0.0000    0.0000
  band No.  band energies     occupation
    111       0.0807      2.00000
    112       0.1334      2.00000
    113       0.1824      2.00000
    114       0.2491      2.00000
    115       0.4150      2.00000
    116       0.9367      2.00000
    117       4.1016      0.00000
    118       4.4369      0.00000
    119       4.5730      0.00000
    120       4.7490      0.00000
    121       5.4314      0.00000
    122       5.6572      0.00000
 k-point     3 :       0.0000    0.0000    0.0000
  band No.  band energies     occupation
    111       0.0935      2.00000
    112       0.1158      2.00000
    113       0.1843      2.00000
    114       0.2369      2.00000
    115       0.2829      2.00000
    116       0.8033      2.00000
    117       3.5639      0.00000
    118       4.3415      0.00000
    119       4.7712      0.00000
    120       4.9186      0.00000
    121       5.3015      0.00000
    122       5.5200      0.00000
```

Pattern 1, reversed: 13 cycles, energy −522.1731 eV, root mean square force 0.396 eV/Å.

```
 k-point     2 :      -0.5000    0.0000    0.0000
  band No.  band energies     occupation
    111      -0.0623      2.00000
    112       0.0014      2.00000
    113       0.0181      2.00000
    114       0.1522      2.00000
    115       0.4320      2.00000
    116       0.9845      2.00000
    117       3.8189      0.00000
    118       3.9966      0.00000
    119       4.2909      0.00000
    120       4.4046      0.00000
    121       5.3083      0.00000
    122       5.6232      0.00000
 k-point     3 :       0.0000    0.0000    0.0000
  band No.  band energies     occupation
    111      -0.1341      2.00000
    112      -0.0242      2.00000
    113       0.0232      2.00000
    114       0.1035      2.00000
    115       0.4561      2.00000
    116       0.7138      2.00000
    117       3.2481      0.00000
    118       3.9715      0.00000
    119       4.2973      0.00000
    120       4.8015      0.00000
    121       5.3309      0.00000
    122       5.3682      0.00000
```

Pattern 2, forward: 22 cycles, energy −522.1319 eV, root mean square force 0.386 eV/Å.

```
 k-point     2 :      -0.5000    0.0000    0.0000
  band No.  band energies     occupation
    111      -0.0353      2.00000
    112       0.1067      2.00000
    113       0.1762      2.00000
    114       0.2624      2.00000
    115       0.3909      2.00000
    116       0.7079      2.00000
    117       3.8419      0.00000
    118       4.0275      0.00000
    119       4.1252      0.00000
    120       4.2843      0.00000
    121       5.3626      0.00000
    122       5.4829      0.00000
 k-point     3 :       0.0000    0.0000    0.0000
  band No.  band energies     occupation
    111      -0.0071      2.00000
    112       0.0255      2.00000
    113       0.1948      2.00000
    114       0.3161      2.00000
    115       0.3857      2.00000
    116       0.5242      2.00000
    117       3.2712      0.00000
    118       3.9568      0.00000
    119       4.2692      0.00000
    120       4.5276      0.00000
    121       5.2953      0.00000
    122       5.4238      0.00000
```

Pattern 2, reversed: 12 cycles, energy −522.2164 eV, root mean square force 0.346 eV/Å.

```
 k-point     2 :      -0.5000    0.0000    0.0000
  band No.  band energies     occupation
    111       0.0552      2.00000
    112       0.1075      2.00000
    113       0.1845      2.00000
    114       0.3042      2.00000
    115       0.4004      2.00000
    116       1.2298      2.00000
    117       3.9275      0.00000
    118       4.4033      0.00000
    119       4.6737      0.00000
    120       4.8577      0.00000
    121       5.4731      0.00000
    122       5.6736      0.00000
 k-point     3 :       0.0000    0.0000    0.0000
  band No.  band energies     occupation
    111      -0.0226      2.00000
    112      -0.0041      2.00000
    113       0.1042      2.00000
    114       0.1294      2.00000
    115       0.3575      2.00000
    116       1.0091      2.00000
    117       3.4587      0.00000
    118       4.2670      0.00000
    119       4.8588      0.00000
    120       4.9855      0.00000
    121       5.3547      0.00000
    122       5.6022      0.00000
```

| Pattern | Separation, forward (eV) | Reversed (eV) | Their mean (eV) | Less that at rest (meV) | Valence edge's shift (meV) | Conduction edge's shift (meV) |
| --- | --- | --- | --- | --- | --- | --- |
| 1 | 2.6272 | 2.2636 | 2.4454 | −18.4 | −35.5 | −53.9 |
| 2 | 2.5633 | 2.2289 | 2.3961 | −67.7 | −27.2 | −95.0 |

The mean shift of the gap is −43.1 meV, with a standard error of 24.7 meV over the 2 patterns.

### Wider groups of levels

Displacements also make the edge's levels repel those a little further out. That narrows the gap in the real crystal too, but a supercell holds only a few of those levels, and one that happens to lie close can push far too hard. In a flat band the outermost level is also just that of the site which the displacements favour most. The mean of a wider group, cut off at the widest spacing between 0.15 and 0.35 eV from the edge, has none of these effects among its own levels, real or not, though it keeps those with deeper ones, and may take in other bands that move differently. Its difference from the edge's own shift is counted as an error. In the main supercell the wide groups have 3 and 1 of the valence and conduction levels, whose means lie 2.5529 eV apart at rest. In the small supercell the wide groups have 1 and 1 of the valence and conduction levels, whose means lie 2.4638 eV apart at rest.

| Supercell | T (K) | Pattern | Separation, forward (eV) | Reversed (eV) | Their mean less that at rest (meV) |
| --- | --- | --- | --- | --- | --- |
| Main | 0 | 1 | 2.5276 | 2.4908 | −43.7 |
| Main | 0 | 2 | 2.5322 | 2.5255 | −24.0 |
| Main | 0 | 3 | 2.4791 | 2.5753 | −25.7 |
| Main | 300 | 1 | 2.3793 | 2.3388 | −193.8 |
| Main | 300 | 2 | 2.4184 | 2.4492 | −119.1 |
| Main | 300 | 3 | 2.2622 | 2.5372 | −153.1 |
| Main | 600 | 1 | 2.2245 | 2.1420 | −369.6 |
| Main | 600 | 2 | 2.2659 | 2.3554 | −242.3 |
| Main | 600 | 3 | 2.0768 | 2.4223 | −303.3 |
| Small | 300 | 1 | 2.6272 | 2.2636 | −18.4 |
| Small | 300 | 2 | 2.5633 | 2.2289 | −67.7 |

### The amplitudes against DFT's forces

The displaced supercells also test the amplitudes. DFT's forces F do the work W = −F·u against the displacements u, which for harmonic motion is twice the energy E above rest. So 2E − W/2 is the quadratic part of DFT's energy, which should equal the potential's harmonic energy, and W/2 − E is the quartic part.

| T (K) | Pattern | Potential's harmonic energy (eV) | E, mean of the pair (eV) | W, mean of the pair (eV) | Quadratic part (eV) | Quartic part (eV) |
| --- | --- | --- | --- | --- | --- | --- |
| 0 | 1 | 0.868 | 0.863 | 1.736 | 0.857 | 0.005 |
| 0 | 2 | 0.868 | 0.858 | 1.726 | 0.853 | 0.005 |
| 0 | 3 | 0.868 | 0.870 | 1.752 | 0.863 | 0.006 |
| 300 | 1 | 3.328 | 3.465 | 7.182 | 3.339 | 0.126 |
| 300 | 2 | 3.328 | 3.422 | 7.086 | 3.301 | 0.121 |
| 300 | 3 | 3.328 | 3.546 | 7.368 | 3.408 | 0.138 |
| 600 | 1 | 6.493 | 7.023 | 15.112 | 6.490 | 0.533 |
| 600 | 2 | 6.493 | 6.935 | 14.939 | 6.401 | 0.534 |
| 600 | 3 | 6.493 | 7.193 | 15.478 | 6.647 | 0.546 |

The mean work over twice the potential's mean harmonic energy is r = 1.001 at 0 K, r = 1.084 at 300 K and r = 1.169 at 600 K. A ratio above 1, from either part, means that DFT's own amplitudes would be smaller. Their squares, and with them the shift, go as 1/√r at 0 K and nearer to 1/r when warm.

### Polar waves longer than the supercell

A periodic supercell holds no wave longer than itself, and so misses the long-range field of those longitudinal optical phonons, which binds a free electron and a free hole. That part is added by Fröhlich's model, to lowest order, over a sphere of wave vectors with the volume of the supercell's zone. Its radius is q = (6π²/2509)^(1/3) = 0.2868 Å⁻¹. A phonon of energy ħω and strength s moves an edge of mass m into the gap by s (e²k/π) [(n + 1) arctan(q/k) + (n/2) ln|(q − k)/(q + k)|], where k = √(2mω/ħ), n is its Bose occupation and e² = 14.400 eV Å. The second term, for absorption, works against the first, so this part need not grow on warming. Its singularity at q = k is rounded off over a tenth of k.

The phonons and strengths are the poles of the inverse of the direction-averaged permittivity, from this structure's Born charges, modes at Γ and electronic permittivity, ε∞ = 3.457. Those three are taken from the calculation of the permittivity and Born charges, by perturbation theory and finite displacements. The strengths add up to 0.1412, which is 1/ε∞ less the inverse of the static permittivity. The bands' curvatures are second differences of VASP's r²SCAN levels in the relaxed structure, at each edge and 0.05 Å⁻¹ to either side of it:

| Inverse mass (1/mₑ) | Along x | Along y | Along z |
| --- | --- | --- | --- |
| Holes | 0.483 | 0.262 | 0.252 |
| Electrons | 1.722 | 1.617 | 1.512 |

The masses are the inverses of these. The formula is averaged over 400 directions d, along each of which the inverse mass is the sum of d²/m over x, y and z.

| Phonon (meV) | Strength s | Hole at 0 K (meV) | Electron at 0 K (meV) | Hole at 300 K (meV) | Electron at 300 K (meV) | Hole at 600 K (meV) | Electron at 600 K (meV) |
| --- | --- | --- | --- | --- | --- | --- | --- |
| 2.98 | 0.0010 | 0.3 | 0.1 | 2.5 | 1.3 | 4.9 | 2.5 |
| 3.33 | 0.0003 | 0.1 | 0.1 | 0.8 | 0.4 | 1.6 | 0.8 |
| 3.69 | 0.0003 | 0.1 | 0.1 | 0.8 | 0.4 | 1.5 | 0.8 |
| 3.74 | 0.0007 | 0.2 | 0.1 | 1.6 | 0.8 | 3.1 | 1.6 |
| 4.23 | 0.0008 | 0.3 | 0.1 | 1.7 | 0.9 | 3.3 | 1.7 |
| 4.41 | 0.0008 | 0.3 | 0.1 | 1.6 | 0.9 | 3.0 | 1.6 |
| 4.66 | 0.0005 | 0.2 | 0.1 | 1.0 | 0.6 | 2.0 | 1.1 |
| 4.90 | 0.0001 | 0.0 | 0.0 | 0.2 | 0.1 | 0.4 | 0.2 |
| 5.05 | 0.0001 | 0.0 | 0.0 | 0.2 | 0.1 | 0.4 | 0.2 |
| 5.19 | 0.0001 | 0.1 | 0.0 | 0.3 | 0.1 | 0.5 | 0.3 |
| 5.48 | 0.0005 | 0.2 | 0.1 | 0.8 | 0.4 | 1.5 | 0.8 |
| 5.85 | 0.0004 | 0.2 | 0.1 | 0.7 | 0.4 | 1.4 | 0.8 |
| 6.04 | 0.0001 | 0.0 | 0.0 | 0.2 | 0.1 | 0.4 | 0.2 |
| 6.21 | 0.0004 | 0.2 | 0.1 | 0.7 | 0.4 | 1.2 | 0.7 |
| 6.29 | 0.0012 | 0.5 | 0.3 | 2.0 | 1.1 | 3.7 | 2.1 |
| 6.63 | 0.0002 | 0.1 | 0.0 | 0.3 | 0.2 | 0.6 | 0.3 |
| 6.98 | 0.0004 | 0.2 | 0.1 | 0.7 | 0.4 | 1.2 | 0.7 |
| 7.11 | 0.0004 | 0.2 | 0.1 | 0.6 | 0.3 | 1.0 | 0.6 |
| 7.26 | 0.0040 | 1.9 | 0.9 | 6.4 | 3.5 | 11.6 | 6.5 |
| 7.32 | 0.0010 | 0.5 | 0.2 | 1.6 | 0.9 | 2.9 | 1.6 |
| 7.67 | 0.0005 | 0.2 | 0.1 | 0.8 | 0.5 | 1.5 | 0.8 |
| 7.74 | 0.0008 | 0.4 | 0.2 | 1.3 | 0.7 | 2.3 | 1.3 |
| 7.98 | 0.0005 | 0.3 | 0.1 | 0.8 | 0.4 | 1.4 | 0.8 |
| 8.13 | 0.0010 | 0.5 | 0.2 | 1.5 | 0.8 | 2.6 | 1.5 |
| 8.26 | 0.0003 | 0.1 | 0.1 | 0.4 | 0.3 | 0.8 | 0.5 |
| 8.72 | 0.0005 | 0.3 | 0.1 | 0.7 | 0.4 | 1.3 | 0.8 |
| 8.92 | 0.0005 | 0.2 | 0.1 | 0.7 | 0.4 | 1.3 | 0.7 |
| 9.10 | 0.0015 | 0.8 | 0.4 | 2.1 | 1.2 | 3.7 | 2.2 |
| 9.43 | 0.0010 | 0.5 | 0.2 | 1.3 | 0.8 | 2.3 | 1.4 |
| 9.54 | 0.0003 | 0.1 | 0.1 | 0.3 | 0.2 | 0.6 | 0.4 |
| 9.72 | 0.0008 | 0.4 | 0.2 | 1.1 | 0.6 | 1.9 | 1.1 |
| 9.94 | 0.0014 | 0.7 | 0.4 | 1.9 | 1.1 | 3.2 | 1.9 |
| 10.28 | 0.0011 | 0.6 | 0.3 | 1.5 | 0.8 | 2.5 | 1.5 |
| 10.43 | 0.0021 | 1.1 | 0.6 | 2.8 | 1.6 | 4.9 | 2.9 |
| 10.59 | 0.0003 | 0.2 | 0.1 | 0.4 | 0.2 | 0.6 | 0.4 |
| 10.74 | 0.0002 | 0.1 | 0.1 | 0.3 | 0.2 | 0.5 | 0.3 |
| 11.02 | 0.0004 | 0.2 | 0.1 | 0.5 | 0.3 | 0.9 | 0.5 |
| 11.03 | 0.0007 | 0.4 | 0.2 | 0.9 | 0.5 | 1.5 | 0.9 |
| 11.33 | 0.0001 | 0.1 | 0.0 | 0.1 | 0.1 | 0.2 | 0.1 |
| 11.66 | 0.0003 | 0.1 | 0.1 | 0.3 | 0.2 | 0.5 | 0.3 |
| 11.78 | 0.0005 | 0.3 | 0.1 | 0.6 | 0.4 | 1.1 | 0.7 |
| 12.06 | 0.0027 | 1.5 | 0.8 | 3.4 | 2.0 | 5.7 | 3.5 |
| 12.48 | 0.0001 | 0.1 | 0.0 | 0.1 | 0.1 | 0.2 | 0.1 |
| 12.70 | 0.0008 | 0.4 | 0.2 | 0.9 | 0.5 | 1.6 | 1.0 |
| 12.85 | 0.0010 | 0.6 | 0.3 | 1.2 | 0.7 | 2.1 | 1.3 |
| 13.18 | 0.0029 | 1.7 | 0.9 | 3.4 | 2.0 | 5.7 | 3.5 |
| 13.33 | 0.0060 | 3.5 | 1.8 | 7.0 | 4.2 | 11.6 | 7.2 |
| 13.73 | 0.0069 | 4.0 | 2.1 | 7.9 | 4.7 | 13.0 | 8.1 |
| 14.07 | 0.0008 | 0.4 | 0.2 | 0.9 | 0.5 | 1.4 | 0.9 |
| 14.27 | 0.0006 | 0.4 | 0.2 | 0.7 | 0.4 | 1.2 | 0.7 |
| 14.95 | 0.0003 | 0.2 | 0.1 | 0.3 | 0.2 | 0.5 | 0.3 |
| 15.49 | 0.0003 | 0.2 | 0.1 | 0.3 | 0.2 | 0.5 | 0.3 |
| 17.30 | 0.0003 | 0.2 | 0.1 | 0.3 | 0.2 | 0.4 | 0.3 |
| 17.42 | 0.0003 | 0.2 | 0.1 | 0.3 | 0.2 | 0.5 | 0.3 |
| 19.12 | 0.0002 | 0.1 | 0.1 | 0.2 | 0.1 | 0.3 | 0.2 |
| 20.25 | 0.0005 | 0.3 | 0.2 | 0.5 | 0.3 | 0.7 | 0.5 |
| 20.86 | 0.0029 | 2.0 | 1.0 | 2.8 | 1.8 | 4.2 | 2.8 |
| 21.31 | 0.0145 | 10.0 | 5.4 | 14.3 | 8.9 | 20.9 | 14.3 |
| 24.26 | 0.0004 | 0.3 | 0.2 | 0.4 | 0.2 | 0.5 | 0.4 |
| 24.63 | 0.0017 | 1.2 | 0.7 | 1.6 | 1.0 | 2.3 | 1.6 |
| 26.61 | 0.0095 | 7.0 | 3.8 | 8.8 | 5.6 | 11.9 | 8.6 |
| 27.42 | 0.0027 | 2.0 | 1.1 | 2.5 | 1.6 | 3.4 | 2.4 |
| 27.59 | 0.0049 | 3.7 | 2.0 | 4.6 | 2.9 | 6.1 | 4.4 |
| 28.70 | 0.0013 | 1.0 | 0.6 | 1.2 | 0.8 | 1.6 | 1.2 |
| 29.08 | 0.0005 | 0.4 | 0.2 | 0.5 | 0.3 | 0.6 | 0.4 |
| 29.28 | 0.0048 | 3.6 | 2.0 | 4.4 | 2.8 | 5.7 | 4.2 |
| 30.17 | 0.0018 | 1.4 | 0.8 | 1.7 | 1.1 | 2.1 | 1.6 |
| 30.72 | 0.0033 | 2.6 | 1.4 | 3.0 | 1.9 | 3.8 | 2.8 |
| 32.55 | 0.0008 | 0.6 | 0.4 | 0.7 | 0.5 | 0.9 | 0.7 |
| 33.02 | 0.0060 | 4.7 | 2.7 | 5.4 | 3.5 | 6.7 | 5.1 |
| 33.55 | 0.0004 | 0.3 | 0.2 | 0.3 | 0.2 | 0.4 | 0.3 |
| 37.14 | 0.0338 | 27.5 | 15.7 | 30.2 | 19.6 | 35.6 | 27.5 |
| Sum | 0.1412 | 95.3 | 51.8 | 155.2 | 94.0 | 234.0 | 152.6 |

Both edges move into the gap, so its shift is minus their sum. A band isn't parabolic over the whole sphere, so the sum is repeated with every mass halved and doubled, and the larger change is its error bar.

| T (K) | Shift of the gap (meV) | With the masses halved | Doubled | Error bar |
| --- | --- | --- | --- | --- |
| 0 | −147.1 | −113.0 | −185.6 | 38.5 |
| 300 | −249.1 | −200.6 | −282.6 | 48.6 |
| 600 | −386.5 | −321.2 | −403.5 | 65.3 |

Fröhlich's coupling constant, the sum of s e²k/2ħω averaged over directions, is 6.86 for holes and 3.07 for electrons with these masses. The carriers' calculation uses its own bands' thermally averaged masses and one effective phonon, so its constants differ.

### Thermal expansion

The supercells keep the static lattice. In the calculation of compression and biaxial strain, VASP's relaxations under pressure changed this polymorph's gap by dE/d ln V = 0.78 eV. The calculation of thermal expansion and heat capacity works to first order in the phonons' Grüneisen tensors, in the structure search's learned potential, which isn't PET-MAD. It gave the volume's expansion coefficient, in 10⁻⁶/K, as 70.3 at 100 K, 79.5 at 200 K, 81.6 at 300 K, 82.4 at 400 K and 83.0 at 600 K. That is joined by straight lines from zero at 0 K and integrated. This leaves out the expansion by zero-point motion, and takes the cell to swell in the shape in which it shrinks under pressure.

| T (K) | ΔV/V | Shift of the gap (meV) |
| --- | --- | --- |
| 300 | 0.01906 | 0.78 eV × 0.01906 = +14.9 |
| 600 | 0.04380 | 0.78 eV × 0.04380 = +34.2 |

### Error bars and the sum

The sampling error is the standard error over the patterns. The error from the choice of levels is the difference from the wide groups' mean shifts, of −31.1 meV at 0 K, −155.3 meV at 300 K and −305.1 meV at 600 K. The error from the size is the difference between the two supercells' wide groups at 300 K, |−155.3 − (−43.1)| = 112.3 meV, or that difference's standard error of 32.8 meV if it is more. It includes the smaller supercell's sampling noise and its coarser sum over the electrons' wave vectors, and tests no direction in which the two are equally long. At another temperature it is multiplied by the ratio of the wide groups' shifts, capped at 2. The error from the amplitudes is the shift times |1/√r − 1| at 0 K, and times |1/r − 1| above.

| T (K) | Sampling (meV) | Choice of levels (meV) | Supercell's size, by the wider groups (meV) | Amplitudes (meV) | In quadrature (meV) | DFT's restoring work over the harmonic one |
| --- | --- | --- | --- | --- | --- | --- |
| 0 | 13.2 | 14.7 | 22.5 | 0.0 | 29.9 | 1.00 |
| 300 | 37.9 | 71.4 | 112.3 | 17.5 | 139.5 | 1.08 |
| 600 | 60.3 | 107.9 | 220.5 | 59.6 | 259.8 | 1.17 |

The parts add up as follows, and their bars in quadrature.

| T (K) | In the supercell (meV) | By longer polar waves (meV) | By expansion (meV) | In all (meV) |
| --- | --- | --- | --- | --- |
| 0 | −46 ± 30 | −147 ± 39 | 0 | −193 ± 49 |
| 300 | −227 ± 139 | −249 ± 49 | +15 | −461 ± 148 |
| 600 | −413 ± 260 | −387 ± 65 | +34 | −766 ± 268 |

Between 300 and 600 K the slope is (−766 − (−461))/300 = −1.017 meV/K. The patterns' own slopes in the supercell are −0.770, −0.548 and −0.544 meV/K, with a standard error of 0.075. The errors from the levels, the size and the amplitudes change between those temperatures by 0.122, 0.361 and 0.140 meV/K, and all four in quadrature give ±0.413 meV/K.

If one phonon of energy E did it all, the supercell's shift would be A coth(E/2kT). A least-squares fit to the three temperatures gives A = −47.4 meV and E = 11.7 meV, and misses by at most 14.1 meV. Fitted one at a time, the patterns give 14.4, 10.6 and 8.9 meV, a standard error of 1.6. Fitted in the same way, the wider groups of levels give 10.6. The supercell's mean phonon has 14.0 meV.

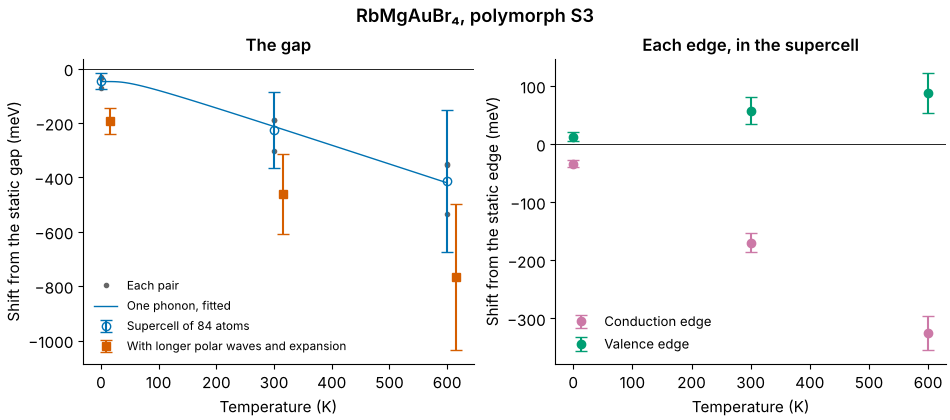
The gap's shift from its value with the atoms at rest, with its error bars (left), and each edge's shift in the main supercell, with its standard error (right). Points of one temperature are set a little apart.

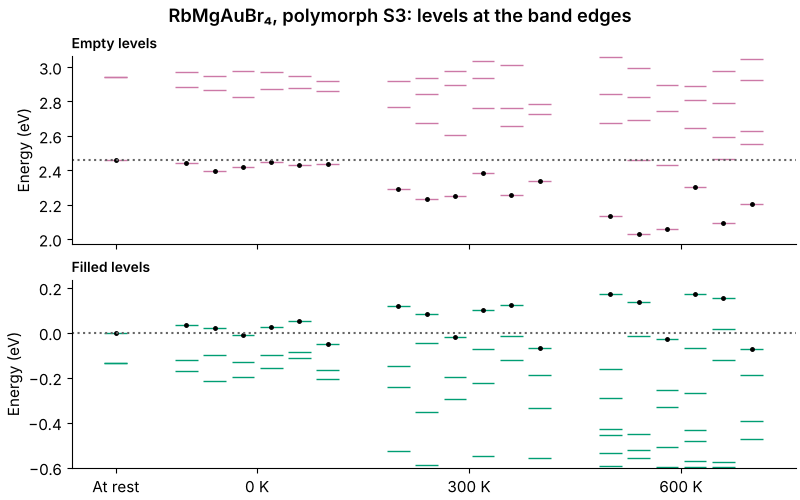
The levels at each band edge's wave vector in the main supercell, at rest and in each displaced arrangement that is used, measured from the highest filled level at rest. Black dots are the means that stand for the edges, and the dotted lines are those at rest.

### Limits

No bar covers the functional's error in the coupling, or the error of the expansion's part. Self-trapping and spin–orbit coupling are left out. Each edge is followed at one wave vector, and another may pass it.

Fröhlich's coupling constant is 6.9 for holes and 3.1 for electrons, from the masses at the very edges and summed over all polar phonons (thermally averaged masses and one effective phonon, as used for mobility, give other values). The longer polar waves are taken only to lowest order, which no bar covers.

The longer polar waves' part is for a free electron and a free hole, and would be smaller for a bound pair. Its bar is from halving and doubling the masses.

The expansion by zero-point motion is left out.

### Wall time and hardware

Phonons by finite displacements in PET-MAD, supercells of 84 and 28 atoms: 72 s of wall time on 16 virtual x86-64 CPUs (Intel(R) Xeon(R) Processor), loading included

## Molecular dynamics of RbMgAuBr4, polymorph S3

Classical molecular dynamics in a learned interatomic potential, by velocity Verlet with stochastic rescaling of the velocities and of the cell, which sample the constant-temperature, constant-pressure ensemble. It asks whether the structure survives heat, where it melts, and how its atoms move. The nuclei are classical, which overstates the heat capacity and the expansion of light or stiffly bound atoms near room temperature, and understates their motion. The potential has no explicit electrons. The runs last tens of picoseconds in small boxes, so surviving them shows that nothing happens quickly, and says nothing of slow decomposition.

### The box

Relaxed again in the learned potential, the cell has 28 atoms, with a = 6.740, b = 9.789 and c = 13.083 Å, α = 106.1°, β = 91.9° and γ = 90.5°. Its volume is 29.596 Å³ per atom, 0.9% less than in r²SCAN+rVV10. This is the smallest cell with its shortest edges, and all directions below refer to it.

| Atom | Element | x | y | z |
| --- | --- | --- | --- | --- |
| 1 | Mg | 0.8789 | 0.7034 | 0.0666 |
| 2 | Mg | 0.3760 | 0.3136 | 0.9661 |
| 3 | Mg | 0.3514 | 0.8072 | 0.9554 |
| 4 | Mg | 0.8631 | 0.1986 | 0.0517 |
| 5 | Br | 0.7775 | 0.7287 | 0.2551 |
| 6 | Br | 0.2275 | 0.3107 | 0.7729 |
| 7 | Br | 0.4962 | 0.7550 | 0.7576 |
| 8 | Br | 0.0260 | 0.1889 | 0.2342 |
| 9 | Br | 0.9342 | 0.6251 | 0.5105 |
| 10 | Br | 0.4829 | 0.4064 | 0.4722 |
| 11 | Br | 0.9040 | 0.1391 | 0.5204 |
| 12 | Br | 0.4831 | 0.9038 | 0.5146 |
| 13 | Br | 0.0578 | 0.4399 | 0.0594 |
| 14 | Br | 0.5443 | 0.5705 | 0.9700 |
| 15 | Br | 0.1837 | 0.0643 | 0.9464 |
| 16 | Br | 0.6922 | 0.9375 | 0.0385 |
| 17 | Br | 0.0228 | 0.6784 | 0.8740 |
| 18 | Br | 0.5488 | 0.3179 | 0.1472 |
| 19 | Br | 0.2152 | 0.8391 | 0.1416 |
| 20 | Br | 0.6904 | 0.1945 | 0.8713 |
| 21 | Rb | 0.3174 | 0.6200 | 0.2981 |
| 22 | Rb | 0.7268 | 0.4238 | 0.7106 |
| 23 | Rb | 0.9059 | 0.9419 | 0.7001 |
| 24 | Rb | 0.5684 | 0.0642 | 0.3058 |
| 25 | Au | 0.3586 | 0.1067 | 0.6431 |
| 26 | Au | 0.1994 | 0.2717 | 0.5026 |
| 27 | Au | 0.9637 | 0.4052 | 0.3696 |
| 28 | Au | 0.2336 | 0.6656 | 0.6244 |

It was repeated 2×2×2 times, which gives 224 atoms and a box 13.5 Å wide at its narrowest. The time step was 3 fs, set by the lightest atom.

### Heating until it flows

Three independent runs began at 100 K and were heated at 20 K/ps at zero pressure, with the cell free to change size and shape. The first run's table has every element. Each row is a mean over 2 ps. An element's order is the projection of its 20 strongest Bragg amplitudes on those of the crystal at rest, Re Σ F(hkl) F₀(hkl)* / Σ |F₀(hkl)|². Vibration lowers it gently, and melting takes it to 0. Its move is the mean squared shift, in Å², of its atoms' mean positions since two rows before. The order counts as lost from where its mean over the atoms stays under 0.25, which sliding layers or turning groups can bring about too. The box flows from where every element's move stays over 1.5 Å².

| T (K) | Enthalpy (meV/atom) | V (Å³/atom) | Mg order | Br order | Rb order | Au order | Mean order | Mg move | Br move | Rb move | Au move |
| --- | --- | --- | --- | --- | --- | --- | --- | --- | --- | --- | --- |
| 120 | 0.0 | 29.992 | 0.99 | 0.96 | 0.97 | 0.98 | 0.97 | 0.00 | 0.00 | 0.00 | 0.00 |
| 160 | 11.1 | 30.169 | 0.98 | 0.95 | 0.96 | 0.97 | 0.96 | 0.01 | 0.01 | 0.01 | 0.00 |
| 199 | 20.2 | 29.969 | 0.97 | 0.94 | 0.95 | 0.96 | 0.95 | 0.00 | 0.00 | 0.00 | 0.00 |
| 239 | 31.2 | 30.186 | 0.97 | 0.93 | 0.94 | 0.95 | 0.94 | 0.01 | 0.01 | 0.01 | 0.01 |
| 279 | 38.5 | 30.284 | 0.97 | 0.92 | 0.94 | 0.94 | 0.93 | 0.01 | 0.01 | 0.01 | 0.01 |
| 319 | 52.8 | 30.559 | 0.96 | 0.91 | 0.92 | 0.93 | 0.92 | 0.01 | 0.01 | 0.01 | 0.01 |
| 358 | 62.3 | 30.738 | 0.96 | 0.91 | 0.91 | 0.93 | 0.92 | 0.02 | 0.02 | 0.02 | 0.01 |
| 398 | 74.6 | 30.912 | 0.94 | 0.88 | 0.90 | 0.93 | 0.90 | 0.01 | 0.01 | 0.01 | 0.01 |
| 438 | 86.3 | 31.296 | 0.94 | 0.85 | 0.88 | 0.91 | 0.88 | 0.01 | 0.01 | 0.01 | 0.01 |
| 478 | 99.6 | 31.107 | 0.94 | 0.88 | 0.88 | 0.91 | 0.89 | 0.02 | 0.02 | 0.02 | 0.02 |
| 518 | 104.0 | 31.259 | 0.94 | 0.86 | 0.87 | 0.90 | 0.88 | 0.02 | 0.02 | 0.03 | 0.02 |
| 557 | 115.6 | 31.363 | 0.92 | 0.83 | 0.84 | 0.89 | 0.85 | 0.01 | 0.02 | 0.03 | 0.02 |
| 597 | 123.2 | 31.292 | 0.91 | 0.79 | 0.83 | 0.86 | 0.82 | 0.03 | 0.05 | 0.05 | 0.06 |
| 637 | 134.5 | 31.641 | 0.91 | 0.82 | 0.83 | 0.84 | 0.84 | 0.02 | 0.03 | 0.05 | 0.05 |
| 677 | 156.9 | 32.336 | 0.90 | 0.81 | 0.79 | 0.82 | 0.82 | 0.03 | 0.06 | 0.09 | 0.23 |
| 716 | 172.8 | 32.679 | 0.88 | 0.76 | 0.76 | 0.80 | 0.78 | 0.03 | 0.05 | 0.12 | 0.21 |
| 756 | 187.6 | 32.735 | 0.85 | 0.73 | 0.77 | 0.77 | 0.76 | 0.07 | 0.06 | 0.11 | 0.17 |
| 796 | 192.3 | 33.079 | 0.86 | 0.73 | 0.75 | 0.77 | 0.76 | 0.05 | 0.07 | 0.11 | 0.20 |
| 836 | 206.9 | 33.132 | 0.82 | 0.68 | 0.72 | 0.70 | 0.71 | 0.11 | 0.13 | 0.16 | 0.34 |
| 876 | 227.1 | 34.081 | 0.80 | 0.66 | 0.66 | 0.60 | 0.67 | 0.13 | 0.16 | 0.19 | 0.68 |
| 915 | 250.9 | 35.839 | 0.65 | 0.47 | 0.51 | 0.48 | 0.50 | 0.49 | 0.40 | 0.65 | 0.67 |
| 955 | 271.2 | 36.476 | 0.43 | 0.27 | 0.30 | 0.42 | 0.32 | 1.49 | 1.60 | 2.04 | 1.50 |
| 995 | 292.6 | 37.240 | 0.40 | 0.29 | 0.34 | 0.33 | 0.32 | 0.93 | 1.55 | 2.12 | 1.68 |
| 1035 | 317.0 | 38.501 | 0.23 | 0.11 | 0.19 | 0.27 | 0.16 | 2.43 | 2.79 | 3.11 | 2.30 |
| 1074 | 333.2 | 38.057 | 0.11 | 0.01 | 0.11 | 0.12 | 0.06 | 5.62 | 6.63 | 5.50 | 5.15 |
| 1114 | 336.6 | 38.256 | 0.10 | -0.01 | 0.02 | 0.05 | 0.02 | 7.48 | 8.54 | 8.77 | 7.32 |
| 1154 | 360.1 | 39.101 | 0.04 | 0.01 | -0.02 | 0.04 | 0.01 | 4.58 | 6.28 | 8.75 | 5.29 |
| 1194 | 366.2 | 40.026 | 0.08 | 0.00 | 0.02 | 0.02 | 0.02 | 5.01 | 9.16 | 10.37 | 8.62 |
| 1234 | 388.1 | 41.644 | 0.05 | 0.00 | 0.03 | 0.03 | 0.01 | 5.37 | 8.93 | 8.31 | 9.49 |

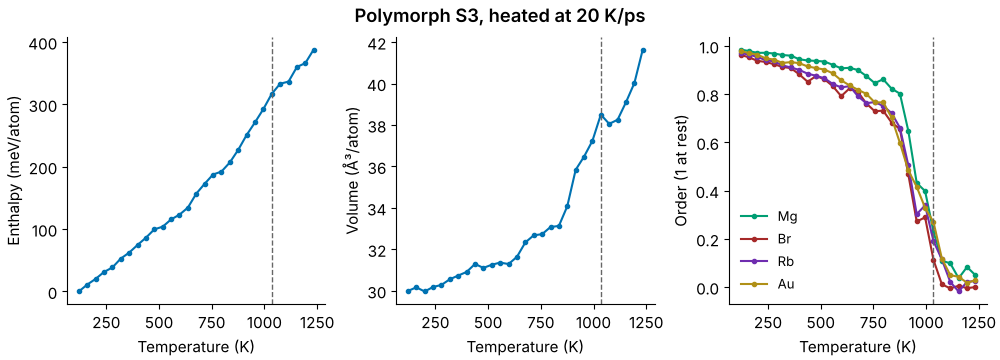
The enthalpy (from the first point), volume and each element's order as polymorph S3 is heated at 20 K/ps in the learned potential. The dashed line, at 1035 K, is where the order's mean over the atoms falls under 0.25 for good.

Heated at 20 K/ps, the crystal lost its order at about 1035 K and flowed from there. A perfect crystal with no surface superheats at this rate, so it would melt below where it flowed.



### The crystal beside its own melt

A second copy of the box was melted, and cooled to 760 K. That melt and the crystal were each followed there for 8 ps at zero pressure. The enthalpy is from the crystal at rest. Errors are from five blocks, and are doubled, since blocks so short are correlated.

|  | Enthalpy (meV/atom) | V (Å³/atom) |
| --- | --- | --- |
| Crystal | 214.9 ± 6.5 | 32.949 ± 0.307 |
| Melt | 284.8 ± 5.3 | 40.692 ± 0.299 |

So the heat of melting at that temperature is 284.8 − 214.9 = 70 ± 8 meV per atom, and the volume changes by 40.692/32.949 − 1 = 23%. A melt that is thick at that temperature may not have had time to settle, which those errors leave out.

A surface takes away the barrier to melting, so such a melt was stacked on a slab of the crystal 27.6 Å thick, cut across the a axis where that leaves the least dipole. That gave 672 atoms, 45.7 Å long, with two interfaces of 530 Å². Copies settled for 4 ps at each temperature and then ran for 40 ps at zero pressure. Melting takes up heat and freezing gives it out, so the enthalpy shows which side grows. The table has it in meV per atom, from the mean of each run's first three values.

| Time (ps) | 600 K | 680 K | 750 K | 830 K | 900 K | 980 K |
| --- | --- | --- | --- | --- | --- | --- |
| 1 | -1.0 | -2.8 | -1.5 | -8.3 | -1.4 | 1.3 |
| 3 | 1.0 | 0.6 | -0.7 | 2.4 | 0.9 | -1.6 |
| 5 | 0.0 | 2.2 | 2.2 | 6.0 | 0.5 | 0.3 |
| 7 | -3.3 | 1.0 | 0.7 | 11.2 | 7.9 | 9.8 |
| 9 | -3.7 | -1.4 | 6.9 | 13.3 | 2.5 | 16.7 |
| 11 | -10.1 | -4.1 | 4.8 | 4.9 | 5.7 | 15.2 |
| 13 | -0.2 | -3.0 | 1.8 | 8.4 | 14.8 | 16.8 |
| 15 | -3.4 | 0.2 | 6.1 | 10.4 | 15.0 | 16.5 |
| 17 | -4.3 | 2.9 | 7.8 | 11.5 | 8.5 | 20.0 |
| 19 | -8.3 | 5.3 | 8.7 | 21.6 | 7.9 | 22.5 |
| 21 | -6.0 | 8.8 | 15.2 | 23.4 | 14.6 | 23.5 |
| 23 | -7.0 | 4.3 | 17.2 | 24.7 | 15.3 | 17.1 |
| 25 | -2.9 | 4.6 | 23.6 | 20.4 | 13.1 | 22.8 |
| 27 | -5.6 | 6.6 | 19.3 | 18.2 | 17.4 | 18.2 |
| 29 | -13.0 | 4.9 | 19.1 | 15.3 | 17.1 | 20.5 |
| 31 | -6.1 | 4.5 | 18.9 | 29.4 | 13.2 | 19.4 |
| 33 | -8.1 | 4.1 | 17.7 | 28.6 | 12.0 | 22.3 |
| 35 | -5.0 | 8.2 | 16.1 | 25.9 | 17.7 | 21.1 |
| 37 | -7.3 | 6.1 | 22.4 | 26.2 | 12.8 | 18.5 |
| 39 | -7.6 | 0.5 | 20.4 | 15.8 | 22.3 | 20.6 |

The mean of the last three values, over the heat of melting of 70 meV per atom, is the run's rise, which is about the share of the box that melted between those times. It misses what melted sooner, so it can be small in a hot run whose slab has gone. Its error is from the scatter between successive values, taken 1.6 times since they are correlated. The table also gives the share of each element's atoms in the slab that ended within 1.5 Å of where they began, and the share of the melt's atoms within 0.7 Å of the crystal's lattice, carried on beyond its faces, at the start and at the end. A run melts if its rise is over 6% and over twice its error. If instead no element kept 30% of its places, its slab counts as gone, by melting while it settled, provided that a colder run melted. Otherwise it has only left its places, as sliding would do too. It grows if half the melt ends on the lattice, or if the enthalpy fell by 6% and the share on the lattice rose by 10 points, since a cold melt also gives out heat by relaxing.

| T (K) | Rise (%) | Mg kept (%) | Br kept (%) | Rb kept (%) | Au kept (%) | Melt on the lattice (%) | Verdict |
| --- | --- | --- | --- | --- | --- | --- | --- |
| 600 | -10 ± 6 | 89 | 86 | 80 | 73 | 1 to 3 | steady |
| 680 | 7 ± 4 | 59 | 61 | 62 | 52 | 4 to 2 | steady |
| 750 | 28 ± 4 | 16 | 8 | 11 | 14 | 0 to 2 | melts |
| 830 | 32 ± 8 | 6 | 1 | 2 | 0 | 0 to 0 | melts |
| 900 | 25 ± 6 | 0 | 1 | 0 | 3 | 0 to 1 | melts |
| 980 | 29 ± 5 | 0 | 0 | 0 | 2 | 1 to 0 | melts |

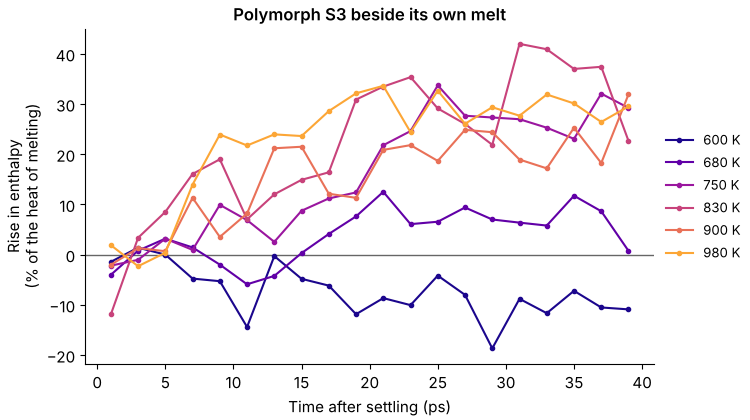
The enthalpy of a box of polymorph S3 and its melt against time, at 6 temperatures, from each run's start and as a share of the heat of melting. A rising line is melting, and a falling one is growth or a relaxing melt. A level line is a slab that neither melts nor grows, or one that has already gone.

Beside its own melt it melted from 750 K, and at 680 K did not clearly melt in 40 ps. It was never seen to grow, so the melting point may be well below 750 K, and below runs in which the slab stood. A complex crystal grows far more slowly than it melts, and a slab this thin can melt a little below the bulk. This is melting to a liquid of the same composition, and a real sample may first split into other compounds, which takes longer than any of these runs.

### Runs at fixed temperatures

Independent runs began from the crystal at rest. Each settled for 10 ps and was measured for 20 ps at zero pressure, and then ran for 20 ps in its mean cell with a weak thermostat, so that the vibrations are undisturbed. The temperatures were chosen from the runs above. The enthalpy is measured from the crystal at rest, and errors are from five blocks.

| T set (K) | T found (K) | Enthalpy (meV/atom) | V (Å³/atom) | a (Å) | b (Å) | c (Å) | α (°) | β (°) | γ (°) |
| --- | --- | --- | --- | --- | --- | --- | --- | --- | --- |
| 300 | 296 | 78.4 ± 0.8 | 30.460 ± 0.060 | 6.810 ± 0.016 | 9.896 ± 0.019 | 13.215 ± 0.013 | 106.56 ± 0.07 | 92.05 ± 0.07 | 90.34 ± 0.20 |
| 375 | 379 | 100.8 ± 1.2 | 30.766 ± 0.070 | 6.814 ± 0.005 | 9.963 ± 0.028 | 13.244 ± 0.044 | 106.49 ± 0.08 | 91.82 ± 0.22 | 90.54 ± 0.15 |
| 450 | 448 | 121.2 ± 1.8 | 31.023 ± 0.090 | 6.845 ± 0.014 | 9.969 ± 0.032 | 13.314 ± 0.061 | 106.78 ± 0.18 | 92.51 ± 0.21 | 90.19 ± 0.19 |
| 550 | 553 | 153.4 ± 2.7 | 31.849 ± 0.139 | 6.920 ± 0.020 | 10.133 ± 0.067 | 13.341 ± 0.016 | 107.35 ± 0.19 | 91.21 ± 0.15 | 91.77 ± 0.09 |
| 625 | 613 | 171.2 ± 2.0 | 31.988 ± 0.090 | 6.864 ± 0.017 | 10.219 ± 0.018 | 13.397 ± 0.021 | 107.41 ± 0.28 | 91.54 ± 0.24 | 91.26 ± 0.19 |

A run that is still changing shows a drift. These are successive tenths of each measured stretch, as the enthalpy in meV per atom and V in Å³ per atom.

| Tenth | 300 K | 375 K | 450 K | 550 K | 625 K |
| --- | --- | --- | --- | --- | --- |
| 1 | 80.8, 30.517 | 96.7, 30.724 | 122.0, 31.244 | 142.4, 31.404 | 171.6, 32.263 |
| 2 | 81.3, 30.418 | 97.8, 30.522 | 128.1, 31.156 | 151.3, 31.513 | 167.1, 32.319 |
| 3 | 75.1, 30.581 | 103.3, 30.958 | 127.8, 30.856 | 148.8, 31.369 | 175.7, 31.806 |
| 4 | 79.1, 30.514 | 105.3, 30.942 | 123.3, 30.872 | 146.3, 31.981 | 176.8, 32.065 |
| 5 | 74.6, 30.655 | 101.6, 31.012 | 118.7, 31.260 | 156.9, 31.948 | 167.9, 31.914 |
| 6 | 79.0, 30.594 | 100.5, 30.775 | 118.6, 31.305 | 153.8, 31.786 | 161.6, 31.600 |
| 7 | 78.3, 30.630 | 102.2, 30.613 | 120.1, 30.997 | 150.7, 31.939 | 167.7, 31.882 |
| 8 | 78.5, 30.132 | 101.9, 30.586 | 120.2, 30.801 | 160.7, 31.979 | 176.2, 31.910 |
| 9 | 77.3, 30.239 | 100.4, 30.582 | 118.1, 30.719 | 162.5, 31.949 | 174.9, 31.934 |
| 10 | 79.9, 30.324 | 98.6, 30.945 | 115.0, 31.018 | 160.4, 32.624 | 172.6, 32.184 |

Straight lines were put through the runs at 300, 375, 450, 550 and 625 K. They take the two coldest runs, and further ones for as long as the framework stands, no element diffuses and the relaxed frame stays within 3 meV per atom of the coldest's (below). A line's slope is Σ (T − T̄) y / Σ (T − T̄)², where T is the temperature found and Σ (T − T̄)² = 65635 K². With y = ln V, the volume's expansion is 10.871/65635 = 166 ± 16 × 10⁻⁶/K. The same for a, b and c gives 40 ± 18, 101 ± 15 and 42 ± 6 × 10⁻⁶/K. With y the enthalpy in meV, the heat capacity is 19362/65635 = 0.2950 meV/K per atom, or 3.42 ± 0.08 k. The errors are from the blocks' errors, or from the points' scatter about the line where that is larger. These are means over that range with classical nuclei, and a classical harmonic crystal has exactly 3 k.

### Whether it survives

The last frame of each run was relaxed at 0 K, cell and all. A crystal that only vibrated returns to its starting energy, one that gathered defects ends above it, and an end below it is a lower structure or distortion that this box can hold. The framework counts as standing if the order's mean over the atoms is over 0.2 and some element's is over 0.3.

| T (K) | Mg order | Br order | Rb order | Au order | Mean order | Relaxed energy (meV/atom) | Relaxed V (Å³/atom) | Atoms off their sites |
| --- | --- | --- | --- | --- | --- | --- | --- | --- |
| 300 | 0.96 | 0.91 | 0.93 | 0.93 | 0.93 | 0.0 | 29.599 | 0 |
| 375 | 0.95 | 0.89 | 0.90 | 0.90 | 0.90 | 0.0 | 29.596 | 0 |
| 450 | 0.94 | 0.87 | 0.87 | 0.86 | 0.88 | 1.5 | 29.637 | 2 Au |
| 550 | 0.91 | 0.81 | 0.84 | 0.83 | 0.83 | 1.9 | 29.648 | 3 Au |
| 625 | 0.90 | 0.80 | 0.82 | 0.82 | 0.82 | 2.1 | 29.651 | 3 Au |

The framework stood for 50 ps at 300, 375, 450, 550 and 625 K. Relaxed at 0 K, the last frame from 300 and 375 K returned to the starting structure. That from 625 K ended 2.1 meV per atom above the starting structure, with 3 atoms more than 0.7 Å from any starting site of their element, and 450 and 550 K gave a higher state too. No element's own diffusion was resolved while the framework stood.

### Thermal motion

The atoms' paths were followed over the last 40 ps of each run.

The mean squared displacement of Mg, in Å²:

| Time (ps) | 300 K | 375 K | 450 K | 550 K | 625 K |
| --- | --- | --- | --- | --- | --- |
| 0.05 | 0.053 | 0.070 | 0.081 | 0.101 | 0.113 |
| 0.10 | 0.083 | 0.111 | 0.131 | 0.171 | 0.191 |
| 0.15 | 0.098 | 0.132 | 0.155 | 0.214 | 0.240 |
| 0.26 | 0.119 | 0.163 | 0.189 | 0.284 | 0.318 |
| 0.46 | 0.127 | 0.177 | 0.196 | 0.322 | 0.370 |
| 0.77 | 0.129 | 0.179 | 0.199 | 0.336 | 0.395 |
| 1.33 | 0.122 | 0.182 | 0.194 | 0.335 | 0.408 |
| 2.29 | 0.120 | 0.170 | 0.185 | 0.320 | 0.393 |
| 3.98 | 0.126 | 0.181 | 0.192 | 0.306 | 0.367 |
| 6.02 | 0.114 | 0.162 | 0.198 | 0.313 | 0.393 |
| 8.01 | 0.121 | 0.165 | 0.182 | 0.330 | 0.368 |
| 10.00 | 0.122 | 0.175 | 0.186 | 0.326 | 0.377 |
| 11.98 | 0.113 | 0.152 | 0.197 | 0.320 | 0.405 |
| 13.97 | 0.120 | 0.172 | 0.204 | 0.307 | 0.386 |
| 16.01 | 0.118 | 0.162 | 0.194 | 0.359 | 0.395 |

The mean squared displacement of Br, in Å²:

| Time (ps) | 300 K | 375 K | 450 K | 550 K | 625 K |
| --- | --- | --- | --- | --- | --- |
| 0.05 | 0.022 | 0.028 | 0.032 | 0.041 | 0.046 |
| 0.10 | 0.066 | 0.085 | 0.098 | 0.127 | 0.142 |
| 0.15 | 0.109 | 0.140 | 0.162 | 0.213 | 0.238 |
| 0.26 | 0.161 | 0.209 | 0.240 | 0.331 | 0.371 |
| 0.46 | 0.191 | 0.248 | 0.282 | 0.414 | 0.467 |
| 0.77 | 0.199 | 0.255 | 0.297 | 0.449 | 0.522 |
| 1.33 | 0.166 | 0.230 | 0.263 | 0.398 | 0.486 |
| 2.29 | 0.165 | 0.215 | 0.248 | 0.388 | 0.463 |
| 3.98 | 0.172 | 0.229 | 0.260 | 0.379 | 0.476 |
| 6.02 | 0.159 | 0.211 | 0.260 | 0.387 | 0.491 |
| 8.01 | 0.168 | 0.223 | 0.256 | 0.391 | 0.471 |
| 10.00 | 0.168 | 0.225 | 0.259 | 0.389 | 0.470 |
| 11.98 | 0.156 | 0.212 | 0.260 | 0.385 | 0.491 |
| 13.97 | 0.169 | 0.230 | 0.274 | 0.383 | 0.490 |
| 16.01 | 0.162 | 0.228 | 0.267 | 0.415 | 0.496 |

The mean squared displacement of Rb, in Å²:

| Time (ps) | 300 K | 375 K | 450 K | 550 K | 625 K |
| --- | --- | --- | --- | --- | --- |
| 0.05 | 0.022 | 0.028 | 0.033 | 0.041 | 0.046 |
| 0.10 | 0.078 | 0.101 | 0.116 | 0.146 | 0.165 |
| 0.15 | 0.148 | 0.192 | 0.222 | 0.280 | 0.316 |
| 0.26 | 0.258 | 0.338 | 0.390 | 0.509 | 0.578 |
| 0.46 | 0.287 | 0.375 | 0.437 | 0.631 | 0.727 |
| 0.77 | 0.241 | 0.317 | 0.372 | 0.588 | 0.679 |
| 1.33 | 0.235 | 0.325 | 0.378 | 0.553 | 0.658 |
| 2.29 | 0.227 | 0.301 | 0.360 | 0.559 | 0.644 |
| 3.98 | 0.234 | 0.316 | 0.368 | 0.549 | 0.656 |
| 6.02 | 0.224 | 0.300 | 0.374 | 0.555 | 0.680 |
| 8.01 | 0.237 | 0.304 | 0.379 | 0.560 | 0.669 |
| 10.00 | 0.227 | 0.298 | 0.361 | 0.550 | 0.671 |
| 11.98 | 0.228 | 0.291 | 0.393 | 0.565 | 0.651 |
| 13.97 | 0.229 | 0.297 | 0.400 | 0.548 | 0.657 |
| 16.01 | 0.210 | 0.327 | 0.380 | 0.604 | 0.702 |

The mean squared displacement of Au, in Å²:

| Time (ps) | 300 K | 375 K | 450 K | 550 K | 625 K |
| --- | --- | --- | --- | --- | --- |
| 0.05 | 0.010 | 0.012 | 0.014 | 0.018 | 0.020 |
| 0.10 | 0.033 | 0.042 | 0.047 | 0.061 | 0.068 |
| 0.15 | 0.067 | 0.084 | 0.094 | 0.121 | 0.135 |
| 0.26 | 0.140 | 0.177 | 0.199 | 0.261 | 0.293 |
| 0.46 | 0.233 | 0.293 | 0.334 | 0.454 | 0.518 |
| 0.77 | 0.236 | 0.297 | 0.353 | 0.511 | 0.610 |
| 1.33 | 0.166 | 0.231 | 0.275 | 0.386 | 0.519 |
| 2.29 | 0.174 | 0.235 | 0.277 | 0.405 | 0.539 |
| 3.98 | 0.184 | 0.252 | 0.312 | 0.433 | 0.629 |
| 6.02 | 0.176 | 0.252 | 0.320 | 0.453 | 0.647 |
| 8.01 | 0.174 | 0.263 | 0.330 | 0.473 | 0.664 |
| 10.00 | 0.173 | 0.261 | 0.355 | 0.454 | 0.698 |
| 11.98 | 0.166 | 0.255 | 0.364 | 0.459 | 0.737 |
| 13.97 | 0.179 | 0.286 | 0.383 | 0.484 | 0.750 |
| 16.01 | 0.167 | 0.284 | 0.387 | 0.457 | 0.749 |

U is the variance of an atom's position along one direction, for the atoms that kept to one site, with their mean position over each picosecond within 1 Å of it, and B = 8π²U is the thermal factor that diffraction would measure. Their errors are from the scatter among copies of one site, and from how far the run was off its temperature, and are doubled, since the copies don't move independently. The counts and the furthest move compare an atom's mean position in the last picosecond with that in the first, so they leave out vibration and fast turning. D is a sixth of the slope of the mean squared displacement, between a tenth and four tenths of the run. It is resolved if it's over three times its error, from resampling the atoms, and ten atoms went beyond 2 Å, or if it's over twice its error and five went beyond 6 Å. The element then diffuses if two went beyond 6 Å, and otherwise D is an upper limit. Short of that, it changes place if any atom went beyond 2 Å, and strays if over a quarter of its atoms didn't keep to one site. Otherwise it vibrates, off its site if half its atoms ended over 0.5 Å from any.

| T (K) | Element | Atoms | Kept one site | Median from a site (Å) | U (Å²) | B (Å²) | Over 2 Å | Over 6 Å | Furthest (Å) | D (cm²/s) | Verdict |
| --- | --- | --- | --- | --- | --- | --- | --- | --- | --- | --- | --- |
| 300 | Mg | 32 | 32 | 0.08 | 0.0199 ± 0.0006 | 1.57 ± 0.05 | 0 | 0 | 0.2 | not resolved | vibrates |
| 300 | Br | 128 | 128 | 0.09 | 0.0277 ± 0.0008 | 2.18 ± 0.06 | 0 | 0 | 0.3 | not resolved | vibrates |
| 300 | Rb | 32 | 32 | 0.09 | 0.0381 ± 0.0013 | 3.01 ± 0.10 | 0 | 0 | 0.3 | not resolved | vibrates |
| 300 | Au | 32 | 32 | 0.08 | 0.0295 ± 0.0010 | 2.33 ± 0.08 | 0 | 0 | 0.3 | not resolved | vibrates |
| 375 | Mg | 32 | 32 | 0.07 | 0.0282 ± 0.0006 | 2.23 ± 0.05 | 0 | 0 | 0.3 | not resolved | vibrates |
| 375 | Br | 128 | 128 | 0.10 | 0.0369 ± 0.0011 | 2.91 ± 0.08 | 0 | 0 | 0.6 | not resolved | vibrates |
| 375 | Rb | 32 | 32 | 0.13 | 0.0514 ± 0.0016 | 4.06 ± 0.13 | 0 | 0 | 0.3 | not resolved | vibrates |
| 375 | Au | 32 | 30 | 0.14 | 0.0373 ± 0.0017 | 2.94 ± 0.13 | 0 | 0 | 0.4 | not resolved | vibrates |
| 450 | Mg | 32 | 32 | 0.11 | 0.0322 ± 0.0007 | 2.54 ± 0.06 | 0 | 0 | 0.3 | not resolved | vibrates |
| 450 | Br | 128 | 128 | 0.13 | 0.0438 ± 0.0009 | 3.46 ± 0.07 | 0 | 0 | 0.6 | not resolved | vibrates |
| 450 | Rb | 32 | 32 | 0.16 | 0.0623 ± 0.0028 | 4.92 ± 0.22 | 0 | 0 | 0.5 | not resolved | vibrates |
| 450 | Au | 32 | 27 | 0.16 | 0.0434 ± 0.0016 | 3.43 ± 0.13 | 0 | 0 | 1.5 | not resolved | vibrates |
| 550 | Mg | 32 | 32 | 0.16 | 0.0525 ± 0.0013 | 4.14 ± 0.10 | 0 | 0 | 0.4 | not resolved | vibrates |
| 550 | Br | 128 | 126 | 0.18 | 0.0642 ± 0.0015 | 5.07 ± 0.12 | 0 | 0 | 0.8 | not resolved | vibrates |
| 550 | Rb | 32 | 32 | 0.23 | 0.0921 ± 0.0036 | 7.27 ± 0.28 | 0 | 0 | 0.6 | not resolved | vibrates |
| 550 | Au | 32 | 27 | 0.21 | 0.0608 ± 0.0029 | 4.80 ± 0.23 | 0 | 0 | 1.6 | not resolved | vibrates |
| 625 | Mg | 32 | 31 | 0.16 | 0.0633 ± 0.0030 | 5.00 ± 0.23 | 0 | 0 | 0.8 | not resolved | vibrates |
| 625 | Br | 128 | 123 | 0.19 | 0.0773 ± 0.0032 | 6.10 ± 0.26 | 0 | 0 | 0.8 | not resolved | vibrates |
| 625 | Rb | 32 | 32 | 0.24 | 0.1101 ± 0.0053 | 8.70 ± 0.42 | 0 | 0 | 0.6 | not resolved | vibrates |
| 625 | Au | 32 | 23 | 0.24 | 0.0743 ± 0.0041 | 5.87 ± 0.32 | 0 | 0 | 2.0 | not resolved | strays |

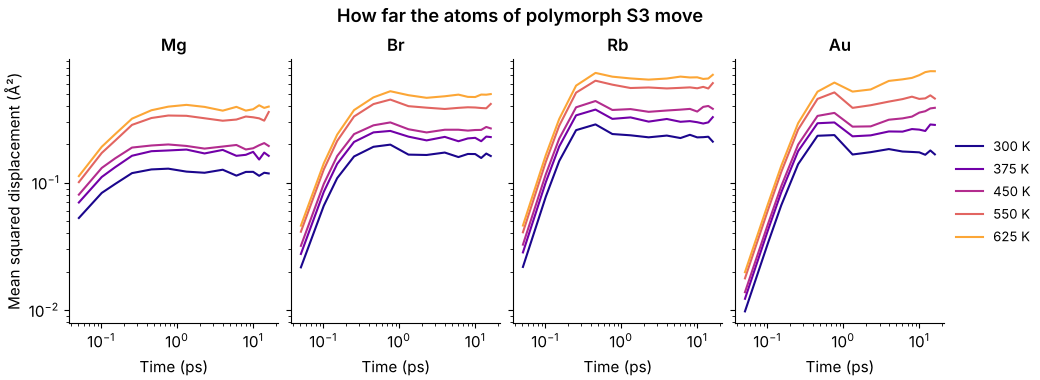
Each element's mean squared displacement against time in polymorph S3, with no defects put in. A level line is bounded motion, such as vibration or a group's turning, and one that keeps rising is hopping, diffusion or the sliding of layers or chains.

### Radial distributions

g(r) is the density of one element's atoms at a distance r from another's, over their mean density. It was gathered in the mean cell in steps of 0.05 Å, and is printed in steps of 0.1 Å from the first that isn't empty.

At 300 K:

| r (Å) | Mg–Mg | Mg–Br | Mg–Rb | Mg–Au | Br–Br | Br–Rb | Br–Au | Rb–Rb | Rb–Au | Au–Au |
| --- | --- | --- | --- | --- | --- | --- | --- | --- | --- | --- |
| 2.25 | 0 | 0 | 0 | 0 | 0 | 0 | 0.07 | 0 | 0 | 0 |
| 2.35 | 0 | 0.14 | 0 | 0 | 0 | 0 | 4.86 | 0 | 0 | 0 |
| 2.45 | 0 | 2.19 | 0 | 0 | 0 | 0 | 8.15 | 0 | 0 | 0 |
| 2.55 | 0 | 8.17 | 0 | 0 | 0 | 0 | 1.31 | 0 | 0 | 0 |
| 2.65 | 0 | 10.84 | 0 | 0 | 0 | 0 | 0.03 | 0 | 0 | 0.27 |
| 2.75 | 0 | 7.40 | 0 | 0 | 0 | 0 | 0.01 | 0 | 0 | 1.71 |
| 2.85 | 0 | 3.73 | 0 | 0 | 0 | 0 | 0.03 | 0 | 0 | 5.11 |
| 2.95 | 0 | 1.73 | 0 | 0 | 0 | 0.01 | 0.08 | 0 | 0 | 5.67 |
| 3.05 | 0 | 0.64 | 0 | 0 | 0 | 0.16 | 0.11 | 0 | 0.02 | 3.75 |
| 3.15 | 0 | 0.29 | 0 | 0 | 0 | 0.69 | 0.27 | 0 | 0.16 | 2.14 |
| 3.25 | 0 | 0.09 | 0 | 0 | 0.02 | 2.06 | 0.61 | 0 | 0.50 | 0.90 |
| 3.35 | 0.02 | 0.01 | 0 | 0 | 0.13 | 3.68 | 0.94 | 0 | 1.39 | 0.81 |
| 3.45 | 0.16 | 0.02 | 0 | 0 | 0.63 | 4.65 | 1.45 | 0 | 2.32 | 0.80 |
| 3.55 | 0.80 | 0 | 0 | 0 | 1.73 | 4.45 | 1.43 | 0 | 2.54 | 0.48 |
| 3.65 | 2.61 | 0 | 0 | 0.01 | 3.14 | 3.75 | 1.44 | 0 | 2.06 | 0.95 |
| 3.75 | 4.29 | 0 | 0 | 0.05 | 4.07 | 2.56 | 1.30 | 0 | 2.21 | 1.34 |
| 3.85 | 5.08 | 0 | 0 | 0.25 | 3.86 | 1.85 | 1.15 | 0 | 2.06 | 1.75 |
| 3.95 | 3.86 | 0 | 0.01 | 0.64 | 3.21 | 1.28 | 0.95 | 0 | 2.24 | 2.63 |
| 4.05 | 2.80 | 0 | 0.13 | 1.36 | 2.24 | 0.95 | 0.86 | 0 | 2.36 | 2.20 |
| 4.15 | 1.86 | 0.01 | 0.33 | 1.71 | 1.53 | 0.69 | 0.91 | 0.05 | 2.50 | 1.08 |
| 4.25 | 0.70 | 0.07 | 0.87 | 1.41 | 1.08 | 0.64 | 0.87 | 0.06 | 2.82 | 0.82 |
| 4.35 | 0.24 | 0.18 | 1.65 | 0.99 | 0.84 | 0.59 | 0.68 | 0.21 | 2.60 | 0.93 |
| 4.45 | 0.07 | 0.46 | 2.12 | 0.55 | 0.63 | 0.52 | 0.57 | 0.65 | 2.48 | 0.65 |
| 4.55 | 0.35 | 1.02 | 2.65 | 0.20 | 0.60 | 0.47 | 0.39 | 0.80 | 2.30 | 0.49 |
| 4.65 | 0.88 | 1.53 | 3.18 | 0.05 | 0.55 | 0.46 | 0.35 | 1.17 | 1.94 | 0.33 |
| 4.75 | 2.39 | 2.03 | 2.76 | 0 | 0.77 | 0.44 | 0.32 | 1.26 | 1.69 | 0.28 |
| 4.85 | 4.31 | 2.11 | 2.33 | 0.02 | 0.94 | 0.37 | 0.36 | 1.25 | 1.85 | 0.15 |
| 4.95 | 5.49 | 1.75 | 1.87 | 0.01 | 0.58 | 0.40 | 0.49 | 1.13 | 1.75 | 0.10 |
| 5.05 | 5.59 | 1.37 | 1.64 | 0.01 | 0.54 | 0.34 | 0.57 | 0.99 | 2.02 | 0.10 |
| 5.15 | 4.03 | 1.00 | 1.64 | 0.03 | 0.69 | 0.41 | 0.64 | 0.81 | 1.83 | 0.07 |
| 5.25 | 2.37 | 0.75 | 1.66 | 0.08 | 0.85 | 0.44 | 0.67 | 0.75 | 1.78 | 0.19 |
| 5.35 | 1.07 | 0.61 | 1.60 | 0.16 | 0.81 | 0.42 | 0.71 | 0.86 | 1.37 | 0.21 |
| 5.45 | 0.42 | 0.47 | 1.65 | 0.26 | 0.79 | 0.50 | 0.85 | 1.14 | 1.12 | 0.38 |
| 5.55 | 0.12 | 0.36 | 1.66 | 0.40 | 0.67 | 0.59 | 0.82 | 1.21 | 0.90 | 0.67 |
| 5.65 | 0.02 | 0.42 | 1.86 | 0.55 | 0.59 | 0.68 | 0.92 | 1.21 | 0.64 | 0.96 |
| 5.75 | 0 | 0.73 | 1.95 | 0.75 | 0.53 | 0.82 | 1.01 | 1.18 | 0.61 | 1.26 |
| 5.85 | 0.01 | 1.15 | 1.76 | 0.80 | 0.51 | 0.90 | 1.15 | 1.12 | 0.53 | 1.44 |
| 5.95 | 0 | 1.59 | 1.57 | 1.02 | 0.49 | 1.05 | 1.34 | 1.00 | 0.39 | 1.33 |

At 375 K:

| r (Å) | Mg–Mg | Mg–Br | Mg–Rb | Mg–Au | Br–Br | Br–Rb | Br–Au | Rb–Rb | Rb–Au | Au–Au |
| --- | --- | --- | --- | --- | --- | --- | --- | --- | --- | --- |
| 2.25 | 0 | 0 | 0 | 0 | 0 | 0 | 0.12 | 0 | 0 | 0 |
| 2.35 | 0 | 0.25 | 0 | 0 | 0 | 0 | 4.87 | 0 | 0 | 0 |
| 2.45 | 0 | 2.87 | 0 | 0 | 0 | 0 | 7.77 | 0 | 0 | 0 |
| 2.55 | 0 | 8.00 | 0 | 0 | 0 | 0 | 1.67 | 0 | 0 | 0 |
| 2.65 | 0 | 9.90 | 0 | 0 | 0 | 0 | 0.10 | 0 | 0 | 0.28 |
| 2.75 | 0 | 7.05 | 0 | 0 | 0 | 0 | 0.02 | 0 | 0 | 2.39 |
| 2.85 | 0 | 3.73 | 0 | 0 | 0 | 0 | 0.04 | 0 | 0 | 4.29 |
| 2.95 | 0 | 1.81 | 0 | 0 | 0 | 0.02 | 0.08 | 0 | 0 | 5.33 |
| 3.05 | 0 | 0.91 | 0 | 0 | 0 | 0.23 | 0.18 | 0 | 0.03 | 3.77 |
| 3.15 | 0 | 0.48 | 0 | 0 | 0 | 0.85 | 0.35 | 0 | 0.20 | 2.10 |
| 3.25 | 0 | 0.24 | 0 | 0 | 0.02 | 2.27 | 0.55 | 0 | 0.68 | 1.16 |
| 3.35 | 0 | 0.10 | 0 | 0 | 0.20 | 3.57 | 0.91 | 0 | 1.36 | 0.82 |
| 3.45 | 0.22 | 0.03 | 0 | 0 | 0.72 | 4.32 | 1.27 | 0 | 1.87 | 0.81 |
| 3.55 | 0.93 | 0.01 | 0 | 0.01 | 1.76 | 3.99 | 1.40 | 0 | 2.22 | 0.83 |
| 3.65 | 2.58 | 0 | 0 | 0.04 | 3.00 | 3.41 | 1.47 | 0 | 2.49 | 0.89 |
| 3.75 | 3.88 | 0 | 0 | 0.11 | 3.80 | 2.67 | 1.28 | 0 | 2.28 | 1.37 |
| 3.85 | 4.81 | 0 | 0.02 | 0.30 | 3.65 | 2.08 | 1.13 | 0 | 2.09 | 1.62 |
| 3.95 | 4.32 | 0 | 0.06 | 0.67 | 3.11 | 1.39 | 1.05 | 0 | 2.19 | 2.02 |
| 4.05 | 2.57 | 0 | 0.22 | 1.17 | 2.28 | 1.00 | 0.97 | 0.04 | 2.43 | 1.71 |
| 4.15 | 2.00 | 0.03 | 0.44 | 1.53 | 1.63 | 0.84 | 0.89 | 0.08 | 2.63 | 1.32 |
| 4.25 | 0.80 | 0.07 | 0.89 | 1.22 | 1.23 | 0.75 | 0.78 | 0.11 | 2.64 | 1.10 |
| 4.35 | 0.33 | 0.27 | 1.41 | 1.09 | 0.87 | 0.62 | 0.76 | 0.22 | 2.57 | 0.60 |
| 4.45 | 0.23 | 0.55 | 2.07 | 0.64 | 0.79 | 0.59 | 0.63 | 0.62 | 2.40 | 0.69 |
| 4.55 | 0.51 | 0.94 | 2.62 | 0.29 | 0.61 | 0.50 | 0.44 | 0.83 | 2.25 | 0.60 |
| 4.65 | 1.15 | 1.46 | 2.95 | 0.10 | 0.59 | 0.45 | 0.37 | 0.91 | 2.19 | 0.44 |
| 4.75 | 2.37 | 1.78 | 2.61 | 0.08 | 0.80 | 0.44 | 0.33 | 1.08 | 1.79 | 0.37 |
| 4.85 | 3.54 | 1.94 | 2.29 | 0.01 | 0.87 | 0.40 | 0.40 | 1.11 | 1.89 | 0.40 |
| 4.95 | 4.81 | 1.70 | 1.93 | 0.01 | 0.62 | 0.37 | 0.46 | 1.10 | 1.78 | 0.28 |
| 5.05 | 4.53 | 1.36 | 1.92 | 0.02 | 0.59 | 0.38 | 0.51 | 1.10 | 1.90 | 0.28 |
| 5.15 | 3.96 | 1.12 | 1.76 | 0.03 | 0.68 | 0.37 | 0.56 | 0.82 | 1.75 | 0.26 |
| 5.25 | 2.89 | 0.86 | 1.66 | 0.05 | 0.85 | 0.40 | 0.63 | 1.06 | 1.54 | 0.36 |
| 5.35 | 1.83 | 0.63 | 1.50 | 0.16 | 0.80 | 0.44 | 0.71 | 0.94 | 1.46 | 0.25 |
| 5.45 | 0.87 | 0.50 | 1.69 | 0.24 | 0.76 | 0.50 | 0.77 | 1.11 | 1.09 | 0.44 |
| 5.55 | 0.32 | 0.47 | 1.68 | 0.40 | 0.66 | 0.59 | 0.80 | 0.97 | 0.92 | 0.79 |
| 5.65 | 0.14 | 0.54 | 1.91 | 0.51 | 0.59 | 0.69 | 0.96 | 1.07 | 0.72 | 0.99 |
| 5.75 | 0.04 | 0.76 | 1.82 | 0.67 | 0.55 | 0.80 | 1.02 | 1.22 | 0.64 | 1.24 |
| 5.85 | 0.01 | 1.09 | 1.74 | 0.88 | 0.51 | 0.91 | 1.11 | 1.07 | 0.62 | 1.46 |
| 5.95 | 0.01 | 1.56 | 1.49 | 1.15 | 0.50 | 1.01 | 1.30 | 1.14 | 0.46 | 1.28 |

At 450 K:

| r (Å) | Mg–Mg | Mg–Br | Mg–Rb | Mg–Au | Br–Br | Br–Rb | Br–Au | Rb–Rb | Rb–Au | Au–Au |
| --- | --- | --- | --- | --- | --- | --- | --- | --- | --- | --- |
| 2.25 | 0 | 0 | 0 | 0 | 0 | 0 | 0.26 | 0 | 0 | 0 |
| 2.35 | 0 | 0.38 | 0 | 0 | 0 | 0 | 5.05 | 0 | 0 | 0 |
| 2.45 | 0 | 3.32 | 0 | 0 | 0 | 0 | 7.57 | 0 | 0 | 0 |
| 2.55 | 0 | 7.81 | 0 | 0 | 0 | 0 | 1.64 | 0 | 0 | 0 |
| 2.65 | 0 | 9.58 | 0 | 0 | 0 | 0 | 0.15 | 0 | 0 | 0.12 |
| 2.75 | 0 | 6.53 | 0 | 0 | 0 | 0 | 0.03 | 0 | 0 | 2.05 |
| 2.85 | 0 | 3.82 | 0 | 0 | 0 | 0 | 0.03 | 0 | 0 | 4.31 |
| 2.95 | 0 | 2.06 | 0 | 0 | 0 | 0.04 | 0.08 | 0 | 0 | 5.09 |
| 3.05 | 0 | 1.07 | 0 | 0 | 0 | 0.28 | 0.18 | 0 | 0.06 | 4.09 |
| 3.15 | 0 | 0.54 | 0 | 0 | 0 | 1.02 | 0.34 | 0 | 0.24 | 2.43 |
| 3.25 | 0 | 0.26 | 0 | 0 | 0.05 | 2.23 | 0.57 | 0 | 0.59 | 1.54 |
| 3.35 | 0.10 | 0.12 | 0 | 0 | 0.25 | 3.57 | 0.80 | 0 | 1.07 | 0.77 |
| 3.45 | 0.33 | 0.09 | 0 | 0 | 0.81 | 4.03 | 1.13 | 0 | 1.79 | 0.39 |
| 3.55 | 0.94 | 0.02 | 0 | 0.02 | 1.88 | 3.86 | 1.43 | 0.02 | 2.09 | 0.82 |
| 3.65 | 2.51 | 0.01 | 0 | 0.05 | 2.85 | 3.21 | 1.41 | 0 | 2.50 | 1.27 |
| 3.75 | 3.84 | 0 | 0.02 | 0.13 | 3.43 | 2.59 | 1.36 | 0 | 2.30 | 1.37 |
| 3.85 | 4.58 | 0.01 | 0.01 | 0.30 | 3.59 | 2.06 | 1.24 | 0 | 2.12 | 1.43 |
| 3.95 | 3.96 | 0 | 0.08 | 0.75 | 3.11 | 1.49 | 1.07 | 0.03 | 2.25 | 1.63 |
| 4.05 | 2.83 | 0.02 | 0.24 | 1.05 | 2.44 | 1.18 | 1.01 | 0.05 | 2.29 | 1.76 |
| 4.15 | 1.95 | 0.05 | 0.41 | 1.27 | 1.71 | 0.88 | 0.87 | 0.08 | 2.37 | 1.01 |
| 4.25 | 1.12 | 0.11 | 0.91 | 1.30 | 1.24 | 0.75 | 0.84 | 0.16 | 2.68 | 0.73 |
| 4.35 | 0.41 | 0.27 | 1.58 | 1.06 | 0.92 | 0.64 | 0.72 | 0.38 | 2.48 | 0.64 |
| 4.45 | 0.43 | 0.57 | 2.04 | 0.66 | 0.73 | 0.61 | 0.59 | 0.56 | 2.28 | 0.52 |
| 4.55 | 0.61 | 0.87 | 2.39 | 0.36 | 0.61 | 0.56 | 0.49 | 0.82 | 2.19 | 0.69 |
| 4.65 | 1.13 | 1.45 | 2.68 | 0.19 | 0.59 | 0.50 | 0.43 | 1.01 | 2.02 | 0.61 |
| 4.75 | 2.26 | 1.78 | 2.57 | 0.09 | 0.83 | 0.46 | 0.39 | 1.04 | 2.00 | 0.64 |
| 4.85 | 3.36 | 1.80 | 2.29 | 0.04 | 0.85 | 0.39 | 0.36 | 0.96 | 2.05 | 0.57 |
| 4.95 | 4.48 | 1.68 | 2.23 | 0.02 | 0.62 | 0.41 | 0.40 | 1.11 | 1.91 | 0.57 |
| 5.05 | 4.60 | 1.45 | 1.87 | 0.03 | 0.60 | 0.41 | 0.49 | 1.02 | 1.91 | 0.59 |
| 5.15 | 3.36 | 1.14 | 1.64 | 0.03 | 0.72 | 0.43 | 0.52 | 0.86 | 1.96 | 0.53 |
| 5.25 | 3.03 | 0.88 | 1.79 | 0.07 | 0.82 | 0.40 | 0.62 | 0.89 | 1.70 | 0.53 |
| 5.35 | 1.97 | 0.67 | 1.70 | 0.13 | 0.83 | 0.45 | 0.65 | 1.04 | 1.39 | 0.52 |
| 5.45 | 1.11 | 0.58 | 1.68 | 0.26 | 0.76 | 0.47 | 0.71 | 1.01 | 1.21 | 0.45 |
| 5.55 | 0.53 | 0.47 | 1.78 | 0.31 | 0.69 | 0.58 | 0.85 | 1.03 | 1.00 | 0.58 |
| 5.65 | 0.27 | 0.55 | 1.96 | 0.50 | 0.61 | 0.69 | 0.92 | 1.07 | 0.79 | 0.80 |
| 5.75 | 0.10 | 0.75 | 1.86 | 0.61 | 0.55 | 0.79 | 1.07 | 1.19 | 0.73 | 1.17 |
| 5.85 | 0.04 | 1.06 | 1.59 | 0.91 | 0.54 | 0.91 | 1.17 | 1.15 | 0.59 | 1.25 |
| 5.95 | 0.01 | 1.49 | 1.42 | 1.10 | 0.54 | 1.01 | 1.22 | 1.10 | 0.47 | 1.29 |

At 550 K:

| r (Å) | Mg–Mg | Mg–Br | Mg–Rb | Mg–Au | Br–Br | Br–Rb | Br–Au | Rb–Rb | Rb–Au | Au–Au |
| --- | --- | --- | --- | --- | --- | --- | --- | --- | --- | --- |
| 2.25 | 0 | 0.03 | 0 | 0 | 0 | 0 | 0.49 | 0 | 0 | 0 |
| 2.35 | 0 | 0.79 | 0 | 0 | 0 | 0 | 5.03 | 0 | 0 | 0 |
| 2.45 | 0 | 3.93 | 0 | 0 | 0 | 0 | 7.01 | 0 | 0 | 0 |
| 2.55 | 0 | 7.96 | 0 | 0 | 0 | 0 | 2.17 | 0 | 0 | 0.03 |
| 2.65 | 0 | 8.34 | 0 | 0 | 0 | 0 | 0.33 | 0 | 0 | 0.26 |
| 2.75 | 0 | 6.00 | 0 | 0 | 0 | 0 | 0.05 | 0 | 0 | 2.02 |
| 2.85 | 0 | 3.46 | 0 | 0 | 0 | 0 | 0.06 | 0 | 0 | 3.95 |
| 2.95 | 0 | 1.99 | 0 | 0 | 0 | 0.06 | 0.13 | 0 | 0.05 | 4.13 |
| 3.05 | 0 | 1.27 | 0 | 0 | 0.01 | 0.44 | 0.20 | 0 | 0.07 | 3.70 |
| 3.15 | 0 | 0.71 | 0 | 0 | 0.02 | 1.28 | 0.31 | 0 | 0.33 | 2.60 |
| 3.25 | 0.02 | 0.59 | 0 | 0 | 0.09 | 2.33 | 0.58 | 0 | 0.60 | 2.00 |
| 3.35 | 0.06 | 0.37 | 0 | 0 | 0.33 | 3.26 | 0.84 | 0 | 1.24 | 1.19 |
| 3.45 | 0.40 | 0.23 | 0 | 0.01 | 0.97 | 3.50 | 1.06 | 0 | 1.63 | 0.91 |
| 3.55 | 1.36 | 0.16 | 0 | 0.05 | 1.77 | 3.45 | 1.14 | 0 | 2.26 | 0.82 |
| 3.65 | 2.47 | 0.10 | 0.01 | 0.10 | 2.56 | 3.16 | 1.27 | 0 | 2.17 | 1.02 |
| 3.75 | 3.98 | 0.06 | 0 | 0.19 | 3.07 | 2.53 | 1.29 | 0 | 2.12 | 1.53 |
| 3.85 | 4.37 | 0.03 | 0.07 | 0.49 | 3.14 | 1.98 | 1.18 | 0.02 | 2.25 | 1.68 |
| 3.95 | 3.71 | 0.04 | 0.19 | 0.72 | 2.76 | 1.68 | 1.13 | 0.04 | 2.18 | 1.45 |
| 4.05 | 2.64 | 0.05 | 0.27 | 1.06 | 2.41 | 1.28 | 1.04 | 0.01 | 2.31 | 1.48 |
| 4.15 | 1.75 | 0.11 | 0.58 | 1.12 | 1.96 | 1.04 | 0.87 | 0.09 | 2.25 | 1.10 |
| 4.25 | 1.21 | 0.19 | 0.91 | 1.02 | 1.50 | 0.87 | 0.81 | 0.20 | 2.31 | 0.90 |
| 4.35 | 0.74 | 0.30 | 1.40 | 0.93 | 1.16 | 0.80 | 0.68 | 0.29 | 2.40 | 0.75 |
| 4.45 | 0.64 | 0.56 | 1.81 | 0.74 | 0.93 | 0.69 | 0.66 | 0.41 | 2.38 | 0.68 |
| 4.55 | 0.79 | 0.88 | 2.16 | 0.50 | 0.77 | 0.61 | 0.59 | 0.72 | 2.38 | 0.65 |
| 4.65 | 1.34 | 1.10 | 2.32 | 0.26 | 0.73 | 0.53 | 0.52 | 0.99 | 2.07 | 0.64 |
| 4.75 | 1.59 | 1.39 | 2.67 | 0.15 | 0.86 | 0.48 | 0.42 | 0.92 | 2.04 | 0.63 |
| 4.85 | 2.39 | 1.43 | 2.29 | 0.09 | 0.89 | 0.47 | 0.43 | 1.06 | 2.05 | 0.53 |
| 4.95 | 2.97 | 1.52 | 2.24 | 0.04 | 0.71 | 0.40 | 0.50 | 0.82 | 1.84 | 0.56 |
| 5.05 | 3.30 | 1.48 | 1.97 | 0.02 | 0.67 | 0.45 | 0.44 | 0.99 | 1.83 | 0.42 |
| 5.15 | 3.16 | 1.24 | 2.02 | 0.05 | 0.71 | 0.39 | 0.57 | 1.03 | 1.85 | 0.54 |
| 5.25 | 2.90 | 1.05 | 1.95 | 0.08 | 0.75 | 0.46 | 0.60 | 1.14 | 1.72 | 0.47 |
| 5.35 | 2.37 | 0.82 | 1.79 | 0.14 | 0.77 | 0.47 | 0.64 | 0.94 | 1.43 | 0.49 |
| 5.45 | 1.98 | 0.74 | 1.67 | 0.13 | 0.69 | 0.50 | 0.75 | 1.05 | 1.33 | 0.62 |
| 5.55 | 1.45 | 0.67 | 1.68 | 0.32 | 0.63 | 0.60 | 0.79 | 0.93 | 1.15 | 0.63 |
| 5.65 | 0.89 | 0.70 | 1.58 | 0.38 | 0.59 | 0.71 | 0.90 | 1.18 | 1.02 | 0.91 |
| 5.75 | 0.76 | 0.89 | 1.81 | 0.63 | 0.60 | 0.78 | 1.03 | 1.12 | 0.77 | 0.97 |
| 5.85 | 0.39 | 1.14 | 1.52 | 0.79 | 0.58 | 0.88 | 1.14 | 1.19 | 0.75 | 1.07 |
| 5.95 | 0.14 | 1.37 | 1.43 | 1.00 | 0.58 | 0.93 | 1.18 | 1.09 | 0.55 | 1.30 |

At 625 K:

| r (Å) | Mg–Mg | Mg–Br | Mg–Rb | Mg–Au | Br–Br | Br–Rb | Br–Au | Rb–Rb | Rb–Au | Au–Au |
| --- | --- | --- | --- | --- | --- | --- | --- | --- | --- | --- |
| 2.25 | 0 | 0.05 | 0 | 0 | 0 | 0 | 0.49 | 0 | 0 | 0 |
| 2.35 | 0 | 0.88 | 0 | 0 | 0 | 0 | 5.07 | 0 | 0 | 0 |
| 2.45 | 0 | 4.08 | 0 | 0 | 0 | 0 | 6.57 | 0 | 0 | 0 |
| 2.55 | 0 | 7.97 | 0 | 0 | 0 | 0 | 2.31 | 0 | 0 | 0.10 |
| 2.65 | 0 | 7.92 | 0 | 0 | 0 | 0 | 0.53 | 0 | 0 | 0.54 |
| 2.75 | 0 | 5.95 | 0 | 0 | 0 | 0 | 0.15 | 0 | 0 | 1.83 |
| 2.85 | 0 | 3.63 | 0 | 0 | 0 | 0.01 | 0.09 | 0 | 0 | 3.40 |
| 2.95 | 0 | 2.02 | 0 | 0 | 0 | 0.10 | 0.14 | 0 | 0.04 | 3.10 |
| 3.05 | 0 | 1.26 | 0 | 0.02 | 0 | 0.54 | 0.27 | 0 | 0.16 | 3.33 |
| 3.15 | 0 | 0.81 | 0 | 0.05 | 0.03 | 1.31 | 0.52 | 0 | 0.33 | 2.50 |
| 3.25 | 0.04 | 0.53 | 0 | 0.05 | 0.14 | 2.39 | 0.67 | 0 | 0.72 | 1.88 |
| 3.35 | 0.16 | 0.34 | 0 | 0.11 | 0.41 | 3.00 | 0.81 | 0 | 1.37 | 1.52 |
| 3.45 | 0.61 | 0.23 | 0 | 0.05 | 1.02 | 3.37 | 1.10 | 0 | 1.68 | 1.15 |
| 3.55 | 1.32 | 0.19 | 0 | 0.15 | 1.78 | 3.35 | 1.14 | 0 | 2.16 | 1.07 |
| 3.65 | 2.49 | 0.10 | 0.02 | 0.21 | 2.56 | 3.06 | 1.20 | 0 | 2.01 | 1.06 |
| 3.75 | 3.81 | 0.08 | 0.02 | 0.27 | 2.92 | 2.40 | 1.25 | 0 | 2.29 | 1.11 |
| 3.85 | 4.54 | 0.05 | 0.05 | 0.50 | 3.09 | 2.11 | 1.09 | 0 | 2.17 | 1.48 |
| 3.95 | 3.79 | 0.06 | 0.13 | 0.84 | 2.71 | 1.62 | 0.95 | 0.07 | 2.37 | 1.21 |
| 4.05 | 2.57 | 0.08 | 0.28 | 0.97 | 2.43 | 1.39 | 0.92 | 0.07 | 2.52 | 1.31 |
| 4.15 | 1.85 | 0.10 | 0.55 | 1.10 | 1.83 | 1.09 | 0.92 | 0.16 | 2.30 | 1.07 |
| 4.25 | 1.21 | 0.19 | 0.84 | 1.00 | 1.54 | 0.96 | 0.78 | 0.18 | 2.30 | 0.92 |
| 4.35 | 0.73 | 0.35 | 1.30 | 0.89 | 1.20 | 0.91 | 0.71 | 0.28 | 2.50 | 0.78 |
| 4.45 | 0.70 | 0.57 | 1.66 | 0.71 | 0.99 | 0.65 | 0.65 | 0.41 | 2.32 | 0.69 |
| 4.55 | 0.88 | 0.82 | 2.17 | 0.45 | 0.82 | 0.63 | 0.56 | 0.38 | 2.20 | 0.63 |
| 4.65 | 1.17 | 1.13 | 2.18 | 0.28 | 0.75 | 0.58 | 0.53 | 0.88 | 2.17 | 0.72 |
| 4.75 | 1.66 | 1.41 | 2.52 | 0.20 | 0.87 | 0.49 | 0.51 | 0.96 | 2.01 | 0.66 |
| 4.85 | 2.29 | 1.46 | 2.19 | 0.06 | 0.87 | 0.42 | 0.53 | 0.95 | 1.94 | 0.64 |
| 4.95 | 2.89 | 1.48 | 2.16 | 0.09 | 0.71 | 0.42 | 0.47 | 1.00 | 1.87 | 0.58 |
| 5.05 | 3.07 | 1.38 | 2.13 | 0.05 | 0.67 | 0.43 | 0.50 | 0.80 | 1.90 | 0.46 |
| 5.15 | 3.03 | 1.24 | 2.01 | 0.09 | 0.70 | 0.43 | 0.58 | 1.14 | 1.73 | 0.45 |
| 5.25 | 2.41 | 0.96 | 1.82 | 0.07 | 0.72 | 0.44 | 0.62 | 1.03 | 1.58 | 0.68 |
| 5.35 | 2.60 | 0.83 | 1.90 | 0.14 | 0.72 | 0.50 | 0.66 | 1.08 | 1.24 | 0.56 |
| 5.45 | 1.99 | 0.70 | 1.76 | 0.20 | 0.70 | 0.60 | 0.78 | 1.12 | 1.14 | 0.65 |
| 5.55 | 1.51 | 0.70 | 1.68 | 0.31 | 0.66 | 0.61 | 0.78 | 1.14 | 1.17 | 0.87 |
| 5.65 | 1.00 | 0.77 | 1.70 | 0.43 | 0.61 | 0.70 | 0.86 | 1.23 | 0.92 | 0.85 |
| 5.75 | 0.65 | 0.99 | 1.69 | 0.61 | 0.56 | 0.78 | 1.00 | 1.31 | 0.80 | 1.00 |
| 5.85 | 0.58 | 1.18 | 1.63 | 0.75 | 0.57 | 0.81 | 1.14 | 1.05 | 0.72 | 1.04 |
| 5.95 | 0.31 | 1.45 | 1.41 | 0.91 | 0.59 | 0.92 | 1.18 | 1.19 | 0.64 | 1.08 |

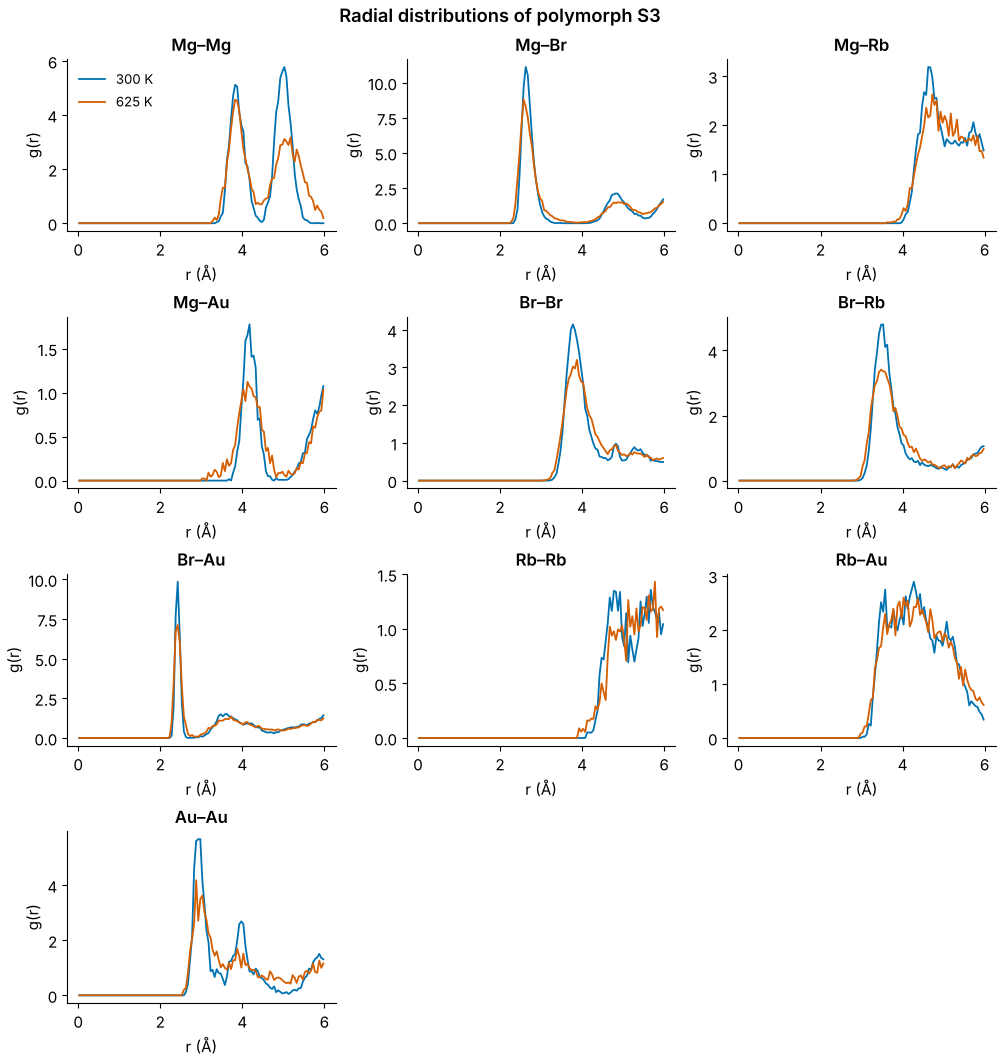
The radial distribution of each pair of elements in polymorph S3, at 300 and 625 K.

The number of neighbours is the integral of 4πr²ρ g(r) out to the minimum after the first peak, on the finer steps. A peak under 0.8 doesn't count, and a pair is left out unless g(r), smoothed, then falls to under 1 and under 0.6 of the peak within the range gathered.

| T (K) | Pair | Peak (Å) | Height | Minimum (Å) | Of the second round the first | Of the first round the second |
| --- | --- | --- | --- | --- | --- | --- |
| 300 | Mg–Mg | 3.83 | 5.1 | 4.45 | 2.00 | 2.00 |
| 375 | Mg–Mg | 3.88 | 4.8 | 4.45 | 1.99 | 1.99 |
| 450 | Mg–Mg | 3.88 | 4.9 | 4.45 | 2.00 | 2.00 |
| 550 | Mg–Mg | 3.88 | 4.4 | 4.45 | 1.97 | 1.97 |
| 625 | Mg–Mg | 3.83 | 4.6 | 4.45 | 2.00 | 2.00 |
| 300 | Mg–Br | 2.62 | 11.1 | 3.65 | 6.00 | 1.50 |
| 375 | Mg–Br | 2.62 | 10.1 | 3.90 | 6.00 | 1.50 |
| 450 | Mg–Br | 2.62 | 10.0 | 3.95 | 6.00 | 1.50 |
| 550 | Mg–Br | 2.58 | 8.9 | 3.90 | 5.99 | 1.50 |
| 625 | Mg–Br | 2.58 | 8.8 | 3.90 | 5.98 | 1.50 |
| 300 | Mg–Au | 4.17 | 1.8 | 5.00 | 0.75 | 0.75 |
| 375 | Mg–Au | 4.17 | 1.5 | 5.00 | 0.75 | 0.75 |
| 450 | Mg–Au | 4.23 | 1.4 | 5.00 | 0.75 | 0.75 |
| 550 | Mg–Au | 4.17 | 1.2 | 5.05 | 0.75 | 0.75 |
| 625 | Mg–Au | 4.12 | 1.1 | 5.10 | 0.79 | 0.79 |
| 625 | Br–Br | 3.88 | 3.2 | 5.80 | 13.28 | 13.28 |
| 300 | Br–Rb | 3.53 | 4.8 | 5.10 | 2.56 | 10.23 |
| 375 | Br–Rb | 3.48 | 4.5 | 5.10 | 2.55 | 10.22 |
| 450 | Br–Rb | 3.43 | 4.1 | 5.00 | 2.49 | 9.96 |
| 550 | Br–Rb | 3.53 | 3.6 | 5.15 | 2.55 | 10.21 |
| 625 | Br–Rb | 3.48 | 3.4 | 4.95 | 2.42 | 9.68 |
| 300 | Br–Au | 2.43 | 9.9 | 2.75 | 0.50 | 2.00 |
| 375 | Br–Au | 2.43 | 9.1 | 2.80 | 0.50 | 2.00 |
| 450 | Br–Au | 2.43 | 9.0 | 2.80 | 0.50 | 2.00 |
| 550 | Br–Au | 2.43 | 8.2 | 2.80 | 0.50 | 2.01 |
| 625 | Br–Au | 2.43 | 7.1 | 2.90 | 0.51 | 2.03 |
| 300 | Au–Au | 2.98 | 5.7 | 3.55 | 1.14 | 1.14 |
| 375 | Au–Au | 2.93 | 5.9 | 3.50 | 1.10 | 1.10 |
| 450 | Au–Au | 2.93 | 5.2 | 3.45 | 1.07 | 1.07 |
| 550 | Au–Au | 2.88 | 4.3 | 3.55 | 1.10 | 1.10 |

### Vibrational spectra

Each element's spectrum is the power of the Fourier transform of its velocities, in overlapping windows of 4 ps, with the frequencies corrected for the time step. For comparison the 672 harmonic modes of the same box were found at 0 K by finite displacements, up to 9.7 THz, and none is imaginary beyond 0.3i THz. The difference between the two is from expansion and anharmonic motion.

The spectrum of Mg in 1/THz, smoothed by a Gaussian of σ = 0.15 THz, up to 11.1 THz and without the empty rows:

| THz | Harmonic | 300 K | 375 K | 450 K | 550 K | 625 K |
| --- | --- | --- | --- | --- | --- | --- |
| 0.12 | 0.003 | 0.002 | 0.003 | 0.002 | 0.003 | 0.004 |
| 0.38 | 0.004 | 0.007 | 0.007 | 0.007 | 0.011 | 0.011 |
| 0.62 | 0.009 | 0.014 | 0.014 | 0.013 | 0.021 | 0.023 |
| 0.88 | 0.015 | 0.021 | 0.023 | 0.021 | 0.032 | 0.035 |
| 1.12 | 0.021 | 0.026 | 0.031 | 0.030 | 0.044 | 0.043 |
| 1.38 | 0.025 | 0.032 | 0.038 | 0.040 | 0.055 | 0.050 |
| 1.62 | 0.032 | 0.041 | 0.045 | 0.048 | 0.063 | 0.058 |
| 1.88 | 0.040 | 0.054 | 0.052 | 0.057 | 0.069 | 0.064 |
| 2.12 | 0.052 | 0.070 | 0.062 | 0.071 | 0.074 | 0.068 |
| 2.38 | 0.069 | 0.078 | 0.071 | 0.077 | 0.073 | 0.073 |
| 2.62 | 0.072 | 0.079 | 0.080 | 0.079 | 0.075 | 0.080 |
| 2.88 | 0.069 | 0.080 | 0.086 | 0.084 | 0.084 | 0.087 |
| 3.12 | 0.086 | 0.078 | 0.078 | 0.080 | 0.086 | 0.088 |
| 3.38 | 0.070 | 0.069 | 0.065 | 0.069 | 0.073 | 0.078 |
| 3.62 | 0.044 | 0.060 | 0.059 | 0.064 | 0.064 | 0.067 |
| 3.88 | 0.021 | 0.061 | 0.066 | 0.068 | 0.067 | 0.069 |
| 4.12 | 0.037 | 0.075 | 0.078 | 0.078 | 0.072 | 0.070 |
| 4.38 | 0.084 | 0.082 | 0.079 | 0.082 | 0.075 | 0.073 |
| 4.62 | 0.078 | 0.080 | 0.082 | 0.086 | 0.082 | 0.082 |
| 4.88 | 0.129 | 0.092 | 0.092 | 0.098 | 0.090 | 0.092 |
| 5.12 | 0.081 | 0.106 | 0.102 | 0.104 | 0.097 | 0.101 |
| 5.38 | 0.078 | 0.114 | 0.112 | 0.105 | 0.109 | 0.106 |
| 5.62 | 0.104 | 0.126 | 0.121 | 0.111 | 0.120 | 0.110 |
| 5.88 | 0.179 | 0.130 | 0.117 | 0.120 | 0.126 | 0.123 |
| 6.12 | 0.135 | 0.118 | 0.110 | 0.129 | 0.131 | 0.133 |
| 6.38 | 0.112 | 0.117 | 0.119 | 0.133 | 0.136 | 0.143 |
| 6.62 | 0.069 | 0.145 | 0.139 | 0.136 | 0.145 | 0.149 |
| 6.88 | 0.123 | 0.170 | 0.159 | 0.149 | 0.151 | 0.147 |
| 7.12 | 0.252 | 0.173 | 0.174 | 0.161 | 0.156 | 0.156 |
| 7.38 | 0.158 | 0.192 | 0.197 | 0.181 | 0.165 | 0.172 |
| 7.62 | 0.110 | 0.229 | 0.221 | 0.207 | 0.177 | 0.176 |
| 7.88 | 0.315 | 0.239 | 0.226 | 0.215 | 0.182 | 0.174 |
| 8.12 | 0.477 | 0.220 | 0.211 | 0.207 | 0.173 | 0.164 |
| 8.38 | 0.229 | 0.201 | 0.192 | 0.193 | 0.158 | 0.150 |
| 8.62 | 0.174 | 0.165 | 0.166 | 0.162 | 0.142 | 0.135 |
| 8.88 | 0.326 | 0.115 | 0.121 | 0.116 | 0.120 | 0.115 |
| 9.12 | 0.077 | 0.075 | 0.081 | 0.082 | 0.094 | 0.090 |
| 9.38 | 0.003 | 0.053 | 0.060 | 0.064 | 0.075 | 0.072 |
| 9.62 | 0.019 | 0.040 | 0.047 | 0.049 | 0.058 | 0.060 |
| 9.88 | 0.015 | 0.030 | 0.037 | 0.038 | 0.043 | 0.050 |
| 10.12 | 0.001 | 0.024 | 0.031 | 0.030 | 0.034 | 0.040 |
| 10.38 | 0.000 | 0.020 | 0.025 | 0.025 | 0.030 | 0.033 |
| 10.62 | 0.000 | 0.017 | 0.020 | 0.021 | 0.025 | 0.027 |
| 10.88 | 0.000 | 0.013 | 0.017 | 0.017 | 0.021 | 0.022 |
| 11.12 | 0.000 | 0.010 | 0.013 | 0.014 | 0.018 | 0.019 |

The spectrum of Br in 1/THz, smoothed by a Gaussian of σ = 0.15 THz, up to 11.1 THz and without the empty rows:

| THz | Harmonic | 300 K | 375 K | 450 K | 550 K | 625 K |
| --- | --- | --- | --- | --- | --- | --- |
| 0.12 | 0.010 | 0.012 | 0.013 | 0.013 | 0.016 | 0.018 |
| 0.38 | 0.029 | 0.050 | 0.046 | 0.049 | 0.060 | 0.057 |
| 0.62 | 0.082 | 0.109 | 0.102 | 0.107 | 0.125 | 0.123 |
| 0.88 | 0.136 | 0.156 | 0.157 | 0.153 | 0.176 | 0.179 |
| 1.12 | 0.166 | 0.176 | 0.193 | 0.184 | 0.209 | 0.207 |
| 1.38 | 0.183 | 0.200 | 0.219 | 0.216 | 0.241 | 0.234 |
| 1.62 | 0.218 | 0.235 | 0.244 | 0.242 | 0.261 | 0.265 |
| 1.88 | 0.250 | 0.261 | 0.262 | 0.265 | 0.273 | 0.287 |
| 2.12 | 0.274 | 0.285 | 0.279 | 0.290 | 0.285 | 0.290 |
| 2.38 | 0.293 | 0.305 | 0.298 | 0.298 | 0.283 | 0.280 |
| 2.62 | 0.303 | 0.293 | 0.299 | 0.284 | 0.263 | 0.257 |
| 2.88 | 0.287 | 0.253 | 0.266 | 0.249 | 0.239 | 0.226 |
| 3.12 | 0.267 | 0.214 | 0.216 | 0.207 | 0.205 | 0.199 |
| 3.38 | 0.213 | 0.179 | 0.169 | 0.168 | 0.160 | 0.168 |
| 3.62 | 0.167 | 0.140 | 0.131 | 0.134 | 0.121 | 0.128 |
| 3.88 | 0.087 | 0.112 | 0.111 | 0.114 | 0.105 | 0.107 |
| 4.12 | 0.081 | 0.118 | 0.110 | 0.114 | 0.100 | 0.101 |
| 4.38 | 0.144 | 0.113 | 0.101 | 0.106 | 0.087 | 0.092 |
| 4.62 | 0.080 | 0.077 | 0.074 | 0.079 | 0.067 | 0.073 |
| 4.88 | 0.049 | 0.052 | 0.058 | 0.059 | 0.056 | 0.057 |
| 5.12 | 0.046 | 0.045 | 0.055 | 0.053 | 0.054 | 0.052 |
| 5.38 | 0.056 | 0.043 | 0.050 | 0.050 | 0.056 | 0.054 |
| 5.62 | 0.031 | 0.066 | 0.065 | 0.063 | 0.072 | 0.073 |
| 5.88 | 0.103 | 0.093 | 0.092 | 0.084 | 0.087 | 0.085 |
| 6.12 | 0.107 | 0.072 | 0.074 | 0.069 | 0.069 | 0.065 |
| 6.38 | 0.047 | 0.036 | 0.038 | 0.040 | 0.042 | 0.042 |
| 6.62 | 0.008 | 0.032 | 0.034 | 0.033 | 0.037 | 0.039 |
| 6.88 | 0.029 | 0.048 | 0.045 | 0.048 | 0.050 | 0.048 |
| 7.12 | 0.059 | 0.070 | 0.057 | 0.068 | 0.058 | 0.054 |
| 7.38 | 0.098 | 0.061 | 0.048 | 0.060 | 0.043 | 0.041 |
| 7.62 | 0.037 | 0.029 | 0.025 | 0.030 | 0.022 | 0.021 |
| 7.88 | 0.014 | 0.013 | 0.013 | 0.014 | 0.012 | 0.012 |
| 8.12 | 0.016 | 0.009 | 0.009 | 0.010 | 0.009 | 0.009 |
| 8.38 | 0.007 | 0.007 | 0.007 | 0.008 | 0.007 | 0.007 |
| 8.62 | 0.005 | 0.006 | 0.006 | 0.006 | 0.006 | 0.006 |
| 8.88 | 0.009 | 0.004 | 0.005 | 0.005 | 0.005 | 0.005 |
| 9.12 | 0.002 | 0.003 | 0.003 | 0.003 | 0.004 | 0.004 |
| 9.38 | 0.000 | 0.002 | 0.003 | 0.003 | 0.003 | 0.003 |
| 9.62 | 0.001 | 0.002 | 0.002 | 0.002 | 0.003 | 0.003 |
| 9.88 | 0.001 | 0.001 | 0.002 | 0.002 | 0.002 | 0.002 |
| 10.12 | 0.000 | 0.001 | 0.001 | 0.001 | 0.002 | 0.002 |
| 10.38 | 0.000 | 0.001 | 0.001 | 0.001 | 0.001 | 0.002 |
| 10.62 | 0.000 | 0.001 | 0.001 | 0.001 | 0.001 | 0.001 |
| 10.88 | 0.000 | 0.001 | 0.001 | 0.001 | 0.001 | 0.001 |
| 11.12 | 0.000 | 0.001 | 0.001 | 0.001 | 0.001 | 0.001 |

The spectrum of Rb in 1/THz, smoothed by a Gaussian of σ = 0.15 THz, up to 11.1 THz and without the empty rows:

| THz | Harmonic | 300 K | 375 K | 450 K | 550 K | 625 K |
| --- | --- | --- | --- | --- | --- | --- |
| 0.12 | 0.011 | 0.013 | 0.014 | 0.014 | 0.020 | 0.022 |
| 0.38 | 0.025 | 0.053 | 0.048 | 0.055 | 0.074 | 0.074 |
| 0.62 | 0.084 | 0.146 | 0.124 | 0.147 | 0.183 | 0.189 |
| 0.88 | 0.207 | 0.285 | 0.268 | 0.290 | 0.322 | 0.333 |
| 1.12 | 0.366 | 0.407 | 0.415 | 0.424 | 0.435 | 0.426 |
| 1.38 | 0.474 | 0.470 | 0.478 | 0.485 | 0.488 | 0.475 |
| 1.62 | 0.516 | 0.496 | 0.500 | 0.502 | 0.499 | 0.508 |
| 1.88 | 0.513 | 0.481 | 0.500 | 0.480 | 0.469 | 0.473 |
| 2.12 | 0.458 | 0.426 | 0.449 | 0.420 | 0.401 | 0.390 |
| 2.38 | 0.384 | 0.366 | 0.366 | 0.347 | 0.314 | 0.306 |
| 2.62 | 0.364 | 0.295 | 0.276 | 0.269 | 0.230 | 0.229 |
| 2.88 | 0.290 | 0.200 | 0.188 | 0.190 | 0.168 | 0.169 |
| 3.12 | 0.150 | 0.118 | 0.120 | 0.119 | 0.115 | 0.117 |
| 3.38 | 0.064 | 0.071 | 0.074 | 0.073 | 0.075 | 0.077 |
| 3.62 | 0.033 | 0.045 | 0.046 | 0.048 | 0.051 | 0.050 |
| 3.88 | 0.010 | 0.030 | 0.031 | 0.033 | 0.035 | 0.035 |
| 4.12 | 0.008 | 0.025 | 0.024 | 0.025 | 0.026 | 0.027 |
| 4.38 | 0.016 | 0.021 | 0.019 | 0.019 | 0.020 | 0.021 |
| 4.62 | 0.008 | 0.013 | 0.013 | 0.013 | 0.015 | 0.016 |
| 4.88 | 0.002 | 0.008 | 0.009 | 0.009 | 0.011 | 0.011 |
| 5.12 | 0.001 | 0.005 | 0.006 | 0.007 | 0.008 | 0.008 |
| 5.38 | 0.001 | 0.004 | 0.004 | 0.005 | 0.006 | 0.006 |
| 5.62 | 0.000 | 0.003 | 0.003 | 0.004 | 0.005 | 0.005 |
| 5.88 | 0.001 | 0.002 | 0.003 | 0.003 | 0.004 | 0.004 |
| 6.12 | 0.001 | 0.002 | 0.002 | 0.003 | 0.003 | 0.003 |
| 6.38 | 0.001 | 0.001 | 0.002 | 0.002 | 0.002 | 0.003 |
| 6.62 | 0.000 | 0.001 | 0.001 | 0.001 | 0.002 | 0.002 |
| 6.88 | 0.000 | 0.001 | 0.001 | 0.001 | 0.002 | 0.002 |
| 7.12 | 0.001 | 0.001 | 0.001 | 0.001 | 0.001 | 0.001 |
| 7.38 | 0.000 | 0.001 | 0.001 | 0.001 | 0.001 | 0.001 |
| 7.62 | 0.000 | 0.001 | 0.001 | 0.001 | 0.001 | 0.001 |
| 7.88 | 0.001 | 0.001 | 0.001 | 0.001 | 0.001 | 0.001 |
| 8.12 | 0.001 | 0.001 | 0.001 | 0.001 | 0.001 | 0.001 |
| 8.38 | 0.000 | 0.000 | 0.000 | 0.000 | 0.000 | 0.001 |

The spectrum of Au in 1/THz, smoothed by a Gaussian of σ = 0.15 THz, up to 11.1 THz and without the empty rows:

| THz | Harmonic | 300 K | 375 K | 450 K | 550 K | 625 K |
| --- | --- | --- | --- | --- | --- | --- |
| 0.12 | 0.026 | 0.034 | 0.041 | 0.041 | 0.054 | 0.053 |
| 0.38 | 0.095 | 0.167 | 0.162 | 0.179 | 0.212 | 0.194 |
| 0.62 | 0.310 | 0.399 | 0.376 | 0.411 | 0.453 | 0.435 |
| 0.88 | 0.542 | 0.565 | 0.542 | 0.560 | 0.571 | 0.577 |
| 1.12 | 0.567 | 0.529 | 0.539 | 0.516 | 0.517 | 0.518 |
| 1.38 | 0.430 | 0.417 | 0.442 | 0.411 | 0.423 | 0.411 |
| 1.62 | 0.363 | 0.334 | 0.358 | 0.329 | 0.337 | 0.343 |
| 1.88 | 0.284 | 0.249 | 0.284 | 0.263 | 0.274 | 0.285 |
| 2.12 | 0.209 | 0.221 | 0.239 | 0.234 | 0.226 | 0.230 |
| 2.38 | 0.166 | 0.229 | 0.209 | 0.190 | 0.153 | 0.163 |
| 2.62 | 0.223 | 0.159 | 0.140 | 0.111 | 0.083 | 0.090 |
| 2.88 | 0.147 | 0.068 | 0.068 | 0.053 | 0.047 | 0.047 |
| 3.12 | 0.045 | 0.033 | 0.033 | 0.030 | 0.030 | 0.031 |
| 3.38 | 0.012 | 0.019 | 0.020 | 0.019 | 0.019 | 0.020 |
| 3.62 | 0.005 | 0.012 | 0.014 | 0.013 | 0.013 | 0.013 |
| 3.88 | 0.002 | 0.008 | 0.010 | 0.009 | 0.010 | 0.011 |
| 4.12 | 0.001 | 0.006 | 0.007 | 0.007 | 0.008 | 0.010 |
| 4.38 | 0.001 | 0.005 | 0.006 | 0.006 | 0.007 | 0.008 |
| 4.62 | 0.001 | 0.004 | 0.005 | 0.006 | 0.007 | 0.008 |
| 4.88 | 0.001 | 0.005 | 0.007 | 0.008 | 0.008 | 0.009 |
| 5.12 | 0.007 | 0.006 | 0.009 | 0.009 | 0.009 | 0.009 |
| 5.38 | 0.012 | 0.006 | 0.008 | 0.008 | 0.009 | 0.009 |
| 5.62 | 0.002 | 0.005 | 0.007 | 0.007 | 0.008 | 0.009 |
| 5.88 | 0.002 | 0.005 | 0.008 | 0.008 | 0.010 | 0.011 |
| 6.12 | 0.004 | 0.006 | 0.011 | 0.011 | 0.013 | 0.017 |
| 6.38 | 0.002 | 0.013 | 0.021 | 0.020 | 0.023 | 0.032 |
| 6.62 | 0.004 | 0.042 | 0.048 | 0.045 | 0.053 | 0.058 |
| 6.88 | 0.059 | 0.091 | 0.083 | 0.096 | 0.103 | 0.096 |
| 7.12 | 0.124 | 0.149 | 0.119 | 0.156 | 0.131 | 0.120 |
| 7.38 | 0.243 | 0.129 | 0.099 | 0.136 | 0.096 | 0.087 |
| 7.62 | 0.083 | 0.049 | 0.040 | 0.056 | 0.040 | 0.036 |
| 7.88 | 0.006 | 0.011 | 0.011 | 0.015 | 0.014 | 0.013 |
| 8.12 | 0.003 | 0.004 | 0.005 | 0.006 | 0.006 | 0.006 |
| 8.38 | 0.001 | 0.002 | 0.002 | 0.003 | 0.003 | 0.004 |
| 8.62 | 0.000 | 0.001 | 0.001 | 0.002 | 0.002 | 0.002 |
| 8.88 | 0.000 | 0.001 | 0.001 | 0.001 | 0.001 | 0.002 |
| 9.12 | 0.000 | 0.001 | 0.001 | 0.001 | 0.001 | 0.001 |
| 9.38 | 0.000 | 0.000 | 0.000 | 0.001 | 0.001 | 0.001 |
| 9.62 | 0.000 | 0.000 | 0.000 | 0.000 | 0.001 | 0.001 |
| 9.88 | 0.000 | 0.000 | 0.000 | 0.000 | 0.000 | 0.001 |

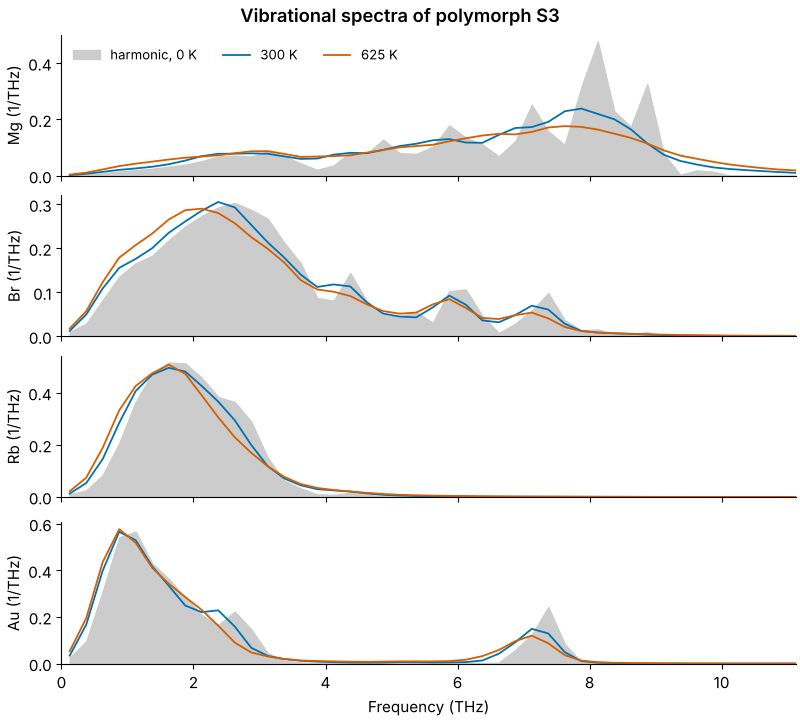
Each element's vibrational spectrum in polymorph S3, from its velocities at 300 and 625 K, over the harmonic spectrum of the same box at 0 K (grey). Each curve has an area of 1.

Each element's mean frequency is the first moment of its spectrum before smoothing, from 0.2 THz to a quarter above the highest harmonic mode. Broad tails count in it, so it can rise while the peaks fall. The table has it in THz, with the error from the scatter between parts of the run, and its change from the harmonic one.

| Element | Harmonic | 300 K | 375 K | 450 K | 550 K | 625 K |
| --- | --- | --- | --- | --- | --- | --- |
| Mg | 6.50 | 6.28 ± 0.02 (−3.4%) | 6.31 ± 0.03 (−2.8%) | 6.26 ± 0.06 (−3.6%) | 6.16 ± 0.04 (−5.1%) | 6.17 ± 0.05 (−5.0%) |
| Br | 3.20 | 3.11 ± 0.03 (−2.7%) | 3.08 ± 0.03 (−3.7%) | 3.11 ± 0.02 (−2.7%) | 3.02 ± 0.02 (−5.6%) | 3.02 ± 0.02 (−5.7%) |
| Rb | 1.96 | 1.91 ± 0.01 (−2.5%) | 1.92 ± 0.03 (−1.9%) | 1.90 ± 0.01 (−2.8%) | 1.87 ± 0.01 (−4.7%) | 1.87 ± 0.02 (−4.5%) |
| Au | 2.28 | 2.17 ± 0.08 (−4.6%) | 2.11 ± 0.02 (−7.2%) | 2.23 ± 0.04 (−1.9%) | 2.10 ± 0.06 (−7.6%) | 2.11 ± 0.03 (−7.3%) |

Further known sources of error: the dynamics' short sampling or drift.

## NMR shieldings of RbMgAuBr4, polymorph S3

A magnetic field drives currents in the electrons, whose own field at a nucleus is −σB. The shielding tensor σ has principal values σ₁₁ ≤ σ₂₂ ≤ σ₃₃. Their mean is the isotropic shielding, which places a line under fast spinning. The span σ₃₃ − σ₁₁ and the skew, 3(mean − σ₂₂)/span, give the shape of a powder's line at rest. A spectrum shows shifts and not shieldings, δ = σ(reference) − σ, so each reference here is calculated too.

VASP finds the currents by linear response with gauge-including projectors (GIPAW), at a cutoff of 600 eV and with scalar relativity. It has that response neither for hybrids nor with the kinetic-energy density, so the functional is r²SCAN-L, the form of r²SCAN that takes the density's Laplacian in its place, on the structures as r²SCAN+rVV10 relaxed them. Its gaps are too narrow, which tends to stretch the differences between sites. The k-meshes are moved off Γ, which makes them converge faster, and each crystal is run on two. Their difference is the error bar, which leaves out the functional's error, vibrations and spin–orbit coupling. That last omission matters at and beside Br, Au.

VASP lists each atom's tensor without and with the field of the sample's own magnetisation. The first is used here, and that field is added for a sphere from the valence electrons' susceptibility, since spherical cores add nothing to another nucleus's isotropic shielding. VASP has two approximations to that susceptibility, and this is the one called vGv, whereas its own second column takes pGv. The tensors are then averaged over the crystal's symmetry, of which VASP may use only a part.

Polymorph S3 has the space group P1 and 28 atoms in its cell. Taken as metals: Au. Rb has a softer PAW file than is usual for shieldings, and ± leaves out any error from that.

For reference, RbMgBr3, RbAuBr4, MgBr2 and Au are relaxed in the same way and put through the same calculation. They made up the lowest mixture of competing phases at 0 K in the learned potential of the structure search. DFT may favour another mixture, so a sample that split could hold other phases, with other spectra.

### RbMgAuBr4, polymorph S3

Within 0.02 Å its space group is P1, and its cell of 28 atoms has these vectors in Å, which fix x, y and z: a₁ = (6.7495, 0.0000, 0.0000); a₂ = (-0.0702, 9.8126, 0.0000); a₃ = (-0.3850, -3.5641, 12.6279). Each atom's number in VASP's tables for this cell (a supercell has its own), its site and its fractional coordinates are:

```
  1 Mg1   0.87839 0.70255 0.06675
  2 Mg2   0.37670 0.31402 0.96604
  3 Mg3   0.35210 0.80658 0.95508
  4 Mg4   0.86285 0.19760 0.05147
  5 Br1   0.77524 0.72761 0.25525
  6 Br2   0.22923 0.31447 0.77302
  7 Br3   0.49802 0.75786 0.75804
  8 Br4   0.02437 0.18635 0.23450
  9 Br5   0.93593 0.62589 0.51028
 10 Br6   0.48443 0.40836 0.47180
 11 Br7   0.90285 0.13585 0.51872
 12 Br8   0.48101 0.90368 0.51445
 13 Br9   0.05626 0.43929 0.05896
 14 Br10  0.54505 0.57012 0.97031
 15 Br11  0.18560 0.06522 0.94726
 16 Br12  0.69204 0.93705 0.03867
 17 Br13  0.02334 0.67974 0.87355
 18 Br14  0.54892 0.31829 0.14735
 19 Br15  0.21408 0.83739 0.14101
 20 Br16  0.69005 0.19299 0.87076
 21 Rb1   0.31069 0.61843 0.29914
 22 Rb2   0.72968 0.42406 0.70966
 23 Rb3   0.91610 0.94260 0.70134
 24 Rb4   0.56067 0.06556 0.30527
 25 Au1   0.36158 0.11083 0.64157
 26 Au2   0.19896 0.27273 0.50319
 27 Au3   0.96080 0.40218 0.37140
 28 Au4   0.23520 0.66425 0.62516
```

| Site | Atoms in the cell | Neighbours (within 1.2 times either atom's nearest, as they are or scaled by covalent radii, with no atom but hydrogen between; a cation among anions lists only those) |
| --- | --- | --- |
| Mg1 | 1 | 6 Br at 2.54–2.83 Å |
| Mg2 | 1 | 6 Br at 2.61–2.74 Å |
| Mg3 | 1 | 6 Br at 2.58–2.81 Å |
| Mg4 | 1 | 6 Br at 2.60–2.76 Å |
| Br1 | 1 | 1 Mg at 2.54 Å; 3 Rb at 3.42–3.85 Å |
| Br2 | 1 | 1 Au at 2.45 Å; 1 Mg at 2.70 Å; 2 Rb at 3.69–3.72 Å |
| Br3 | 1 | 1 Au at 2.44 Å; 1 Mg at 2.72 Å; 2 Rb at 3.55 Å |
| Br4 | 1 | 1 Au at 2.43 Å; 1 Mg at 2.64 Å; 1 Rb at 3.57 Å; 1 Rb at 3.98 Å |
| Br5 | 1 | 2 Au at 2.45 Å; 1 Rb at 3.43 Å; 2 Rb at 3.79–3.96 Å |
| Br6 | 1 | 1 Au at 2.44 Å; 3 Rb at 3.46–3.63 Å |
| Br7 | 1 | 1 Au at 2.44 Å; 3 Rb at 3.44–3.49 Å |
| Br8 | 1 | 1 Au at 2.41 Å; 3 Rb at 3.55–3.72 Å |
| Br9 | 1 | 3 Mg at 2.66–2.83 Å; 1 Rb at 3.55 Å |
| Br10 | 1 | 3 Mg at 2.69–2.74 Å; 1 Rb at 3.60 Å |
| Br11 | 1 | 3 Mg at 2.70–2.81 Å; 1 Rb at 3.56 Å |
| Br12 | 1 | 3 Mg at 2.67–2.76 Å; 1 Rb at 3.53 Å |
| Br13 | 1 | 2 Mg at 2.59–2.70 Å; 1 Rb at 3.41 Å; 1 Rb at 3.92 Å |
| Br14 | 1 | 2 Mg at 2.61–2.62 Å; 2 Rb at 3.51–3.64 Å |
| Br15 | 1 | 2 Mg at 2.58–2.64 Å; 2 Rb at 3.42–3.48 Å |
| Br16 | 1 | 2 Mg at 2.60–2.61 Å; 2 Rb at 3.26–3.51 Å |
| Rb1 | 1 | 8 Br at 3.42–3.85 Å |
| Rb2 | 1 | 9 Br at 3.41–3.96 Å |
| Rb3 | 1 | 7 Br at 3.26–3.92 Å |
| Rb4 | 1 | 9 Br at 3.48–3.98 Å |
| Au1 | 1 | 2 Br at 2.41–2.45 Å |
| Au2 | 1 | 2 Br at 2.44 Å |
| Au3 | 1 | 2 Br at 2.43–2.45 Å |
| Au4 | 1 | 2 Br at 2.44–2.45 Å |

The main mesh makes the crystal repeat after at least 19.6 Å, with 12 k-points. On it r²SCAN-L's least direct gap is 2.66 eV. VASP's susceptibility, in 10⁻⁶ cm³ per mole of cells, and its tensors, in ppm, are:

```
Approximate magnetic susceptibility, vGv (10^-6 cm^3/mole)
     1       -548.983535          2.732721         -1.180455
     2          2.503612       -545.724813         -1.573538
     3         -0.929082         -1.792958       -551.179277

CSA tensor (J. Mason, Solid State Nucl. Magn. Reson. 2, 285 (1993))
  for chemical shielding  (including the isotropic core contribution)
  BDIR labels direction of applied magnetic field (i.e. B0)
  For BDIR==1, B0 along x-axis, etc.
  Induced field listed along cartesian directions for each BDIR
 ------------------------------------------------------------------------------------------
                 EXCLUDING G=0 CONTRIBUTION              INCLUDING G=0 CONTRIBUTION
 ------------------------------------------------------------------------------------------
  ion  BDIR            X           Y           Z                X           Y           Z
          (   iso_shield        span        skew ) (   iso_shield        span        skew )
 ------------------------------------------------------------------------------------------
    1     1     550.4043      1.4047     -7.0532         562.6285      1.3637     -7.0280
          2       2.1568    546.2986     -5.3012           2.1181    558.4701     -5.3004
          3      -7.3739     -4.7001    569.4171          -7.3526     -4.6925    581.6709
          (     555.3733     27.6662      0.8017 ) (     567.5898     27.7120      0.7978 )
    2     1     556.8930     -0.5673      0.8563         569.1172     -0.6082      0.8816
          2      -0.7051    550.5301     -2.1525          -0.7439    562.7015     -2.1517
          3       1.6838     -2.0334    560.1617           1.7051     -2.0258    572.4154
          (     555.8616     10.9765     -0.1631 ) (     568.0781     11.0687     -0.1607 )
    3     1     558.3853      3.0777      0.1444         570.6095      3.0367      0.1697
          2       3.5887    549.0879      0.2452           3.5500    561.2594      0.2459
          3      -0.6475      0.2332    560.6586          -0.6262      0.2408    572.9124
          (     556.0439     12.6794     -0.8022 ) (     568.2604     12.7270     -0.7959 )
    4     1     556.5880      0.3685      2.3324         568.8122      0.3276      2.3576
          2       0.0065    550.8833     -3.4657          -0.0322    563.0548     -3.4650
          3       2.9745     -3.4989    561.0428           2.9958     -3.4913    573.2965
          (     556.1713     13.4192      0.0885 ) (     568.3878     13.4922      0.0935 )
    5     1    2545.4188      8.1648    -48.4876        2557.6430      8.1238    -48.4624
          2      13.1313   2493.5819    -36.0067          13.0925   2505.7534    -36.0059
          3     -64.3267    -40.0825   2618.3751         -64.3054    -40.0749   2630.6288
          (    2552.4586    175.8269      0.6054 ) (    2564.6751    175.8667      0.6046 )
    6     1    2285.1525    -91.7954     53.6010        2297.3767    -91.8364     53.6263
          2     -87.1855   2234.0055     82.1330         -87.2243   2246.1769     82.1338
          3      70.9199     39.7802   2589.6371          70.9412     39.7878   2601.8908
          (    2369.5984    457.5424      0.1151 ) (    2381.8148    457.6510      0.1149 )
    7     1    2513.1621    103.9582     31.8437        2525.3863    103.9172     31.8690
          2     110.8892   2311.6227    -88.9481         110.8504   2323.7942    -88.9473
          3      27.1493    -67.3020   2602.4093          27.1706    -67.2944   2614.6631
          (    2475.7314    376.5500     -0.6670 ) (    2487.9478    376.5909     -0.6667 )
    8     1    2217.9087    -91.9854     51.7553        2230.1329    -92.0264     51.7805
          2     -94.1250   2310.6375    101.2898         -94.1637   2322.8089    101.2906
          3      64.9732     64.0006   2549.8614          64.9945     64.0082   2562.1151
          (    2359.4692    439.2239     -0.0137 ) (    2371.6857    439.3103     -0.0138 )
    9     1    2562.6998   -157.0516     22.0178        2574.9240   -157.0925     22.0431
          2    -132.0014   2579.8175    193.5764        -132.0401   2591.9890    193.5771
          3      74.7276    173.5084   2397.9111          74.7489    173.5160   2410.1648
          (    2513.4761    514.0127     -0.2081 ) (    2525.6926    514.0414     -0.2082 )
   10     1    2551.1590    -51.9276    -10.5991        2563.3833    -51.9686    -10.5739
          2     -24.6752   2300.3700    170.6486         -24.7140   2312.5414    170.6493
          3     -33.2064    227.2262   2298.5539         -33.1851    227.2338   2310.8077
          (    2383.3610    474.8702     -0.5774 ) (    2395.5775    474.8973     -0.5773 )
   11     1    2394.8840    128.8121     39.2268        2407.1082    128.7711     39.2521
          2     141.1527   2280.8170    -18.4676         141.1139   2292.9885    -18.4668
          3       4.4896     -3.8553   2320.2622           4.5109     -3.8477   2332.5159
          (    2331.9877    297.4275      0.0923 ) (    2344.2042    297.3804      0.0919 )
   12     1    2425.8464     44.0253    -61.6266        2438.0706     43.9843    -61.6013
          2       5.4809   2560.6134    -26.2684           5.4422   2572.7848    -26.2676
          3     -91.6231     36.4100   2397.7111         -91.6018     36.4176   2409.9649
          (    2461.3903    233.4173     -0.3220 ) (    2473.6068    233.3065     -0.3222 )
   13     1    2454.7429     -7.8871    -34.9846        2466.9671     -7.9281    -34.9593
          2      -7.5402   2520.4837     19.5007          -7.5789   2532.6551     19.5014
          3     -42.0836      6.1556   2423.7398         -42.0622      6.1632   2435.9935
          (    2466.3221    127.5891     -0.2422 ) (    2478.5386    127.5147     -0.2417 )
   14     1    2413.2808     24.0806     40.4731        2425.5050     24.0396     40.4984
          2      30.0157   2501.0307      5.7990          29.9769   2513.2022      5.7998
          3      45.4966     -4.7565   2371.9102          45.5179     -4.7489   2384.1639
          (    2428.7406    166.3151     -0.0712 ) (    2440.9570    166.2438     -0.0721 )
   15     1    2452.8577     -4.7908    -25.4056        2465.0819     -4.8318    -25.3804
          2      -1.6590   2524.8430     12.6209          -1.6978   2537.0145     12.6216
          3     -32.8078      7.7491   2400.7440         -32.7865      7.7567   2412.9977
          (    2459.4816    138.8704     -0.1200 ) (    2471.6980    138.7829     -0.1198 )
   16     1    2422.1422     15.2550     46.1539        2434.3664     15.2140     46.1792
          2      18.5118   2508.1436     20.5627          18.4731   2520.3150     20.5634
          3      51.5303     17.2641   2374.0063          51.5516     17.2717   2386.2601
          (    2434.7640    174.2346     -0.1495 ) (    2446.9805    174.1751     -0.1504 )
   17     1    2426.4433     89.9474    -41.4203        2438.6675     89.9064    -41.3950
          2      96.8623   2225.9187    -14.9362          96.8235   2238.0902    -14.9355
          3     -49.8932     -9.2302   2499.7088         -49.8719     -9.2226   2511.9626
          (    2384.0236    342.8010     -0.4126 ) (    2396.2401    342.8073     -0.4127 )
   18     1    2500.2839    -85.1236     26.4112        2512.5081    -85.1645     26.4365
          2     -89.1535   2366.1323     15.0738         -89.1922   2378.3038     15.0745
          3      21.6591      9.6392   2516.8289          21.6804      9.6468   2529.0826
          (    2461.0817    230.3775     -0.6528 ) (    2473.2982    230.4917     -0.6528 )
   19     1    2461.5057     62.7514    -31.0389        2473.7299     62.7105    -31.0137
          2      71.9800   2372.1686    -18.4206          71.9413   2384.3401    -18.4199
          3     -17.0703     -6.6407   2501.7342         -17.0490     -6.6331   2513.9879
          (    2445.1361    190.8907     -0.4301 ) (    2457.3526    190.8710     -0.4305 )
   20     1    2438.5546   -106.6085     28.1157        2450.7788   -106.6495     28.1410
          2    -114.2136   2298.0105     17.1238        -114.2524   2310.1820     17.1246
          3      16.5176     19.8987   2477.9912          16.5389     19.9063   2490.2450
          (    2404.8521    269.6153     -0.7929 ) (    2417.0686    269.7286     -0.7928 )
   21     1    3149.4413     27.7031    -13.6739        3161.6655     27.6622    -13.6487
          2      30.2445   3162.5368     -2.9253          30.2057   3174.7083     -2.9246
          3      -9.4492     -5.1815   3152.9468          -9.4279     -5.1739   3165.2005
          (    3154.9750     64.0732      0.1640 ) (    3167.1914     63.9736      0.1629 )
   22     1    3139.3798      2.5200      1.0631        3151.6040      2.4790      1.0884
          2       0.1616   3163.1633     24.1197           0.1228   3175.3348     24.1205
          3      -1.7450     25.6259   3164.5757          -1.7237     25.6335   3176.8294
          (    3155.7063     50.7977      0.9044 ) (    3167.9228     50.7573      0.9076 )
   23     1    3115.2777    -27.8602    -33.0787        3127.5019    -27.9012    -33.0534
          2     -24.4074   3146.9229     32.6886         -24.4462   3159.0944     32.6894
          3     -25.7552     34.6610   3126.1962         -25.7339     34.6686   3138.4499
          (    3129.4656    100.7038      0.6926 ) (    3141.6821    100.6653      0.6945 )
   24     1    3151.1717      4.7773     -1.1547        3163.3959      4.7363     -1.1294
          2       4.4063   3173.2577     17.6437           4.3676   3185.4291     17.6445
          3      -0.7351     14.9795   3168.9459          -0.7138     14.9871   3181.1996
          (    3164.4584     39.1357      0.5750 ) (    3176.6749     39.0849      0.5784 )
   25     1    6430.8225   -822.8091   -856.6622        6443.0468   -822.8501   -856.6370
          2    -831.1202   7482.0858   1321.7130        -831.1589   7494.2573   1321.7138
          3    -785.3171   1268.7480   7501.6964        -785.2957   1268.7556   7513.9501
          (    7138.2016   3314.4154      0.8520 ) (    7150.4181   3314.4303      0.8520 )
   26     1    7708.9297   1254.4885   -115.8964        7721.1539   1254.4475   -115.8711
          2    1314.3921   6871.4988   -556.6262        1314.3533   6883.6703   -556.6254
          3    -194.0327   -531.9884   5703.4076        -194.0114   -531.9808   5715.6614
          (    6761.2787   3297.2105      0.5427 ) (    6773.4952   3297.1382      0.5427 )
   27     1    6235.3937   -352.9393   -234.1625        6247.6179   -352.9803   -234.1373
          2    -316.7006   7546.8533   1422.7176        -316.7393   7559.0248   1422.7184
          3    -173.1404   1339.7561   7747.4112        -173.1191   1339.7637   7759.6649
          (    7176.5527   2970.5563      0.8488 ) (    7188.7692   2970.6090      0.8487 )
   28     1    8081.7962     98.9547   1585.0358        8094.0204     98.9137   1585.0611
          2      61.7781   6291.5297    356.8405          61.7394   6303.7012    356.8413
          3    1541.4413    334.2397   7591.1739        1541.4626    334.2473   7603.4276
          (    7321.4999   3394.5958      0.7531 ) (    7333.7164   3394.6794      0.7530 )
```

The susceptibility's mean is -548.6. For a cell of 836.3 Å³ that is -1.089×10⁻⁶ by volume, so the sample's own field adds −(8π/3) × (-1.089) = 9.13 ppm. Atom 1's tensor without that term has the diagonal 550.40, 546.30, 569.42, whose mean is 555.37. With the term, and averaged over like atoms, Mg1 has 564.50 ppm. Like atoms differ by at most 0.00 ppm before they are averaged.

| Site | σ₁₁ | σ₂₂ | σ₃₃ | Isotropic |
| --- | --- | --- | --- | --- |
| Mg1 | 554.3 | 557.1 | 582.0 | 564.5 |
| Mg2 | 559.2 | 565.6 | 570.2 | 565.0 |
| Mg3 | 557.1 | 568.5 | 569.9 | 565.2 |
| Mg4 | 558.8 | 564.9 | 572.2 | 565.3 |
| Br1 | 2491.4 | 2526.1 | 2667.2 | 2561.6 |
| Br2 | 2158.7 | 2361.2 | 2616.3 | 2378.7 |
| Br3 | 2254.7 | 2568.5 | 2631.3 | 2484.9 |
| Br4 | 2147.9 | 2370.6 | 2587.3 | 2368.6 |
| Br5 | 2247.7 | 2558.3 | 2761.8 | 2522.6 |
| Br6 | 2109.3 | 2483.9 | 2584.2 | 2392.5 |
| Br7 | 2197.0 | 2332.0 | 2494.4 | 2341.1 |
| Br8 | 2341.3 | 2495.6 | 2574.6 | 2470.5 |
| Br9 | 2406.5 | 2485.7 | 2534.1 | 2475.4 |
| Br10 | 2352.8 | 2441.8 | 2519.0 | 2437.9 |
| Br11 | 2396.4 | 2474.1 | 2535.2 | 2468.6 |
| Br12 | 2352.4 | 2452.6 | 2526.6 | 2443.9 |
| Br13 | 2198.2 | 2440.3 | 2541.0 | 2393.1 |
| Br14 | 2329.9 | 2520.4 | 2560.4 | 2470.2 |
| Br15 | 2345.1 | 2481.7 | 2536.0 | 2454.3 |
| Br16 | 2243.5 | 2485.3 | 2513.2 | 2414.0 |
| Rb1 | 3133.8 | 3160.6 | 3197.8 | 3164.1 |
| Rb2 | 3147.1 | 3149.5 | 3197.9 | 3164.8 |
| Rb3 | 3099.9 | 3115.3 | 3200.6 | 3138.6 |
| Rb4 | 3157.8 | 3166.0 | 3196.9 | 3173.6 |
| Au1 | 5960.8 | 6206.0 | 9275.2 | 7147.3 |
| Au2 | 5420.1 | 6174.0 | 8717.2 | 6770.4 |
| Au3 | 6120.6 | 6345.3 | 9091.2 | 7185.7 |
| Au4 | 6059.3 | 6478.6 | 9454.0 | 7330.6 |

The coarser mesh makes the crystal repeat after at least 13.1 Å, with 6 k-points. On it r²SCAN-L's least direct gap is 2.73 eV. VASP's susceptibility, in 10⁻⁶ cm³ per mole of cells, and its tensors, in ppm, are:

```
Approximate magnetic susceptibility, vGv (10^-6 cm^3/mole)
     1       -538.555105          8.426049         -1.585646
     2          9.571144       -542.697650         -1.031075
     3         -0.963127         -0.676444       -550.267419

CSA tensor (J. Mason, Solid State Nucl. Magn. Reson. 2, 285 (1993))
  for chemical shielding  (including the isotropic core contribution)
  BDIR labels direction of applied magnetic field (i.e. B0)
  For BDIR==1, B0 along x-axis, etc.
  Induced field listed along cartesian directions for each BDIR
 ------------------------------------------------------------------------------------------
                 EXCLUDING G=0 CONTRIBUTION              INCLUDING G=0 CONTRIBUTION
 ------------------------------------------------------------------------------------------
  ion  BDIR            X           Y           Z                X           Y           Z
          (   iso_shield        span        skew ) (   iso_shield        span        skew )
 ------------------------------------------------------------------------------------------
    1     1     552.7250      0.6772     -5.7877         564.7836      0.5732     -5.7626
          2       1.4198    549.3504     -5.3717           1.2528    561.4529     -5.3745
          3      -7.5616     -3.7858    569.3658          -7.5333     -3.7942    581.6206
          (     557.1471     24.3612      0.8177 ) (     569.2857     24.4960      0.8113 )
    2     1     557.9745     -0.3421      0.1676         570.0331     -0.4461      0.1927
          2       0.0130    552.0827     -1.7718          -0.1540    564.1852     -1.7746
          3       1.8750     -1.4382    559.8904           1.9034     -1.4465    572.1452
          (     556.6492      8.8472     -0.3121 ) (     568.7878      9.0039     -0.2770 )
    3     1     559.5107      2.8207      1.0339         571.5694      2.7167      1.0590
          2       3.4558    550.4184      0.4843           3.2887    562.5209      0.4815
          3      -0.6849      0.7041    560.4809          -0.6565      0.6958    572.7357
          (     556.8033     11.4236     -0.8799 ) (     568.9420     11.4138     -0.8637 )
    4     1     557.1938      1.1698      2.2511         569.2525      1.0658      2.2763
          2       0.9563    553.1131     -3.3077           0.7892    565.2156     -3.3105
          3       3.2869     -2.7787    561.2141           3.3152     -2.7870    573.4690
          (     557.1737     11.7343      0.0604 ) (     569.3124     11.8116      0.1036 )
    5     1    2634.6255     45.7232    -28.1614        2646.6842     45.6192    -28.1362
          2      69.1526   2556.2610     -9.9093          68.9856   2568.3635     -9.9121
          3     -48.0277    -11.5448   2612.7815         -47.9994    -11.5532   2625.0363
          (    2601.2227    160.6264      0.1534 ) (    2613.3613    160.4214      0.1526 )
    6     1    2250.9006    -89.6922     37.2431        2262.9592    -89.7962     37.2682
          2     -72.7616   2268.1180     93.2617         -72.9286   2280.2206     93.2590
          3      61.8202     57.6120   2570.1283          61.8485     57.6037   2582.3831
          (    2363.0490    431.5286      0.1651 ) (    2375.1876    431.8216      0.1645 )
    7     1    2595.8454     96.8754     23.5958        2607.9040     96.7713     23.6210
          2     101.2674   2349.2650    -57.8178         101.1003   2361.3675    -57.8206
          3      39.5606    -38.8204   2591.3248          39.5890    -38.8287   2603.5796
          (    2512.1450    332.6604     -0.7641 ) (    2524.2837    332.5230     -0.7649 )
    8     1    2221.8478    -84.4739    128.1323        2233.9065    -84.5780    128.1574
          2     -81.0349   2347.3407     83.2337         -81.2020   2359.4432     83.2309
          3      56.2647     92.3984   2524.2101          56.2931     92.3901   2536.4650
          (    2364.4662    428.5259     -0.1220 ) (    2376.6049    428.7819     -0.1225 )
    9     1    2594.8199   -159.3334     -2.4080        2606.8785   -159.4374     -2.3829
          2    -137.5718   2603.8005    190.0678        -137.7389   2615.9030    190.0650
          3      84.9753    187.5182   2390.4825          85.0036    187.5098   2402.7374
          (    2529.7010    540.9332     -0.1800 ) (    2541.8396    541.0052     -0.1796 )
   10     1    2558.3353    -32.4308     23.8957        2570.3939    -32.5348     23.9209
          2     -22.6169   2299.9301    139.0903         -22.7840   2312.0326    139.0875
          3     -32.9490    229.8884   2289.6357         -32.9206    229.8801   2301.8906
          (    2382.6337    455.3559     -0.5969 ) (    2394.7724    455.2897     -0.5969 )
   11     1    2380.3600    141.0119     91.2579        2392.4187    140.9078     91.2831
          2     158.8258   2273.8618    -81.3139         158.6587   2285.9643    -81.3167
          3       7.3096     -2.1865   2303.3164           7.3379     -2.1948   2315.5713
          (    2319.1794    344.2849     -0.0627 ) (    2331.3181    344.0299     -0.0637 )
   12     1    2462.5629     58.7682    -62.1966        2474.6215     58.6642    -62.1714
          2      -2.6581   2579.2743    -21.8276          -2.8252   2591.3768    -21.8304
          3     -85.9193     51.5621   2393.3196         -85.8910     51.5537   2405.5745
          (    2478.3856    242.7484     -0.3477 ) (    2490.5243    242.5508     -0.3480 )
   13     1    2413.6861     25.0845    -50.6058        2425.7448     24.9805    -50.5806
          2     -13.0471   2558.9630     13.7263         -13.2141   2571.0655     13.7235
          3     -40.7964     30.1789   2417.4642         -40.7680     30.1706   2429.7190
          (    2463.3711    194.4747      0.0521 ) (    2475.5098    194.3795      0.0526 )
   14     1    2463.2916      9.0395     31.1207        2475.3502      8.9355     31.1458
          2      29.0001   2543.3722     20.0325          28.8330   2555.4747     20.0297
          3      47.6909     14.8529   2362.7378          47.7192     14.8446   2374.9926
          (    2456.4672    202.8334     -0.1914 ) (    2468.6059    202.6523     -0.1920 )
   15     1    2390.9627     -0.7038    -86.5059        2403.0213     -0.8078    -86.4808
          2     -27.2595   2560.0600      9.0700         -27.4266   2572.1626      9.0672
          3     -34.8096     25.4002   2394.0137         -34.7812     25.3919   2406.2685
          (    2448.3455    232.6731     -0.0056 ) (    2460.4841    232.6271     -0.0050 )
   16     1    2491.5092     14.9568     58.5446        2503.5679     14.8528     58.5698
          2      24.6324   2578.8509     39.9391          24.4653   2590.9534     39.9363
          3      56.5755     47.2835   2367.4924          56.6039     47.2752   2379.7473
          (    2479.2842    257.3328     -0.2453 ) (    2491.4228    257.1644     -0.2460 )
   17     1    2435.0783     83.1279    -41.4106        2447.1369     83.0239    -41.3855
          2      96.8972   2257.2387    -10.9371          96.7302   2269.3412    -10.9399
          3     -46.4111      7.8004   2490.4433         -46.3827      7.7921   2502.6981
          (    2394.2534    305.3840     -0.4486 ) (    2406.3921    305.3127     -0.4483 )
   18     1    2532.3710    -81.5600     45.8346        2544.4296    -81.6640     45.8597
          2     -94.5743   2398.4117     16.2448         -94.7413   2410.5143     16.2420
          3      21.7866     23.3703   2509.0050          21.8150     23.3619   2521.2599
          (    2479.9292    234.7340     -0.3724 ) (    2492.0679    234.9327     -0.3733 )
   19     1    2455.2320     36.8364     -9.0802        2467.2907     36.7324     -9.0550
          2      69.7483   2424.3519    -18.7440          69.5812   2436.4544    -18.7468
          3     -19.0542     13.6680   2494.1469         -19.0258     13.6597   2506.4017
          (    2457.9103    123.7266     -0.5877 ) (    2470.0489    123.5846     -0.5878 )
   20     1    2504.3942   -108.0068     46.5921        2516.4529   -108.1109     46.6173
          2    -106.1915   2322.5050     23.3944        -106.3585   2334.6075     23.3916
          3      19.0039     33.9885   2468.0307          19.0323     33.9802   2480.2855
          (    2431.6433    292.5917     -0.4153 ) (    2443.7820    292.7734     -0.4161 )
   21     1    3158.3117     24.3879    -17.9243        3170.3703     24.2838    -17.8992
          2      28.9050   3166.5662      3.3444          28.7380   3178.6687      3.3416
          3      -7.6612     -2.6038   3150.9094          -7.6328     -2.6121   3163.1642
          (    3158.5958     60.7116      0.2112 ) (    3170.7344     60.4316      0.2078 )
   22     1    3154.3923      1.8369     -1.1080        3166.4510      1.7329     -1.0828
          2      -4.8844   3166.2131     29.6974          -5.0514   3178.3156     29.6946
          3      -2.6872     27.1337   3163.4572          -2.6588     27.1254   3175.7121
          (    3161.3542     57.0528      0.3736 ) (    3173.4929     57.0406      0.3786 )
   23     1    3131.9187    -40.7975    -46.8618        3143.9773    -40.9015    -46.8366
          2     -33.0173   3156.6222     41.4880         -33.1844   3168.7247     41.4852
          3     -25.4161     37.7875   3124.8854         -25.3877     37.7791   3137.1402
          (    3137.8087    123.5798      0.7412 ) (    3149.9474    123.5485      0.7456 )
   24     1    3163.9921     14.7447      8.5339        3176.0507     14.6407      8.5591
          2       9.9713   3170.6400     17.8658           9.8042   3182.7425     17.8630
          3      -0.6315     15.9887   3167.2508          -0.6031     15.9804   3179.5057
          (    3167.2943     41.9306      0.4242 ) (    3179.4330     41.7623      0.4289 )
   25     1    6548.6812   -783.2935   -834.3701        6560.7399   -783.3975   -834.3450
          2    -720.8687   7549.1563   1379.6607        -721.0358   7561.2588   1379.6579
          3    -760.9314   1277.9297   7515.5451        -760.9031   1277.9214   7527.7999
          (    7204.4609   3198.5860      0.9270 ) (    7216.5995   3198.6740      0.9270 )
   26     1    7756.0687   1266.9799   -132.5462        7768.1273   1266.8759   -132.5210
          2    1314.5880   6882.8064   -552.8749        1314.4209   6894.9089   -552.8777
          3    -190.4489   -514.0644   5705.9034        -190.4206   -514.0728   5718.1582
          (    6781.5928   3319.1927      0.5532 ) (    6793.7315   3318.9161      0.5532 )
   27     1    6388.4886   -294.8127   -253.5268        6400.5473   -294.9167   -253.5016
          2    -237.0633   7607.8159   1462.6027        -237.2304   7619.9184   1462.6000
          3    -140.3722   1353.3026   7754.3009        -140.3438   1353.2942   7766.5558
          (    7250.2018   2888.3381      0.9043 ) (    7262.3405   2888.4825      0.9042 )
   28     1    8065.6816     74.1052   1612.2961        8077.7402     74.0012   1612.3213
          2      38.6108   6345.6012    372.8105          38.4437   6357.7037    372.8077
          3    1533.4537    347.5837   7595.7831        1533.4821    347.5754   7608.0379
          (    7335.6886   3404.1495      0.7197 ) (    7347.8273   3404.2402      0.7196 )
```

The susceptibility's mean is -543.8. For a cell of 836.3 Å³ that is -1.080×10⁻⁶ by volume, so the sample's own field adds −(8π/3) × (-1.080) = 9.05 ppm. Atom 1's tensor without that term has the diagonal 552.73, 549.35, 569.37, whose mean is 557.15. With the term, and averaged over like atoms, Mg1 has 566.19 ppm. Like atoms differ by at most 0.00 ppm before they are averaged.

| Site | σ₁₁ | σ₂₂ | σ₃₃ | Isotropic |
| --- | --- | --- | --- | --- |
| Mg1 | 557.3 | 559.6 | 581.7 | 566.2 |
| Mg2 | 560.8 | 566.5 | 569.8 | 565.7 |
| Mg3 | 558.5 | 569.1 | 569.9 | 565.8 |
| Mg4 | 560.6 | 565.8 | 572.3 | 566.2 |
| Br1 | 2534.2 | 2602.1 | 2694.5 | 2610.3 |
| Br2 | 2168.0 | 2348.4 | 2599.8 | 2372.1 |
| Br3 | 2312.6 | 2606.0 | 2645.1 | 2521.2 |
| Br4 | 2150.4 | 2391.0 | 2579.2 | 2373.5 |
| Br5 | 2252.0 | 2571.1 | 2793.1 | 2538.7 |
| Br6 | 2118.7 | 2482.3 | 2574.0 | 2391.7 |
| Br7 | 2152.6 | 2335.5 | 2496.6 | 2328.2 |
| Br8 | 2352.1 | 2515.6 | 2594.6 | 2487.4 |
| Br9 | 2376.9 | 2469.0 | 2571.3 | 2472.4 |
| Br10 | 2357.7 | 2478.5 | 2560.4 | 2465.5 |
| Br11 | 2340.9 | 2457.8 | 2573.5 | 2457.4 |
| Br12 | 2349.2 | 2509.4 | 2606.4 | 2488.3 |
| Br13 | 2227.9 | 2448.9 | 2533.1 | 2403.3 |
| Br14 | 2356.9 | 2518.2 | 2591.8 | 2489.0 |
| Br15 | 2393.1 | 2491.2 | 2516.6 | 2467.0 |
| Br16 | 2274.0 | 2481.3 | 2566.8 | 2440.7 |
| Rb1 | 3139.5 | 3163.5 | 3199.9 | 3167.6 |
| Rb2 | 3145.5 | 3163.2 | 3202.5 | 3170.4 |
| Rb3 | 3100.4 | 3116.1 | 3224.0 | 3146.9 |
| Rb4 | 3158.4 | 3170.4 | 3200.2 | 3176.3 |
| Au1 | 6108.4 | 6225.1 | 9307.1 | 7213.5 |
| Au2 | 5437.2 | 6178.6 | 8756.1 | 6790.6 |
| Au3 | 6250.3 | 6388.6 | 9138.8 | 7259.2 |
| Au4 | 6050.9 | 6528.2 | 9455.1 | 7344.7 |

| Site | Atoms | Isotropic shielding (ppm) | Span (ppm) | Skew |
| --- | --- | --- | --- | --- |
| Mg1 | 1 | 564.5 ± 1.7 | 27.7 ± 3.2 | +0.80 |
| Mg2 | 1 | 565.0 ± 0.7 | 11.1 ± 2.1 | -0.16 |
| Mg3 | 1 | 565.2 ± 0.7 | 12.7 ± 1.4 | -0.79 |
| Mg4 | 1 | 565.3 ± 0.9 | 13.5 ± 1.7 | +0.09 |
| Br1 | 1 | 2561.6 ± 48.7 | 175.9 ± 15.5 | +0.60 |
| Br2 | 1 | 2378.7 ± 6.6 | 457.7 ± 25.8 | +0.11 |
| Br3 | 1 | 2484.9 ± 36.3 | 376.6 ± 44.1 | -0.67 |
| Br4 | 1 | 2368.6 ± 4.9 | 439.3 ± 10.5 | -0.01 |
| Br5 | 1 | 2522.6 ± 16.1 | 514.1 ± 27.0 | -0.21 |
| Br6 | 1 | 2392.5 ± 0.8 | 474.9 ± 19.6 | -0.58 |
| Br7 | 1 | 2341.1 ± 12.9 | 297.4 ± 46.6 | +0.09 |
| Br8 | 1 | 2470.5 ± 16.9 | 233.3 ± 9.3 | -0.32 |
| Br9 | 1 | 2475.4 ± 3.0 | 127.5 ± 66.9 | -0.24 |
| Br10 | 1 | 2437.9 ± 27.6 | 166.2 ± 36.4 | -0.07 |
| Br11 | 1 | 2468.6 ± 11.2 | 138.8 ± 93.9 | -0.12 |
| Br12 | 1 | 2443.9 ± 44.4 | 174.2 ± 83.0 | -0.15 |
| Br13 | 1 | 2393.1 ± 10.2 | 342.8 ± 37.5 | -0.41 |
| Br14 | 1 | 2470.2 ± 18.8 | 230.5 ± 4.4 | -0.65 |
| Br15 | 1 | 2454.3 ± 12.7 | 190.9 ± 67.3 | -0.43 |
| Br16 | 1 | 2414.0 ± 26.7 | 269.7 ± 23.1 | -0.79 |
| Rb1 | 1 | 3164.1 ± 3.5 | 64.0 ± 3.5 | +0.16 |
| Rb2 | 1 | 3164.8 ± 5.6 | 50.8 ± 6.3 | +0.91 |
| Rb3 | 1 | 3138.6 ± 8.3 | 100.7 ± 22.9 | +0.69 |
| Rb4 | 1 | 3173.6 ± 2.8 | 39.1 ± 2.7 | +0.58 |
| Au1 | 1 | 7147.3 ± 66.2 | 3314.5 ± 115.7 | +0.85 |
| Au2 | 1 | 6770.4 ± 20.2 | 3297.1 ± 21.8 | +0.54 |
| Au3 | 1 | 7185.7 ± 73.6 | 2970.6 ± 82.1 | +0.85 |
| Au4 | 1 | 7330.6 ± 14.1 | 3394.7 ± 9.5 | +0.75 |

### RbMgBr3, a competing phase

Within 0.02 Å its space group is C2/m, and its cell of 10 atoms has these vectors in Å, which fix x, y and z: a₁ = (6.4782, 0.0000, 0.0000); a₂ = (0.7573, 7.3578, 0.0000); a₃ = (0.7487, 3.6294, 6.4021). Each atom's number in VASP's tables for this cell (a supercell has its own), its site and its fractional coordinates are:

```
  1 Mg1   0.50000 0.00000 0.50000
  2 Mg2   0.00000 0.00000 0.50000
  3 Br1   0.72897 0.83793 0.82949
  4 Br1   0.27170 0.67051 0.66196
  5 Br1   0.72831 0.32949 0.33804
  6 Br1   0.27103 0.16207 0.17051
  7 Br2   0.20850 0.16498 0.66490
  8 Br2   0.79150 0.83502 0.33510
  9 Rb1   0.74411 0.33631 0.83657
 10 Rb1   0.25589 0.66369 0.16343
```

| Site | Atoms in the cell | Neighbours (within 1.2 times either atom's nearest, as they are or scaled by covalent radii, with no atom but hydrogen between; a cation among anions lists only those) |
| --- | --- | --- |
| Mg1 | 1 | 6 Br at 2.65–2.66 Å |
| Mg2 | 1 | 6 Br at 2.64–2.67 Å |
| Br1 | 4 | 2 Mg at 2.65–2.67 Å; 3 Rb at 3.64–3.72 Å; 1 Rb at 4.13 Å |
| Br2 | 2 | 2 Mg at 2.64–2.66 Å; 3 Rb at 3.51–3.72 Å |
| Rb1 | 2 | 9 Br at 3.51–3.72 Å; 2 Br at 4.13–4.14 Å |

The main mesh makes the crystal repeat after at least 29.6 Å, with 80 k-points. On it r²SCAN-L's least direct gap is 4.94 eV. VASP's susceptibility, in 10⁻⁶ cm³ per mole of cells, and its tensors, in ppm, are:

```
Approximate magnetic susceptibility, vGv (10^-6 cm^3/mole)
     1       -187.942611         -0.510636         -0.265198
     2         -0.605184       -189.626385          0.121303
     3         -0.168891          0.009856       -189.889025

CSA tensor (J. Mason, Solid State Nucl. Magn. Reson. 2, 285 (1993))
  for chemical shielding  (including the isotropic core contribution)
  BDIR labels direction of applied magnetic field (i.e. B0)
  For BDIR==1, B0 along x-axis, etc.
  Induced field listed along cartesian directions for each BDIR
 ------------------------------------------------------------------------------------------
                 EXCLUDING G=0 CONTRIBUTION              INCLUDING G=0 CONTRIBUTION
 ------------------------------------------------------------------------------------------
  ion  BDIR            X           Y           Z                X           Y           Z
          (   iso_shield        span        skew ) (   iso_shield        span        skew )
 ------------------------------------------------------------------------------------------
    1     1     558.6592      0.4439      0.2446         569.8794      0.4716      0.2578
          2       0.1992    554.4209     -0.4217           0.2297    565.6979     -0.4260
          3       0.0966     -0.4214    554.8599           0.1030     -0.4173    566.1587
          (     555.9800      4.5526      0.5696 ) (     567.2453      4.5012      0.5577 )
    2     1     559.1179      1.3989      0.8233         570.3381      1.4266      0.8365
          2       1.5584    555.3962      1.1035           1.5890    566.6732      1.0992
          3       0.9227      1.1043    554.1305           0.9290      1.1084    565.4293
          (     556.2149      6.3932      0.4435 ) (     567.4802      6.3532      0.4539 )
    3     1    2444.6291      7.3087      2.1795        2455.8494      7.3363      2.1927
          2      10.6740   2359.5968     -4.3418          10.7046   2370.8738     -4.3460
          3       2.0917     -5.1784   2571.9028           2.0981     -5.1744   2583.2015
          (    2458.7096    213.4976      0.1849 ) (    2469.9749    213.5263      0.1855 )
    4     1    2444.6916      5.5554      5.1900        2455.9118      5.5831      5.2032
          2       7.1111   2515.6861    -93.9401           7.1417   2526.9630    -93.9444
          3       8.1273    -93.1237   2415.0460           8.1336    -93.1196   2426.3447
          (    2458.4745    213.3796      0.1812 ) (    2469.7399    213.3757      0.1817 )
    5     1    2444.6916      5.5554      5.1900        2455.9118      5.5831      5.2032
          2       7.1111   2515.6861    -93.9401           7.1417   2526.9630    -93.9444
          3       8.1273    -93.1237   2415.0460           8.1336    -93.1196   2426.3447
          (    2458.4745    213.3796      0.1812 ) (    2469.7399    213.3757      0.1817 )
    6     1    2444.6291      7.3087      2.1795        2455.8494      7.3363      2.1927
          2      10.6740   2359.5968     -4.3418          10.7046   2370.8738     -4.3460
          3       2.0917     -5.1784   2571.9028           2.0981     -5.1744   2583.2015
          (    2458.7096    213.4976      0.1849 ) (    2469.9749    213.5263      0.1855 )
    7     1    2453.7116      5.7515      3.3145        2464.9318      5.7792      3.3277
          2       5.7164   2507.1719     91.0862           5.7469   2518.4488     91.0820
          3       3.2289     91.0484   2404.0928           3.2353     91.0524   2415.3915
          (    2454.9921    209.6879      0.0241 ) (    2466.2574    209.6805      0.0248 )
    8     1    2453.7116      5.7515      3.3145        2464.9318      5.7792      3.3277
          2       5.7164   2507.1719     91.0862           5.7469   2518.4488     91.0820
          3       3.2289     91.0484   2404.0928           3.2353     91.0524   2415.3915
          (    2454.9921    209.6879      0.0241 ) (    2466.2574    209.6805      0.0248 )
    9     1    3233.0961    -19.7043    -11.2081        3244.3163    -19.6766    -11.1949
          2     -20.6622   3235.9732      5.3293         -20.6316   3247.2502      5.3251
          3     -11.7540      5.3274   3229.6427         -11.7476      5.3315   3240.9414
          (    3232.9040     46.8148      0.4033 ) (    3244.1693     46.7629      0.4020 )
   10     1    3233.0961    -19.7043    -11.2081        3244.3163    -19.6766    -11.1949
          2     -20.6622   3235.9732      5.3293         -20.6316   3247.2502      5.3251
          3     -11.7540      5.3274   3229.6427         -11.7476      5.3315   3240.9414
          (    3232.9040     46.8148      0.4033 ) (    3244.1693     46.7629      0.4020 )
```

The susceptibility's mean is -189.2. For a cell of 305.2 Å³ that is -1.029×10⁻⁶ by volume, so the sample's own field adds −(8π/3) × (-1.029) = 8.62 ppm. Atom 1's tensor without that term has the diagonal 558.66, 554.42, 554.86, whose mean is 555.98. With the term, and averaged over like atoms, Mg1 has 564.60 ppm. Like atoms differ by at most 0.24 ppm before they are averaged.

| Site | σ₁₁ | σ₂₂ | σ₃₃ | Isotropic |
| --- | --- | --- | --- | --- |
| Mg1 | 562.8 | 563.8 | 567.3 | 564.6 |
| Mg2 | 562.1 | 563.9 | 568.5 | 564.8 |
| Br1 | 2367.0 | 2454.1 | 2580.5 | 2467.2 |
| Br2 | 2359.6 | 2461.9 | 2569.3 | 2463.6 |
| Rb1 | 3221.3 | 3235.3 | 3268.0 | 3241.5 |

The coarser mesh makes the crystal repeat after at least 19.4 Å, with 27 k-points. On it r²SCAN-L's least direct gap is 5.25 eV. VASP's susceptibility, in 10⁻⁶ cm³ per mole of cells, and its tensors, in ppm, are:

```
Approximate magnetic susceptibility, vGv (10^-6 cm^3/mole)
     1       -189.945199         -1.188324         -0.624252
     2         -1.527410       -189.157713          0.251928
     3         -0.651414         -0.056383       -188.986915

CSA tensor (J. Mason, Solid State Nucl. Magn. Reson. 2, 285 (1993))
  for chemical shielding  (including the isotropic core contribution)
  BDIR labels direction of applied magnetic field (i.e. B0)
  For BDIR==1, B0 along x-axis, etc.
  Induced field listed along cartesian directions for each BDIR
 ------------------------------------------------------------------------------------------
                 EXCLUDING G=0 CONTRIBUTION              INCLUDING G=0 CONTRIBUTION
 ------------------------------------------------------------------------------------------
  ion  BDIR            X           Y           Z                X           Y           Z
          (   iso_shield        span        skew ) (   iso_shield        span        skew )
 ------------------------------------------------------------------------------------------
    1     1     558.7144      0.6189      0.3443         570.0230      0.6768      0.3689
          2       0.3779    554.3393     -0.6261           0.4587    565.5853     -0.6401
          3       0.1981     -0.6254    555.0205           0.2171     -0.6236    566.2484
          (     556.0247      4.8807      0.3888 ) (     567.2856      4.9860      0.3945 )
    2     1     559.1982      1.2567      0.7405         570.5068      1.3146      0.7650
          2       1.3700    555.3092      0.9213           1.4508    566.5552      0.9074
          3       0.8154      0.9161    554.2659           0.8344      0.9179    565.4938
          (     556.2578      6.0578      0.4974 ) (     567.5186      6.1671      0.5193 )
    3     1    2445.2941      7.0036      2.0719        2456.6027      7.0615      2.0964
          2      10.1506   2367.3937     -6.7157          10.2313   2378.6397     -6.7296
          3       1.8194     -7.1718   2577.8157           1.8383     -7.1700   2589.0436
          (    2463.5011    211.8442      0.2448 ) (    2474.7620    211.8418      0.2439 )
    4     1    2445.3555      5.3341      4.9623        2456.6641      5.3920      4.9869
          2       6.6225   2520.1926    -94.0805           6.7033   2531.4386    -94.0944
          3       7.8194    -93.6479   2424.2256           7.8384    -93.6461   2435.4535
          (    2463.2579    211.7835      0.2408 ) (    2474.5187    211.8147      0.2400 )
    5     1    2445.3555      5.3341      4.9623        2456.6641      5.3920      4.9869
          2       6.6225   2520.1926    -94.0805           6.7033   2531.4386    -94.0944
          3       7.8194    -93.6479   2424.2256           7.8384    -93.6461   2435.4535
          (    2463.2579    211.7835      0.2408 ) (    2474.5187    211.8147      0.2400 )
    6     1    2445.2941      7.0036      2.0719        2456.6027      7.0615      2.0964
          2      10.1506   2367.3937     -6.7157          10.2313   2378.6397     -6.7296
          3       1.8194     -7.1718   2577.8157           1.8383     -7.1700   2589.0436
          (    2463.5011    211.8442      0.2448 ) (    2474.7620    211.8418      0.2439 )
    7     1    2454.9414      5.7920      3.3140        2466.2500      5.8499      3.3385
          2       5.3013   2513.3521     88.0135           5.3820   2524.5981     87.9995
          3       2.9809     88.0058   2413.7344           2.9999     88.0076   2424.9622
          (    2460.6760    202.6230      0.0904 ) (    2471.9368    202.6298      0.0898 )
    8     1    2454.9414      5.7920      3.3140        2466.2500      5.8499      3.3385
          2       5.3013   2513.3521     88.0135           5.3820   2524.5981     87.9995
          3       2.9809     88.0058   2413.7344           2.9999     88.0076   2424.9622
          (    2460.6760    202.6230      0.0904 ) (    2471.9368    202.6298      0.0898 )
    9     1    3233.2974    -19.9121    -11.3337        3244.6061    -19.8542    -11.3092
          2     -20.7404   3237.6740      4.9105         -20.6596   3248.9201      4.8965
          3     -11.8049      4.9120   3231.8521         -11.7859      4.9138   3243.0799
          (    3234.2745     47.3233      0.3310 ) (    3245.5354     47.1721      0.3335 )
   10     1    3233.2974    -19.9121    -11.3337        3244.6061    -19.8542    -11.3092
          2     -20.7404   3237.6740      4.9105         -20.6596   3248.9201      4.8965
          3     -11.8049      4.9120   3231.8521         -11.7859      4.9138   3243.0799
          (    3234.2745     47.3233      0.3310 ) (    3245.5354     47.1721      0.3335 )
```

The susceptibility's mean is -189.4. For a cell of 305.2 Å³ that is -1.030×10⁻⁶ by volume, so the sample's own field adds −(8π/3) × (-1.030) = 8.63 ppm. Atom 1's tensor without that term has the diagonal 558.71, 554.34, 555.02, whose mean is 556.02. With the term, and averaged over like atoms, Mg1 has 564.66 ppm. Like atoms differ by at most 0.24 ppm before they are averaged.

| Site | σ₁₁ | σ₂₂ | σ₃₃ | Isotropic |
| --- | --- | --- | --- | --- |
| Mg1 | 562.5 | 564.0 | 567.5 | 564.7 |
| Mg2 | 562.4 | 563.8 | 568.5 | 564.9 |
| Br1 | 2374.6 | 2454.9 | 2586.5 | 2472.0 |
| Br2 | 2371.0 | 2463.2 | 2573.7 | 2469.3 |
| Rb1 | 3221.9 | 3237.7 | 3269.1 | 3242.9 |

| Site | Atoms | Isotropic shielding (ppm) | Span (ppm) | Skew |
| --- | --- | --- | --- | --- |
| Mg1 | 1 | 564.6 ± 0.1 | 4.5 ± 0.5 | +0.56 |
| Mg2 | 1 | 564.8 ± 0.1 | 6.3 ± 0.2 | +0.45 |
| Br1 | 4 | 2467.2 ± 4.8 | 213.5 ± 1.6 | +0.18 |
| Br2 | 2 | 2463.6 ± 5.7 | 209.7 ± 7.1 | +0.02 |
| Rb1 | 2 | 3241.5 ± 1.4 | 46.8 ± 0.4 | +0.40 |

### RbAuBr4, a competing phase

Within 0.02 Å its space group is P21/c, and its cell of 12 atoms has these vectors in Å, which fix x, y and z: a₁ = (0.0000, -6.0755, 0.0000); a₂ = (-7.4492, 0.0000, 0.0000); a₃ = (-1.8720, 0.0000, -8.6714). Each atom's number in VASP's tables for this cell (a supercell has its own), its site and its fractional coordinates are:

```
  1 Br1   0.98995 0.23378 0.37989
  2 Br1   0.48995 0.26622 0.12011
  3 Br1   0.01005 0.76622 0.62011
  4 Br1   0.51005 0.73378 0.87989
  5 Br2   0.30404 0.63010 0.32787
  6 Br2   0.80404 0.86990 0.17213
  7 Br2   0.69596 0.36990 0.67213
  8 Br2   0.19596 0.13010 0.82787
  9 Rb1   0.50000 0.00000 0.50000
 10 Rb1   0.00000 0.50000 0.00000
 11 Au1   0.00000 0.50000 0.50000
 12 Au1   0.50000 0.00000 0.00000
```

| Site | Atoms in the cell | Neighbours (within 1.2 times either atom's nearest, as they are or scaled by covalent radii, with no atom but hydrogen between; a cation among anions lists only those) |
| --- | --- | --- |
| Br1 | 4 | 1 Au at 2.44 Å; 3 Rb at 3.50–3.60 Å |
| Br2 | 4 | 1 Au at 2.46 Å; 2 Rb at 3.62–3.74 Å |
| Rb1 | 2 | 10 Br at 3.50–3.74 Å |
| Au1 | 2 | 4 Br at 2.44–2.46 Å |

The main mesh makes the crystal repeat after at least 35.5 Å, with 120 k-points. On it r²SCAN-L's least direct gap is 1.60 eV. VASP's susceptibility, in 10⁻⁶ cm³ per mole of cells, and its tensors, in ppm, are:

```
Approximate magnetic susceptibility, vGv (10^-6 cm^3/mole)
     1       -245.076144          0.000000          3.161492
     2          0.000000       -250.647221          0.000000
     3          3.214459          0.000000       -250.280467

CSA tensor (J. Mason, Solid State Nucl. Magn. Reson. 2, 285 (1993))
  for chemical shielding  (including the isotropic core contribution)
  BDIR labels direction of applied magnetic field (i.e. B0)
  For BDIR==1, B0 along x-axis, etc.
  Induced field listed along cartesian directions for each BDIR
 ------------------------------------------------------------------------------------------
                 EXCLUDING G=0 CONTRIBUTION              INCLUDING G=0 CONTRIBUTION
 ------------------------------------------------------------------------------------------
  ion  BDIR            X           Y           Z                X           Y           Z
          (   iso_shield        span        skew ) (   iso_shield        span        skew )
 ------------------------------------------------------------------------------------------
    1     1    2425.3565   -192.9429    371.3357        2437.2104   -192.9429    371.2898
          2    -164.2206   1531.7826    514.5800        -164.2206   1543.6563    514.5800
          3     328.3812    493.2917   1839.1132         328.3449    493.2917   1850.9782
          (    1932.0841   1526.3708     -0.4053 ) (    1943.9483   1526.3119     -0.4054 )
    2     1    2425.3565    192.9429    371.3357        2437.2104    192.9429    371.2898
          2     164.2206   1531.7826   -514.5800         164.2206   1543.6563   -514.5800
          3     328.3812   -493.2917   1839.1132         328.3449   -493.2917   1850.9782
          (    1932.0841   1526.3708     -0.4053 ) (    1943.9483   1526.3119     -0.4054 )
    3     1    2425.3565   -192.9429    371.3357        2437.2104   -192.9429    371.2898
          2    -164.2206   1531.7826    514.5800        -164.2206   1543.6563    514.5800
          3     328.3812    493.2917   1839.1132         328.3449    493.2917   1850.9782
          (    1932.0841   1526.3708     -0.4053 ) (    1943.9483   1526.3119     -0.4054 )
    4     1    2425.3565    192.9429    371.3357        2437.2104    192.9429    371.2898
          2     164.2206   1531.7826   -514.5800         164.2206   1543.6563   -514.5800
          3     328.3812   -493.2917   1839.1132         328.3449   -493.2917   1850.9782
          (    1932.0841   1526.3708     -0.4053 ) (    1943.9483   1526.3119     -0.4054 )
    5     1    1118.2164     35.9588   -558.9892        1130.0702     35.9588   -559.0350
          2      24.4295   2339.5013   -188.3354          24.4295   2351.3750   -188.3354
          3    -548.5898   -199.8185   1958.9914        -548.6261   -199.8185   1970.8563
          (    1805.5697   1641.6764     -0.5255 ) (    1817.4339   1641.7340     -0.5255 )
    6     1    1118.2164    -35.9588   -558.9892        1130.0702    -35.9588   -559.0350
          2     -24.4295   2339.5013    188.3354         -24.4295   2351.3750    188.3354
          3    -548.5898    199.8185   1958.9914        -548.6261    199.8185   1970.8563
          (    1805.5697   1641.6764     -0.5255 ) (    1817.4339   1641.7340     -0.5255 )
    7     1    1118.2164     35.9588   -558.9892        1130.0702     35.9588   -559.0350
          2      24.4295   2339.5013   -188.3354          24.4295   2351.3750   -188.3354
          3    -548.5898   -199.8185   1958.9914        -548.6261   -199.8185   1970.8563
          (    1805.5697   1641.6764     -0.5255 ) (    1817.4339   1641.7340     -0.5255 )
    8     1    1118.2164    -35.9588   -558.9892        1130.0702    -35.9588   -559.0350
          2     -24.4295   2339.5013    188.3354         -24.4295   2351.3750    188.3354
          3    -548.5898    199.8185   1958.9914        -548.6261    199.8185   1970.8563
          (    1805.5697   1641.6764     -0.5255 ) (    1817.4339   1641.7340     -0.5255 )
    9     1    3166.9961     22.6985     -7.2085        3178.8499     22.6985     -7.2544
          2      30.3615   3182.0832     -5.8553          30.3615   3193.9570     -5.8553
          3      -3.1910      6.4339   3170.6818          -3.2273      6.4339   3182.5467
          (    3173.2537     56.2000      0.1106 ) (    3185.1179     56.2213      0.1102 )
   10     1    3166.9961    -22.6985     -7.2085        3178.8499    -22.6985     -7.2544
          2     -30.3615   3182.0832      5.8553         -30.3615   3193.9570      5.8553
          3      -3.1910     -6.4339   3170.6818          -3.2273     -6.4339   3182.5467
          (    3173.2537     56.2000      0.1106 ) (    3185.1179     56.2213      0.1102 )
   11     1    6715.5719    752.1215    764.2303        6727.4258    752.1215    764.1845
          2     746.7919   5519.6465  -1575.5153         746.7919   5531.5202  -1575.5153
          3     773.2262  -1585.1306   5473.8228         773.1899  -1585.1306   5485.6878
          (    5903.0137   3532.3340     -0.9936 ) (    5914.8779   3532.2704     -0.9936 )
   12     1    6715.5719   -752.1215    764.2303        6727.4258   -752.1215    764.1845
          2    -746.7919   5519.6465   1575.5153        -746.7919   5531.5202   1575.5153
          3     773.2262   1585.1306   5473.8228         773.1899   1585.1306   5485.6878
          (    5903.0137   3532.3340     -0.9936 ) (    5914.8779   3532.2704     -0.9936 )
```

The susceptibility's mean is -248.7. For a cell of 392.5 Å³ that is -1.052×10⁻⁶ by volume, so the sample's own field adds −(8π/3) × (-1.052) = 8.81 ppm. Atom 1's tensor without that term has the diagonal 2425.36, 1531.78, 1839.11, whose mean is 1932.08. With the term, and averaged over like atoms, Br1 has 1940.90 ppm. Like atoms differ by at most 0.00 ppm before they are averaged.

| Site | σ₁₁ | σ₂₂ | σ₃₃ | Isotropic |
| --- | --- | --- | --- | --- |
| Br1 | 1074.7 | 2147.2 | 2600.8 | 1940.9 |
| Br2 | 849.6 | 2102.1 | 2491.5 | 1814.4 |
| Rb1 | 3154.9 | 3180.1 | 3211.2 | 3182.1 |
| Au1 | 3560.8 | 7081.7 | 7092.9 | 5911.8 |

The coarser mesh makes the crystal repeat after at least 24.3 Å, with 48 k-points. On it r²SCAN-L's least direct gap is 1.61 eV. VASP's susceptibility, in 10⁻⁶ cm³ per mole of cells, and its tensors, in ppm, are:

```
Approximate magnetic susceptibility, vGv (10^-6 cm^3/mole)
     1       -244.942669          0.000000          3.278146
     2          0.000000       -250.113992          0.000000
     3          3.423604          0.000000       -249.475492

CSA tensor (J. Mason, Solid State Nucl. Magn. Reson. 2, 285 (1993))
  for chemical shielding  (including the isotropic core contribution)
  BDIR labels direction of applied magnetic field (i.e. B0)
  For BDIR==1, B0 along x-axis, etc.
  Induced field listed along cartesian directions for each BDIR
 ------------------------------------------------------------------------------------------
                 EXCLUDING G=0 CONTRIBUTION              INCLUDING G=0 CONTRIBUTION
 ------------------------------------------------------------------------------------------
  ion  BDIR            X           Y           Z                X           Y           Z
          (   iso_shield        span        skew ) (   iso_shield        span        skew )
 ------------------------------------------------------------------------------------------
    1     1    2425.1920   -192.2149    371.4629        2437.0323   -192.2149    371.3925
          2    -164.1034   1531.6496    514.6445        -164.1034   1543.4995    514.6445
          3     328.5962    493.2859   1838.9506         328.5548    493.2859   1850.7803
          (    1931.9307   1526.4620     -0.4047 ) (    1943.7707   1526.3958     -0.4048 )
    2     1    2425.1920    192.2149    371.4629        2437.0323    192.2149    371.3925
          2     164.1034   1531.6496   -514.6445         164.1034   1543.4995   -514.6445
          3     328.5962   -493.2859   1838.9506         328.5548   -493.2859   1850.7803
          (    1931.9307   1526.4620     -0.4047 ) (    1943.7707   1526.3958     -0.4048 )
    3     1    2425.1920   -192.2149    371.4629        2437.0323   -192.2149    371.3925
          2    -164.1034   1531.6496    514.6445        -164.1034   1543.4995    514.6445
          3     328.5962    493.2859   1838.9506         328.5548    493.2859   1850.7803
          (    1931.9307   1526.4620     -0.4047 ) (    1943.7707   1526.3958     -0.4048 )
    4     1    2425.1920    192.2149    371.4629        2437.0323    192.2149    371.3925
          2     164.1034   1531.6496   -514.6445         164.1034   1543.4995   -514.6445
          3     328.5962   -493.2859   1838.9506         328.5548   -493.2859   1850.7803
          (    1931.9307   1526.4620     -0.4047 ) (    1943.7707   1526.3958     -0.4048 )
    5     1    1125.7241     36.5891   -556.1872        1137.5644     36.5891   -556.2576
          2      24.7524   2339.0811   -188.3935          24.7524   2350.9309   -188.3935
          3    -544.8603   -199.4893   1960.7124        -544.9017   -199.4893   1972.5421
          (    1808.5059   1632.5797     -0.5229 ) (    1820.3458   1632.6444     -0.5230 )
    6     1    1125.7241    -36.5891   -556.1872        1137.5644    -36.5891   -556.2576
          2     -24.7524   2339.0811    188.3935         -24.7524   2350.9309    188.3935
          3    -544.8603    199.4893   1960.7124        -544.9017    199.4893   1972.5421
          (    1808.5059   1632.5797     -0.5229 ) (    1820.3458   1632.6444     -0.5230 )
    7     1    1125.7241     36.5891   -556.1872        1137.5644     36.5891   -556.2576
          2      24.7524   2339.0811   -188.3935          24.7524   2350.9309   -188.3935
          3    -544.8603   -199.4893   1960.7124        -544.9017   -199.4893   1972.5421
          (    1808.5059   1632.5797     -0.5229 ) (    1820.3458   1632.6444     -0.5230 )
    8     1    1125.7241    -36.5891   -556.1872        1137.5644    -36.5891   -556.2576
          2     -24.7524   2339.0811    188.3935         -24.7524   2350.9309    188.3935
          3    -544.8603    199.4893   1960.7124        -544.9017    199.4893   1972.5421
          (    1808.5059   1632.5797     -0.5229 ) (    1820.3458   1632.6444     -0.5230 )
    9     1    3166.7262     22.7142     -7.2366        3178.5665     22.7142     -7.3069
          2      30.3929   3181.7790     -5.8602          30.3929   3193.6288     -5.8602
          3      -3.1471      6.3938   3170.4089          -3.1885      6.3938   3182.2386
          (    3172.9713     56.2303      0.1107 ) (    3184.8113     56.2550      0.1106 )
   10     1    3166.7262    -22.7142     -7.2366        3178.5665    -22.7142     -7.3069
          2     -30.3929   3181.7790      5.8602         -30.3929   3193.6288      5.8602
          3      -3.1471     -6.3938   3170.4089          -3.1885     -6.3938   3182.2386
          (    3172.9713     56.2303      0.1107 ) (    3184.8113     56.2550      0.1106 )
   11     1    6715.1329    752.4090    763.4444        6726.9732    752.4090    763.3741
          2     746.4823   5519.9133  -1575.1081         746.4823   5531.7632  -1575.1081
          3     772.5833  -1585.3211   5473.5990         772.5419  -1585.3211   5485.4288
          (    5902.8818   3530.9624     -0.9942 ) (    5914.7217   3530.8845     -0.9943 )
   12     1    6715.1329   -752.4090    763.4444        6726.9732   -752.4090    763.3741
          2    -746.4823   5519.9133   1575.1081        -746.4823   5531.7632   1575.1081
          3     772.5833   1585.3211   5473.5990         772.5419   1585.3211   5485.4288
          (    5902.8818   3530.9624     -0.9942 ) (    5914.7217   3530.8845     -0.9943 )
```

The susceptibility's mean is -248.2. For a cell of 392.5 Å³ that is -1.050×10⁻⁶ by volume, so the sample's own field adds −(8π/3) × (-1.050) = 8.80 ppm. Atom 1's tensor without that term has the diagonal 2425.19, 1531.65, 1838.95, whose mean is 1931.93. With the term, and averaged over like atoms, Br1 has 1940.73 ppm. Like atoms differ by at most 0.00 ppm before they are averaged.

| Site | σ₁₁ | σ₂₂ | σ₃₃ | Isotropic |
| --- | --- | --- | --- | --- |
| Br1 | 1074.6 | 2146.8 | 2600.8 | 1940.7 |
| Br2 | 858.6 | 2102.0 | 2491.4 | 1817.3 |
| Rb1 | 3154.6 | 3179.8 | 3210.9 | 3181.8 |
| Au1 | 3561.2 | 7081.9 | 7091.9 | 5911.7 |

| Site | Atoms | Isotropic shielding (ppm) | Span (ppm) | Skew |
| --- | --- | --- | --- | --- |
| Br1 | 4 | 1940.9 ± 0.2 | 1526.1 ± 0.1 | -0.41 |
| Br2 | 4 | 1814.4 ± 2.9 | 1641.9 ± 9.1 | -0.53 |
| Rb1 | 2 | 3182.1 ± 0.3 | 56.3 ± <0.1 | +0.11 |
| Au1 | 2 | 5911.8 ± 0.1 | 3532.1 ± 1.4 | -0.99 |

### MgBr2, a competing phase

Within 0.02 Å its space group is R-3m, and its cell of 3 atoms has these vectors in Å, which fix x, y and z: a₁ = (-1.9116, 3.3110, 0.0000); a₂ = (1.9116, 3.3110, 0.0000); a₃ = (-1.9116, -1.1037, -6.2911). Each atom's number in VASP's tables for this cell (a supercell has its own), its site and its fractional coordinates are:

```
  1 Mg1   0.00000 0.00000 0.00000
  2 Br1   0.74601 0.50798 0.76197
  3 Br1   0.25399 0.49202 0.23804
```

| Site | Atoms in the cell | Neighbours (within 1.2 times either atom's nearest, as they are or scaled by covalent radii, with no atom but hydrogen between; a cation among anions lists only those) |
| --- | --- | --- |
| Mg1 | 1 | 6 Br at 2.67 Å |
| Br1 | 2 | 3 Mg at 2.67 Å |

The main mesh makes the crystal repeat after at least 30.6 Å, with 384 k-points. On it r²SCAN-L's least direct gap is 5.29 eV. VASP's susceptibility, in 10⁻⁶ cm³ per mole of cells, and its tensors, in ppm, are:

```
Approximate magnetic susceptibility, vGv (10^-6 cm^3/mole)
     1        -48.879562          0.000000         -0.000000
     2          0.000000        -48.891262         -0.009915
     3         -0.000000         -0.098838        -48.664466

CSA tensor (J. Mason, Solid State Nucl. Magn. Reson. 2, 285 (1993))
  for chemical shielding  (including the isotropic core contribution)
  BDIR labels direction of applied magnetic field (i.e. B0)
  For BDIR==1, B0 along x-axis, etc.
  Induced field listed along cartesian directions for each BDIR
 ------------------------------------------------------------------------------------------
                 EXCLUDING G=0 CONTRIBUTION              INCLUDING G=0 CONTRIBUTION
 ------------------------------------------------------------------------------------------
  ion  BDIR            X           Y           Z                X           Y           Z
          (   iso_shield        span        skew ) (   iso_shield        span        skew )
 ------------------------------------------------------------------------------------------
    1     1     559.9826      0.0000      0.0000         571.0445      0.0000      0.0000
          2       0.0000    560.0112      0.0104           0.0000    571.0779      0.0299
          3       0.0000      0.0166    555.4405           0.0000      0.0350    566.4496
          (     558.4781      4.5708     -0.9875 ) (     569.5240      4.6287     -0.9855 )
    2     1    2423.4362     -0.0000     -0.0000        2434.4981     -0.0000     -0.0000
          2      -0.0000   2423.0283     -0.0598          -0.0000   2434.0950     -0.0403
          3      -0.0000     -0.1451   2398.0937          -0.0000     -0.1267   2409.1028
          (    2414.8527     25.3429     -0.9678 ) (    2425.8986     25.3956     -0.9683 )
    3     1    2423.4362     -0.0000     -0.0000        2434.4981     -0.0000     -0.0000
          2      -0.0000   2423.0283     -0.0598          -0.0000   2434.0950     -0.0403
          3      -0.0000     -0.1451   2398.0937          -0.0000     -0.1267   2409.1028
          (    2414.8527     25.3429     -0.9678 ) (    2425.8986     25.3956     -0.9683 )
```

The susceptibility's mean is -48.8. For a cell of 79.6 Å³ that is -1.018×10⁻⁶ by volume, so the sample's own field adds −(8π/3) × (-1.018) = 8.53 ppm. Atom 1's tensor without that term has the diagonal 559.98, 560.01, 555.44, whose mean is 558.48. With the term, and averaged over like atoms, Mg1 has 567.00 ppm. Like atoms differ by at most 0.00 ppm before they are averaged.

| Site | σ₁₁ | σ₂₂ | σ₃₃ | Isotropic |
| --- | --- | --- | --- | --- |
| Mg1 | 563.9 | 568.5 | 568.5 | 567.0 |
| Br1 | 2406.6 | 2431.8 | 2431.8 | 2423.4 |

The coarser mesh makes the crystal repeat after at least 18.9 Å, with 108 k-points. On it r²SCAN-L's least direct gap is 5.70 eV. VASP's susceptibility, in 10⁻⁶ cm³ per mole of cells, and its tensors, in ppm, are:

```
Approximate magnetic susceptibility, vGv (10^-6 cm^3/mole)
     1        -48.644828         -0.000000         -0.000000
     2         -0.000000        -48.836662         -0.185711
     3         -0.000000         -0.271930        -45.807912

CSA tensor (J. Mason, Solid State Nucl. Magn. Reson. 2, 285 (1993))
  for chemical shielding  (including the isotropic core contribution)
  BDIR labels direction of applied magnetic field (i.e. B0)
  For BDIR==1, B0 along x-axis, etc.
  Induced field listed along cartesian directions for each BDIR
 ------------------------------------------------------------------------------------------
                 EXCLUDING G=0 CONTRIBUTION              INCLUDING G=0 CONTRIBUTION
 ------------------------------------------------------------------------------------------
  ion  BDIR            X           Y           Z                X           Y           Z
          (   iso_shield        span        skew ) (   iso_shield        span        skew )
 ------------------------------------------------------------------------------------------
    1     1     560.3479      0.0000      0.0000         571.3531      0.0000      0.0000
          2       0.0000    560.0401      0.1425           0.0000    571.0853      0.1988
          3       0.0000      0.2081    555.5541           0.0000      0.2641    565.9849
          (     558.6474      4.8006     -0.8746 ) (     569.4744      5.3787     -0.9043 )
    2     1    2431.5781      0.0000     -0.0000        2442.5833      0.0000     -0.0000
          2       0.0000   2427.4230     -0.6511           0.0000   2438.4682     -0.5948
          3      -0.0000     -1.0190   2400.0812          -0.0000     -0.9630   2410.5120
          (    2419.6941     31.5224     -0.7380 ) (    2430.5212     32.0930     -0.7449 )
    3     1    2431.5781      0.0000     -0.0000        2442.5833      0.0000     -0.0000
          2       0.0000   2427.4230     -0.6511           0.0000   2438.4682     -0.5948
          3      -0.0000     -1.0190   2400.0812          -0.0000     -0.9630   2410.5120
          (    2419.6941     31.5224     -0.7380 ) (    2430.5212     32.0930     -0.7449 )
```

The susceptibility's mean is -47.8. For a cell of 79.6 Å³ that is -0.996×10⁻⁶ by volume, so the sample's own field adds −(8π/3) × (-0.996) = 8.34 ppm. Atom 1's tensor without that term has the diagonal 560.35, 560.04, 555.55, whose mean is 558.65. With the term, and averaged over like atoms, Mg1 has 566.99 ppm. Like atoms differ by at most 0.00 ppm before they are averaged.

| Site | σ₁₁ | σ₂₂ | σ₃₃ | Isotropic |
| --- | --- | --- | --- | --- |
| Mg1 | 563.6 | 568.7 | 568.7 | 567.0 |
| Br1 | 2408.1 | 2438.0 | 2438.0 | 2428.0 |

| Site | Atoms | Isotropic shielding (ppm) | Span (ppm) | Skew |
| --- | --- | --- | --- | --- |
| Mg1 | 1 | 567.0 ± <0.1 | 4.6 ± 0.6 | -1.00 |
| Br1 | 2 | 2423.4 ± 4.7 | 25.2 ± 4.8 | -1.00 |

### Au, a competing phase

It has no shieldings, since it has next to no gap in r²SCAN.

### Shifts

Mg's mean shielding in RbMgBr3 is 564.7 ppm, so Mg1 has a shift of 564.7 − (564.5) = +0.2 ppm. The others follow in the same way.

| Element | Reference | Its mean shielding (ppm) |
| --- | --- | --- |
| Mg | RbMgBr3 | 564.7 |
| Br | RbMgBr3 | 2466.0 |
| Rb | RbMgBr3 | 3241.5 |
| Au | RbAuBr4 | 5911.8 |

| Phase | Site | Reference | Shift (ppm) |
| --- | --- | --- | --- |
| S3 | Mg1 | RbMgBr3 | +0.2 ± 1.6 |
| S3 | Mg2 | RbMgBr3 | -0.3 ± 0.7 |
| S3 | Mg3 | RbMgBr3 | -0.4 ± 0.6 |
| S3 | Mg4 | RbMgBr3 | -0.6 ± 0.9 |
| RbMgBr3 | Mg1 | RbMgBr3 | +0.1 ± <0.1 |
| RbMgBr3 | Mg2 | RbMgBr3 | -0.1 ± <0.1 |
| MgBr2 | Mg1 | RbMgBr3 | -2.3 ± 0.1 |
| S3 | Br1 | RbMgBr3 | -95.6 ± 43.6 |
| S3 | Br2 | RbMgBr3 | +87.3 ± 11.7 |
| S3 | Br3 | RbMgBr3 | -18.8 ± 31.2 |
| S3 | Br4 | RbMgBr3 | +97.4 ± 0.2 |
| S3 | Br5 | RbMgBr3 | -56.6 ± 11.0 |
| S3 | Br6 | RbMgBr3 | +73.5 ± 5.9 |
| S3 | Br7 | RbMgBr3 | +124.9 ± 18.0 |
| S3 | Br8 | RbMgBr3 | -4.5 ± 11.8 |
| S3 | Br9 | RbMgBr3 | -9.4 ± 8.1 |
| S3 | Br10 | RbMgBr3 | +28.1 ± 22.6 |
| S3 | Br11 | RbMgBr3 | -2.6 ± 16.3 |
| S3 | Br12 | RbMgBr3 | +22.1 ± 39.3 |
| S3 | Br13 | RbMgBr3 | +72.9 ± 5.1 |
| S3 | Br14 | RbMgBr3 | -4.2 ± 13.7 |
| S3 | Br15 | RbMgBr3 | +11.8 ± 7.6 |
| S3 | Br16 | RbMgBr3 | +52.0 ± 21.6 |
| RbMgBr3 | Br1 | RbMgBr3 | -1.2 ± 0.3 |
| RbMgBr3 | Br2 | RbMgBr3 | +2.4 ± 0.6 |
| RbAuBr4 | Br1 | RbMgBr3 | +525.1 ± 5.3 |
| RbAuBr4 | Br2 | RbMgBr3 | +651.6 ± 2.2 |
| MgBr2 | Br1 | RbMgBr3 | +42.6 ± 0.4 |
| S3 | Rb1 | RbMgBr3 | +77.4 ± 2.2 |
| S3 | Rb2 | RbMgBr3 | +76.7 ± 4.2 |
| S3 | Rb3 | RbMgBr3 | +102.9 ± 6.9 |
| S3 | Rb4 | RbMgBr3 | +67.9 ± 1.4 |
| RbAuBr4 | Rb1 | RbMgBr3 | +59.5 ± 1.7 |
| S3 | Au1 | RbAuBr4 | -1235.5 ± 66.3 |
| S3 | Au2 | RbAuBr4 | -858.6 ± 20.4 |
| S3 | Au3 | RbAuBr4 | -1273.9 ± 73.7 |
| S3 | Au4 | RbAuBr4 | -1418.8 ± 14.3 |

### Pictures

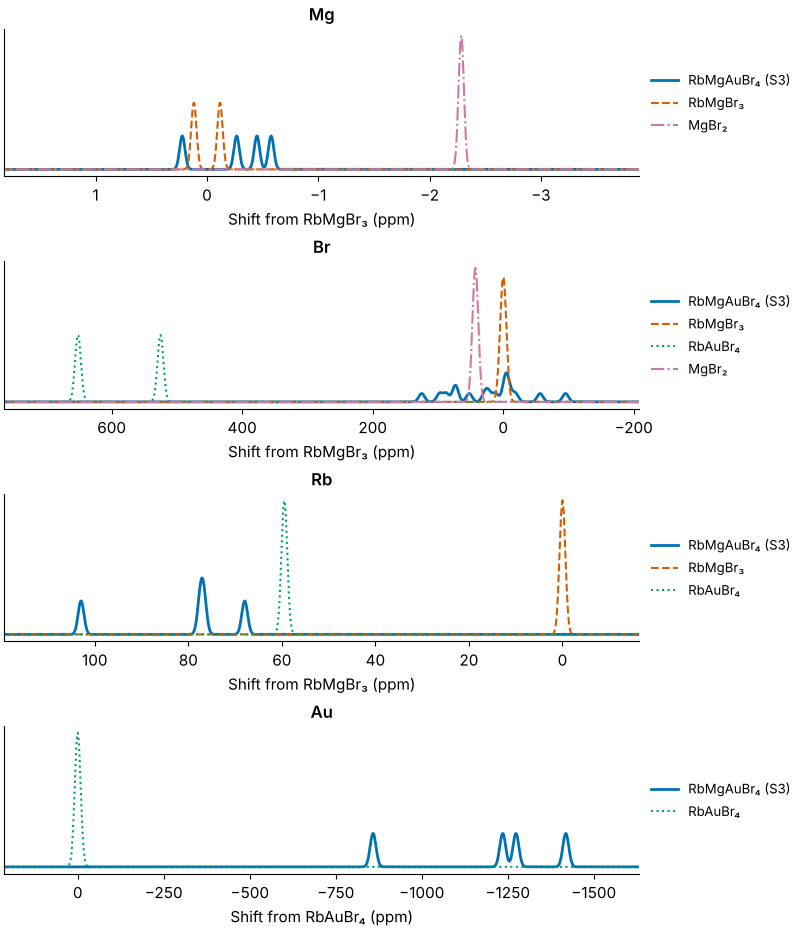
The isotropic NMR lines of RbMgAuBr4 (S3) and of its competing phases, as fast spinning would leave them, in r²SCAN-L. Areas follow the numbers of atoms. The widths are only for drawing, and quadrupolar shifts and broadening are left out.

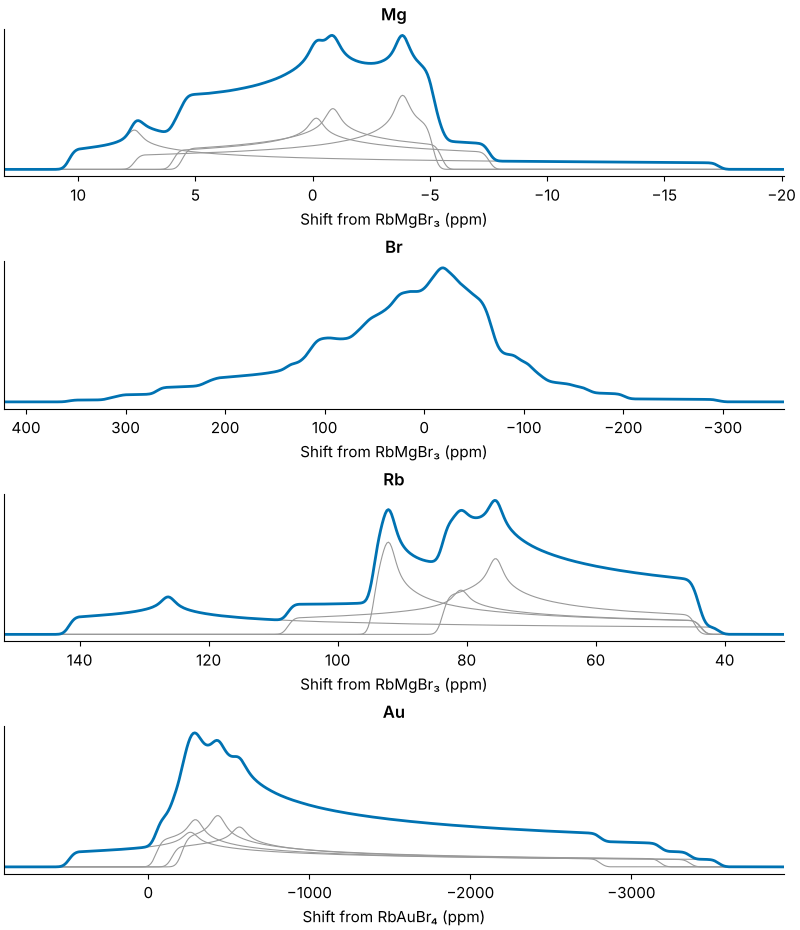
The lines of a powder of RbMgAuBr4 (S3) at rest, from the shieldings' anisotropy alone. Thick lines are the sums, and thin ones single sites. Quadrupolar and dipolar broadening are left out.


Each is the whole time from the start to the converged result. Like runs can differ several times over from one machine to another.

```
```

## Core-level photoemission of RbMgAuBr4, polymorph S3

A core electron's binding energy is the cost of taking it out, and has two parts. The first is the depth of its level in the ground state, which follows the electrostatic potential at the atom. The second is the energy that the other electrons gain as they screen the hole. The second's change between crystals can outweigh the first's, so both are calculated. What the hole adds to the depth is E(hole) − E(ground) + the level in that supercell + the images' correction, or in a metal less the Fermi level in place of that correction. Softer PAW files move the zero of all levels, so a supercell's level differs from that in the crystal's own cell.

The depths come from the crystal's own cell, in r²SCAN at a cutoff of 500 eV, on the structure that r²SCAN+rVV10 relaxed. They are repeated in LAK, a meta-GGA of another design, for an error bar. A level includes exchange and correlation, and feels the potential over its own shell, so its shifts differ from shell to shell, and from those of the electrostatic potential at the core. The holes are made one at a time in supercells, in the same functional at 450 eV with the atoms held, and with softer PAW files for the atoms that only screen. They are made on sites that are picked to differ in depth and in neighbours, and each other site takes the screening of the one that is most like it in both.

Every energy with a hole holds a constant of that atom's PAW file, so the sums below aren't binding energies, and only their differences between crystals or sites have meaning. Each crystal's energies are counted from its own valence top, or from its Fermi level if it has no gap. A spectrometer counts from the Fermi level, whose place in a gap depends on the sample, so a measurement would shift all of one insulator's lines together, and their spacings are the safer test. Spin–orbit partners, multiplets and satellites aren't calculated.

Polymorph S3 has the space group P1 and 28 atoms in its cell. Taken as metals: Au.

For reference, RbMgBr3, RbAuBr4, MgBr2 and Au are relaxed in the same way and put through the same calculation. They made up the lowest mixture of competing phases at 0 K in the learned potential of the structure search. DFT may favour another mixture, so a sample that split could hold other phases, with other spectra.

### RbMgAuBr4, polymorph S3

Within 0.02 Å its space group is P1, and its cell of 28 atoms has these vectors in Å, which fix x, y and z: a₁ = (6.7495, 0.0051, 0.0163); a₂ = (-0.0777, 9.8125, 0.0311); a₃ = (-0.4128, -3.6046, 12.6155). Each atom's number in VASP's tables for this cell (a supercell has its own), its site and its fractional coordinates are:

```
  1 Mg1   0.87839 0.70255 0.06675
  2 Mg2   0.37670 0.31402 0.96604
  3 Mg3   0.35210 0.80658 0.95508
  4 Mg4   0.86284 0.19760 0.05147
  5 Br1   0.77524 0.72761 0.25525
  6 Br2   0.22923 0.31447 0.77302
  7 Br3   0.49802 0.75786 0.75804
  8 Br4   0.02437 0.18635 0.23450
  9 Br5   0.93593 0.62589 0.51028
 10 Br6   0.48443 0.40836 0.47180
 11 Br7   0.90285 0.13585 0.51872
 12 Br8   0.48101 0.90368 0.51445
 13 Br9   0.05626 0.43929 0.05895
 14 Br10  0.54505 0.57012 0.97031
 15 Br11  0.18560 0.06522 0.94726
 16 Br12  0.69204 0.93705 0.03867
 17 Br13  0.02334 0.67974 0.87355
 18 Br14  0.54892 0.31829 0.14735
 19 Br15  0.21408 0.83739 0.14101
 20 Br16  0.69005 0.19299 0.87076
 21 Rb1   0.31070 0.61843 0.29914
 22 Rb2   0.72968 0.42406 0.70966
 23 Rb3   0.91610 0.94260 0.70134
 24 Rb4   0.56067 0.06556 0.30527
 25 Au1   0.36158 0.11083 0.64157
 26 Au2   0.19896 0.27273 0.50319
 27 Au3   0.96080 0.40218 0.37140
 28 Au4   0.23520 0.66425 0.62516
```

(This table is printed above, under “NMR shieldings of RbMgAuBr4, polymorph S3”.)

The ground state in r²SCAN, on a 4×3×2 mesh, where the highest filled level is at 1.0134 and the lowest empty one at 3.5071 eV. Its core levels, by atom, are:

```
       N       E                     dE             d eps       ncg     rms          rms(c)
DAV:  12    -0.530437173247E+03   -0.29475E-05   -0.23803E-05  3416   0.449E-02
   1 F= -.53043717E+03 E0= -.53043717E+03  d E =-.253104E-77

the core state eigenenergies are
   1-  1s  -1276.7660  2s    -80.8825  2p    -47.0037
   2-  1s  -1276.9142  2s    -81.0437  2p    -47.1651
   3-  1s  -1276.9793  2s    -81.0958  2p    -47.2170
   4-  1s  -1276.9581  2s    -81.0844  2p    -47.2058
   5-  1s -13385.0410  2s  -1750.5531  2p  -1547.5609  3s   -240.6832  3p   -175.3323
       3d    -66.7492
   6-  1s -13386.5155  2s  -1752.0115  2p  -1549.0209  3s   -242.1345  3p   -176.7832
       3d    -68.1971
   7-  1s -13386.6446  2s  -1752.1389  2p  -1549.1485  3s   -242.2581  3p   -176.9065
       3d    -68.3202
   8-  1s -13386.5527  2s  -1752.0493  2p  -1549.0586  3s   -242.1758  3p   -176.8245
       3d    -68.2386
   9-  1s -13387.4571  2s  -1752.9286  2p  -1549.9407  3s   -243.0289  3p   -177.6765
       3d    -69.0864
  10-  1s -13386.3006  2s  -1751.7904  2p  -1548.8007  3s   -241.9018  3p   -176.5502
       3d    -67.9631
  11-  1s -13386.0248  2s  -1751.5188  2p  -1548.5286  3s   -241.6358  3p   -176.2843
       3d    -67.6979
  12-  1s -13386.1555  2s  -1751.6437  2p  -1548.6542  3s   -241.7517  3p   -176.3999
       3d    -67.8125
  13-  1s -13386.1202  2s  -1751.6408  2p  -1548.6474  3s   -241.7887  3p   -176.4383
       3d    -67.8565
  14-  1s -13386.0189  2s  -1751.5424  2p  -1548.5486  3s   -241.6955  3p   -176.3452
       3d    -67.7638
  15-  1s -13386.1276  2s  -1751.6444  2p  -1548.6515  3s   -241.7850  3p   -176.4343
       3d    -67.8519
  16-  1s -13386.0806  2s  -1751.6034  2p  -1548.6096  3s   -241.7551  3p   -176.4048
       3d    -67.8233
  17-  1s -13385.7537  2s  -1751.2750  2p  -1548.2815  3s   -241.4241  3p   -176.0738
       3d    -67.4921
  18-  1s -13385.7335  2s  -1751.2543  2p  -1548.2608  3s   -241.4022  3p   -176.0519
       3d    -67.4702
  19-  1s -13385.7016  2s  -1751.2288  2p  -1548.2345  3s   -241.3880  3p   -176.0380
       3d    -67.4573
  20-  1s -13385.9174  2s  -1751.4466  2p  -1548.4520  3s   -241.6098  3p   -176.2599
       3d    -67.6794
  21-  1s -15107.4564  2s  -2029.5226  2p  -1803.2120  3s   -303.3845  3p   -229.5193
       3d   -106.9399
  22-  1s -15107.5335  2s  -2029.6004  2p  -1803.2898  3s   -303.4635  3p   -229.5983
       3d   -107.0190
  23-  1s -15107.6639  2s  -2029.7318  2p  -1803.4210  3s   -303.5976  3p   -229.7324
       3d   -107.1531
  24-  1s -15107.3388  2s  -2029.4053  2p  -1803.0947  3s   -303.2677  3p   -229.4025
       3d   -106.8232
  25-  1s -80957.7764  2s -14323.8132  2p -12390.6294  3s  -3397.7169  3p  -2835.4190
       3d  -2236.6665  4s   -746.1742  4p   -560.7452  4d   -337.8544  4f    -90.0988
  26-  1s -80957.7565  2s -14323.7961  2p -12390.6122  3s  -3397.7013  3p  -2835.4035
       3d  -2236.6509  4s   -746.1605  4p   -560.7317  4d   -337.8412  4f    -90.0860
  27-  1s -80957.8763  2s -14323.9067  2p -12390.7228  3s  -3397.8141  3p  -2835.5163
       3d  -2236.7629  4s   -746.2768  4p   -560.8481  4d   -337.9574  4f    -90.2029
  28-  1s -80957.8067  2s -14323.8323  2p -12390.6485  3s  -3397.7394  3p  -2835.4416
       3d  -2236.6879  4s   -746.2018  4p   -560.7729  4d   -337.8819  4f    -90.1273
```

The ground state in LAK, on a 4×3×2 mesh, where the highest filled level is at 1.1326 and the lowest empty one at 3.7557 eV. Its core levels, by atom, are:

```
       N       E                     dE             d eps       ncg     rms          rms(c)
DAV:  35     0.534230617374E+03   -0.86484E-06   -0.12058E-05  2774   0.277E-02
   1 F= 0.53423062E+03 E0= 0.53423062E+03  d E =-.151703E-59

the core state eigenenergies are
   1-  1s  -1278.5178  2s    -82.5740  2p    -48.2556
   2-  1s  -1278.6776  2s    -82.7432  2p    -48.4252
   3-  1s  -1278.7310  2s    -82.7864  2p    -48.4680
   4-  1s  -1278.7194  2s    -82.7826  2p    -48.4645
   5-  1s -13400.1049  2s  -1758.3551  2p  -1556.2014  3s   -244.4380  3p   -178.8028
       3d    -69.5205
   6-  1s -13401.5019  2s  -1759.7469  2p  -1557.5930  3s   -245.8396  3p   -180.2047
       3d    -70.9210
   7-  1s -13401.6401  2s  -1759.8819  2p  -1557.7285  3s   -245.9679  3p   -180.3327
       3d    -71.0483
   8-  1s -13401.5396  2s  -1759.7848  2p  -1557.6309  3s   -245.8800  3p   -180.2452
       3d    -70.9614
   9-  1s -13402.4010  2s  -1760.6266  2p  -1558.4745  3s   -246.7024  3p   -181.0667
       3d    -71.7789
  10-  1s -13401.2646  2s  -1759.5047  2p  -1557.3516  3s   -245.5878  3p   -179.9528
       3d    -70.6686
  11-  1s -13401.0249  2s  -1759.2668  2p  -1557.1135  3s   -245.3515  3p   -179.7165
       3d    -70.4325
  12-  1s -13401.1500  2s  -1759.3854  2p  -1557.2329  3s   -245.4598  3p   -179.8244
       3d    -70.5393
  13-  1s -13401.1475  2s  -1759.4102  2p  -1557.2547  3s   -245.5174  3p   -179.8828
       3d    -70.6021
  14-  1s -13401.0404  2s  -1759.3061  2p  -1557.1502  3s   -245.4187  3p   -179.7842
       3d    -70.5040
  15-  1s -13401.1513  2s  -1759.4108  2p  -1557.2558  3s   -245.5117  3p   -179.8770
       3d    -70.5958
  16-  1s -13401.0956  2s  -1759.3608  2p  -1557.2050  3s   -245.4724  3p   -179.8380
       3d    -70.5576
  17-  1s -13400.7796  2s  -1759.0426  2p  -1556.8871  3s   -245.1507  3p   -179.5163
       3d    -70.2358
  18-  1s -13400.7842  2s  -1759.0450  2p  -1556.8898  3s   -245.1491  3p   -179.5145
       3d    -70.2336
  19-  1s -13400.7489  2s  -1759.0153  2p  -1556.8593  3s   -245.1293  3p   -179.4950
       3d    -70.2149
  20-  1s -13400.9608  2s  -1759.2306  2p  -1557.0742  3s   -245.3507  3p   -179.7166
       3d    -70.4370
  21-  1s -15123.3225  2s  -2037.7648  2p  -1812.3392  3s   -307.2087  3p   -233.1041
       3d   -109.9651
  22-  1s -15123.4291  2s  -2037.8721  2p  -1812.4464  3s   -307.3170  3p   -233.2124
       3d   -110.0735
  23-  1s -15123.5276  2s  -2037.9728  2p  -1812.5468  3s   -307.4226  3p   -233.3181
       3d   -110.1793
  24-  1s -15123.2159  2s  -2037.6577  2p  -1812.2322  3s   -307.1006  3p   -232.9960
       3d   -109.8570
  25-  1s -80991.8138  2s -14345.3133  2p -12414.2124  3s  -3407.3198  3p  -2845.5691
       3d  -2248.1410  4s   -750.7161  4p   -565.2273  4d   -342.3787  4f    -93.9797
  26-  1s -80991.7680  2s -14345.2695  2p -12414.1684  3s  -3407.2794  3p  -2845.5287
       3d  -2248.1003  4s   -750.6807  4p   -565.1924  4d   -342.3442  4f    -93.9462
  27-  1s -80991.8774  2s -14345.3705  2p -12414.2694  3s  -3407.3839  3p  -2845.6333
       3d  -2248.2039  4s   -750.7900  4p   -565.3017  4d   -342.4533  4f    -94.0564
  28-  1s -80991.8263  2s -14345.3146  2p -12414.2137  3s  -3407.3270  3p  -2845.5764
       3d  -2248.1469  4s   -750.7314  4p   -565.2426  4d   -342.3938  4f    -93.9967
```

A level's depth is the highest filled level less its own energy:

| Site | Shell | Depth in r²SCAN (eV) | Depth in LAK (eV) |
| --- | --- | --- | --- |
| Mg1 | 2p | 48.017 | 49.388 |
| Mg2 | 2p | 48.178 | 49.558 |
| Mg3 | 2p | 48.230 | 49.601 |
| Mg4 | 2p | 48.219 | 49.597 |
| Br1 | 3d | 67.763 | 70.653 |
| Br2 | 3d | 69.211 | 72.054 |
| Br3 | 3d | 69.334 | 72.181 |
| Br4 | 3d | 69.252 | 72.094 |
| Br5 | 3d | 70.100 | 72.911 |
| Br6 | 3d | 68.977 | 71.801 |
| Br7 | 3d | 68.711 | 71.565 |
| Br8 | 3d | 68.826 | 71.672 |
| Br9 | 3d | 68.870 | 71.735 |
| Br10 | 3d | 68.777 | 71.637 |
| Br11 | 3d | 68.865 | 71.728 |
| Br12 | 3d | 68.837 | 71.690 |
| Br13 | 3d | 68.505 | 71.368 |
| Br14 | 3d | 68.484 | 71.366 |
| Br15 | 3d | 68.471 | 71.347 |
| Br16 | 3d | 68.693 | 71.570 |
| Rb1 | 3d | 107.953 | 111.098 |
| Rb2 | 3d | 108.032 | 111.206 |
| Rb3 | 3d | 108.166 | 111.312 |
| Rb4 | 3d | 107.837 | 110.990 |
| Au1 | 4f | 91.112 | 95.112 |
| Au2 | 4f | 91.099 | 95.079 |
| Au3 | 4f | 91.216 | 95.189 |
| Au4 | 4f | 91.141 | 95.129 |

Its holes are made in a supercell of 56 atoms, in which a hole's images lie at least 11.9 Å away. The electron leaves the cell, whose charge a uniform background cancels.

The charge's images are screened by the electrons' permittivity, which r²SCAN gives, for independent particles and at zero frequency, as:

```
  frequency dependent      REAL DIELECTRIC FUNCTION (independent particle, no local field effects) density-density
     E(ev)        X           Y           Z
  ------------------------------------------------
    0.000000    3.801054    3.784690    3.848810
```

Only the diagonal is shown and used.

With it, Ewald's sum for a point charge in this supercell gives 0.455 eV, which the images have taken off the hole's energy and is added back.

A hole in Mg1's 2p shell, on a 2×2×2 mesh. The settings with the hole are below, and then the last cycles without it and with it.

```
ENCUT = 450
LREAL = Auto
NBANDS = 201
ISMEAR = 0
SIGMA = 0.03
METAGGA = R2SCAN
ICORELEVEL = 2
CLNT = 1
CLN = 2
CLL = 1
CLZ = 1
NELECT = 384.0

       N       E                     dE             d eps       ncg     rms          rms(c)
DAV:   6    -0.104807678039E+04    0.29102E-03   -0.17293E-03  3544   0.873E-02    0.102E-01
DAV:   7    -0.104807682181E+04   -0.41426E-04   -0.48419E-04  3264   0.481E-02
   1 F= -.10480768E+04 E0= -.10480768E+04  d E =-.106996E-18
the core state eigenenergies are
   1-  1s  -1277.4267  2s    -81.5419  2p    -47.6631

       N       E                     dE             d eps       ncg     rms          rms(c)
DAV:  13    -0.103810242499E+04   -0.59125E-04   -0.71838E-04  3496   0.585E-02    0.838E-02
DAV:  14    -0.103810240835E+04    0.16644E-04   -0.66043E-05  1832   0.252E-02
   1 F= -.10381024E+04 E0= -.10381024E+04  d E =-.438037E-17
```

VASP's list of core levels for the supercell without the hole has it at -47.6631 eV. So the hole adds (-1038.102) − (-1048.077) + (-47.663) + 0.455 = -37.234 eV to the level's depth.

A hole in Mg3's 2p shell, on a 2×2×2 mesh. The settings with the hole are below, and then the last cycles without it and with it.

```
ENCUT = 450
LREAL = Auto
NBANDS = 201
ISMEAR = 0
SIGMA = 0.03
METAGGA = R2SCAN
ICORELEVEL = 2
CLNT = 1
CLN = 2
CLL = 1
CLZ = 1
NELECT = 384.0

       N       E                     dE             d eps       ncg     rms          rms(c)
DAV:   6    -0.104807683781E+04    0.28485E-03   -0.17183E-03  3432   0.869E-02    0.102E-01
DAV:   7    -0.104807688553E+04   -0.47725E-04   -0.49626E-04  3264   0.483E-02
   1 F= -.10480769E+04 E0= -.10480769E+04  d E =-.133404E-19
the core state eigenenergies are
   1-  1s  -1277.6412  2s    -81.7566  2p    -47.8778

       N       E                     dE             d eps       ncg     rms          rms(c)
DAV:  15    -0.103791319950E+04    0.72554E-04   -0.76345E-04  3408   0.789E-02    0.597E-02
DAV:  16    -0.103791320429E+04   -0.47935E-05   -0.32072E-04  2872   0.399E-02
   1 F= -.10379132E+04 E0= -.10379132E+04  d E =-.868441E-13
```

VASP's list of core levels for the supercell without the hole has it at -47.8778 eV. So the hole adds (-1037.913) − (-1048.077) + (-47.878) + 0.455 = -37.259 eV to the level's depth.

A hole in Mg4's 2p shell, on a 2×2×2 mesh. The settings with the hole are below, and then the last cycles without it and with it.

```
ENCUT = 450
LREAL = Auto
NBANDS = 201
ISMEAR = 0
SIGMA = 0.03
METAGGA = R2SCAN
ICORELEVEL = 2
CLNT = 1
CLN = 2
CLL = 1
CLZ = 1
NELECT = 384.0

       N       E                     dE             d eps       ncg     rms          rms(c)
DAV:   6    -0.104807691293E+04    0.28158E-03   -0.17419E-03  3472   0.875E-02    0.101E-01
DAV:   7    -0.104807696352E+04   -0.50588E-04   -0.48837E-04  3256   0.478E-02
   1 F= -.10480770E+04 E0= -.10480770E+04  d E =-.408719E-17
the core state eigenenergies are
   1-  1s  -1277.6192  2s    -81.7444  2p    -47.8657

       N       E                     dE             d eps       ncg     rms          rms(c)
DAV:  14    -0.103795352149E+04    0.13494E-03   -0.32554E-04  3032   0.550E-02    0.790E-02
DAV:  15    -0.103795347612E+04    0.45363E-04   -0.52068E-04  3104   0.470E-02
   1 F= -.10379535E+04 E0= -.10379535E+04  d E =-.269699E-21
```

VASP's list of core levels for the supercell without the hole has it at -47.8657 eV. So the hole adds (-1037.953) − (-1048.077) + (-47.866) + 0.455 = -37.287 eV to the level's depth.

A hole in Br1's 3d shell, on a 2×2×2 mesh. The settings with the hole are below, and then the last cycles without it and with it.

```
ENCUT = 450
LREAL = Auto
NBANDS = 201
ISMEAR = 0
SIGMA = 0.03
METAGGA = R2SCAN
ICORELEVEL = 2
CLNT = 2
CLN = 3
CLL = 2
CLZ = 1
NELECT = 384.0

       N       E                     dE             d eps       ncg     rms          rms(c)
DAV:   7    -0.104808087533E+04   -0.60422E-04   -0.54907E-04  3264   0.497E-02    0.252E-02
DAV:   8    -0.104808088944E+04   -0.14113E-04   -0.62313E-05  1736   0.205E-02
   1 F= -.10480809E+04 E0= -.10480809E+04  d E =-.904995E-18
the core state eigenenergies are
   9-  1s -13385.7071  2s  -1751.2183  2p  -1548.2262  3s   -241.3470  3p   -175.9960
       3d    -67.4128

       N       E                     dE             d eps       ncg     rms          rms(c)
DAV:  13    -0.111479355278E+04   -0.49557E-04   -0.88457E-04  3456   0.636E-02    0.128E-01
DAV:  14    -0.111479351741E+04    0.35373E-04   -0.89072E-05  1992   0.303E-02
   1 F= -.11147935E+04 E0= -.11147935E+04  d E =-.665084E-17
```

VASP's list of core levels for the supercell without the hole has it at -67.4128 eV. So the hole adds (-1114.794) − (-1048.081) + (-67.413) + 0.455 = -133.671 eV to the level's depth.

A hole in Br3's 3d shell, on a 2×2×2 mesh. The settings with the hole are below, and then the last cycles without it and with it.

```
ENCUT = 450
LREAL = Auto
NBANDS = 201
ISMEAR = 0
SIGMA = 0.03
METAGGA = R2SCAN
ICORELEVEL = 2
CLNT = 2
CLN = 3
CLL = 2
CLZ = 1
NELECT = 384.0

       N       E                     dE             d eps       ncg     rms          rms(c)
DAV:   7    -0.104808105880E+04   -0.62804E-04   -0.54172E-04  3264   0.489E-02    0.252E-02
DAV:   8    -0.104808107319E+04   -0.14391E-04   -0.58311E-05  1744   0.200E-02
   1 F= -.10480811E+04 E0= -.10480811E+04  d E =-.793232E-18
the core state eigenenergies are
   9-  1s -13387.3168  2s  -1752.8107  2p  -1549.8204  3s   -242.9294  3p   -177.5779
       3d    -68.9914

       N       E                     dE             d eps       ncg     rms          rms(c)
DAV:  13    -0.111352945286E+04   -0.13099E-03   -0.10197E-03  3464   0.685E-02    0.934E-02
DAV:  14    -0.111352942020E+04    0.32656E-04   -0.68336E-05  1816   0.210E-02
   1 F= -.11135294E+04 E0= -.11135294E+04  d E =-.370429E-15
```

VASP's list of core levels for the supercell without the hole has it at -68.9914 eV. So the hole adds (-1113.529) − (-1048.081) + (-68.991) + 0.455 = -133.985 eV to the level's depth.

A hole in Br5's 3d shell, on a 2×2×2 mesh. The settings with the hole are below, and then the last cycles without it and with it.

```
ENCUT = 450
LREAL = Auto
NBANDS = 201
ISMEAR = 0
SIGMA = 0.03
METAGGA = R2SCAN
ICORELEVEL = 2
CLNT = 2
CLN = 3
CLL = 2
CLZ = 1
NELECT = 384.0

       N       E                     dE             d eps       ncg     rms          rms(c)
DAV:   7    -0.104808217266E+04   -0.56226E-04   -0.56796E-04  3264   0.501E-02    0.263E-02
DAV:   8    -0.104808218746E+04   -0.14802E-04   -0.67893E-05  1744   0.211E-02
   1 F= -.10480822E+04 E0= -.10480822E+04  d E =-.873949E-18
the core state eigenenergies are
   9-  1s -13388.1394  2s  -1753.6104  2p  -1550.6225  3s   -243.7104  3p   -178.3581
       3d    -69.7679

       N       E                     dE             d eps       ncg     rms          rms(c)
DAV:  13    -0.111297460114E+04    0.15268E-04   -0.80178E-04  3368   0.658E-02    0.116E-01
DAV:  14    -0.111297457356E+04    0.27585E-04   -0.12847E-04  2000   0.364E-02
   1 F= -.11129746E+04 E0= -.11129746E+04  d E =-.605873E-19
```

VASP's list of core levels for the supercell without the hole has it at -69.7679 eV. So the hole adds (-1112.975) − (-1048.082) + (-69.768) + 0.455 = -134.205 eV to the level's depth.

A hole in Br7's 3d shell, on a 2×2×2 mesh. The settings with the hole are below, and then the last cycles without it and with it.

```
ENCUT = 450
LREAL = Auto
NBANDS = 201
ISMEAR = 0
SIGMA = 0.03
METAGGA = R2SCAN
ICORELEVEL = 2
CLNT = 2
CLN = 3
CLL = 2
CLZ = 1
NELECT = 384.0

       N       E                     dE             d eps       ncg     rms          rms(c)
DAV:   7    -0.104808120483E+04   -0.61680E-04   -0.54482E-04  3264   0.490E-02    0.256E-02
DAV:   8    -0.104808121915E+04   -0.14317E-04   -0.58565E-05  1744   0.200E-02
   1 F= -.10480812E+04 E0= -.10480812E+04  d E =-.776789E-18
the core state eigenenergies are
   9-  1s -13386.6934  2s  -1752.1871  2p  -1549.1969  3s   -242.3038  3p   -176.9522
       3d    -68.3658

       N       E                     dE             d eps       ncg     rms          rms(c)
DAV:  13    -0.111426530204E+04   -0.58440E-04   -0.85649E-04  3352   0.600E-02    0.840E-02
DAV:  14    -0.111426528844E+04    0.13604E-04   -0.57927E-05  1944   0.210E-02
   1 F= -.11142653E+04 E0= -.11142653E+04  d E =-.116786E-11
```

VASP's list of core levels for the supercell without the hole has it at -68.3658 eV. So the hole adds (-1114.265) − (-1048.081) + (-68.366) + 0.455 = -134.095 eV to the level's depth.

A hole in Br12's 3d shell, on a 2×2×2 mesh. The settings with the hole are below, and then the last cycles without it and with it.

```
ENCUT = 450
LREAL = Auto
NBANDS = 201
ISMEAR = 0
SIGMA = 0.03
METAGGA = R2SCAN
ICORELEVEL = 2
CLNT = 2
CLN = 3
CLL = 2
CLZ = 1
NELECT = 384.0

       N       E                     dE             d eps       ncg     rms          rms(c)
DAV:   7    -0.104808053536E+04   -0.61246E-04   -0.54028E-04  3264   0.494E-02    0.248E-02
DAV:   8    -0.104808054869E+04   -0.13332E-04   -0.60901E-05  1744   0.203E-02
   1 F= -.10480805E+04 E0= -.10480805E+04  d E =-.850161E-18
the core state eigenenergies are
   9-  1s -13386.7391  2s  -1752.2618  2p  -1549.2681  3s   -242.4135  3p   -177.0632
       3d    -68.4817

       N       E                     dE             d eps       ncg     rms          rms(c)
DAV:  13    -0.111380258683E+04    0.30685E-04   -0.24568E-03  3480   0.111E-01    0.643E-02
DAV:  14    -0.111380254583E+04    0.40993E-04   -0.28696E-04  3080   0.376E-02
   1 F= -.11138025E+04 E0= -.11138025E+04  d E =-.478959E-14
```

VASP's list of core levels for the supercell without the hole has it at -68.4817 eV. So the hole adds (-1113.803) − (-1048.081) + (-68.482) + 0.455 = -133.749 eV to the level's depth.

A hole in Br13's 3d shell, on a 2×2×2 mesh. The settings with the hole are below, and then the last cycles without it and with it.

```
ENCUT = 450
LREAL = Auto
NBANDS = 201
ISMEAR = 0
SIGMA = 0.03
METAGGA = R2SCAN
ICORELEVEL = 2
CLNT = 2
CLN = 3
CLL = 2
CLZ = 1
NELECT = 384.0

       N       E                     dE             d eps       ncg     rms          rms(c)
DAV:   7    -0.104808064100E+04   -0.60532E-04   -0.53938E-04  3264   0.492E-02    0.254E-02
DAV:   8    -0.104808065499E+04   -0.13991E-04   -0.61296E-05  1744   0.204E-02
   1 F= -.10480807E+04 E0= -.10480807E+04  d E =-.809268E-18
the core state eigenenergies are
   9-  1s -13386.4173  2s  -1751.9380  2p  -1548.9446  3s   -242.0862  3p   -176.7358
       3d    -68.1541

       N       E                     dE             d eps       ncg     rms          rms(c)
DAV:  13    -0.111413661315E+04   -0.76366E-04   -0.12801E-03  3328   0.691E-02    0.990E-02
DAV:  14    -0.111413658679E+04    0.26358E-04   -0.35037E-05  1912   0.160E-02
   1 F= -.11141366E+04 E0= -.11141366E+04  d E =-.180063E-15
```

VASP's list of core levels for the supercell without the hole has it at -68.1541 eV. So the hole adds (-1114.137) − (-1048.081) + (-68.154) + 0.455 = -133.755 eV to the level's depth.

A hole in Rb1's 3d shell, on a 2×2×2 mesh. The settings with the hole are below, and then the last cycles without it and with it.

```
ENCUT = 450
LREAL = Auto
NBANDS = 202
ISMEAR = 0
SIGMA = 0.03
NELECT = 386.0
METAGGA = R2SCAN
ICORELEVEL = 2
CLNT = 3
CLN = 3
CLL = 2
CLZ = 1

       N       E                     dE             d eps       ncg     rms          rms(c)
DAV:   8    -0.105035565170E+04    0.20461E-03   -0.12889E-03  3448   0.898E-02    0.554E-02
DAV:   9    -0.105035562065E+04    0.31055E-04   -0.29850E-04  3016   0.510E-02
   1 F= -.10503556E+04 E0= -.10503556E+04  d E =-.797015E-20
the core state eigenenergies are
  41-  1s -15108.0270  2s  -2030.0925  2p  -1803.7820  3s   -303.9531  3p   -230.0879
       3d   -107.5084

       N       E                     dE             d eps       ncg     rms          rms(c)
DAV:  13    -0.115318757774E+04    0.18729E-03   -0.53614E-04  3624   0.991E-02    0.127E-01
DAV:  14    -0.115318760245E+04   -0.24713E-04   -0.48115E-04  3312   0.509E-02
   1 F= -.11531876E+04 E0= -.11531876E+04  d E =-.259775E-32
```

VASP's list of core levels for the supercell without the hole has it at -107.5084 eV. So the hole adds (-1153.188) − (-1050.356) + (-107.508) + 0.455 = -209.885 eV to the level's depth.

A hole in Rb2's 3d shell, on a 2×2×2 mesh. The settings with the hole are below, and then the last cycles without it and with it.

```
ENCUT = 450
LREAL = Auto
NBANDS = 202
ISMEAR = 0
SIGMA = 0.03
NELECT = 386.0
METAGGA = R2SCAN
ICORELEVEL = 2
CLNT = 3
CLN = 3
CLL = 2
CLZ = 1

       N       E                     dE             d eps       ncg     rms          rms(c)
DAV:   7    -0.105035562696E+04    0.16448E-03   -0.11141E-03  3336   0.672E-02    0.888E-02
DAV:   8    -0.105035560318E+04    0.23778E-04   -0.38802E-04  3296   0.517E-02
   1 F= -.10503556E+04 E0= -.10503556E+04  d E =-.133026E-16
the core state eigenenergies are
  41-  1s -15108.1050  2s  -2030.1710  2p  -1803.8605  3s   -304.0326  3p   -230.1674
       3d   -107.5880

       N       E                     dE             d eps       ncg     rms          rms(c)
DAV:  13    -0.115310450838E+04    0.28141E-03   -0.13120E-03  3768   0.117E-01    0.194E-01
DAV:  14    -0.115310451094E+04   -0.25631E-05   -0.52846E-04  3152   0.481E-02
   1 F= -.11531045E+04 E0= -.11531045E+04  d E =-.928933E-26
```

VASP's list of core levels for the supercell without the hole has it at -107.5880 eV. So the hole adds (-1153.105) − (-1050.356) + (-107.588) + 0.455 = -209.882 eV to the level's depth.

A hole in Rb3's 3d shell, on a 2×2×2 mesh. The settings with the hole are below, and then the last cycles without it and with it.

```
ENCUT = 450
LREAL = Auto
NBANDS = 202
ISMEAR = 0
SIGMA = 0.03
NELECT = 386.0
METAGGA = R2SCAN
ICORELEVEL = 2
CLNT = 3
CLN = 3
CLL = 2
CLZ = 1

       N       E                     dE             d eps       ncg     rms          rms(c)
DAV:   7    -0.105036231351E+04    0.17215E-03   -0.10396E-03  3352   0.639E-02    0.131E-01
DAV:   8    -0.105036228537E+04    0.28141E-04   -0.39451E-04  3328   0.532E-02
   1 F= -.10503623E+04 E0= -.10503623E+04  d E =-.116980E-15
the core state eigenenergies are
  41-  1s -15108.2349  2s  -2030.3019  2p  -1803.9912  3s   -304.1663  3p   -230.3011
       3d   -107.7217

       N       E                     dE             d eps       ncg     rms          rms(c)
DAV:  13    -0.115305471794E+04    0.14471E-03   -0.47849E-04  3640   0.930E-02    0.125E-01
DAV:  14    -0.115305470650E+04    0.11433E-04   -0.42133E-04  3096   0.504E-02
   1 F= -.11530547E+04 E0= -.11530547E+04  d E =-.918558E-23
```

VASP's list of core levels for the supercell without the hole has it at -107.7217 eV. So the hole adds (-1153.055) − (-1050.362) + (-107.722) + 0.455 = -209.959 eV to the level's depth.

A hole in Rb4's 3d shell, on a 2×2×2 mesh. The settings with the hole are below, and then the last cycles without it and with it.

```
ENCUT = 450
LREAL = Auto
NBANDS = 202
ISMEAR = 0
SIGMA = 0.03
NELECT = 386.0
METAGGA = R2SCAN
ICORELEVEL = 2
CLNT = 3
CLN = 3
CLL = 2
CLZ = 1

       N       E                     dE             d eps       ncg     rms          rms(c)
DAV:   8    -0.105035385823E+04    0.17909E-03   -0.11577E-03  3448   0.816E-02    0.545E-02
DAV:   9    -0.105035382839E+04    0.29838E-04   -0.24539E-04  2776   0.472E-02
   1 F= -.10503538E+04 E0= -.10503538E+04  d E =-.149394E-21
the core state eigenenergies are
  41-  1s -15107.9114  2s  -2029.9772  2p  -1803.6667  3s   -303.8381  3p   -229.9728
       3d   -107.3934

       N       E                     dE             d eps       ncg     rms          rms(c)
DAV:  13    -0.115329742900E+04    0.93847E-04   -0.20126E-04  2736   0.417E-02    0.221E-01
DAV:  14    -0.115329740906E+04    0.19941E-04   -0.17685E-04  2352   0.334E-02
   1 F= -.11532974E+04 E0= -.11532974E+04  d E =-.233682E-32
```

VASP's list of core levels for the supercell without the hole has it at -107.3934 eV. So the hole adds (-1153.297) − (-1050.354) + (-107.393) + 0.455 = -209.882 eV to the level's depth.

A hole in Au1's 4f shell, on a 2×2×2 mesh. The settings with the hole are below, and then the last cycles without it and with it.

```
ENCUT = 450
LREAL = Auto
NBANDS = 205
ISMEAR = 0
SIGMA = 0.03
NELECT = 392.0
METAGGA = R2SCAN
ICORELEVEL = 2
CLNT = 4
CLN = 4
CLL = 3
CLZ = 1

       N       E                     dE             d eps       ncg     rms          rms(c)
DAV:   7    -0.104736428923E+04    0.78970E-04   -0.45488E-04  4256   0.666E-02    0.839E-02
DAV:   8    -0.104736431962E+04   -0.30384E-04   -0.45180E-04  4192   0.798E-02
   1 F= -.10473643E+04 E0= -.10473643E+04  d E =-.404127E-39
the core state eigenenergies are
  49-  1s -80958.4775  2s -14324.5150  2p -12391.3313  3s  -3398.4157  3p  -2836.1178
       3d  -2237.3658  4s   -746.8679  4p   -561.4384  4d   -338.5471  4f    -90.7904

       N       E                     dE             d eps       ncg     rms          rms(c)
DAV:  14    -0.141339279786E+04    0.13028E-03   -0.68567E-04  4192   0.905E-02    0.148E-01
DAV:  15    -0.141339279583E+04    0.20306E-05   -0.19769E-04  2528   0.586E-02
   1 F= -.14133928E+04 E0= -.14133928E+04  d E =-.596663E-19
```

VASP's list of core levels for the supercell without the hole has it at -90.7904 eV. So the hole adds (-1413.393) − (-1047.364) + (-90.790) + 0.455 = -456.364 eV to the level's depth.

A hole in Au2's 4f shell, on a 2×2×2 mesh. The settings with the hole are below, and then the last cycles without it and with it.

```
ENCUT = 450
LREAL = Auto
NBANDS = 205
ISMEAR = 0
SIGMA = 0.03
NELECT = 392.0
METAGGA = R2SCAN
ICORELEVEL = 2
CLNT = 4
CLN = 4
CLL = 3
CLZ = 1

       N       E                     dE             d eps       ncg     rms          rms(c)
DAV:   7    -0.104736367867E+04    0.51413E-04   -0.70877E-04  3584   0.605E-02    0.588E-02
DAV:   8    -0.104736372155E+04   -0.42881E-04   -0.20222E-04  2728   0.941E-02
   1 F= -.10473637E+04 E0= -.10473637E+04  d E =-.750837E-40
the core state eigenenergies are
  49-  1s -80958.4519  2s -14324.4921  2p -12391.3083  3s  -3398.3941  3p  -2836.0962
       3d  -2237.3442  4s   -746.8480  4p   -561.4187  4d   -338.5277  4f    -90.7713

       N       E                     dE             d eps       ncg     rms          rms(c)
DAV:  14    -0.141353100246E+04   -0.10581E-04   -0.61357E-04  3840   0.719E-02    0.483E-02
DAV:  15    -0.141353100315E+04   -0.68999E-06   -0.57488E-05  1984   0.483E-02
   1 F= -.14135310E+04 E0= -.14135310E+04  d E =-.137561E-24
```

VASP's list of core levels for the supercell without the hole has it at -90.7713 eV. So the hole adds (-1413.531) − (-1047.364) + (-90.771) + 0.455 = -456.484 eV to the level's depth.

A hole in Au4's 4f shell, on a 2×2×2 mesh. The settings with the hole are below, and then the last cycles without it and with it.

```
ENCUT = 450
LREAL = Auto
NBANDS = 205
ISMEAR = 0
SIGMA = 0.03
NELECT = 392.0
METAGGA = R2SCAN
ICORELEVEL = 2
CLNT = 4
CLN = 4
CLL = 3
CLZ = 1

       N       E                     dE             d eps       ncg     rms          rms(c)
DAV:   7    -0.104736806395E+04    0.95397E-04   -0.30593E-04  3688   0.650E-02    0.910E-02
DAV:   8    -0.104736809384E+04   -0.29893E-04   -0.46717E-04  3856   0.641E-02
   1 F= -.10473681E+04 E0= -.10473681E+04  d E =-.158859E-37
the core state eigenenergies are
  49-  1s -80958.5105  2s -14324.5367  2p -12391.3531  3s  -3398.4410  3p  -2836.1431
       3d  -2237.3900  4s   -746.8985  4p   -561.4692  4d   -338.5777  4f    -90.8220

       N       E                     dE             d eps       ncg     rms          rms(c)
DAV:  15    -0.141325302069E+04    0.21672E-04   -0.77981E-04  4184   0.111E-01    0.387E-01
DAV:  16    -0.141325302177E+04   -0.10859E-05   -0.35374E-05  1936   0.235E-02
   1 F= -.14132530E+04 E0= -.14132530E+04  d E =-.396953E-22
```

VASP's list of core levels for the supercell without the hole has it at -90.8220 eV. So the hole adds (-1413.253) − (-1047.368) + (-90.822) + 0.455 = -456.252 eV to the level's depth.

| Site | Depth (eV) | Hole taken from | What it adds (eV) | Sum (eV) |
| --- | --- | --- | --- | --- |
| Mg1 | 48.017 | Mg1 | -37.234 | 10.783 |
| Mg2 | 48.178 | Mg3 | -37.259 | 10.919 |
| Mg3 | 48.230 | Mg3 | -37.259 | 10.971 |
| Mg4 | 48.219 | Mg4 | -37.287 | 10.932 |
| Br1 | 67.763 | Br1 | -133.671 | -65.908 |
| Br2 | 69.211 | Br3 | -133.985 | -64.774 |
| Br3 | 69.334 | Br3 | -133.985 | -64.651 |
| Br4 | 69.252 | Br3 | -133.985 | -64.733 |
| Br5 | 70.100 | Br5 | -134.205 | -64.106 |
| Br6 | 68.977 | Br7 | -134.095 | -65.118 |
| Br7 | 68.711 | Br7 | -134.095 | -65.384 |
| Br8 | 68.826 | Br7 | -134.095 | -65.269 |
| Br9 | 68.870 | Br12 | -133.749 | -64.879 |
| Br10 | 68.777 | Br12 | -133.749 | -64.972 |
| Br11 | 68.865 | Br12 | -133.749 | -64.884 |
| Br12 | 68.837 | Br12 | -133.749 | -64.912 |
| Br13 | 68.505 | Br13 | -133.755 | -65.250 |
| Br14 | 68.484 | Br13 | -133.755 | -65.272 |
| Br15 | 68.471 | Br13 | -133.755 | -65.284 |
| Br16 | 68.693 | Br13 | -133.755 | -65.062 |
| Rb1 | 107.953 | Rb1 | -209.885 | -101.932 |
| Rb2 | 108.032 | Rb2 | -209.882 | -101.850 |
| Rb3 | 108.166 | Rb3 | -209.959 | -101.793 |
| Rb4 | 107.837 | Rb4 | -209.882 | -102.045 |
| Au1 | 91.112 | Au1 | -456.364 | -365.252 |
| Au2 | 91.099 | Au2 | -456.484 | -365.384 |
| Au3 | 91.216 | Au1 | -456.364 | -365.148 |
| Au4 | 91.141 | Au4 | -456.252 | -365.111 |

### RbMgBr3, a competing phase

Within 0.02 Å its space group is C2/m, and its cell of 10 atoms has these vectors in Å, which fix x, y and z: a₁ = (6.4781, -0.0300, -0.0135); a₂ = (0.7913, 7.3542, 0.0043); a₃ = (0.7788, 3.6207, 6.4034). Each atom's number in VASP's tables for this cell (a supercell has its own), its site and its fractional coordinates are:

```
  1 Mg1   0.50000 0.00000 0.50000
  2 Mg2   0.00000 0.00000 0.50000
  3 Br1   0.72897 0.83793 0.82949
  4 Br1   0.27170 0.67051 0.66196
  5 Br1   0.72830 0.32949 0.33804
  6 Br1   0.27103 0.16207 0.17051
  7 Br2   0.20850 0.16498 0.66490
  8 Br2   0.79150 0.83502 0.33510
  9 Rb1   0.74411 0.33631 0.83657
 10 Rb1   0.25589 0.66369 0.16343
```

(This table is printed above, under “NMR shieldings of RbMgAuBr4, polymorph S3”.)

The ground state in r²SCAN, on a 4×4×4 mesh, where the highest filled level is at -0.1565 and the lowest empty one at 4.7086 eV. Its core levels, by atom, are:

```
       N       E                     dE             d eps       ncg     rms          rms(c)
DAV:   7    -0.138704888068E+03   -0.14283E-05   -0.10514E-05  3335   0.133E-02
   1 F= -.13870489E+03 E0= -.13870489E+03  d E =-.226784E-15

the core state eigenenergies are
   1-  1s  -1276.8507  2s    -81.0236  2p    -47.1454
   2-  1s  -1276.8733  2s    -81.0422  2p    -47.1639
   3-  1s -13386.0162  2s  -1751.5364  2p  -1548.5431  3s   -241.6835  3p   -176.3331
       3d    -67.7513
   4-  1s -13386.0167  2s  -1751.5369  2p  -1548.5436  3s   -241.6841  3p   -176.3337
       3d    -67.7519
   5-  1s -13386.0167  2s  -1751.5369  2p  -1548.5436  3s   -241.6841  3p   -176.3337
       3d    -67.7519
   6-  1s -13386.0162  2s  -1751.5364  2p  -1548.5431  3s   -241.6835  3p   -176.3331
       3d    -67.7513
   7-  1s -13386.0291  2s  -1751.5507  2p  -1548.5572  3s   -241.7003  3p   -176.3500
       3d    -67.7685
   8-  1s -13386.0291  2s  -1751.5507  2p  -1548.5572  3s   -241.7003  3p   -176.3500
       3d    -67.7685
   9-  1s -15107.9446  2s  -2030.0070  2p  -1803.6970  3s   -303.8601  3p   -229.9947
       3d   -107.4152
  10-  1s -15107.9446  2s  -2030.0070  2p  -1803.6970  3s   -303.8601  3p   -229.9947
       3d   -107.4152
```

The ground state in LAK, on a 4×4×4 mesh, where the highest filled level is at -0.1427 and the lowest empty one at 4.8567 eV. Its core levels, by atom, are:

```
       N       E                     dE             d eps       ncg     rms          rms(c)
DAV:  20     0.120114538860E+03    0.15497E-05   -0.32682E-06  2932   0.742E-03
   1 F= 0.12011454E+03 E0= 0.12011454E+03  d E =-.317130E-15

the core state eigenenergies are
   1-  1s  -1278.6552  2s    -82.7585  2p    -48.4418
   2-  1s  -1278.6772  2s    -82.7769  2p    -48.4602
   3-  1s -13401.0904  2s  -1759.3502  2p  -1557.1951  3s   -245.4525  3p   -179.8179
       3d    -70.5370
   4-  1s -13401.0908  2s  -1759.3506  2p  -1557.1956  3s   -245.4530  3p   -179.8184
       3d    -70.5375
   5-  1s -13401.0908  2s  -1759.3506  2p  -1557.1956  3s   -245.4530  3p   -179.8184
       3d    -70.5375
   6-  1s -13401.0904  2s  -1759.3502  2p  -1557.1951  3s   -245.4525  3p   -179.8179
       3d    -70.5370
   7-  1s -13401.1036  2s  -1759.3646  2p  -1557.2094  3s   -245.4693  3p   -179.8348
       3d    -70.5540
   8-  1s -13401.1036  2s  -1759.3646  2p  -1557.2094  3s   -245.4693  3p   -179.8348
       3d    -70.5540
   9-  1s -15123.8628  2s  -2038.2992  2p  -1812.8745  3s   -307.7307  3p   -233.6259
       3d   -110.4867
  10-  1s -15123.8628  2s  -2038.2992  2p  -1812.8745  3s   -307.7307  3p   -233.6259
       3d   -110.4867
```

A level's depth is the highest filled level less its own energy:

| Site | Shell | Depth in r²SCAN (eV) | Depth in LAK (eV) |
| --- | --- | --- | --- |
| Mg1 | 2p | 46.989 | 48.299 |
| Mg2 | 2p | 47.007 | 48.318 |
| Br1 | 3d | 67.595 | 70.395 |
| Br2 | 3d | 67.612 | 70.411 |
| Rb1 | 3d | 107.259 | 110.344 |

Its holes are made in a supercell of 40 atoms, in which a hole's images lie at least 9.8 Å away. The electron leaves the cell, whose charge a uniform background cancels.

The charge's images are screened by the electrons' permittivity, which r²SCAN gives, for independent particles and at zero frequency, as:

```
  frequency dependent      REAL DIELECTRIC FUNCTION (independent particle, no local field effects) density-density
     E(ev)        X           Y           Z          XY          YZ          ZX
  --------------------------------------------------------------------------------------------------------------
    0.000000    3.190270    3.164562    3.164590   -0.004112    0.000025   -0.002355
```

With it, Ewald's sum for a point charge in this supercell gives 0.596 eV, which the images have taken off the hole's energy and is added back.

A hole in Mg1's 2p shell, on a 2×2×2 mesh. The settings with the hole are below, and then the last cycles without it and with it.

```
ENCUT = 450
LREAL = Auto
NBANDS = 128
ISMEAR = 0
SIGMA = 0.03
METAGGA = R2SCAN
ICORELEVEL = 2
CLNT = 1
CLN = 2
CLL = 1
CLZ = 1
NELECT = 240.0

       N       E                     dE             d eps       ncg     rms          rms(c)
DAV:   5    -0.536544895380E+03    0.13077E-03   -0.25906E-03  1984   0.101E-01    0.708E-02
DAV:   6    -0.536544921186E+03   -0.25806E-04   -0.20047E-04  1960   0.348E-02
   1 F= -.53654492E+03 E0= -.53654492E+03  d E =-.108271E-14
the core state eigenenergies are
   1-  1s  -1277.8343  2s    -82.0074  2p    -48.1292

       N       E                     dE             d eps       ncg     rms          rms(c)
DAV:  15    -0.526154670027E+03    0.27726E-04   -0.42076E-04  1976   0.403E-02    0.724E-02
DAV:  16    -0.526154659753E+03    0.10274E-04   -0.13706E-05  1216   0.136E-02
   1 F= -.52615466E+03 E0= -.52615466E+03  d E =-.193873E-11
```

VASP's list of core levels for the supercell without the hole has it at -48.1292 eV. So the hole adds (-526.155) − (-536.545) + (-48.129) + 0.596 = -37.143 eV to the level's depth.

A hole in Mg2's 2p shell, on a 2×2×2 mesh. The settings with the hole are below, and then the last cycles without it and with it.

```
ENCUT = 450
LREAL = Auto
NBANDS = 128
ISMEAR = 0
SIGMA = 0.03
METAGGA = R2SCAN
ICORELEVEL = 2
CLNT = 1
CLN = 2
CLL = 1
CLZ = 1
NELECT = 240.0

       N       E                     dE             d eps       ncg     rms          rms(c)
DAV:   5    -0.536544854960E+03    0.13874E-03   -0.24883E-03  1976   0.999E-02    0.696E-02
DAV:   6    -0.536544889656E+03   -0.34696E-04   -0.18460E-04  1944   0.339E-02
   1 F= -.53654489E+03 E0= -.53654489E+03  d E =-.820567E-14
the core state eigenenergies are
   1-  1s  -1277.8569  2s    -82.0259  2p    -48.1477

       N       E                     dE             d eps       ncg     rms          rms(c)
DAV:  15    -0.526133381788E+03    0.42567E-04   -0.56133E-04  1984   0.463E-02    0.816E-02
DAV:  16    -0.526133382164E+03   -0.37663E-06   -0.15117E-05  1192   0.114E-02
   1 F= -.52613338E+03 E0= -.52613338E+03  d E =-.828376E-14
```

VASP's list of core levels for the supercell without the hole has it at -48.1477 eV. So the hole adds (-526.133) − (-536.545) + (-48.148) + 0.596 = -37.140 eV to the level's depth.

A hole in Br1's 3d shell, on a 2×2×2 mesh. The settings with the hole are below, and then the last cycles without it and with it.

```
ENCUT = 450
LREAL = Auto
NBANDS = 128
ISMEAR = 0
SIGMA = 0.03
METAGGA = R2SCAN
ICORELEVEL = 2
CLNT = 2
CLN = 3
CLL = 2
CLZ = 1
NELECT = 240.0

       N       E                     dE             d eps       ncg     rms          rms(c)
DAV:   5    -0.536548722263E+03    0.12577E-03   -0.21672E-03  1976   0.890E-02    0.569E-02
DAV:   6    -0.536548751859E+03   -0.29596E-04   -0.14637E-04  1552   0.292E-02
   1 F= -.53654875E+03 E0= -.53654875E+03  d E =-.789668E-15
the core state eigenenergies are
   9-  1s -13387.0021  2s  -1752.5218  2p  -1549.5285  3s   -242.6680  3p   -177.3176
       3d    -68.7358

       N       E                     dE             d eps       ncg     rms          rms(c)
DAV:  15    -0.601994138454E+03   -0.26291E-04   -0.57990E-04  2024   0.611E-02    0.676E-02
DAV:  16    -0.601994115798E+03    0.22656E-04   -0.66714E-05  1312   0.307E-02
   1 F= -.60199412E+03 E0= -.60199412E+03  d E =-.107339E-12
```

VASP's list of core levels for the supercell without the hole has it at -68.7358 eV. So the hole adds (-601.994) − (-536.549) + (-68.736) + 0.596 = -133.585 eV to the level's depth.

A hole in Br2's 3d shell, on a 2×2×2 mesh. The settings with the hole are below, and then the last cycles without it and with it.

```
ENCUT = 450
LREAL = Auto
NBANDS = 128
ISMEAR = 0
SIGMA = 0.03
METAGGA = R2SCAN
ICORELEVEL = 2
CLNT = 2
CLN = 3
CLL = 2
CLZ = 1
NELECT = 240.0

       N       E                     dE             d eps       ncg     rms          rms(c)
DAV:   5    -0.536548954156E+03    0.12517E-03   -0.21692E-03  1976   0.891E-02    0.569E-02
DAV:   6    -0.536548983298E+03   -0.29142E-04   -0.14549E-04  1552   0.292E-02
   1 F= -.53654898E+03 E0= -.53654898E+03  d E =-.276945E-14
the core state eigenenergies are
   9-  1s -13387.0140  2s  -1752.5352  2p  -1549.5417  3s   -242.6842  3p   -177.3339
       3d    -68.7523

       N       E                     dE             d eps       ncg     rms          rms(c)
DAV:  12    -0.601976726380E+03   -0.47922E-04   -0.24007E-03  2176   0.109E-01    0.788E-02
DAV:  13    -0.601976704699E+03    0.21681E-04   -0.26454E-04  1904   0.428E-02
   1 F= -.60197670E+03 E0= -.60197670E+03  d E =-.128395E-14
```

VASP's list of core levels for the supercell without the hole has it at -68.7523 eV. So the hole adds (-601.977) − (-536.549) + (-68.752) + 0.596 = -133.584 eV to the level's depth.

A hole in Rb1's 3d shell, on a 2×2×2 mesh. The settings with the hole are below, and then the last cycles without it and with it.

```
ENCUT = 450
LREAL = Auto
NBANDS = 129
ISMEAR = 0
SIGMA = 0.03
NELECT = 242.0
METAGGA = R2SCAN
ICORELEVEL = 2
CLNT = 3
CLN = 3
CLL = 2
CLZ = 1

       N       E                     dE             d eps       ncg     rms          rms(c)
DAV:   7    -0.538812820334E+03    0.12514E-03   -0.79299E-04  2160   0.777E-02    0.543E-02
DAV:   8    -0.538812819789E+03    0.54499E-06   -0.69455E-05  1472   0.273E-02
   1 F= -.53881282E+03 E0= -.53881282E+03  d E =-.121209E-12
the core state eigenenergies are
  33-  1s -15108.8092  2s  -2030.8702  2p  -1804.5604  3s   -304.7208  3p   -230.8553
       3d   -108.2757

       N       E                     dE             d eps       ncg     rms          rms(c)
DAV:  15    -0.640801504096E+03   -0.63518E-04   -0.63569E-04  2080   0.564E-02    0.283E-01
DAV:  16    -0.640801493140E+03    0.10956E-04   -0.34038E-05  1224   0.181E-02
   1 F= -.64080149E+03 E0= -.64080149E+03  d E =-.238306E-14
```

VASP's list of core levels for the supercell without the hole has it at -108.2757 eV. So the hole adds (-640.801) − (-538.813) + (-108.276) + 0.596 = -209.668 eV to the level's depth.

| Site | Depth (eV) | Hole taken from | What it adds (eV) | Sum (eV) |
| --- | --- | --- | --- | --- |
| Mg1 | 46.989 | Mg1 | -37.143 | 9.846 |
| Mg2 | 47.007 | Mg2 | -37.140 | 9.867 |
| Br1 | 67.595 | Br1 | -133.585 | -65.990 |
| Br2 | 67.612 | Br2 | -133.584 | -65.972 |
| Rb1 | 107.259 | Rb1 | -209.668 | -102.410 |

### RbAuBr4, a competing phase

Within 0.02 Å its space group is P21/c, and its cell of 12 atoms has these vectors in Å, which fix x, y and z: a₁ = (0.0000, -6.0755, 0.0000); a₂ = (-7.4492, 0.0000, -0.0160); a₃ = (-1.8534, 0.0000, -8.6754). Each atom's number in VASP's tables for this cell (a supercell has its own), its site and its fractional coordinates are:

(This output is printed above, under “NMR shieldings of RbMgAuBr4, polymorph S3”.)

(This table is printed above, under “NMR shieldings of RbMgAuBr4, polymorph S3”.)

The ground state in r²SCAN, on a 4×3×3 mesh, where the highest filled level is at -0.3111 and the lowest empty one at 1.3793 eV. Its core levels, by atom, are:

```
       N       E                     dE             d eps       ncg     rms          rms(c)
DAV:  12    -0.248728292742E+03   -0.45193E-06   -0.26288E-06  1444   0.155E-02
   1 F= -.24872829E+03 E0= -.24872829E+03  d E =-.674704E-18

the core state eigenenergies are
   1-  1s -13386.7163  2s  -1752.2128  2p  -1549.2224  3s   -242.3327  3p   -176.9814
       3d    -68.3952
   2-  1s -13386.7163  2s  -1752.2128  2p  -1549.2224  3s   -242.3327  3p   -176.9814
       3d    -68.3952
   3-  1s -13386.7163  2s  -1752.2128  2p  -1549.2224  3s   -242.3327  3p   -176.9814
       3d    -68.3952
   4-  1s -13386.7163  2s  -1752.2128  2p  -1549.2224  3s   -242.3327  3p   -176.9814
       3d    -68.3952
   5-  1s -13386.7497  2s  -1752.2371  2p  -1549.2480  3s   -242.3400  3p   -176.9882
       3d    -68.4006
   6-  1s -13386.7497  2s  -1752.2371  2p  -1549.2480  3s   -242.3400  3p   -176.9882
       3d    -68.4006
   7-  1s -13386.7497  2s  -1752.2371  2p  -1549.2480  3s   -242.3400  3p   -176.9882
       3d    -68.4006
   8-  1s -13386.7497  2s  -1752.2371  2p  -1549.2480  3s   -242.3400  3p   -176.9882
       3d    -68.4006
   9-  1s -15107.6443  2s  -2029.7115  2p  -1803.4008  3s   -303.5743  3p   -229.7091
       3d   -107.1298
  10-  1s -15107.6443  2s  -2029.7115  2p  -1803.4008  3s   -303.5743  3p   -229.7091
       3d   -107.1298
  11-  1s -80960.3470  2s -14326.4238  2p -12393.2399  3s  -3400.3114  3p  -2838.0133
       3d  -2239.2660  4s   -748.7413  4p   -563.3106  4d   -340.4192  4f    -92.6575
  12-  1s -80960.3470  2s -14326.4238  2p -12393.2399  3s  -3400.3114  3p  -2838.0133
       3d  -2239.2660  4s   -748.7413  4p   -563.3106  4d   -340.4192  4f    -92.6575
```

The ground state in LAK, on a 4×3×3 mesh, where the highest filled level is at -0.2930 and the lowest empty one at 1.5601 eV. Its core levels, by atom, are:

```
       N       E                     dE             d eps       ncg     rms          rms(c)
DAV:  16     0.277158843496E+03    0.85311E-06   -0.17962E-05  1724   0.214E-02
   1 F= 0.27715884E+03 E0= 0.27715884E+03  d E =-.724878E-95

the core state eigenenergies are
   1-  1s -13401.7243  2s  -1759.9699  2p  -1557.8162  3s   -246.0608  3p   -180.4264
       3d    -71.1429
   2-  1s -13401.7243  2s  -1759.9699  2p  -1557.8162  3s   -246.0608  3p   -180.4264
       3d    -71.1429
   3-  1s -13401.7243  2s  -1759.9699  2p  -1557.8162  3s   -246.0608  3p   -180.4264
       3d    -71.1429
   4-  1s -13401.7243  2s  -1759.9699  2p  -1557.8162  3s   -246.0608  3p   -180.4264
       3d    -71.1429
   5-  1s -13401.7553  2s  -1759.9927  2p  -1557.8402  3s   -246.0682  3p   -180.4335
       3d    -71.1488
   6-  1s -13401.7553  2s  -1759.9927  2p  -1557.8402  3s   -246.0682  3p   -180.4335
       3d    -71.1488
   7-  1s -13401.7553  2s  -1759.9927  2p  -1557.8402  3s   -246.0682  3p   -180.4335
       3d    -71.1488
   8-  1s -13401.7553  2s  -1759.9927  2p  -1557.8402  3s   -246.0682  3p   -180.4335
       3d    -71.1488
   9-  1s -15123.5279  2s  -2037.9709  2p  -1812.5453  3s   -307.4153  3p   -233.3107
       3d   -110.1718
  10-  1s -15123.5279  2s  -2037.9709  2p  -1812.5453  3s   -307.4153  3p   -233.3107
       3d   -110.1718
  11-  1s -80994.4201  2s -14347.9602  2p -12416.8590  3s  -3409.9515  3p  -2848.2003
       3d  -2250.7770  4s   -753.3247  4p   -567.8358  4d   -344.9885  4f    -96.5865
  12-  1s -80994.4201  2s -14347.9602  2p -12416.8590  3s  -3409.9515  3p  -2848.2003
       3d  -2250.7770  4s   -753.3247  4p   -567.8358  4d   -344.9885  4f    -96.5865
```

A level's depth is the highest filled level less its own energy:

| Site | Shell | Depth in r²SCAN (eV) | Depth in LAK (eV) |
| --- | --- | --- | --- |
| Br1 | 3d | 68.084 | 70.850 |
| Br2 | 3d | 68.090 | 70.856 |
| Rb1 | 3d | 106.819 | 109.879 |
| Au1 | 4f | 92.346 | 96.293 |

Its holes are made in a supercell of 48 atoms, in which a hole's images lie at least 12.0 Å away. The electron leaves the cell, whose charge a uniform background cancels.

The charge's images are screened by the electrons' permittivity, which r²SCAN gives, for independent particles and at zero frequency, as:

```
  frequency dependent      REAL DIELECTRIC FUNCTION (independent particle, no local field effects) density-density
     E(ev)        X           Y           Z          XY          YZ          ZX
  --------------------------------------------------------------------------------------------------------------
    0.000000    5.766086    5.099717    4.837278    0.000000    0.000000    0.537890
```

With it, Ewald's sum for a point charge in this supercell gives 0.342 eV, which the images have taken off the hole's energy and is added back.

A hole in Br1's 3d shell, on a 2×2×2 mesh. The settings with the hole are below, and then the last cycles without it and with it.

```
ENCUT = 450
LREAL = Auto
NBANDS = 192
ISMEAR = 0
SIGMA = 0.03
METAGGA = R2SCAN
ICORELEVEL = 2
CLNT = 1
CLN = 3
CLL = 2
CLZ = 1
NELECT = 368.0

       N       E                     dE             d eps       ncg     rms          rms(c)
DAV:   5    -0.982273023519E+03   -0.72075E-03   -0.27939E-03  3080   0.179E-01    0.152E-01
DAV:   6    -0.982273065746E+03   -0.42227E-04   -0.34769E-04  2736   0.582E-02
   1 F= -.98227307E+03 E0= -.98227307E+03  d E =-.209297E-17
the core state eigenenergies are
   1-  1s -13387.4207  2s  -1752.9175  2p  -1549.9270  3s   -243.0378  3p   -177.6865
       3d    -69.1004

       N       E                     dE             d eps       ncg     rms          rms(c)
DAV:  13    -0.104785501585E+04   -0.55049E-04   -0.83339E-04  3136   0.663E-02    0.349E-02
DAV:  14    -0.104785502359E+04   -0.77362E-05   -0.98781E-05  1896   0.256E-02
   1 F= -.10478550E+04 E0= -.10478550E+04  d E =-.144860E-16
```

VASP's list of core levels for the supercell without the hole has it at -69.1004 eV. So the hole adds (-1047.855) − (-982.273) + (-69.100) + 0.342 = -134.341 eV to the level's depth.

A hole in Br2's 3d shell, on a 2×2×2 mesh. The settings with the hole are below, and then the last cycles without it and with it.

```
ENCUT = 450
LREAL = Auto
NBANDS = 192
ISMEAR = 0
SIGMA = 0.03
METAGGA = R2SCAN
ICORELEVEL = 2
CLNT = 1
CLN = 3
CLL = 2
CLZ = 1
NELECT = 368.0

       N       E                     dE             d eps       ncg     rms          rms(c)
DAV:   5    -0.982273173387E+03   -0.72083E-03   -0.28252E-03  3080   0.180E-01    0.152E-01
DAV:   6    -0.982273213618E+03   -0.40232E-04   -0.34945E-04  2736   0.583E-02
   1 F= -.98227321E+03 E0= -.98227321E+03  d E =-.216058E-17
the core state eigenenergies are
   1-  1s -13387.4596  2s  -1752.9468  2p  -1549.9577  3s   -243.0492  3p   -177.6974
       3d    -69.1097

       N       E                     dE             d eps       ncg     rms          rms(c)
DAV:  12    -0.104793869702E+04   -0.63509E-04   -0.28596E-03  3784   0.114E-01    0.141E-01
DAV:  13    -0.104793872090E+04   -0.23885E-04   -0.43046E-04  3088   0.616E-02
   1 F= -.10479387E+04 E0= -.10479387E+04  d E =-.354174E-11
```

VASP's list of core levels for the supercell without the hole has it at -69.1097 eV. So the hole adds (-1047.939) − (-982.273) + (-69.110) + 0.342 = -134.434 eV to the level's depth.

A hole in Rb1's 3d shell, on a 2×2×2 mesh. The settings with the hole are below, and then the last cycles without it and with it.

```
ENCUT = 450
LREAL = Auto
NBANDS = 193
ISMEAR = 0
SIGMA = 0.03
NELECT = 370.0
METAGGA = R2SCAN
ICORELEVEL = 2
CLNT = 2
CLN = 3
CLL = 2
CLZ = 1

       N       E                     dE             d eps       ncg     rms          rms(c)
DAV:   7    -0.984544684281E+03    0.24248E-04   -0.53168E-04  2984   0.504E-02    0.930E-02
DAV:   8    -0.984544691248E+03   -0.69669E-05   -0.62485E-05  1704   0.234E-02
   1 F= -.98454469E+03 E0= -.98454469E+03  d E =-.142543E-17
the core state eigenenergies are
  33-  1s -15108.2552  2s  -2030.3211  2p  -1804.0106  3s   -304.1818  3p   -230.3165
       3d   -107.7371

       N       E                     dE             d eps       ncg     rms          rms(c)
DAV:  12    -0.108714170512E+04   -0.17617E-03   -0.33975E-03  3324   0.117E-01    0.340E-01
DAV:  13    -0.108714167248E+04    0.32636E-04   -0.21612E-04  3038   0.350E-02
   1 F= -.10871417E+04 E0= -.10871417E+04  d E =-.357579E-22
```

VASP's list of core levels for the supercell without the hole has it at -107.7371 eV. So the hole adds (-1087.142) − (-984.545) + (-107.737) + 0.342 = -209.993 eV to the level's depth.

A hole in Au1's 4f shell, on a 2×2×2 mesh. The settings with the hole are below, and then the last cycles without it and with it.

```
ENCUT = 450
LREAL = Auto
NBANDS = 196
ISMEAR = 0
SIGMA = 0.03
NELECT = 376.0
METAGGA = R2SCAN
ICORELEVEL = 2
CLNT = 3
CLN = 4
CLL = 3
CLZ = 1

       N       E                     dE             d eps       ncg     rms          rms(c)
DAV:   6    -0.981543329135E+03   -0.25579E-03   -0.16863E-03  5200   0.128E-01    0.803E-02
DAV:   7    -0.981543368185E+03   -0.39050E-04   -0.10781E-04  2236   0.574E-02
   1 F= -.98154337E+03 E0= -.98154337E+03  d E =-.122958E-67
the core state eigenenergies are
  41-  1s -80961.0959  2s -14327.1733  2p -12393.9895  3s  -3401.0575  3p  -2838.7593
       3d  -2240.0126  4s   -749.4817  4p   -564.0504  4d   -341.1586  4f    -93.3956

       N       E                     dE             d eps       ncg     rms          rms(c)
DAV:  42    -0.134555447178E+04    0.22762E-03   -0.25499E-04  2852   0.603E-02    0.914E-01
DAV:  43    -0.134555446220E+04    0.95816E-05   -0.12542E-04  1944   0.500E-02
   1 F= -.13455545E+04 E0= -.13455545E+04  d E =-.295212E-05
```

VASP's list of core levels for the supercell without the hole has it at -93.3956 eV. So the hole adds (-1345.554) − (-981.543) + (-93.396) + 0.342 = -457.065 eV to the level's depth.

| Site | Depth (eV) | Hole taken from | What it adds (eV) | Sum (eV) |
| --- | --- | --- | --- | --- |
| Br1 | 68.084 | Br1 | -134.341 | -66.257 |
| Br2 | 68.090 | Br2 | -134.434 | -66.344 |
| Rb1 | 106.819 | Rb1 | -209.993 | -103.174 |
| Au1 | 92.346 | Au1 | -457.065 | -364.719 |

### MgBr2, a competing phase

Within 0.02 Å its space group is R-3m, and its cell of 3 atoms has these vectors in Å, which fix x, y and z: a₁ = (-1.9116, 3.3110, 0.0000); a₂ = (1.9116, 3.3110, 0.0000); a₃ = (-1.9116, -1.1037, -6.2911). Each atom's number in VASP's tables for this cell (a supercell has its own), its site and its fractional coordinates are:

```
  1 Mg1   0.00000 0.00000 0.00000
  2 Br1   0.74601 0.50798 0.76197
  3 Br1   0.25399 0.49202 0.23804
```

| Site | Atoms in the cell | Neighbours (within 1.2 times either atom's nearest, as they are or scaled by covalent radii, with no atom but hydrogen between; a cation among anions lists only those) |
| --- | --- | --- |
| Mg1 | 1 | 6 Br at 2.67 Å |
| Br1 | 2 | 3 Mg at 2.67 Å |

The ground state in r²SCAN, on a 7×7×4 mesh, where the highest filled level is at -0.1372 and the lowest empty one at 5.0803 eV. Its core levels, by atom, are:

```
       N       E                     dE             d eps       ncg     rms          rms(c)
DAV:   7    -0.358206496508E+02   -0.73981E-07   -0.24853E-06  2336   0.899E-03
   1 F= -.35820650E+02 E0= -.35820650E+02  d E =-.499464E-22

the core state eigenenergies are
   1-  1s  -1276.7854  2s    -80.9306  2p    -47.0521
   2-  1s -13386.0406  2s  -1751.5612  2p  -1548.5677  3s   -241.7124  3p   -176.3621
       3d    -67.7805
   3-  1s -13386.0406  2s  -1751.5612  2p  -1548.5677  3s   -241.7124  3p   -176.3621
       3d    -67.7805
```

The ground state in LAK, on a 7×7×4 mesh, where the highest filled level is at -0.1117 and the lowest empty one at 5.4130 eV. Its core levels, by atom, are:

```
       N       E                     dE             d eps       ncg     rms          rms(c)
DAV:   9     0.291461730429E+02    0.10970E-07   -0.19559E-07  1144   0.338E-03
   1 F= 0.29146173E+02 E0= 0.29146173E+02  d E =-.339722E-25

the core state eigenenergies are
   1-  1s  -1278.5501  2s    -82.6310  2p    -48.3135
   2-  1s -13401.0762  2s  -1759.3378  2p  -1557.1824  3s   -245.4468  3p   -179.8124
       3d    -70.5319
   3-  1s -13401.0762  2s  -1759.3378  2p  -1557.1824  3s   -245.4468  3p   -179.8124
       3d    -70.5319
```

A level's depth is the highest filled level less its own energy:

| Site | Shell | Depth in r²SCAN (eV) | Depth in LAK (eV) |
| --- | --- | --- | --- |
| Mg1 | 2p | 46.915 | 48.202 |
| Br1 | 3d | 67.643 | 70.420 |

Its holes are made in a supercell of 33 atoms, in which a hole's images lie at least 10.1 Å away. The electron leaves the cell, whose charge a uniform background cancels.

The charge's images are screened by the electrons' permittivity, which r²SCAN gives, for independent particles and at zero frequency, as:

```
  frequency dependent      REAL DIELECTRIC FUNCTION (independent particle, no local field effects) density-density
     E(ev)        X           Y           Z          XY          YZ          ZX
  --------------------------------------------------------------------------------------------------------------
    0.000000    3.491663    3.491663    3.387047   -0.000000    0.000000    0.000000
```

With it, Ewald's sum for a point charge in this supercell gives 0.626 eV, which the images have taken off the hole's energy and is added back.

A hole in Mg1's 2p shell, on a 2×2×2 mesh. The settings with the hole are below, and then the last cycles without it and with it.

```
ENCUT = 450
LREAL = Auto
NBANDS = 96
ISMEAR = 0
SIGMA = 0.03
METAGGA = R2SCAN
ICORELEVEL = 2
CLNT = 1
CLN = 2
CLL = 1
CLZ = 1
NELECT = 176.0

       N       E                     dE             d eps       ncg     rms          rms(c)
DAV:   5    -0.393916416338E+03    0.36333E-03   -0.13626E-03  1664   0.105E-01    0.851E-02
DAV:   6    -0.393916431491E+03   -0.15154E-04   -0.28927E-04  1704   0.462E-02
   1 F= -.39391643E+03 E0= -.39391643E+03  d E =-.114726E-15
the core state eigenenergies are
   1-  1s  -1276.7834  2s    -80.9285  2p    -47.0499

       N       E                     dE             d eps       ncg     rms          rms(c)
DAV:  12    -0.384682184428E+03   -0.53049E-04   -0.13492E-04  1432   0.367E-02    0.566E-02
DAV:  13    -0.384682188941E+03   -0.45133E-05   -0.18905E-04  1568   0.382E-02
   1 F= -.38468219E+03 E0= -.38468219E+03  d E =-.180160E-16
```

VASP's list of core levels for the supercell without the hole has it at -47.0499 eV. So the hole adds (-384.682) − (-393.916) + (-47.050) + 0.626 = -37.190 eV to the level's depth.

A hole in Br1's 3d shell, on a 2×2×2 mesh. The settings with the hole are below, and then the last cycles without it and with it.

```
ENCUT = 450
LREAL = Auto
NBANDS = 96
ISMEAR = 0
SIGMA = 0.03
METAGGA = R2SCAN
ICORELEVEL = 2
CLNT = 2
CLN = 3
CLL = 2
CLZ = 1
NELECT = 176.0

       N       E                     dE             d eps       ncg     rms          rms(c)
DAV:   5    -0.393920741342E+03    0.22366E-03   -0.19499E-03  1648   0.106E-01    0.579E-02
DAV:   6    -0.393920739143E+03    0.21993E-05   -0.22789E-04  1568   0.397E-02
   1 F= -.39392074E+03 E0= -.39392074E+03  d E =-.643399E-15
the core state eigenenergies are
  12-  1s -13386.0392  2s  -1751.5597  2p  -1548.5662  3s   -241.7106  3p   -176.3604
       3d    -67.7787

       N       E                     dE             d eps       ncg     rms          rms(c)
DAV:  12    -0.460429882324E+03   -0.69515E-04   -0.22898E-04  1592   0.461E-02    0.311E-02
DAV:  13    -0.460429890394E+03   -0.80703E-05   -0.50339E-05  1008   0.237E-02
   1 F= -.46042989E+03 E0= -.46042989E+03  d E =-.403288E-15
```

VASP's list of core levels for the supercell without the hole has it at -67.7787 eV. So the hole adds (-460.430) − (-393.921) + (-67.779) + 0.626 = -133.662 eV to the level's depth.

| Site | Depth (eV) | Hole taken from | What it adds (eV) | Sum (eV) |
| --- | --- | --- | --- | --- |
| Mg1 | 46.915 | Mg1 | -37.190 | 9.725 |
| Br1 | 67.643 | Br1 | -133.662 | -66.019 |

### Au, a competing phase

Within 0.02 Å its space group is Fm-3m, and its cell of 1 atom has these vectors in Å, which fix x, y and z: a₁ = (0.0000, 2.0514, 2.0514); a₂ = (2.0514, 0.0000, 2.0514); a₃ = (2.0514, 2.0514, 0.0000). Each atom's number in VASP's tables for this cell (a supercell has its own), its site and its fractional coordinates are:

```
  1 Au1   0.50000 0.50000 0.50000
```

| Site | Atoms in the cell | Neighbours (within 1.2 times either atom's nearest, as they are or scaled by covalent radii, with no atom but hydrogen between; a cation among anions lists only those) |
| --- | --- | --- |
| Au1 | 1 | 12 Au at 2.90 Å |

The ground state in r²SCAN, on a 14×14×14 mesh, where the Fermi level is at 8.3817 eV. Its core levels, by atom, are:

```
       N       E                     dE             d eps       ncg     rms          rms(c)
DAV:   7    -0.498839658713E+02   -0.59089E-07   -0.11054E-08  2432   0.263E-03
   1 F= -.49883966E+02 E0= -.49883359E+02  d E =-.121470E-02

the core state eigenenergies are
   1-  1s -80951.9610  2s -14318.0118  2p -12384.8276  3s  -3391.9137  3p  -2829.6157
       3d  -2230.8646  4s   -740.3646  4p   -554.9352  4d   -332.0445  4f    -84.2882
```

The ground state in LAK, on a 14×14×14 mesh, where the Fermi level is at 8.8516 eV. Its core levels, by atom, are:

```
       N       E                     dE             d eps       ncg     rms          rms(c)
DAV:   7     0.565352377776E+02    0.10686E-06   -0.29416E-07  4275   0.188E-02
   1 F= 0.56535238E+02 E0= 0.56536059E+02  d E =-.164323E-02

the core state eigenenergies are
   1-  1s -80985.6348  2s -14339.1474  2p -12408.0455  3s  -3401.1644  3p  -2839.4138
       3d  -2241.9850  4s   -744.5748  4p   -559.0876  4d   -336.2407  4f    -87.8443
```

A level's depth is the Fermi level less its own energy:

| Site | Shell | Depth in r²SCAN (eV) | Depth in LAK (eV) |
| --- | --- | --- | --- |
| Au1 | 4f | 92.670 | 96.696 |

Its holes are made in a supercell of 27 atoms, in which a hole's images lie at least 8.7 Å away. It has no gap, so the electron stays in the cell, at the Fermi level.

A hole in Au1's 4f shell, on a 5×5×5 mesh. The settings with the hole are below, and then the last cycles without it and with it.

```
ENCUT = 450
LREAL = Auto
NBANDS = 165
ISMEAR = 0
SIGMA = 0.1
NELECT = 306.0
METAGGA = R2SCAN
ICORELEVEL = 2
CLNT = 1
CLN = 4
CLL = 3
CLZ = 1

       N       E                     dE             d eps       ncg     rms          rms(c)
DAV:   8    -0.136531378374E+04    0.30035E-04   -0.31191E-04  7676   0.184E-01    0.269E-02
DAV:   9    -0.136531380800E+04   -0.24262E-04   -0.22831E-04  6147   0.397E-02
   1 F= -.13653138E+04 E0= -.13652997E+04  d E =-.281264E-01
the core state eigenenergies are
   1-  1s -80951.3494  2s -14317.4011  2p -12384.2170  3s  -3391.3001  3p  -2829.0020
       3d  -2230.2515  4s   -739.7462  4p   -554.3163  4d   -331.4251  4f    -83.6677

       N       E                     dE             d eps       ncg     rms          rms(c)
DAV:   9    -0.173013749478E+04   -0.39438E-04   -0.13851E-03 10802   0.214E-01    0.527E-01
DAV:  10    -0.173013749936E+04   -0.45795E-05   -0.13648E-04  5215   0.905E-02
   1 F= -.17301375E+04 E0= -.17301057E+04  d E =-.635654E-01
```

VASP's list of core levels for the supercell without the hole has it at -83.6677 eV, and that run has its Fermi level at 9.2103 eV. So the hole adds (-1730.106) − (-1365.300) + (-83.668) − (9.210) = -457.684 eV to the level's depth.

| Site | Depth (eV) | Hole taken from | What it adds (eV) | Sum (eV) |
| --- | --- | --- | --- | --- |
| Au1 | 92.670 | Au1 | -457.684 | -365.014 |

### Shifts

The mean of Mg's sums in RbMgBr3, weighted by atoms, is 9.857 eV. So Mg1's line lies at 10.783 − (9.857) = +0.93 eV from it. The column without the hole is the same difference of the depths alone, and the error bar is how much that changes in LAK.

| Element | Reference | Mean of its sums (eV) |
| --- | --- | --- |
| Mg | RbMgBr3 | 9.857 |
| Br | RbMgBr3 | -65.984 |
| Rb | RbMgBr3 | -102.410 |
| Au | RbAuBr4 | -364.719 |

| Line | Phase | Site | Atoms | Reference | Shift (eV) | That shell's level, without the hole (eV) | Own hole |
| --- | --- | --- | --- | --- | --- | --- | --- |
| Mg 2p | S3 | Mg1 | 1 | RbMgBr3 | +0.93 ± 0.06 | +1.02 | yes |
| Mg 2p | S3 | Mg2 | 1 | RbMgBr3 | +1.06 ± 0.07 | +1.18 | no |
| Mg 2p | S3 | Mg3 | 1 | RbMgBr3 | +1.11 ± 0.06 | +1.23 | yes |
| Mg 2p | S3 | Mg4 | 1 | RbMgBr3 | +1.08 ± 0.07 | +1.22 | yes |
| Mg 2p | RbMgBr3 | Mg1 | 1 | RbMgBr3 | -0.01 ± <0.01 | -0.01 | yes |
| Mg 2p | RbMgBr3 | Mg2 | 1 | RbMgBr3 | +0.01 ± <0.01 | +0.01 | yes |
| Mg 2p | MgBr2 | Mg1 | 1 | RbMgBr3 | -0.13 ± 0.02 | -0.08 | yes |
| Br 3d | S3 | Br1 | 1 | RbMgBr3 | +0.08 ± 0.09 | +0.16 | yes |
| Br 3d | S3 | Br2 | 1 | RbMgBr3 | +1.21 ± 0.04 | +1.61 | no |
| Br 3d | S3 | Br3 | 1 | RbMgBr3 | +1.33 ± 0.05 | +1.73 | yes |
| Br 3d | S3 | Br4 | 1 | RbMgBr3 | +1.25 ± 0.04 | +1.65 | no |
| Br 3d | S3 | Br5 | 1 | RbMgBr3 | +1.88 ± 0.01 | +2.50 | yes |
| Br 3d | S3 | Br6 | 1 | RbMgBr3 | +0.87 ± 0.03 | +1.38 | no |
| Br 3d | S3 | Br7 | 1 | RbMgBr3 | +0.60 ± 0.05 | +1.11 | yes |
| Br 3d | S3 | Br8 | 1 | RbMgBr3 | +0.71 ± 0.05 | +1.23 | no |
| Br 3d | S3 | Br9 | 1 | RbMgBr3 | +1.11 ± 0.07 | +1.27 | no |
| Br 3d | S3 | Br10 | 1 | RbMgBr3 | +1.01 ± 0.06 | +1.18 | no |
| Br 3d | S3 | Br11 | 1 | RbMgBr3 | +1.10 ± 0.06 | +1.26 | no |
| Br 3d | S3 | Br12 | 1 | RbMgBr3 | +1.07 ± 0.05 | +1.24 | yes |
| Br 3d | S3 | Br13 | 1 | RbMgBr3 | +0.73 ± 0.06 | +0.90 | yes |
| Br 3d | S3 | Br14 | 1 | RbMgBr3 | +0.71 ± 0.08 | +0.88 | no |
| Br 3d | S3 | Br15 | 1 | RbMgBr3 | +0.70 ± 0.08 | +0.87 | no |
| Br 3d | S3 | Br16 | 1 | RbMgBr3 | +0.92 ± 0.08 | +1.09 | no |
| Br 3d | RbMgBr3 | Br1 | 4 | RbMgBr3 | -0.01 ± <0.01 | -0.01 | yes |
| Br 3d | RbMgBr3 | Br2 | 2 | RbMgBr3 | +0.01 ± <0.01 | +0.01 | yes |
| Br 3d | RbAuBr4 | Br1 | 4 | RbMgBr3 | -0.27 ± 0.03 | +0.48 | yes |
| Br 3d | RbAuBr4 | Br2 | 4 | RbMgBr3 | -0.36 ± 0.03 | +0.49 | yes |
| Br 3d | MgBr2 | Br1 | 2 | RbMgBr3 | -0.04 ± 0.02 | +0.04 | yes |
| Rb 3d | S3 | Rb1 | 1 | RbMgBr3 | +0.48 ± 0.06 | +0.69 | yes |
| Rb 3d | S3 | Rb2 | 1 | RbMgBr3 | +0.56 ± 0.09 | +0.77 | yes |
| Rb 3d | S3 | Rb3 | 1 | RbMgBr3 | +0.62 ± 0.06 | +0.91 | yes |
| Rb 3d | S3 | Rb4 | 1 | RbMgBr3 | +0.36 ± 0.07 | +0.58 | yes |
| Rb 3d | RbAuBr4 | Rb1 | 2 | RbMgBr3 | -0.76 ± 0.03 | -0.44 | yes |
| Au 4f | S3 | Au1 | 1 | RbAuBr4 | -0.53 ± 0.05 | -1.23 | yes |
| Au 4f | S3 | Au2 | 1 | RbAuBr4 | -0.67 ± 0.03 | -1.25 | yes |
| Au 4f | S3 | Au3 | 1 | RbAuBr4 | -0.43 ± 0.03 | -1.13 | no |
| Au 4f | S3 | Au4 | 1 | RbAuBr4 | -0.39 ± 0.04 | -1.21 | yes |
| Au 4f | Au | Au1 | 1 | RbAuBr4 | -0.30 ± 0.08 | +0.32 | yes |

The spacing of two elements' lines needs no valence top, and no correction for images while both holes stay compact, so its change from a competing phase is the surer mark. Its error bar is how much the same change, taken from the depths alone, differs in LAK.

| Lines | Phase | Competing phase | Difference of the mean sums (eV) | The same in the competing phase (eV) | Change (eV) |
| --- | --- | --- | --- | --- | --- |
| Br 3d − Mg 2p | S3 | RbMgBr3 | -75.930 | -75.841 | -0.09 ± 0.01 |
| Br 3d − Mg 2p | S3 | MgBr2 | -75.930 | -75.744 | -0.19 ± 0.01 |
| Rb 3d − Mg 2p | S3 | RbMgBr3 | -112.806 | -112.266 | -0.54 ± <0.01 |
| Rb 3d − Br 3d | S3 | RbMgBr3 | -36.876 | -36.426 | -0.45 ± 0.01 |
| Rb 3d − Br 3d | S3 | RbAuBr4 | -36.876 | -36.873 | +0.00 ± <0.01 |
| Au 4f − Br 3d | S3 | RbAuBr4 | -300.195 | -298.418 | -1.78 ± 0.05 |
| Au 4f − Rb 3d | S3 | RbAuBr4 | -263.319 | -261.545 | -1.77 ± 0.06 |

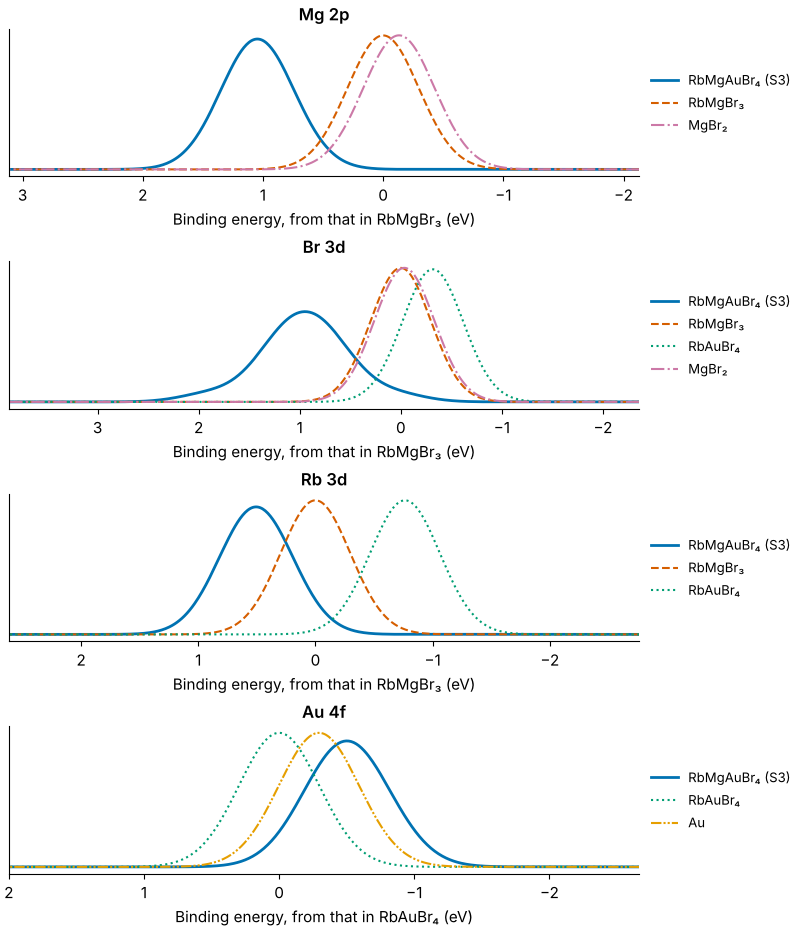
The core-level photoemission lines of RbMgAuBr4 (S3) and of its competing phases, with a core hole, in r²SCAN. Each crystal's energies are counted from its own valence top, or Fermi level if it has no gap, so unless both are metals, an offset between two crystals' lines includes the difference between those zeros. Each panel's zero is the mean line of the phase that its axis names. Lines are drawn 0.7 eV wide, without spin–orbit partners or satellites.


Each is the whole time from the start to the converged result. Like runs can differ several times over from one machine to another.

```
```

## Valence photoemission of RbMgAuBr4, polymorph S3

An X-ray ejects a valence electron from close to a nucleus, where its orbital is much as in the free atom. So the spectrum is the density of filled states, with each element's s, p, d and f parts weighted by that atomic shell's cross-section: I(E) = Σ (σ/s) × D(E), with s the share that is explained below. The weights fall at different rates as the photons harden, so two photon energies tell the orbitals apart.

The states are from r²SCAN, at a cutoff of 500 eV, on the structure that r²SCAN+rVV10 relaxed, and are repeated in LAK, a meta-GGA of another design, for an error bar. Their energies are Kohn–Sham levels, which put localised bands at too small a binding energy. Spin–orbit splitting, satellites, lifetimes and the angle of emission are left out. Spectra are broadened to 0.6 eV at half height.

A cross-section is for a whole electron, while D(E) counts only the part of each state that lies inside the atoms' spheres. So each cross-section is divided by the share of the free atom's orbital that lies inside the same sphere. That is rough where the share is small, as for a cation's empty outer shells.

Nothing bound by more than 34 eV is shown.

Polymorph S3 has the space group P1 and 28 atoms in its cell. Taken as metals: Au.

For reference, RbMgBr3, RbAuBr4, MgBr2 and Au are relaxed in the same way and put through the same calculation. They made up the lowest mixture of competing phases at 0 K in the learned potential of the structure search. DFT may favour another mixture, so a sample that split could hold other phases, with other spectra.

The cross-sections are calculated for free atoms in their ground configurations, in the Hartree–Fock–Slater model, without relativity. For each electron of a shell l they are σ = (4π²αω/3)[l R(l − 1)² + (l + 1) R(l + 1)²]/(2l + 1), with R the radial dipole integral to the continuum. Each orbital is given the cross-section of the element's outermost shell of that kind. Where the filled s or p shell beneath is in the valence too, states within 6 eV of that deep band's peak are given the deep shell's cross-section instead. A d or f part with no such shell in the valence is mostly the neighbours' tails, and gets no weight.

| Shell | Level in the free atom (eV) | Barns per electron at 1.5 keV | Barns per electron at 6 keV | Radius set for the sphere (Å) | Share inside it |
| --- | --- | --- | --- | --- | --- |
| Mg 3s | -6.9 | 190 | 5.1 | 1.41 | 0.42 |
| Mg 3p | -3.6 | 13.9 | 0.0991 | 1.41 | 0.15 |
| Br 4s | -23.4 | 1240 | 75.1 | 1.2 | 0.854 |
| Br 4p | -11.2 | 868 | 23.5 | 1.2 | 0.684 |
| Rb 5s | -4.0 | 94.8 | 5.84 | 1.45 | 0.0643 |
| Rb 4s | -35.6 | 1690 | 105 | 1.45 | 0.981 |
| Rb 5p | -2.5 | 39.7 | 1.16 | 1.45 | 0.0171 |
| Rb 4p | -20.1 | 1380 | 40.5 | 1.45 | 0.94 |
| Au 6s | -6.5 | 273 | 21.2 | 1.36 | 0.304 |
| Au 6p | -3.3 | 84.4 | 5.98 | 1.36 | 0.0732 |
| Au 5d | -12.6 | 2590 | 94.9 | 1.36 | 0.938 |

### RbMgAuBr4, polymorph S3

In r²SCAN, on a 4×3×2 mesh, the highest filled level is at 1.0138 eV. The settings and the last cycles are below, and then, as a sample of VASP's projections, those of the highest filled band at the first k-point. The atoms are 4 Mg, 16 Br, 4 Rb, 4 Au, in that order.

```
ENCUT = 500
ISMEAR = 0
SIGMA = 0.03
METAGGA = R2SCAN
LORBIT = 1
RWIGS = 1.41 1.2 1.45 1.36

       N       E                     dE             d eps       ncg     rms          rms(c)
DAV:  11    -0.530431119243E+03    0.23082E-04   -0.38753E-04  3680   0.758E-02    0.206E-01
DAV:  12    -0.530431130780E+03   -0.11537E-04   -0.65715E-05  2928   0.607E-02
   1 F= -.53043113E+03 E0= -.53043113E+03  d E =-.352702E-83

band   116 # energy    0.82303222 # occ.  2.00000000
ion      s     py     pz     px    dxy    dyz    dz2    dxz  x2-y2  fy3x2   fxyz   fyz2    fz3   fxz2   fzx2    fx3    tot
    1  0.000  0.000  0.000  0.000  0.000  0.000  0.000  0.000  0.000  0.000  0.000  0.000  0.000  0.000  0.000  0.000  0.000
    2  0.000  0.000  0.001  0.000  0.000  0.000  0.000  0.000  0.000  0.000  0.000  0.000  0.000  0.000  0.000  0.000  0.001
    3  0.000  0.000  0.000  0.000  0.000  0.000  0.000  0.000  0.000  0.000  0.000  0.000  0.000  0.000  0.000  0.000  0.000
    4  0.000  0.000  0.001  0.000  0.000  0.000  0.000  0.000  0.000  0.000  0.000  0.000  0.000  0.000  0.000  0.000  0.002
    5  0.000  0.006  0.000  0.001  0.000  0.000  0.000  0.000  0.000  0.000  0.000  0.000  0.000  0.000  0.000  0.000  0.007
    6  0.000  0.001  0.016  0.003  0.000  0.000  0.000  0.000  0.000  0.000  0.000  0.000  0.000  0.000  0.000  0.000  0.021
    7  0.000  0.001  0.000  0.000  0.000  0.000  0.000  0.000  0.000  0.000  0.000  0.000  0.000  0.000  0.000  0.000  0.001
    8  0.000  0.005  0.016  0.000  0.000  0.000  0.000  0.000  0.000  0.000  0.000  0.000  0.000  0.000  0.000  0.000  0.022
    9  0.000  0.006  0.001  0.001  0.000  0.000  0.000  0.000  0.000  0.000  0.000  0.000  0.000  0.000  0.000  0.000  0.009
   10  0.000  0.009  0.000  0.005  0.000  0.000  0.000  0.000  0.000  0.000  0.000  0.000  0.000  0.000  0.000  0.000  0.016
   11  0.000  0.012  0.001  0.028  0.000  0.000  0.000  0.000  0.000  0.000  0.000  0.000  0.000  0.000  0.000  0.000  0.041
   12  0.000  0.005  0.000  0.016  0.000  0.000  0.000  0.000  0.000  0.000  0.000  0.000  0.000  0.000  0.000  0.000  0.022
   13  0.000  0.000  0.002  0.000  0.000  0.000  0.000  0.000  0.000  0.000  0.000  0.000  0.000  0.000  0.000  0.000  0.002
   14  0.000  0.000  0.000  0.000  0.000  0.000  0.000  0.000  0.000  0.000  0.000  0.000  0.000  0.000  0.000  0.000  0.000
   15  0.000  0.000  0.001  0.000  0.000  0.000  0.000  0.000  0.000  0.000  0.000  0.000  0.000  0.000  0.000  0.000  0.001
   16  0.000  0.000  0.000  0.000  0.000  0.000  0.000  0.000  0.000  0.000  0.000  0.000  0.000  0.000  0.000  0.000  0.001
   17  0.000  0.000  0.000  0.000  0.000  0.000  0.000  0.000  0.000  0.000  0.000  0.000  0.000  0.000  0.000  0.000  0.001
   18  0.000  0.000  0.001  0.001  0.000  0.000  0.000  0.000  0.000  0.000  0.000  0.000  0.000  0.000  0.000  0.000  0.002
   19  0.000  0.001  0.000  0.000  0.000  0.000  0.000  0.000  0.000  0.000  0.000  0.000  0.000  0.000  0.000  0.000  0.001
   20  0.000  0.001  0.002  0.002  0.000  0.000  0.000  0.000  0.000  0.000  0.000  0.000  0.000  0.000  0.000  0.000  0.006
   21  0.000  0.000  0.000  0.000  0.000  0.000  0.000  0.000  0.000  0.000  0.000  0.000  0.000  0.000  0.000  0.000  0.000
   22  0.000  0.000  0.000  0.000  0.000  0.000  0.000  0.000  0.000  0.000  0.000  0.000  0.000  0.000  0.000  0.000  0.000
   23  0.000  0.000  0.000  0.000  0.000  0.000  0.000  0.000  0.000  0.000  0.000  0.000  0.000  0.000  0.000  0.000  0.001
   24  0.000  0.000  0.000  0.000  0.000  0.000  0.000  0.000  0.000  0.000  0.000  0.000  0.000  0.000  0.000  0.000  0.001
   25  0.019  0.002  0.002  0.000  0.003  0.115  0.000  0.029  0.000  0.000  0.000  0.000  0.000  0.000  0.000  0.000  0.170
   26  0.036  0.000  0.000  0.000  0.141  0.023  0.024  0.043  0.022  0.000  0.000  0.000  0.000  0.000  0.000  0.000  0.291
   27  0.014  0.001  0.003  0.001  0.011  0.094  0.001  0.037  0.002  0.000  0.000  0.000  0.000  0.000  0.000  0.000  0.165
   28  0.000  0.000  0.000  0.000  0.000  0.000  0.001  0.000  0.000  0.000  0.000  0.000  0.000  0.000  0.000  0.000  0.001
tot    0.072  0.052  0.048  0.060  0.157  0.233  0.027  0.110  0.025  0.000  0.001  0.000  0.000  0.000  0.000  0.000  0.786
```

In LAK, on a 4×3×2 mesh, the highest filled level is at 1.1314 eV. The settings and the last cycles are below, and then, as a sample of VASP's projections, those of the highest filled band at the first k-point. The atoms are 4 Mg, 16 Br, 4 Rb, 4 Au, in that order.

```
ENCUT = 500
ISMEAR = 0
SIGMA = 0.03
METAGGA = LAK
LORBIT = 1
RWIGS = 1.41 1.2 1.45 1.36

       N       E                     dE             d eps       ncg     rms          rms(c)
DAV:  33     0.534238132710E+03   -0.18276E-03   -0.15853E-03  5610   0.177E-01    0.129E-01
DAV:  34     0.534238123114E+03   -0.95964E-05   -0.49805E-05  3544   0.519E-02
   1 F= 0.53423812E+03 E0= 0.53423812E+03  d E =-.763674E-58

band   116 # energy    0.94184435 # occ.  2.00000000
ion      s     py     pz     px    dxy    dyz    dz2    dxz  x2-y2  fy3x2   fxyz   fyz2    fz3   fxz2   fzx2    fx3    tot
    1  0.000  0.000  0.000  0.000  0.000  0.000  0.000  0.000  0.000  0.000  0.000  0.000  0.000  0.000  0.000  0.000  0.000
    2  0.000  0.000  0.001  0.000  0.000  0.000  0.000  0.000  0.000  0.000  0.000  0.000  0.000  0.000  0.000  0.000  0.001
    3  0.000  0.000  0.000  0.000  0.000  0.000  0.000  0.000  0.000  0.000  0.000  0.000  0.000  0.000  0.000  0.000  0.000
    4  0.000  0.000  0.001  0.000  0.000  0.000  0.000  0.000  0.000  0.000  0.000  0.000  0.000  0.000  0.000  0.000  0.002
    5  0.000  0.006  0.000  0.001  0.000  0.000  0.000  0.000  0.000  0.000  0.000  0.000  0.000  0.000  0.000  0.000  0.007
    6  0.000  0.001  0.015  0.003  0.000  0.000  0.000  0.000  0.000  0.000  0.000  0.000  0.000  0.000  0.000  0.000  0.020
    7  0.000  0.001  0.000  0.000  0.000  0.000  0.000  0.000  0.000  0.000  0.000  0.000  0.000  0.000  0.000  0.000  0.001
    8  0.000  0.004  0.016  0.000  0.000  0.000  0.000  0.000  0.000  0.000  0.000  0.000  0.000  0.000  0.000  0.000  0.021
    9  0.000  0.006  0.001  0.001  0.000  0.000  0.000  0.000  0.000  0.000  0.000  0.000  0.000  0.000  0.000  0.000  0.009
   10  0.000  0.009  0.000  0.006  0.000  0.000  0.000  0.000  0.000  0.000  0.000  0.000  0.000  0.000  0.000  0.000  0.016
   11  0.000  0.012  0.000  0.027  0.000  0.000  0.000  0.000  0.000  0.000  0.000  0.000  0.000  0.000  0.000  0.000  0.040
   12  0.000  0.005  0.000  0.014  0.000  0.000  0.000  0.000  0.000  0.000  0.000  0.000  0.000  0.000  0.000  0.000  0.020
   13  0.000  0.000  0.002  0.000  0.000  0.000  0.000  0.000  0.000  0.000  0.000  0.000  0.000  0.000  0.000  0.000  0.002
   14  0.000  0.000  0.000  0.000  0.000  0.000  0.000  0.000  0.000  0.000  0.000  0.000  0.000  0.000  0.000  0.000  0.000
   15  0.000  0.000  0.001  0.000  0.000  0.000  0.000  0.000  0.000  0.000  0.000  0.000  0.000  0.000  0.000  0.000  0.001
   16  0.000  0.000  0.000  0.000  0.000  0.000  0.000  0.000  0.000  0.000  0.000  0.000  0.000  0.000  0.000  0.000  0.000
   17  0.000  0.000  0.000  0.000  0.000  0.000  0.000  0.000  0.000  0.000  0.000  0.000  0.000  0.000  0.000  0.000  0.001
   18  0.000  0.000  0.001  0.001  0.000  0.000  0.000  0.000  0.000  0.000  0.000  0.000  0.000  0.000  0.000  0.000  0.002
   19  0.000  0.001  0.000  0.000  0.000  0.000  0.000  0.000  0.000  0.000  0.000  0.000  0.000  0.000  0.000  0.000  0.001
   20  0.000  0.001  0.002  0.002  0.000  0.000  0.000  0.000  0.000  0.000  0.000  0.000  0.000  0.000  0.000  0.000  0.006
   21  0.000  0.000  0.000  0.000  0.000  0.000  0.000  0.000  0.000  0.000  0.000  0.000  0.000  0.000  0.000  0.000  0.000
   22  0.000  0.000  0.000  0.000  0.000  0.000  0.000  0.000  0.000  0.000  0.000  0.000  0.000  0.000  0.000  0.000  0.000
   23  0.000  0.000  0.000  0.000  0.000  0.000  0.000  0.000  0.000  0.000  0.000  0.000  0.000  0.000  0.000  0.000  0.001
   24  0.000  0.000  0.000  0.000  0.000  0.000  0.000  0.000  0.000  0.000  0.000  0.000  0.000  0.000  0.000  0.000  0.001
   25  0.019  0.002  0.002  0.000  0.003  0.113  0.000  0.029  0.000  0.000  0.000  0.000  0.000  0.000  0.000  0.000  0.168
   26  0.038  0.000  0.000  0.000  0.145  0.023  0.025  0.044  0.022  0.000  0.000  0.000  0.000  0.000  0.000  0.000  0.297
   27  0.015  0.001  0.003  0.001  0.011  0.095  0.001  0.037  0.002  0.000  0.000  0.000  0.000  0.000  0.000  0.000  0.165
   28  0.000  0.000  0.000  0.000  0.000  0.000  0.001  0.000  0.000  0.000  0.000  0.000  0.000  0.000  0.000  0.000  0.001
tot    0.075  0.051  0.046  0.058  0.160  0.232  0.027  0.110  0.025  0.000  0.001  0.000  0.000  0.000  0.000  0.000  0.785
```

The filled states of r²SCAN, per eV and atom, summed from VASP's projections with a Gaussian of standard deviation 0.15 eV, and the two spectra in barns per eV and atom, are below. Rows with next to no filled states are left out.

| Binding energy (eV) | Mg s | Mg p | Mg d | Br s | Br p | Rb s | Rb p | Au s | Au p | Au d | At 1.5 keV | At 6 keV |
| --- | --- | --- | --- | --- | --- | --- | --- | --- | --- | --- | --- | --- |
| -0.4 | 0.000 | 0.000 | 0.000 | 0.000 | 0.000 | 0.000 | 0.000 | 0.000 | 0.000 | 0.001 | 30 | 1.12 |
| -0.2 | 0.000 | 0.000 | 0.000 | 0.000 | 0.005 | 0.000 | 0.000 | 0.002 | 0.000 | 0.016 | 98.1 | 3.65 |
| 0.0 | 0.000 | 0.000 | 0.000 | 0.000 | 0.025 | 0.000 | 0.000 | 0.011 | 0.001 | 0.077 | 180 | 6.7 |
| 0.2 | 0.000 | 0.000 | 0.000 | 0.000 | 0.025 | 0.000 | 0.000 | 0.011 | 0.001 | 0.077 | 202 | 7.45 |
| 0.4 | 0.000 | 0.000 | 0.000 | 0.000 | 0.013 | 0.000 | 0.000 | 0.003 | 0.000 | 0.022 | 217 | 7.6 |
| 0.6 | 0.000 | 0.000 | 0.000 | 0.000 | 0.074 | 0.000 | 0.000 | 0.004 | 0.000 | 0.052 | 387 | 12.9 |
| 0.8 | 0.000 | 0.001 | 0.001 | 0.000 | 0.261 | 0.000 | 0.001 | 0.009 | 0.001 | 0.136 | 744 | 24.2 |
| 1.0 | 0.001 | 0.002 | 0.002 | 0.001 | 0.498 | 0.000 | 0.003 | 0.014 | 0.001 | 0.224 | 1120 | 36.2 |
| 1.2 | 0.001 | 0.003 | 0.004 | 0.001 | 0.571 | 0.000 | 0.003 | 0.017 | 0.002 | 0.250 | 1330 | 42.7 |
| 1.4 | 0.001 | 0.005 | 0.006 | 0.001 | 0.571 | 0.000 | 0.003 | 0.014 | 0.002 | 0.216 | 1400 | 44.8 |
| 1.6 | 0.002 | 0.007 | 0.009 | 0.001 | 0.613 | 0.000 | 0.003 | 0.010 | 0.003 | 0.215 | 1520 | 48.7 |
| 1.8 | 0.002 | 0.010 | 0.011 | 0.001 | 0.642 | 0.000 | 0.003 | 0.009 | 0.004 | 0.317 | 1770 | 57.8 |
| 2.0 | 0.002 | 0.012 | 0.012 | 0.002 | 0.630 | 0.000 | 0.004 | 0.012 | 0.005 | 0.500 | 2040 | 68.1 |
| 2.2 | 0.002 | 0.013 | 0.009 | 0.002 | 0.531 | 0.001 | 0.004 | 0.014 | 0.005 | 0.553 | 2150 | 73 |
| 2.4 | 0.002 | 0.013 | 0.007 | 0.003 | 0.449 | 0.001 | 0.004 | 0.014 | 0.006 | 0.570 | 2050 | 70.2 |
| 2.6 | 0.003 | 0.013 | 0.005 | 0.003 | 0.428 | 0.001 | 0.004 | 0.012 | 0.008 | 0.458 | 1770 | 60.3 |
| 2.8 | 0.003 | 0.014 | 0.004 | 0.003 | 0.417 | 0.001 | 0.004 | 0.010 | 0.010 | 0.270 | 1410 | 47.3 |
| 3.0 | 0.004 | 0.015 | 0.004 | 0.003 | 0.397 | 0.001 | 0.003 | 0.007 | 0.011 | 0.182 | 1140 | 37.4 |
| 3.2 | 0.005 | 0.016 | 0.003 | 0.003 | 0.383 | 0.001 | 0.003 | 0.005 | 0.011 | 0.153 | 1020 | 33.4 |
| 3.4 | 0.006 | 0.018 | 0.003 | 0.003 | 0.370 | 0.000 | 0.003 | 0.005 | 0.008 | 0.180 | 1050 | 34.6 |
| 3.6 | 0.008 | 0.017 | 0.002 | 0.003 | 0.338 | 0.000 | 0.003 | 0.008 | 0.006 | 0.253 | 1160 | 38.7 |
| 3.8 | 0.010 | 0.015 | 0.002 | 0.004 | 0.328 | 0.000 | 0.003 | 0.012 | 0.007 | 0.323 | 1220 | 41.4 |
| 4.0 | 0.015 | 0.011 | 0.002 | 0.004 | 0.304 | 0.000 | 0.003 | 0.010 | 0.008 | 0.295 | 1120 | 38 |
| 4.2 | 0.018 | 0.008 | 0.001 | 0.003 | 0.235 | 0.000 | 0.002 | 0.004 | 0.005 | 0.192 | 851 | 28.7 |
| 4.4 | 0.022 | 0.004 | 0.001 | 0.003 | 0.161 | 0.000 | 0.001 | 0.001 | 0.002 | 0.089 | 563 | 18.6 |
| 4.6 | 0.032 | 0.003 | 0.001 | 0.004 | 0.152 | 0.000 | 0.001 | 0.001 | 0.001 | 0.039 | 366 | 11.8 |
| 4.8 | 0.023 | 0.002 | 0.001 | 0.003 | 0.108 | 0.000 | 0.001 | 0.001 | 0.001 | 0.024 | 279 | 9.06 |
| 5.0 | 0.005 | 0.001 | 0.000 | 0.003 | 0.062 | 0.000 | 0.000 | 0.008 | 0.000 | 0.043 | 301 | 10.3 |
| 5.2 | 0.002 | 0.001 | 0.000 | 0.008 | 0.120 | 0.000 | 0.001 | 0.023 | 0.000 | 0.100 | 379 | 13.4 |
| 5.4 | 0.003 | 0.001 | 0.000 | 0.009 | 0.140 | 0.000 | 0.001 | 0.027 | 0.001 | 0.105 | 366 | 13.1 |
| 5.6 | 0.001 | 0.000 | 0.000 | 0.003 | 0.048 | 0.000 | 0.000 | 0.009 | 0.000 | 0.035 | 235 | 8.41 |
| 5.8 | 0.000 | 0.000 | 0.000 | 0.000 | 0.008 | 0.000 | 0.000 | 0.002 | 0.000 | 0.006 | 136 | 4.87 |
| 6.0 | 0.000 | 0.000 | 0.000 | 0.001 | 0.041 | 0.000 | 0.000 | 0.009 | 0.000 | 0.033 | 138 | 4.93 |
| 6.2 | 0.000 | 0.000 | 0.000 | 0.001 | 0.060 | 0.000 | 0.001 | 0.013 | 0.001 | 0.048 | 141 | 5.04 |
| 6.4 | 0.000 | 0.000 | 0.000 | 0.000 | 0.015 | 0.000 | 0.000 | 0.003 | 0.000 | 0.012 | 85.6 | 3.07 |
| 6.6 | 0.000 | 0.000 | 0.000 | 0.000 | 0.001 | 0.000 | 0.000 | 0.000 | 0.000 | 0.001 | 28.5 | 1.02 |
| 9.6 | 0.000 | 0.000 | 0.000 | 0.000 | 0.000 | 0.000 | 0.005 | 0.000 | 0.000 | 0.000 | 136 | 4.03 |
| 9.8 | 0.000 | 0.000 | 0.000 | 0.001 | 0.000 | 0.000 | 0.141 | 0.000 | 0.000 | 0.000 | 507 | 15 |
| 10.0 | 0.000 | 0.000 | 0.000 | 0.003 | 0.002 | 0.000 | 0.823 | 0.000 | 0.000 | 0.000 | 1120 | 33 |
| 10.2 | 0.000 | 0.000 | 0.000 | 0.005 | 0.003 | 0.000 | 1.426 | 0.000 | 0.000 | 0.000 | 1500 | 44.3 |
| 10.4 | 0.000 | 0.000 | 0.000 | 0.003 | 0.002 | 0.000 | 1.002 | 0.000 | 0.000 | 0.000 | 1260 | 37.1 |
| 10.6 | 0.000 | 0.000 | 0.000 | 0.001 | 0.001 | 0.000 | 0.285 | 0.000 | 0.000 | 0.000 | 658 | 19.4 |
| 10.8 | 0.000 | 0.000 | 0.000 | 0.000 | 0.000 | 0.000 | 0.022 | 0.000 | 0.000 | 0.000 | 213 | 6.29 |
| 13.2 | 0.000 | 0.000 | 0.000 | 0.001 | 0.000 | 0.000 | 0.000 | 0.000 | 0.000 | 0.000 | 17.8 | 1.07 |
| 13.4 | 0.000 | 0.000 | 0.000 | 0.019 | 0.000 | 0.000 | 0.000 | 0.000 | 0.000 | 0.000 | 61 | 3.67 |
| 13.6 | 0.000 | 0.001 | 0.000 | 0.113 | 0.000 | 0.000 | 0.000 | 0.000 | 0.000 | 0.000 | 114 | 6.87 |
| 13.8 | 0.000 | 0.001 | 0.000 | 0.113 | 0.000 | 0.000 | 0.000 | 0.000 | 0.000 | 0.000 | 127 | 7.64 |
| 14.0 | 0.000 | 0.000 | 0.000 | 0.024 | 0.000 | 0.000 | 0.000 | 0.000 | 0.000 | 0.000 | 146 | 8.81 |
| 14.2 | 0.000 | 0.001 | 0.001 | 0.099 | 0.000 | 0.000 | 0.000 | 0.000 | 0.000 | 0.000 | 322 | 19.4 |
| 14.4 | 0.001 | 0.003 | 0.002 | 0.478 | 0.000 | 0.000 | 0.001 | 0.000 | 0.001 | 0.001 | 675 | 40.6 |
| 14.6 | 0.002 | 0.004 | 0.003 | 0.804 | 0.001 | 0.000 | 0.002 | 0.001 | 0.003 | 0.002 | 995 | 59.8 |
| 14.8 | 0.002 | 0.005 | 0.002 | 0.829 | 0.001 | 0.000 | 0.002 | 0.002 | 0.002 | 0.004 | 1080 | 64.7 |
| 15.0 | 0.003 | 0.003 | 0.001 | 0.626 | 0.001 | 0.000 | 0.001 | 0.003 | 0.001 | 0.005 | 936 | 56.1 |
| 15.2 | 0.003 | 0.002 | 0.000 | 0.484 | 0.001 | 0.000 | 0.001 | 0.003 | 0.002 | 0.004 | 703 | 42.1 |
| 15.4 | 0.003 | 0.001 | 0.000 | 0.306 | 0.000 | 0.000 | 0.000 | 0.002 | 0.002 | 0.003 | 443 | 26.5 |
| 15.6 | 0.001 | 0.000 | 0.000 | 0.058 | 0.000 | 0.000 | 0.000 | 0.000 | 0.000 | 0.001 | 225 | 13.4 |
| 15.8 | 0.000 | 0.000 | 0.000 | 0.049 | 0.000 | 0.000 | 0.000 | 0.001 | 0.000 | 0.001 | 139 | 8.31 |
| 16.0 | 0.000 | 0.000 | 0.000 | 0.137 | 0.000 | 0.000 | 0.000 | 0.002 | 0.001 | 0.003 | 135 | 8 |
| 16.2 | 0.000 | 0.000 | 0.000 | 0.068 | 0.000 | 0.000 | 0.000 | 0.001 | 0.001 | 0.002 | 99.8 | 5.93 |
| 16.4 | 0.000 | 0.000 | 0.000 | 0.006 | 0.000 | 0.000 | 0.000 | 0.000 | 0.000 | 0.000 | 42.1 | 2.5 |
| 26.0 | 0.000 | 0.000 | 0.000 | 0.000 | 0.000 | 0.001 | 0.000 | 0.000 | 0.000 | 0.000 | 37.2 | 2.31 |
| 26.2 | 0.000 | 0.000 | 0.000 | 0.000 | 0.000 | 0.024 | 0.000 | 0.000 | 0.000 | 0.000 | 161 | 9.97 |
| 26.4 | 0.000 | 0.000 | 0.000 | 0.000 | 0.000 | 0.214 | 0.000 | 0.000 | 0.000 | 0.000 | 407 | 25.3 |
| 26.6 | 0.000 | 0.000 | 0.000 | 0.000 | 0.000 | 0.502 | 0.000 | 0.000 | 0.000 | 0.000 | 620 | 38.5 |
| 26.8 | 0.000 | 0.000 | 0.000 | 0.000 | 0.000 | 0.431 | 0.000 | 0.000 | 0.000 | 0.000 | 578 | 35.9 |
| 27.0 | 0.000 | 0.000 | 0.000 | 0.000 | 0.000 | 0.142 | 0.000 | 0.000 | 0.000 | 0.000 | 332 | 20.6 |
| 27.2 | 0.000 | 0.000 | 0.000 | 0.000 | 0.000 | 0.012 | 0.000 | 0.000 | 0.000 | 0.000 | 116 | 7.2 |

The peaks at 1.5 keV are below. A peak's place in LAK is the energy that has the same share of the electrons above it.

| Phase | Binding energy (eV) | In LAK (eV) | Height (b/eV per atom) | Made of |
| --- | --- | --- | --- | --- |
| S3 | 2.2 ± <0.1 | 2.2 | 2150 | Au d 67%, Br p 32% |
| S3 | 3.8 ± <0.1 | 3.8 | 1220 | Au d 64%, Br p 33% |
| S3 | 10.2 ± 0.1 | 10.3 | 1500 | Rb p 99% |
| S3 | 14.8 ± 0.1 | 14.9 | 1080 | Br s 98% |
| S3 | 26.7 ± 0.2 | 26.9 | 636 | Rb s 100% |

### RbMgBr3, a competing phase

In r²SCAN, on a 4×4×4 mesh, the highest filled level is at -0.1567 eV. The settings and the last cycles are below, and then, as a sample of VASP's projections, those of the highest filled band at the first k-point. The atoms are 2 Mg, 6 Br, 2 Rb, in that order.

```
ENCUT = 500
ISMEAR = 0
SIGMA = 0.03
METAGGA = R2SCAN
LORBIT = 1
RWIGS = 1.41 1.2 1.45

       N       E                     dE             d eps       ncg     rms          rms(c)
DAV:   6    -0.138701091262E+03   -0.14900E-04   -0.64264E-05  3504   0.383E-02    0.153E-01
DAV:   7    -0.138701092281E+03   -0.10193E-05   -0.81865E-06  2336   0.156E-02
   1 F= -.13870109E+03 E0= -.13870109E+03  d E =-.329792E-16

band    32 # energy   -0.15667590 # occ.  2.00000000
ion      s     py     pz     px    dxy    dyz    dz2    dxz  x2-y2  fy3x2   fxyz   fyz2    fz3   fxz2   fzx2    fx3    tot
    1  0.000  0.000  0.000  0.000  0.000  0.000  0.000  0.000  0.000  0.000  0.000  0.000  0.000  0.000  0.000  0.000  0.000
    2  0.000  0.000  0.000  0.000  0.000  0.000  0.000  0.000  0.000  0.000  0.000  0.000  0.000  0.000  0.000  0.000  0.000
    3  0.000  0.112  0.001  0.002  0.000  0.000  0.000  0.000  0.000  0.000  0.000  0.000  0.000  0.000  0.000  0.000  0.115
    4  0.000  0.019  0.093  0.002  0.000  0.000  0.000  0.000  0.000  0.000  0.000  0.000  0.000  0.000  0.000  0.000  0.114
    5  0.000  0.019  0.093  0.002  0.000  0.000  0.000  0.000  0.000  0.000  0.000  0.000  0.000  0.000  0.000  0.000  0.114
    6  0.000  0.112  0.001  0.002  0.000  0.000  0.000  0.000  0.000  0.000  0.000  0.000  0.000  0.000  0.000  0.000  0.115
    7  0.000  0.023  0.069  0.000  0.000  0.000  0.000  0.000  0.000  0.000  0.000  0.000  0.000  0.000  0.000  0.000  0.092
    8  0.000  0.023  0.069  0.000  0.000  0.000  0.000  0.000  0.000  0.000  0.000  0.000  0.000  0.000  0.000  0.000  0.092
    9  0.000  0.000  0.000  0.000  0.000  0.000  0.000  0.000  0.000  0.000  0.000  0.000  0.000  0.000  0.000  0.000  0.000
   10  0.000  0.000  0.000  0.000  0.000  0.000  0.000  0.000  0.000  0.000  0.000  0.000  0.000  0.000  0.000  0.000  0.000
tot    0.000  0.309  0.326  0.007  0.000  0.000  0.000  0.000  0.000  0.000  0.000  0.001  0.000  0.000  0.000  0.000  0.643
```

In LAK, on a 4×4×4 mesh, the highest filled level is at -0.1428 eV. The settings and the last cycles are below, and then, as a sample of VASP's projections, those of the highest filled band at the first k-point. The atoms are 2 Mg, 6 Br, 2 Rb, in that order.

```
ENCUT = 500
ISMEAR = 0
SIGMA = 0.03
METAGGA = LAK
LORBIT = 1
RWIGS = 1.41 1.2 1.45

       N       E                     dE             d eps       ncg     rms          rms(c)
DAV:  11     0.120119238426E+03    0.10072E-04   -0.29022E-04  3650   0.597E-02    0.695E-02
DAV:  12     0.120119241803E+03    0.33772E-05   -0.14144E-05  2611   0.163E-02
   1 F= 0.12011924E+03 E0= 0.12011924E+03  d E =-.271297E-15

band    32 # energy   -0.14275602 # occ.  2.00000000
ion      s     py     pz     px    dxy    dyz    dz2    dxz  x2-y2  fy3x2   fxyz   fyz2    fz3   fxz2   fzx2    fx3    tot
    1  0.000  0.000  0.000  0.000  0.000  0.000  0.000  0.000  0.000  0.000  0.000  0.000  0.000  0.000  0.000  0.000  0.000
    2  0.000  0.000  0.000  0.000  0.000  0.000  0.000  0.000  0.000  0.000  0.000  0.000  0.000  0.000  0.000  0.000  0.000
    3  0.000  0.111  0.001  0.002  0.000  0.000  0.000  0.000  0.000  0.000  0.000  0.000  0.000  0.000  0.000  0.000  0.114
    4  0.000  0.019  0.093  0.002  0.000  0.000  0.000  0.000  0.000  0.000  0.000  0.000  0.000  0.000  0.000  0.000  0.114
    5  0.000  0.019  0.093  0.002  0.000  0.000  0.000  0.000  0.000  0.000  0.000  0.000  0.000  0.000  0.000  0.000  0.114
    6  0.000  0.111  0.001  0.002  0.000  0.000  0.000  0.000  0.000  0.000  0.000  0.000  0.000  0.000  0.000  0.000  0.114
    7  0.000  0.023  0.069  0.000  0.000  0.000  0.000  0.000  0.000  0.000  0.000  0.000  0.000  0.000  0.000  0.000  0.092
    8  0.000  0.023  0.069  0.000  0.000  0.000  0.000  0.000  0.000  0.000  0.000  0.000  0.000  0.000  0.000  0.000  0.092
    9  0.000  0.000  0.000  0.000  0.000  0.000  0.000  0.000  0.000  0.000  0.000  0.000  0.000  0.000  0.000  0.000  0.000
   10  0.000  0.000  0.000  0.000  0.000  0.000  0.000  0.000  0.000  0.000  0.000  0.000  0.000  0.000  0.000  0.000  0.000
tot    0.000  0.308  0.324  0.007  0.000  0.000  0.000  0.000  0.000  0.000  0.000  0.001  0.000  0.000  0.000  0.000  0.640
```

The filled states of r²SCAN, per eV and atom, summed from VASP's projections with a Gaussian of standard deviation 0.15 eV, and the two spectra in barns per eV and atom, are below. Rows with next to no filled states are left out.

| Binding energy (eV) | Mg s | Mg p | Mg d | Mg f | Br s | Br p | Rb s | Rb p | At 1.5 keV | At 6 keV |
| --- | --- | --- | --- | --- | --- | --- | --- | --- | --- | --- |
| -0.2 | 0.000 | 0.000 | 0.000 | 0.000 | 0.000 | 0.010 | 0.000 | 0.000 | 85.1 | 2.31 |
| 0.0 | 0.000 | 0.001 | 0.001 | 0.000 | 0.000 | 0.116 | 0.000 | 0.000 | 292 | 7.9 |
| 0.2 | 0.000 | 0.006 | 0.004 | 0.002 | 0.001 | 0.499 | 0.000 | 0.001 | 657 | 17.8 |
| 0.4 | 0.000 | 0.012 | 0.010 | 0.005 | 0.001 | 0.914 | 0.000 | 0.003 | 1050 | 28.4 |
| 0.6 | 0.001 | 0.013 | 0.017 | 0.005 | 0.002 | 1.082 | 0.000 | 0.003 | 1290 | 35 |
| 0.8 | 0.001 | 0.014 | 0.026 | 0.004 | 0.002 | 1.172 | 0.000 | 0.004 | 1300 | 35.2 |
| 1.0 | 0.002 | 0.009 | 0.020 | 0.003 | 0.002 | 0.840 | 0.000 | 0.003 | 1090 | 29.7 |
| 1.2 | 0.001 | 0.006 | 0.013 | 0.002 | 0.002 | 0.573 | 0.001 | 0.004 | 849 | 23.1 |
| 1.4 | 0.001 | 0.009 | 0.013 | 0.002 | 0.002 | 0.531 | 0.001 | 0.005 | 701 | 19.1 |
| 1.6 | 0.002 | 0.015 | 0.010 | 0.002 | 0.003 | 0.458 | 0.001 | 0.004 | 633 | 17.3 |
| 1.8 | 0.003 | 0.024 | 0.006 | 0.001 | 0.004 | 0.426 | 0.000 | 0.004 | 640 | 17.5 |
| 2.0 | 0.003 | 0.040 | 0.005 | 0.002 | 0.005 | 0.563 | 0.001 | 0.006 | 710 | 19.4 |
| 2.2 | 0.002 | 0.051 | 0.005 | 0.001 | 0.004 | 0.643 | 0.001 | 0.008 | 735 | 20.1 |
| 2.4 | 0.004 | 0.043 | 0.005 | 0.001 | 0.003 | 0.523 | 0.001 | 0.007 | 619 | 16.9 |
| 2.6 | 0.004 | 0.027 | 0.003 | 0.000 | 0.002 | 0.286 | 0.001 | 0.003 | 408 | 11.1 |
| 2.8 | 0.003 | 0.010 | 0.001 | 0.000 | 0.001 | 0.087 | 0.000 | 0.001 | 246 | 6.8 |
| 3.0 | 0.023 | 0.007 | 0.001 | 0.000 | 0.004 | 0.111 | 0.000 | 0.001 | 239 | 6.75 |
| 3.2 | 0.074 | 0.009 | 0.002 | 0.000 | 0.012 | 0.281 | 0.000 | 0.001 | 314 | 8.95 |
| 3.4 | 0.073 | 0.008 | 0.002 | 0.000 | 0.014 | 0.265 | 0.000 | 0.001 | 314 | 8.99 |
| 3.6 | 0.038 | 0.004 | 0.001 | 0.000 | 0.007 | 0.133 | 0.000 | 0.001 | 213 | 6.12 |
| 3.8 | 0.013 | 0.001 | 0.001 | 0.000 | 0.002 | 0.044 | 0.000 | 0.000 | 101 | 2.9 |
| 4.0 | 0.002 | 0.000 | 0.000 | 0.000 | 0.000 | 0.007 | 0.000 | 0.000 | 33.7 | 0.969 |
| 4.2 | 0.000 | 0.000 | 0.000 | 0.000 | 0.000 | 0.000 | 0.000 | 0.000 | 7.72 | 0.222 |
| 9.0 | 0.000 | 0.000 | 0.000 | 0.000 | 0.000 | 0.000 | 0.000 | 0.048 | 580 | 17.1 |
| 9.2 | 0.000 | 0.000 | 0.000 | 0.000 | 0.003 | 0.001 | 0.000 | 0.862 | 1600 | 47.1 |
| 9.4 | 0.000 | 0.000 | 0.000 | 0.000 | 0.008 | 0.004 | 0.000 | 2.701 | 2380 | 70.2 |
| 9.6 | 0.000 | 0.000 | 0.000 | 0.000 | 0.004 | 0.002 | 0.000 | 1.465 | 1920 | 56.7 |
| 9.8 | 0.000 | 0.000 | 0.000 | 0.000 | 0.000 | 0.000 | 0.000 | 0.137 | 840 | 24.8 |
| 10.0 | 0.000 | 0.000 | 0.000 | 0.000 | 0.000 | 0.000 | 0.000 | 0.002 | 199 | 5.87 |
| 13.0 | 0.000 | 0.000 | 0.000 | 0.000 | 0.013 | 0.000 | 0.000 | 0.000 | 207 | 12.5 |
| 13.2 | 0.000 | 0.001 | 0.002 | 0.000 | 0.255 | 0.000 | 0.000 | 0.000 | 684 | 41.2 |
| 13.4 | 0.000 | 0.006 | 0.007 | 0.001 | 1.130 | 0.001 | 0.000 | 0.001 | 1340 | 80.6 |
| 13.6 | 0.002 | 0.013 | 0.005 | 0.002 | 1.497 | 0.002 | 0.000 | 0.003 | 1620 | 97.3 |
| 13.8 | 0.006 | 0.008 | 0.001 | 0.001 | 0.859 | 0.002 | 0.000 | 0.002 | 1300 | 78.2 |
| 14.0 | 0.010 | 0.002 | 0.000 | 0.000 | 0.464 | 0.001 | 0.000 | 0.001 | 778 | 46.7 |
| 14.2 | 0.005 | 0.000 | 0.000 | 0.000 | 0.191 | 0.001 | 0.000 | 0.001 | 370 | 22.2 |
| 14.4 | 0.001 | 0.000 | 0.000 | 0.000 | 0.022 | 0.000 | 0.000 | 0.000 | 129 | 7.72 |
| 14.6 | 0.000 | 0.000 | 0.000 | 0.000 | 0.001 | 0.000 | 0.000 | 0.000 | 28.9 | 1.73 |
| 25.4 | 0.000 | 0.000 | 0.000 | 0.000 | 0.000 | 0.000 | 0.004 | 0.000 | 142 | 8.79 |
| 25.6 | 0.000 | 0.000 | 0.000 | 0.000 | 0.000 | 0.000 | 0.127 | 0.000 | 492 | 30.5 |
| 25.8 | 0.000 | 0.000 | 0.000 | 0.000 | 0.000 | 0.000 | 0.777 | 0.000 | 921 | 57.2 |
| 26.0 | 0.000 | 0.000 | 0.000 | 0.000 | 0.000 | 0.000 | 0.805 | 0.000 | 933 | 57.9 |
| 26.2 | 0.000 | 0.000 | 0.000 | 0.000 | 0.000 | 0.000 | 0.141 | 0.000 | 510 | 31.7 |
| 26.4 | 0.000 | 0.000 | 0.000 | 0.000 | 0.000 | 0.000 | 0.004 | 0.000 | 151 | 9.35 |

The peaks at 1.5 keV are below. A peak's place in LAK is the energy that has the same share of the electrons above it.

| Phase | Binding energy (eV) | In LAK (eV) | Height (b/eV per atom) | Made of |
| --- | --- | --- | --- | --- |
| RbMgBr3 | 0.7 ± <0.1 | 0.7 | 1320 | Br p 99% |
| RbMgBr3 | 2.1 ± <0.1 | 2.1 | 737 | Br p 96% |
| RbMgBr3 | 3.3 ± <0.1 | 3.3 | 329 | Br p 86% |
| RbMgBr3 | 9.4 ± <0.1 | 9.4 | 2380 | Rb p 100% |
| RbMgBr3 | 13.6 ± <0.1 | 13.6 | 1620 | Br s 100% |
| RbMgBr3 | 25.9 ± 0.1 | 26.0 | 1000 | Rb s 100% |

### RbAuBr4, a competing phase

In r²SCAN, on a 5×4×3 mesh, the highest filled level is at -0.2780 eV. The settings and the last cycles are below, and then, as a sample of VASP's projections, those of the highest filled band at the first k-point. The atoms are 8 Br, 2 Rb, 2 Au, in that order.

```
ENCUT = 500
ISMEAR = 0
SIGMA = 0.03
METAGGA = R2SCAN
LORBIT = 1
RWIGS = 1.2 1.45 1.36

       N       E                     dE             d eps       ncg     rms          rms(c)
DAV:   7    -0.248728311991E+03    0.34896E-04   -0.21540E-04  4457   0.237E-01    0.365E-01
DAV:   8    -0.248728315946E+03   -0.39542E-05   -0.71410E-05  3636   0.473E-02
   1 F= -.24872832E+03 E0= -.24872832E+03  d E =-.411732E-15

band    56 # energy   -0.33794227 # occ.  2.00000000
ion      s     py     pz     px    dxy    dyz    dz2    dxz  x2-y2  fy3x2   fxyz   fyz2    fz3   fxz2   fzx2    fx3    tot
    1  0.000  0.124  0.000  0.000  0.000  0.000  0.000  0.000  0.000  0.000  0.000  0.000  0.000  0.000  0.000  0.000  0.125
    2  0.000  0.124  0.000  0.000  0.000  0.000  0.000  0.000  0.000  0.000  0.000  0.000  0.000  0.000  0.000  0.000  0.125
    3  0.000  0.124  0.000  0.000  0.000  0.000  0.000  0.000  0.000  0.000  0.000  0.000  0.000  0.000  0.000  0.000  0.125
    4  0.000  0.124  0.000  0.000  0.000  0.000  0.000  0.000  0.000  0.000  0.000  0.000  0.000  0.000  0.000  0.000  0.125
    5  0.000  0.001  0.006  0.016  0.000  0.000  0.000  0.000  0.000  0.000  0.000  0.000  0.000  0.000  0.000  0.000  0.023
    6  0.000  0.001  0.006  0.016  0.000  0.000  0.000  0.000  0.000  0.000  0.000  0.000  0.000  0.000  0.000  0.000  0.023
    7  0.000  0.001  0.006  0.016  0.000  0.000  0.000  0.000  0.000  0.000  0.000  0.000  0.000  0.000  0.000  0.000  0.023
    8  0.000  0.001  0.006  0.016  0.000  0.000  0.000  0.000  0.000  0.000  0.000  0.000  0.000  0.000  0.000  0.000  0.023
    9  0.000  0.000  0.000  0.000  0.001  0.001  0.000  0.000  0.000  0.000  0.000  0.000  0.000  0.000  0.000  0.000  0.002
   10  0.000  0.000  0.000  0.000  0.001  0.001  0.000  0.000  0.000  0.000  0.000  0.000  0.000  0.000  0.000  0.000  0.002
   11  0.000  0.000  0.000  0.000  0.026  0.002  0.003  0.001  0.001  0.000  0.000  0.000  0.000  0.000  0.000  0.000  0.031
   12  0.000  0.000  0.000  0.000  0.026  0.002  0.003  0.001  0.001  0.000  0.000  0.000  0.000  0.000  0.000  0.000  0.031
tot    0.001  0.503  0.025  0.064  0.054  0.006  0.005  0.001  0.002  0.000  0.000  0.000  0.000  0.000  0.000  0.000  0.661
```

In LAK, on a 5×4×3 mesh, the highest filled level is at -0.2549 eV. The settings and the last cycles are below, and then, as a sample of VASP's projections, those of the highest filled band at the first k-point. The atoms are 8 Br, 2 Rb, 2 Au, in that order.

```
ENCUT = 500
ISMEAR = 0
SIGMA = 0.03
METAGGA = LAK
LORBIT = 1
RWIGS = 1.2 1.45 1.36

       N       E                     dE             d eps       ncg     rms          rms(c)
DAV:  22     0.277158829018E+03   -0.22090E-04   -0.16226E-04  2532   0.447E-02    0.103E-01
DAV:  23     0.277158828684E+03   -0.33365E-06   -0.45929E-05  2436   0.438E-02
   1 F= 0.27715883E+03 E0= 0.27715883E+03  d E =-.230769E-65

band    56 # energy   -0.32750474 # occ.  2.00000000
ion      s     py     pz     px    dxy    dyz    dz2    dxz  x2-y2  fy3x2   fxyz   fyz2    fz3   fxz2   fzx2    fx3    tot
    1  0.000  0.124  0.000  0.000  0.000  0.000  0.000  0.000  0.000  0.000  0.000  0.000  0.000  0.000  0.000  0.000  0.125
    2  0.000  0.124  0.000  0.000  0.000  0.000  0.000  0.000  0.000  0.000  0.000  0.000  0.000  0.000  0.000  0.000  0.125
    3  0.000  0.124  0.000  0.000  0.000  0.000  0.000  0.000  0.000  0.000  0.000  0.000  0.000  0.000  0.000  0.000  0.125
    4  0.000  0.124  0.000  0.000  0.000  0.000  0.000  0.000  0.000  0.000  0.000  0.000  0.000  0.000  0.000  0.000  0.125
    5  0.000  0.001  0.006  0.015  0.000  0.000  0.000  0.000  0.000  0.000  0.000  0.000  0.000  0.000  0.000  0.000  0.022
    6  0.000  0.001  0.006  0.015  0.000  0.000  0.000  0.000  0.000  0.000  0.000  0.000  0.000  0.000  0.000  0.000  0.022
    7  0.000  0.001  0.006  0.015  0.000  0.000  0.000  0.000  0.000  0.000  0.000  0.000  0.000  0.000  0.000  0.000  0.022
    8  0.000  0.001  0.006  0.015  0.000  0.000  0.000  0.000  0.000  0.000  0.000  0.000  0.000  0.000  0.000  0.000  0.022
    9  0.000  0.000  0.000  0.000  0.001  0.001  0.000  0.000  0.000  0.000  0.000  0.000  0.000  0.000  0.000  0.000  0.002
   10  0.000  0.000  0.000  0.000  0.001  0.001  0.000  0.000  0.000  0.000  0.000  0.000  0.000  0.000  0.000  0.000  0.002
   11  0.000  0.000  0.000  0.000  0.027  0.002  0.003  0.001  0.001  0.000  0.000  0.000  0.000  0.000  0.000  0.000  0.033
   12  0.000  0.000  0.000  0.000  0.027  0.002  0.003  0.001  0.001  0.000  0.000  0.000  0.000  0.000  0.000  0.000  0.033
tot    0.001  0.503  0.024  0.061  0.056  0.006  0.005  0.001  0.001  0.000  0.000  0.000  0.000  0.000  0.000  0.000  0.659
```

The filled states of r²SCAN, per eV and atom, summed from VASP's projections with a Gaussian of standard deviation 0.15 eV, and the two spectra in barns per eV and atom, are below. Rows with next to no filled states are left out.

| Binding energy (eV) | Br s | Br p | Br d | Rb s | Rb p | Au s | Au p | Au d | Au f | At 1.5 keV | At 6 keV |
| --- | --- | --- | --- | --- | --- | --- | --- | --- | --- | --- | --- |
| -0.4 | 0.000 | 0.004 | 0.000 | 0.000 | 0.000 | 0.000 | 0.000 | 0.000 | 0.000 | 111 | 3.23 |
| -0.2 | 0.000 | 0.104 | 0.000 | 0.000 | 0.000 | 0.000 | 0.000 | 0.011 | 0.000 | 424 | 12.3 |
| 0.0 | 0.001 | 0.635 | 0.000 | 0.000 | 0.002 | 0.001 | 0.002 | 0.068 | 0.001 | 979 | 28.5 |
| 0.2 | 0.001 | 1.151 | 0.001 | 0.000 | 0.004 | 0.002 | 0.004 | 0.127 | 0.003 | 1460 | 42.7 |
| 0.4 | 0.002 | 1.057 | 0.001 | 0.000 | 0.005 | 0.002 | 0.006 | 0.126 | 0.004 | 1580 | 46.5 |
| 0.6 | 0.002 | 0.817 | 0.001 | 0.000 | 0.005 | 0.002 | 0.007 | 0.114 | 0.004 | 1480 | 43.9 |
| 0.8 | 0.004 | 0.728 | 0.001 | 0.001 | 0.006 | 0.003 | 0.006 | 0.127 | 0.004 | 1430 | 42.8 |
| 1.0 | 0.005 | 0.874 | 0.001 | 0.001 | 0.009 | 0.004 | 0.006 | 0.174 | 0.004 | 1400 | 42.5 |
| 1.2 | 0.004 | 0.705 | 0.001 | 0.001 | 0.007 | 0.003 | 0.005 | 0.145 | 0.004 | 1190 | 36.2 |
| 1.4 | 0.003 | 0.392 | 0.001 | 0.001 | 0.004 | 0.002 | 0.006 | 0.057 | 0.002 | 854 | 26 |
| 1.6 | 0.003 | 0.330 | 0.001 | 0.001 | 0.003 | 0.003 | 0.009 | 0.035 | 0.001 | 637 | 19.7 |
| 1.8 | 0.003 | 0.269 | 0.001 | 0.001 | 0.002 | 0.009 | 0.009 | 0.057 | 0.001 | 624 | 20.4 |
| 2.0 | 0.004 | 0.221 | 0.001 | 0.001 | 0.001 | 0.024 | 0.013 | 0.139 | 0.001 | 777 | 26.7 |
| 2.2 | 0.005 | 0.311 | 0.001 | 0.000 | 0.002 | 0.033 | 0.027 | 0.206 | 0.001 | 1030 | 35.9 |
| 2.4 | 0.006 | 0.475 | 0.002 | 0.000 | 0.002 | 0.031 | 0.044 | 0.238 | 0.002 | 1230 | 42.9 |
| 2.6 | 0.006 | 0.518 | 0.002 | 0.000 | 0.003 | 0.033 | 0.048 | 0.273 | 0.003 | 1190 | 41.1 |
| 2.8 | 0.003 | 0.273 | 0.001 | 0.000 | 0.001 | 0.019 | 0.025 | 0.154 | 0.001 | 809 | 28.1 |
| 3.0 | 0.000 | 0.042 | 0.000 | 0.000 | 0.000 | 0.003 | 0.004 | 0.022 | 0.000 | 429 | 15 |
| 3.2 | 0.000 | 0.004 | 0.000 | 0.000 | 0.000 | 0.000 | 0.000 | 0.019 | 0.000 | 535 | 19.2 |
| 3.4 | 0.000 | 0.039 | 0.001 | 0.000 | 0.000 | 0.000 | 0.000 | 0.314 | 0.000 | 1310 | 47.2 |
| 3.6 | 0.001 | 0.146 | 0.005 | 0.000 | 0.002 | 0.001 | 0.001 | 1.113 | 0.000 | 2070 | 74.8 |
| 3.8 | 0.001 | 0.107 | 0.004 | 0.000 | 0.001 | 0.000 | 0.001 | 0.787 | 0.000 | 1840 | 66.6 |
| 4.0 | 0.000 | 0.015 | 0.001 | 0.000 | 0.000 | 0.000 | 0.000 | 0.109 | 0.000 | 1040 | 37.4 |
| 4.2 | 0.000 | 0.016 | 0.001 | 0.000 | 0.000 | 0.000 | 0.000 | 0.087 | 0.000 | 773 | 27.9 |
| 4.4 | 0.002 | 0.090 | 0.005 | 0.000 | 0.002 | 0.003 | 0.000 | 0.466 | 0.000 | 1100 | 39.6 |
| 4.6 | 0.008 | 0.138 | 0.006 | 0.000 | 0.002 | 0.020 | 0.000 | 0.489 | 0.000 | 1340 | 48.7 |
| 4.8 | 0.028 | 0.239 | 0.006 | 0.000 | 0.001 | 0.076 | 0.000 | 0.271 | 0.000 | 1370 | 50.1 |
| 5.0 | 0.032 | 0.269 | 0.007 | 0.000 | 0.002 | 0.068 | 0.000 | 0.354 | 0.000 | 1410 | 51.5 |
| 5.2 | 0.027 | 0.223 | 0.008 | 0.000 | 0.002 | 0.015 | 0.000 | 0.519 | 0.000 | 1290 | 46.7 |
| 5.4 | 0.010 | 0.085 | 0.003 | 0.000 | 0.001 | 0.002 | 0.000 | 0.220 | 0.000 | 817 | 29.4 |
| 5.6 | 0.001 | 0.007 | 0.000 | 0.000 | 0.000 | 0.000 | 0.000 | 0.017 | 0.000 | 312 | 11.2 |
| 8.6 | 0.000 | 0.000 | 0.000 | 0.000 | 0.017 | 0.000 | 0.000 | 0.000 | 0.000 | 356 | 10.5 |
| 8.8 | 0.002 | 0.001 | 0.000 | 0.000 | 0.443 | 0.000 | 0.000 | 0.000 | 0.000 | 1120 | 33 |
| 9.0 | 0.006 | 0.005 | 0.000 | 0.000 | 2.018 | 0.000 | 0.000 | 0.001 | 0.000 | 1910 | 56.2 |
| 9.2 | 0.004 | 0.004 | 0.000 | 0.000 | 1.617 | 0.000 | 0.000 | 0.001 | 0.000 | 1760 | 52 |
| 9.4 | 0.001 | 0.001 | 0.000 | 0.000 | 0.227 | 0.000 | 0.000 | 0.000 | 0.000 | 884 | 26.1 |
| 9.6 | 0.000 | 0.000 | 0.000 | 0.000 | 0.006 | 0.000 | 0.000 | 0.000 | 0.000 | 241 | 7.1 |
| 13.2 | 0.001 | 0.000 | 0.000 | 0.000 | 0.000 | 0.000 | 0.000 | 0.000 | 0.000 | 89.8 | 5.36 |
| 13.4 | 0.057 | 0.000 | 0.000 | 0.000 | 0.000 | 0.000 | 0.001 | 0.001 | 0.000 | 414 | 24.7 |
| 13.6 | 0.605 | 0.001 | 0.000 | 0.000 | 0.000 | 0.000 | 0.005 | 0.010 | 0.001 | 1100 | 65.3 |
| 13.8 | 1.641 | 0.004 | 0.000 | 0.000 | 0.002 | 0.001 | 0.014 | 0.029 | 0.003 | 1700 | 101 |
| 14.0 | 1.229 | 0.003 | 0.000 | 0.000 | 0.002 | 0.002 | 0.011 | 0.020 | 0.002 | 1640 | 97.6 |
| 14.2 | 0.542 | 0.003 | 0.000 | 0.000 | 0.001 | 0.011 | 0.002 | 0.008 | 0.000 | 1160 | 69.3 |
| 14.4 | 0.575 | 0.004 | 0.000 | 0.000 | 0.001 | 0.020 | 0.000 | 0.009 | 0.000 | 754 | 45 |
| 14.6 | 0.222 | 0.001 | 0.000 | 0.000 | 0.000 | 0.008 | 0.000 | 0.004 | 0.000 | 415 | 24.8 |
| 14.8 | 0.020 | 0.000 | 0.000 | 0.000 | 0.000 | 0.001 | 0.000 | 0.000 | 0.000 | 153 | 9.13 |
| 25.0 | 0.000 | 0.000 | 0.000 | 0.002 | 0.000 | 0.000 | 0.000 | 0.000 | 0.000 | 100 | 6.23 |
| 25.2 | 0.000 | 0.000 | 0.000 | 0.079 | 0.000 | 0.000 | 0.000 | 0.000 | 0.000 | 371 | 23 |
| 25.4 | 0.000 | 0.000 | 0.000 | 0.584 | 0.000 | 0.000 | 0.000 | 0.000 | 0.000 | 741 | 46 |
| 25.6 | 0.000 | 0.000 | 0.000 | 0.725 | 0.000 | 0.000 | 0.000 | 0.000 | 0.000 | 798 | 49.6 |
| 25.8 | 0.000 | 0.000 | 0.000 | 0.152 | 0.000 | 0.000 | 0.000 | 0.000 | 0.000 | 465 | 28.9 |
| 26.0 | 0.000 | 0.000 | 0.000 | 0.005 | 0.000 | 0.000 | 0.000 | 0.000 | 0.000 | 146 | 9.08 |

The peaks at 1.5 keV are below. A peak's place in LAK is the energy that has the same share of the electrons above it.

| Phase | Binding energy (eV) | In LAK (eV) | Height (b/eV per atom) | Made of |
| --- | --- | --- | --- | --- |
| RbAuBr4 | 0.4 ± <0.1 | 0.4 | 1580 | Br p 78%, Au d 21% |
| RbAuBr4 | 2.5 ± 0.1 | 2.4 | 1250 | Au d 50%, Br p 43% |
| RbAuBr4 | 3.7 ± 0.1 | 3.6 | 2100 | Au d 94% |
| RbAuBr4 | 5.0 ± 0.1 | 4.9 | 1410 | Au d 73%, Br p 21% |
| RbAuBr4 | 9.1 ± <0.1 | 9.1 | 1980 | Rb p 99% |
| RbAuBr4 | 13.9 ± <0.1 | 13.9 | 1760 | Br s 96% |
| RbAuBr4 | 25.5 ± 0.1 | 25.6 | 830 | Rb s 100% |

### MgBr2, a competing phase

In r²SCAN, on a 8×9×5 mesh, the highest filled level is at -0.1364 eV. The settings and the last cycles are below, and then, as a sample of VASP's projections, those of the highest filled band at the first k-point. The atoms are 1 Mg, 2 Br, in that order.

```
ENCUT = 500
ISMEAR = 0
SIGMA = 0.03
METAGGA = R2SCAN
LORBIT = 1
RWIGS = 1.41 1.2

       N       E                     dE             d eps       ncg     rms          rms(c)
DAV:   5    -0.358190553623E+02   -0.44666E-06   -0.13357E-04  7000   0.868E-02    0.884E-03
DAV:   6    -0.358190554741E+02   -0.11181E-06   -0.68849E-06  7424   0.162E-02
   1 F= -.35819055E+02 E0= -.35819055E+02  d E =-.193922E-21

band     8 # energy   -0.13642315 # occ.  2.00000000
ion      s     py     pz     px    dxy    dyz    dz2    dxz  x2-y2    tot
    1  0.000  0.000  0.015  0.000  0.000  0.000  0.000  0.000  0.000  0.015
    2  0.001  0.000  0.327  0.000  0.000  0.000  0.000  0.000  0.000  0.328
    3  0.001  0.000  0.327  0.000  0.000  0.000  0.000  0.000  0.000  0.328
tot    0.001  0.000  0.670  0.000  0.000  0.000  0.000  0.000  0.000  0.671
```

In LAK, on a 8×9×5 mesh, the highest filled level is at -0.1119 eV. The settings and the last cycles are below, and then, as a sample of VASP's projections, those of the highest filled band at the first k-point. The atoms are 1 Mg, 2 Br, in that order.

```
ENCUT = 500
ISMEAR = 0
SIGMA = 0.03
METAGGA = LAK
LORBIT = 1
RWIGS = 1.41 1.2

       N       E                     dE             d eps       ncg     rms          rms(c)
DAV:   7     0.291481977191E+02   -0.12602E-04   -0.14980E-05  6072   0.377E-02    0.179E-03
DAV:   8     0.291481986097E+02    0.89055E-06   -0.27537E-07  3480   0.498E-03
   1 F= 0.29148199E+02 E0= 0.29148199E+02  d E =-.156272E-22

band     8 # energy   -0.11185883 # occ.  2.00000000
ion      s     py     pz     px    dxy    dyz    dz2    dxz  x2-y2    tot
    1  0.000  0.000  0.015  0.000  0.000  0.000  0.000  0.000  0.000  0.015
    2  0.001  0.000  0.325  0.000  0.000  0.000  0.000  0.000  0.000  0.326
    3  0.001  0.000  0.325  0.000  0.000  0.000  0.000  0.000  0.000  0.326
tot    0.001  0.000  0.666  0.000  0.000  0.000  0.000  0.000  0.000  0.667
```

The filled states of r²SCAN, per eV and atom, summed from VASP's projections with a Gaussian of standard deviation 0.15 eV, and the two spectra in barns per eV and atom, are below. Rows with next to no filled states are left out.

| Binding energy (eV) | Mg s | Mg p | Mg d | Br s | Br p | At 1.5 keV | At 6 keV |
| --- | --- | --- | --- | --- | --- | --- | --- |
| -0.2 | 0.000 | 0.000 | 0.000 | 0.000 | 0.015 | 95.7 | 2.6 |
| 0.0 | 0.000 | 0.003 | 0.002 | 0.000 | 0.144 | 307 | 8.32 |
| 0.2 | 0.000 | 0.010 | 0.010 | 0.001 | 0.493 | 679 | 18.4 |
| 0.4 | 0.000 | 0.015 | 0.027 | 0.002 | 0.934 | 1110 | 30 |
| 0.6 | 0.001 | 0.021 | 0.042 | 0.003 | 1.255 | 1380 | 37.5 |
| 0.8 | 0.002 | 0.025 | 0.039 | 0.003 | 1.177 | 1380 | 37.5 |
| 1.0 | 0.003 | 0.029 | 0.027 | 0.002 | 0.901 | 1210 | 32.9 |
| 1.2 | 0.005 | 0.044 | 0.016 | 0.003 | 0.789 | 1040 | 28.1 |
| 1.4 | 0.006 | 0.051 | 0.010 | 0.004 | 0.713 | 892 | 24.2 |
| 1.6 | 0.005 | 0.046 | 0.007 | 0.004 | 0.570 | 746 | 20.3 |
| 1.8 | 0.005 | 0.040 | 0.007 | 0.003 | 0.465 | 599 | 16.3 |
| 2.0 | 0.005 | 0.031 | 0.005 | 0.002 | 0.347 | 467 | 12.7 |
| 2.2 | 0.005 | 0.024 | 0.004 | 0.002 | 0.248 | 382 | 10.4 |
| 2.4 | 0.005 | 0.026 | 0.004 | 0.003 | 0.251 | 390 | 10.7 |
| 2.6 | 0.012 | 0.037 | 0.005 | 0.007 | 0.346 | 495 | 13.8 |
| 2.8 | 0.040 | 0.048 | 0.005 | 0.016 | 0.507 | 634 | 17.8 |
| 3.0 | 0.090 | 0.035 | 0.005 | 0.023 | 0.568 | 691 | 19.5 |
| 3.2 | 0.109 | 0.013 | 0.005 | 0.017 | 0.466 | 604 | 17 |
| 3.4 | 0.077 | 0.003 | 0.004 | 0.007 | 0.288 | 414 | 11.6 |
| 3.6 | 0.033 | 0.001 | 0.002 | 0.002 | 0.118 | 216 | 6.02 |
| 3.8 | 0.006 | 0.000 | 0.000 | 0.000 | 0.023 | 81.6 | 2.26 |
| 4.0 | 0.000 | 0.000 | 0.000 | 0.000 | 0.001 | 20.9 | 0.578 |
| 13.0 | 0.000 | 0.000 | 0.000 | 0.003 | 0.000 | 144 | 8.66 |
| 13.2 | 0.000 | 0.001 | 0.001 | 0.127 | 0.000 | 571 | 34.4 |
| 13.4 | 0.001 | 0.007 | 0.008 | 0.962 | 0.001 | 1310 | 78.8 |
| 13.6 | 0.004 | 0.017 | 0.011 | 1.741 | 0.003 | 1790 | 108 |
| 13.8 | 0.007 | 0.014 | 0.004 | 1.134 | 0.003 | 1570 | 94.2 |
| 14.0 | 0.010 | 0.006 | 0.001 | 0.550 | 0.002 | 989 | 59.5 |
| 14.2 | 0.009 | 0.002 | 0.000 | 0.301 | 0.001 | 516 | 31 |
| 14.4 | 0.004 | 0.000 | 0.000 | 0.097 | 0.000 | 224 | 13.4 |
| 14.6 | 0.000 | 0.000 | 0.000 | 0.010 | 0.000 | 71.4 | 4.28 |

The peaks at 1.5 keV are below. A peak's place in LAK is the energy that has the same share of the electrons above it.

| Phase | Binding energy (eV) | In LAK (eV) | Height (b/eV per atom) | Made of |
| --- | --- | --- | --- | --- |
| MgBr2 | 0.7 ± <0.1 | 0.7 | 1420 | Br p 100% |
| MgBr2 | 3.0 ± 0.1 | 2.9 | 691 | Br p 91% |
| MgBr2 | 13.6 ± <0.1 | 13.6 | 1790 | Br s 100% |

### Au, a competing phase

In r²SCAN, on a 16×16×16 mesh, the Fermi level is at 8.4047 eV. The settings and the last cycles are below, and then, as a sample of VASP's projections, those of the highest filled band at the first k-point. The atoms are 1 Au, in that order.

```
ENCUT = 500
ISMEAR = 0
SIGMA = 0.1
METAGGA = R2SCAN
LORBIT = 1
RWIGS = 1.36

       N       E                     dE             d eps       ncg     rms          rms(c)
DAV:   6    -0.498871970980E+02   -0.29542E-05   -0.63013E-07  5930   0.192E-02    0.152E-03
DAV:   7    -0.498871971951E+02   -0.97067E-07   -0.12618E-07  3438   0.574E-03
   1 F= -.49887197E+02 E0= -.49886600E+02  d E =-.119536E-02

band    10 # energy    5.03746413 # occ.  2.00000000
ion      s     py     pz     px    dxy    dyz    dz2    dxz  x2-y2  fy3x2   fxyz   fyz2    fz3   fxz2   fzx2    fx3    tot
    1  0.000  0.000  0.000  0.000  0.000  0.000  0.922  0.000  0.011  0.000  0.000  0.000  0.000  0.000  0.000  0.000  0.933
```

In LAK, on a 16×16×16 mesh, the Fermi level is at 8.8358 eV. The settings and the last cycles are below, and then, as a sample of VASP's projections, those of the highest filled band at the first k-point. The atoms are 1 Au, in that order.

```
ENCUT = 500
ISMEAR = 0
SIGMA = 0.1
METAGGA = LAK
LORBIT = 1
RWIGS = 1.36

       N       E                     dE             d eps       ncg     rms          rms(c)
DAV:   6     0.565319766975E+02   -0.15720E-04   -0.30006E-05  7826   0.779E-02    0.438E-03
DAV:   7     0.565319768091E+02    0.11156E-06   -0.20762E-07  3802   0.164E-02
   1 F= 0.56531977E+02 E0= 0.56532601E+02  d E =-.124794E-02

band    10 # energy    5.32888820 # occ.  2.00000000
ion      s     py     pz     px    dxy    dyz    dz2    dxz  x2-y2  fy3x2   fxyz   fyz2    fz3   fxz2   fzx2    fx3    tot
    1  0.000  0.000  0.000  0.000  0.000  0.000  0.934  0.000  0.000  0.000  0.000  0.000  0.000  0.000  0.000  0.000  0.934
```

The filled states of r²SCAN, per eV and atom, summed from VASP's projections with a Gaussian of standard deviation 0.15 eV, and the two spectra in barns per eV and atom, are below. Rows with next to no filled states are left out.

| Binding energy (eV) | Au s | Au p | Au d | Au f | At 1.5 keV | At 6 keV |
| --- | --- | --- | --- | --- | --- | --- |
| -0.4 | 0.000 | 0.000 | 0.001 | 0.000 | 30.7 | 1.31 |
| -0.2 | 0.004 | 0.003 | 0.014 | 0.000 | 118 | 5.04 |
| 0.0 | 0.022 | 0.018 | 0.077 | 0.000 | 286 | 12.2 |
| 0.2 | 0.049 | 0.044 | 0.183 | 0.001 | 437 | 18.7 |
| 0.4 | 0.044 | 0.042 | 0.156 | 0.001 | 435 | 18.6 |
| 0.6 | 0.021 | 0.024 | 0.072 | 0.001 | 339 | 14.5 |
| 0.8 | 0.014 | 0.013 | 0.058 | 0.000 | 346 | 14.4 |
| 1.0 | 0.032 | 0.022 | 0.167 | 0.001 | 511 | 20.7 |
| 1.2 | 0.046 | 0.028 | 0.290 | 0.001 | 647 | 25.9 |
| 1.4 | 0.027 | 0.021 | 0.193 | 0.000 | 672 | 26.4 |
| 1.6 | 0.009 | 0.010 | 0.121 | 0.000 | 1010 | 38.3 |
| 1.8 | 0.011 | 0.009 | 0.552 | 0.001 | 2240 | 83.3 |
| 2.0 | 0.028 | 0.019 | 1.650 | 0.003 | 4070 | 151 |
| 2.2 | 0.022 | 0.017 | 2.299 | 0.004 | 5300 | 195 |
| 2.4 | 0.009 | 0.013 | 1.968 | 0.005 | 5320 | 196 |
| 2.6 | 0.008 | 0.017 | 1.671 | 0.005 | 4750 | 175 |
| 2.8 | 0.011 | 0.020 | 1.398 | 0.005 | 4360 | 161 |
| 3.0 | 0.017 | 0.028 | 1.611 | 0.007 | 4360 | 161 |
| 3.2 | 0.017 | 0.032 | 1.552 | 0.006 | 4540 | 168 |
| 3.4 | 0.021 | 0.039 | 1.767 | 0.008 | 4740 | 176 |
| 3.6 | 0.019 | 0.038 | 1.814 | 0.008 | 4700 | 174 |
| 3.8 | 0.014 | 0.038 | 1.477 | 0.006 | 4400 | 164 |
| 4.0 | 0.023 | 0.050 | 1.419 | 0.006 | 4310 | 161 |
| 4.2 | 0.036 | 0.058 | 1.544 | 0.006 | 4730 | 177 |
| 4.4 | 0.033 | 0.064 | 2.048 | 0.007 | 5460 | 203 |
| 4.6 | 0.031 | 0.062 | 2.290 | 0.007 | 5820 | 217 |
| 4.8 | 0.038 | 0.060 | 1.992 | 0.006 | 5520 | 206 |
| 5.0 | 0.033 | 0.050 | 1.682 | 0.006 | 4950 | 184 |
| 5.2 | 0.022 | 0.045 | 1.590 | 0.006 | 4490 | 167 |
| 5.4 | 0.016 | 0.048 | 1.501 | 0.005 | 4070 | 152 |
| 5.6 | 0.015 | 0.046 | 1.261 | 0.004 | 3600 | 134 |
| 5.8 | 0.022 | 0.039 | 1.060 | 0.003 | 3230 | 121 |
| 6.0 | 0.039 | 0.034 | 1.058 | 0.003 | 3160 | 119 |
| 6.2 | 0.070 | 0.033 | 1.172 | 0.003 | 3310 | 125 |
| 6.4 | 0.112 | 0.035 | 1.261 | 0.003 | 3420 | 131 |
| 6.6 | 0.145 | 0.033 | 1.204 | 0.003 | 3220 | 124 |
| 6.8 | 0.166 | 0.031 | 0.939 | 0.002 | 2640 | 103 |
| 7.0 | 0.162 | 0.025 | 0.560 | 0.001 | 1860 | 74.8 |
| 7.2 | 0.150 | 0.020 | 0.331 | 0.001 | 1170 | 48.9 |
| 7.4 | 0.112 | 0.013 | 0.168 | 0.000 | 677 | 29.7 |
| 7.6 | 0.096 | 0.012 | 0.063 | 0.000 | 363 | 17.3 |
| 7.8 | 0.080 | 0.010 | 0.026 | 0.000 | 193 | 10.3 |
| 8.0 | 0.052 | 0.006 | 0.010 | 0.000 | 114 | 6.82 |
| 8.2 | 0.060 | 0.006 | 0.008 | 0.000 | 83.1 | 5.41 |
| 8.4 | 0.058 | 0.005 | 0.005 | 0.000 | 67.5 | 4.6 |
| 8.6 | 0.040 | 0.003 | 0.002 | 0.000 | 53.8 | 3.8 |
| 8.8 | 0.042 | 0.003 | 0.001 | 0.000 | 44.6 | 3.25 |
| 9.0 | 0.040 | 0.002 | 0.001 | 0.000 | 37.7 | 2.8 |
| 9.2 | 0.028 | 0.001 | 0.000 | 0.000 | 30.3 | 2.29 |
| 9.4 | 0.027 | 0.001 | 0.000 | 0.000 | 23.4 | 1.78 |
| 9.6 | 0.017 | 0.000 | 0.000 | 0.000 | 16.1 | 1.24 |

The peaks at 1.5 keV are below. A peak's place in LAK is the energy that has the same share of the electrons above it.

| Phase | Binding energy (eV) | In LAK (eV) | Height (b/eV per atom) | Made of |
| --- | --- | --- | --- | --- |
| Au | 2.3 ± 0.1 | 2.4 | 5440 | Au d 99% |
| Au | 3.5 ± 0.1 | 3.6 | 4770 | Au d 99% |
| Au | 4.6 ± 0.1 | 4.7 | 5820 | Au d 98% |

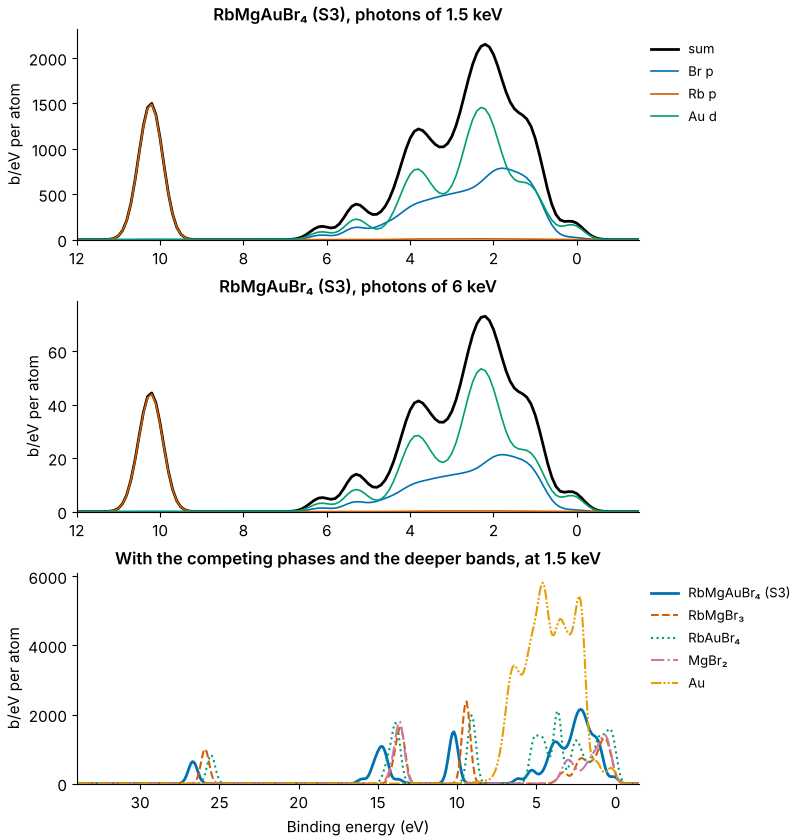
The valence photoemission of RbMgAuBr4 (S3) in r²SCAN without spin–orbit coupling, by orbital at two photon energies, and beside its competing phases. Each crystal's energies are counted from its own valence top, or Fermi level if it has no gap, and lines are drawn 0.6 eV wide. The first two panels are scaled to the upper band, so a deeper peak may run off them.


Each is the whole time from the start to the converged result. Like runs can differ several times over from one machine to another.

```
```

## X-ray absorption at the K edges of RbMgAuBr4, polymorph S3

At a K edge an X-ray lifts a 1s electron into the empty states that have p character at the same atom. The edge's place follows the atom's charge, and its shape the neighbours' arrangement, so it is a fingerprint of the site that needs no long-range order. An electron-loss spectrum at small angles has the same shape.

The hole pulls those states down, so it is put in. For each absorbing site a supercell is converged in r²SCAN at a cutoff of 450 eV, with the atoms held and one electron taken from that atom's 1s shell. With that density held, many more bands are found on a mesh at least as fine, and VASP sums the dipole transitions into the imaginary permittivity ε₂. It prints that multiplied by the factor CH_AMPLIFICATION, and the cross-section is σ = ωε₂V/c, with V the supercell's volume.

A transition's energy is the cost of making the hole, plus the empty level's own energy, which in a metal is counted from the Fermi level. That holds a constant of the absorber's PAW file, so only differences between crystals have meaning. The absorbing atom can have a fuller PAW file than the others, with its hole or without, so one supercell's energy and count of electrons can differ from one absorbing element to the next. The holes are made on sites that are picked to differ in the ground state's core levels and in neighbours, and each stands for the sites that are most like it in both. Quadrupole transitions, spin–orbit coupling, vibrations, multiplets and the hole's lifetime are left out.

Polymorph S3 has the space group P1 and 28 atoms in its cell. Taken as metals: Au.

For reference, RbMgBr3, RbAuBr4, MgBr2 and Au are relaxed in the same way and put through the same calculation. They made up the lowest mixture of competing phases at 0 K in the learned potential of the structure search. DFT may favour another mixture, so a sample that split could hold other phases, with other spectra.

### RbMgAuBr4, polymorph S3

Within 0.02 Å its space group is P1, and its cell of 28 atoms has these vectors in Å, which fix x, y and z: a₁ = (6.7495, 0.0051, 0.0163); a₂ = (-0.0777, 9.8125, 0.0311); a₃ = (-0.4128, -3.6046, 12.6155). Each atom's number in VASP's tables for this cell (a supercell has its own), its site and its fractional coordinates are:

(This output is printed above, under “Core-level photoemission of RbMgAuBr4, polymorph S3”.)

(This table is printed above, under “NMR shieldings of RbMgAuBr4, polymorph S3”.)

Its holes are made in a supercell of 56 atoms, in which a hole's images lie at least 11.9 Å away. The electron leaves the cell, whose charge a uniform background cancels.

With this electronic permittivity, from r²SCAN for independent particles, the images' energy is 0.455 eV.

```
  frequency dependent      REAL DIELECTRIC FUNCTION (independent particle, no local field effects) density-density
     E(ev)        X           Y           Z
  ------------------------------------------------
    0.000000    3.801054    3.784690    3.848810
```

Only the diagonal is shown and used.

A hole in Mg1's 1s shell, on a 2×2×2 mesh. The settings with the hole are below, and then the last cycles without it and with it.

```
ENCUT = 450
LREAL = Auto
NBANDS = 205
ISMEAR = 0
SIGMA = 0.03
NELECT = 392.0
METAGGA = R2SCAN
ICORELEVEL = 2
CLNT = 1
CLN = 1
CLL = 0
CLZ = 1

       N       E                     dE             d eps       ncg     rms          rms(c)
DAV:   7    -0.106222944556E+04    0.49724E-03   -0.17153E-03  3705   0.814E-02    0.831E-02
DAV:   8    -0.106222939145E+04    0.54111E-04   -0.28271E-04  3480   0.435E-02
   1 F= -.10622294E+04 E0= -.10622294E+04  d E =-.207957E-53
the core state eigenenergies are
   1-  1s  -1276.4628

       N       E                     dE             d eps       ncg     rms          rms(c)
DAV:  15    -0.139251032524E+04    0.21774E-03   -0.33123E-04  3675   0.512E-02    0.449E-02
DAV:  16    -0.139251030649E+04    0.18752E-04   -0.43780E-05  2040   0.179E-02
   1 F= -.13925103E+04 E0= -.13925103E+04  d E =-.331049E-36
```

The transitions use 1140 bands on a 3×3×2 mesh, and are amplified 60000 times. These are VASP's rows round the strongest, with the energy in eV on its own scale and ε₂ along xx, yy and zz, cut of the off-diagonal columns, which aren't used:

```
   1277.175004463575      0.042643432323      0.095389010225      0.016822125261
   1277.207644497684      0.015874263612      0.039729061188      0.007329976872
   1277.240284531794      0.024176541677      0.057278577098      0.002368496992
   1277.272924565904      0.175799151441      0.412790688069      0.004630777410
   1277.305564600014      0.677406880106      1.631886978965      0.015764827421
   1277.338204634123      1.276692984719      3.184774889101      0.026445784661
   1277.370844668233      1.288050232564      3.306799141356      0.024124848384
   1277.403484702343      0.842664159522      2.161851785720      0.017178302440
   1277.436124736453      0.430397441296      1.081209234183      0.011041335419
   1277.468764770563      0.157599638730      0.398751644960      0.004984858626
   1277.501404804672      0.071841027414      0.211585412803      0.004883290852
   1277.534044838782      0.111335518216      0.345073957771      0.013226404126
   1277.566684872892      0.190591811616      0.467703925170      0.024916658224
```

In the strongest row the mean of xx, yy and zz is 1.54, so before any further broadening σ = 1277.4 eV × (1.54/60000) × 1673 Å³/(ħc = 1973.3 eV Å) = 2.78 Mb, as 1 Å² is 100 Mb. The table's scale differs from the bands' by a constant, and on theirs that row is at 4.73 eV.

With the PAW file's arbitrary constant, the hole changes the energy by (-1392.510) − (-1062.229) = -330.281 eV, and the lowest empty level is at 2.412 eV. So on the scale with that constant, which isn't the photon's energy, the transitions begin at -327.869 eV. This site stands for Mg1.

A hole in Mg3's 1s shell, on a 2×2×2 mesh. The settings with the hole are below, and then the last cycles without it and with it.

```
ENCUT = 450
LREAL = Auto
NBANDS = 205
ISMEAR = 0
SIGMA = 0.03
NELECT = 392.0
METAGGA = R2SCAN
ICORELEVEL = 2
CLNT = 1
CLN = 1
CLL = 0
CLZ = 1

       N       E                     dE             d eps       ncg     rms          rms(c)
DAV:   9    -0.106223154716E+04    0.11241E-03   -0.25846E-04  3120   0.707E-02    0.427E-02
DAV:  10    -0.106223157735E+04   -0.30195E-04   -0.52152E-04  3675   0.487E-02
   1 F= -.10622316E+04 E0= -.10622316E+04  d E =-.105900E-48
the core state eigenenergies are
   1-  1s  -1276.6833

       N       E                     dE             d eps       ncg     rms          rms(c)
DAV:  15    -0.139231832905E+04    0.14268E-03   -0.23481E-04  3105   0.490E-02    0.295E-02
DAV:  16    -0.139231833038E+04   -0.13247E-05   -0.52708E-05  2040   0.175E-02
   1 F= -.13923183E+04 E0= -.13923183E+04  d E =-.332402E-35
```

The transitions use 1140 bands on a 3×3×2 mesh, and are amplified 60000 times. These are VASP's rows round the strongest, with the energy in eV on its own scale and ε₂ along xx, yy and zz, cut of the off-diagonal columns, which aren't used:

```
   1277.161216405239      0.025569830351      0.033391976356      0.004178740878
   1277.193877289917      0.009723906297      0.010490156136      0.001792780806
   1277.226538174596      0.011857863736      0.034892723101      0.001868268025
   1277.259199059274      0.078448400328      0.272278913528      0.010599139541
   1277.291859943952      0.333581422346      1.173439738897      0.043204431940
   1277.324520828630      0.788288560773      2.809076917411      0.100803820838
   1277.357181713309      1.048834412919      3.799244233333      0.132835481810
   1277.389842597987      0.806393372558      2.964149953200      0.103614967465
   1277.422503482665      0.389807982289      1.451134524928      0.061843361192
   1277.455164367344      0.145558650236      0.577449405172      0.052546117931
   1277.487825252022      0.088821023734      0.433692751183      0.099514274272
   1277.520486136700      0.109978267185      0.549060342083      0.169123381545
   1277.553147021378      0.132081242435      0.488858419913      0.185356648749
```

In the strongest row the mean of xx, yy and zz is 1.66, so before any further broadening σ = 1277.4 eV × (1.66/60000) × 1673 Å³/(ħc = 1973.3 eV Å) = 3 Mb, as 1 Å² is 100 Mb. The table's scale differs from the bands' by a constant, and on theirs that row is at 4.72 eV.

With the PAW file's arbitrary constant, the hole changes the energy by (-1392.318) − (-1062.232) = -330.087 eV, and the lowest empty level is at 2.273 eV. So on the scale with that constant, which isn't the photon's energy, the transitions begin at -327.814 eV. This site stands for Mg2, Mg3.

A hole in Mg4's 1s shell, on a 2×2×2 mesh. The settings with the hole are below, and then the last cycles without it and with it.

```
ENCUT = 450
LREAL = Auto
NBANDS = 205
ISMEAR = 0
SIGMA = 0.03
NELECT = 392.0
METAGGA = R2SCAN
ICORELEVEL = 2
CLNT = 1
CLN = 1
CLL = 0
CLZ = 1

       N       E                     dE             d eps       ncg     rms          rms(c)
DAV:  10    -0.106222973834E+04   -0.17138E-04   -0.65789E-04  3495   0.585E-02    0.284E-02
DAV:  11    -0.106222975060E+04   -0.12262E-04   -0.12312E-04  2700   0.262E-02
   1 F= -.10622298E+04 E0= -.10622298E+04  d E =-.317450E-49
the core state eigenenergies are
   1-  1s  -1276.6732

       N       E                     dE             d eps       ncg     rms          rms(c)
DAV:  15    -0.139235387106E+04    0.12497E-03   -0.22471E-04  3105   0.520E-02    0.339E-02
DAV:  16    -0.139235388145E+04   -0.10395E-04   -0.62922E-05  2040   0.201E-02
   1 F= -.13923539E+04 E0= -.13923539E+04  d E =-.585761E-42
```

The transitions use 1140 bands on a 3×3×2 mesh, and are amplified 60000 times. These are VASP's rows round the strongest, with the energy in eV on its own scale and ε₂ along xx, yy and zz, cut of the off-diagonal columns, which aren't used:

```
   1277.228580185717      0.000183988368      0.000919829505      0.001049396356
   1277.261233487712      0.001837191361      0.003307170180      0.001029130984
   1277.293886789708      0.020852693622      0.030435900322      0.005326972099
   1277.326540091703      0.121636369862      0.155349864781      0.015119347666
   1277.359193393698      0.445403884310      0.502605138420      0.028103087586
   1277.391846695694      1.191802536061      1.193174450514      0.051801652068
   1277.424499997689      2.047756541895      1.876219984077      0.087862616978
   1277.457153299684      1.971199999123      1.656136972774      0.107330657393
   1277.489806601680      1.291879484693      0.890507618776      0.131431343354
   1277.522459903675      1.063678631356      0.632064716409      0.180205861708
   1277.555113205671      1.090081266901      0.995208192412      0.230654363536
   1277.587766507666      0.947817987919      1.502975549640      0.304926555511
   1277.620419809661      0.632362368011      1.485666550758      0.490994114445
```

In the strongest row the mean of xx, yy and zz is 1.34, so before any further broadening σ = 1277.4 eV × (1.34/60000) × 1673 Å³/(ħc = 1973.3 eV Å) = 2.41 Mb, as 1 Å² is 100 Mb. The table's scale differs from the bands' by a constant, and on theirs that row is at 4.79 eV.

With the PAW file's arbitrary constant, the hole changes the energy by (-1392.354) − (-1062.230) = -330.124 eV, and the lowest empty level is at 2.340 eV. So on the scale with that constant, which isn't the photon's energy, the transitions begin at -327.784 eV. This site stands for Mg4.

A hole in Br1's 1s shell, on a 2×2×2 mesh. The settings with the hole are below, and then the last cycles without it and with it.

```
ENCUT = 450
LREAL = Auto
NBANDS = 201
ISMEAR = 0
SIGMA = 0.03
METAGGA = R2SCAN
ICORELEVEL = 2
CLNT = 2
CLN = 1
CLL = 0
CLZ = 1
NELECT = 384.0

       N       E                     dE             d eps       ncg     rms          rms(c)
DAV:   6    -0.104808084148E+04    0.29426E-03   -0.15376E-03  3720   0.820E-02    0.990E-02
DAV:   7    -0.104808087367E+04   -0.32186E-04   -0.43350E-04  3555   0.470E-02
   1 F= -.10480809E+04 E0= -.10480809E+04  d E =-.827803E-11
the core state eigenenergies are
   9-  1s -13385.7037  2s  -1751.2152  2p  -1548.2230  3s   -241.3443  3p   -175.9933
       3d    -67.4101

       N       E                     dE             d eps       ncg     rms          rms(c)
DAV:  14    -0.755393119475E+03   -0.63410E-04   -0.16723E-04  2985   0.311E-02    0.152E-02
DAV:  15    -0.755393126154E+03   -0.66785E-05   -0.41202E-05  2040   0.140E-02
   1 F= -.75539313E+03 E0= -.75539313E+03  d E =-.281315E-23
```

The transitions use 1140 bands on a 3×3×2 mesh, and are amplified 7e+06 times. These are VASP's rows round the strongest, with the energy in eV on its own scale and ε₂ along xx, yy and zz, cut of the off-diagonal columns, which aren't used:

```
  13320.796171830294      0.022023375219      0.008522928850      0.288533900482
  13320.820551844086      0.028574598723      0.009968041982      0.371737511296
  13320.844931857879      0.036226223816      0.011082420003      0.496995953562
  13320.869311871671      0.042967741110      0.011968994599      0.624199221738
  13320.893691885463      0.050998055362      0.013404396364      0.743792135903
  13320.918071899256      0.063225113326      0.016146195943      0.868895439957
  13320.942451913048      0.071982859192      0.019476410631      0.928070261717
  13320.966831926840      0.067561705027      0.022868448011      0.847880584844
  13320.991211940633      0.052508294895      0.024780072550      0.663254841384
  13321.015591954427      0.034346739692      0.021303795827      0.438763005496
  13321.039971968219      0.017803266081      0.012783584658      0.226571365987
  13321.064351982011      0.006656178417      0.005069634561      0.083217043682
  13321.088731995804      0.001805078727      0.001607776881      0.021421286481
```

In the strongest row the mean of xx, yy and zz is 0.34, so before any further broadening σ = 13320.9 eV × (0.34/7e+06) × 1673 Å³/(ħc = 1973.3 eV Å) = 0.0548 Mb, as 1 Å² is 100 Mb. The table's scale differs from the bands' by a constant, and on theirs that row is at 4.58 eV.

With the PAW file's arbitrary constant, the hole changes the energy by (-755.393) − (-1048.081) = 292.688 eV, and the lowest empty level is at 2.903 eV. So on the scale with that constant, which isn't the photon's energy, the transitions begin at 295.591 eV. This site stands for Br1.

A hole in Br3's 1s shell, on a 2×2×2 mesh. The settings with the hole are below, and then the last cycles without it and with it.

```
ENCUT = 450
LREAL = Auto
NBANDS = 201
ISMEAR = 0
SIGMA = 0.03
METAGGA = R2SCAN
ICORELEVEL = 2
CLNT = 2
CLN = 1
CLL = 0
CLZ = 1
NELECT = 384.0

       N       E                     dE             d eps       ncg     rms          rms(c)
DAV:   6    -0.104808101965E+04    0.30011E-03   -0.15787E-03  3720   0.830E-02    0.952E-02
DAV:   7    -0.104808105663E+04   -0.36981E-04   -0.42170E-04  3555   0.460E-02
   1 F= -.10480811E+04 E0= -.10480811E+04  d E =-.835368E-11
the core state eigenenergies are
   9-  1s -13387.3154  2s  -1752.8097  2p  -1549.8193  3s   -242.9290  3p   -177.5775
       3d    -68.9911

       N       E                     dE             d eps       ncg     rms          rms(c)
DAV:  12    -0.754090691510E+03   -0.80280E-04   -0.92393E-04  3720   0.789E-02    0.702E-02
DAV:  13    -0.754090720107E+03   -0.28597E-04   -0.18025E-04  3105   0.366E-02
   1 F= -.75409072E+03 E0= -.75409072E+03  d E =-.872662E-11
```

The transitions use 1140 bands on a 3×3×2 mesh, and are amplified 7e+06 times. These are VASP's rows round the strongest, with the energy in eV on its own scale and ε₂ along xx, yy and zz, cut of the off-diagonal columns, which aren't used:

```
  13318.250454084111      0.006737741155      0.000590734667      0.005815588360
  13318.274849521576      0.038929065319      0.003399180266      0.033719308034
  13318.299244959040      0.167311626474      0.014526754632      0.145660270915
  13318.323640396504      0.557134476525      0.048111622146      0.487511652797
  13318.348035833969      1.395436822853      0.120067542951      1.225335677252
  13318.372431271433      2.464869193437      0.211659524465      2.168345033361
  13318.396826708897      2.919855528528      0.250425822046      2.570572083473
  13318.421222146362      2.257833186869      0.193460557120      1.988200828568
  13318.445617583826      1.125025962614      0.096308698516      0.990639372051
  13318.470013021290      0.358734677318      0.030682169505      0.315830932311
  13318.494408458755      0.072857742390      0.006226171288      0.064129915948
  13318.518803896219      0.009387901467      0.000801657001      0.008261360667
  13318.543199333684      0.000764792018      0.000065266995      0.000672869357
```

In the strongest row the mean of xx, yy and zz is 1.91, so before any further broadening σ = 13318.4 eV × (1.91/7e+06) × 1673 Å³/(ħc = 1973.3 eV Å) = 0.309 Mb, as 1 Å² is 100 Mb. The table's scale differs from the bands' by a constant, and on theirs that row is at 2.04 eV.

With the PAW file's arbitrary constant, the hole changes the energy by (-754.091) − (-1048.081) = 293.990 eV, and the lowest empty level is at 1.984 eV. So on the scale with that constant, which isn't the photon's energy, the transitions begin at 295.974 eV. This site stands for Br2, Br3, Br4.

A hole in Br5's 1s shell, on a 2×2×2 mesh. The settings with the hole are below, and then the last cycles without it and with it.

```
ENCUT = 450
LREAL = Auto
NBANDS = 201
ISMEAR = 0
SIGMA = 0.03
METAGGA = R2SCAN
ICORELEVEL = 2
CLNT = 2
CLN = 1
CLL = 0
CLZ = 1
NELECT = 384.0

       N       E                     dE             d eps       ncg     rms          rms(c)
DAV:   6    -0.104808214099E+04    0.30125E-03   -0.15238E-03  3720   0.811E-02    0.101E-01
DAV:   7    -0.104808217044E+04   -0.29444E-04   -0.45074E-04  3555   0.476E-02
   1 F= -.10480822E+04 E0= -.10480822E+04  d E =-.909143E-11
the core state eigenenergies are
   9-  1s -13388.1384  2s  -1753.6097  2p  -1550.6218  3s   -243.7102  3p   -178.3578
       3d    -69.7677

       N       E                     dE             d eps       ncg     rms          rms(c)
DAV:  12    -0.753492928409E+03   -0.24989E-03   -0.27632E-03  3735   0.105E-01    0.990E-02
DAV:  13    -0.753492973606E+03   -0.45197E-04   -0.22460E-04  3210   0.454E-02
   1 F= -.75349297E+03 E0= -.75349297E+03  d E =-.175788E-23
```

The transitions use 1140 bands on a 3×3×2 mesh, and are amplified 7e+06 times. These are VASP's rows round the strongest, with the energy in eV on its own scale and ε₂ along xx, yy and zz, cut of the off-diagonal columns, which aren't used:

```
  13318.671827931032      0.000782810195      0.000780200371      0.002886887645
  13318.696227059872      0.008761265912      0.008699040013      0.032275052238
  13318.720626188713      0.061506139633      0.060818554636      0.226372494539
  13318.745025317552      0.271413114394      0.267165293060      0.998219674674
  13318.769424446393      0.754719021906      0.739184952871      2.774365165006
  13318.793823575234      1.326134252175      1.291662139311      4.873607852988
  13318.818222704074      1.476683382049      1.429673939686      5.426822039417
  13318.842621832915      1.044852186229      1.005189402878      3.840829383626
  13318.867020961754      0.470787924051      0.450008038911      1.731515746276
  13318.891420090595      0.135253899228      0.128481247214      0.497847981626
  13318.915819219435      0.024779610024      0.023405365438      0.091304266979
  13318.940218348276      0.002892177212      0.002718544256      0.010669848929
  13318.964617477115      0.000214625310      0.000200966929      0.000792899961
```

In the strongest row the mean of xx, yy and zz is 2.78, so before any further broadening σ = 13318.8 eV × (2.78/7e+06) × 1673 Å³/(ħc = 1973.3 eV Å) = 0.448 Mb, as 1 Å² is 100 Mb. The table's scale differs from the bands' by a constant, and on theirs that row is at 2.46 eV.

With the PAW file's arbitrary constant, the hole changes the energy by (-753.493) − (-1048.082) = 294.589 eV, and the lowest empty level is at 1.837 eV. So on the scale with that constant, which isn't the photon's energy, the transitions begin at 296.426 eV. This site stands for Br5.

A hole in Br7's 1s shell, on a 2×2×2 mesh. The settings with the hole are below, and then the last cycles without it and with it.

```
ENCUT = 450
LREAL = Auto
NBANDS = 201
ISMEAR = 0
SIGMA = 0.03
METAGGA = R2SCAN
ICORELEVEL = 2
CLNT = 2
CLN = 1
CLL = 0
CLZ = 1
NELECT = 384.0

       N       E                     dE             d eps       ncg     rms          rms(c)
DAV:   6    -0.104808116839E+04    0.29816E-03   -0.15672E-03  3720   0.827E-02    0.958E-02
DAV:   7    -0.104808120287E+04   -0.34484E-04   -0.42053E-04  3540   0.458E-02
   1 F= -.10480812E+04 E0= -.10480812E+04  d E =-.822560E-11
the core state eigenenergies are
   9-  1s -13386.6917  2s  -1752.1859  2p  -1549.1956  3s   -242.3032  3p   -176.9518
       3d    -68.3654

       N       E                     dE             d eps       ncg     rms          rms(c)
DAV:  13    -0.754839362094E+03   -0.90252E-04   -0.13233E-03  3690   0.762E-02    0.500E-02
DAV:  14    -0.754839395295E+03   -0.33201E-04   -0.14440E-04  2610   0.462E-02
   1 F= -.75483940E+03 E0= -.75483940E+03  d E =-.100555E-13
```

The transitions use 1140 bands on a 3×3×2 mesh, and are amplified 7e+06 times. These are VASP's rows round the strongest, with the energy in eV on its own scale and ε₂ along xx, yy and zz, cut of the off-diagonal columns, which aren't used:

```
  13318.564675918435      0.031227080603      0.015783983498      0.000107935023
  13318.589054804988      0.112626402187      0.057065923966      0.000389812091
  13318.613433691540      0.308595387622      0.157206422236      0.001067383464
  13318.637812578094      0.729632310073      0.374714909061      0.002516730708
  13318.662191464646      1.524567877618      0.789100794271      0.005260234471
  13318.686570351198      2.572464757438      1.339735705592      0.008936953575
  13318.710949237751      3.223315416898      1.687621446665      0.011323074237
  13318.735328124303      2.878084844908      1.514170649814      0.010221677030
  13318.759707010855      1.788664521880      0.944906352138      0.006401042885
  13318.784085897409      0.756313319241      0.400784228976      0.002715766886
  13318.808464783961      0.212550063491      0.112868870705      0.000763234441
  13318.832843670512      0.038898815105      0.020682369855      0.000139401894
  13318.857222557066      0.004565296614      0.002429096751      0.000016313418
```

In the strongest row the mean of xx, yy and zz is 1.64, so before any further broadening σ = 13318.7 eV × (1.64/7e+06) × 1673 Å³/(ħc = 1973.3 eV Å) = 0.265 Mb, as 1 Å² is 100 Mb. The table's scale differs from the bands' by a constant, and on theirs that row is at 2.35 eV.

With the PAW file's arbitrary constant, the hole changes the energy by (-754.839) − (-1048.081) = 293.242 eV, and the lowest empty level is at 2.276 eV. So on the scale with that constant, which isn't the photon's energy, the transitions begin at 295.518 eV. This site stands for Br6, Br7, Br8.

A hole in Br12's 1s shell, on a 2×2×2 mesh. The settings with the hole are below, and then the last cycles without it and with it.

```
ENCUT = 450
LREAL = Auto
NBANDS = 201
ISMEAR = 0
SIGMA = 0.03
METAGGA = R2SCAN
ICORELEVEL = 2
CLNT = 2
CLN = 1
CLL = 0
CLZ = 1
NELECT = 384.0

       N       E                     dE             d eps       ncg     rms          rms(c)
DAV:   6    -0.104808050043E+04    0.28608E-03   -0.15195E-03  3720   0.813E-02    0.967E-02
DAV:   7    -0.104808053378E+04   -0.33353E-04   -0.41856E-04  3570   0.461E-02
   1 F= -.10480805E+04 E0= -.10480805E+04  d E =-.692964E-11
the core state eigenenergies are
   9-  1s -13386.7378  2s  -1752.2606  2p  -1549.2668  3s   -242.4123  3p   -177.0620
       3d    -68.4805

       N       E                     dE             d eps       ncg     rms          rms(c)
DAV:  14    -0.754426383589E+03    0.24714E-03   -0.66683E-04  4080   0.741E-02    0.550E-02
DAV:  15    -0.754426383636E+03   -0.46828E-07   -0.42253E-04  3660   0.383E-02
   1 F= -.75442638E+03 E0= -.75442638E+03  d E =-.286487E-17
```

The transitions use 1140 bands on a 3×3×2 mesh, and are amplified 7e+06 times. These are VASP's rows round the strongest, with the energy in eV on its own scale and ε₂ along xx, yy and zz, cut of the off-diagonal columns, which aren't used:

```
  13320.953199738575      0.012538973311      0.002486624595      0.004627950514
  13320.977595972852      0.019232161034      0.001717715279      0.004327545333
  13321.001992207128      0.088824244582      0.006424918732      0.016699744261
  13321.026388441403      0.311650159241      0.021978545137      0.056639182786
  13321.050784675679      0.717251165392      0.051321705633      0.126940713751
  13321.075180909955      1.090439796951      0.083026892009      0.188949365392
  13321.099577144232      1.120638287324      0.096827631547      0.193479613562
  13321.123973378508      0.819778885321      0.090254714345      0.147367590591
  13321.148369612783      0.476788834586      0.092111397913      0.095581549247
  13321.172765847059      0.260003305704      0.162041737397      0.059439950465
  13321.197162081337      0.160910996198      0.374653007787      0.038621257959
  13321.221558315612      0.140609129349      0.693806343600      0.031718993601
  13321.245954549888      0.153619419310      0.891832680085      0.031169817046
```

In the strongest row the mean of xx, yy and zz is 0.47, so before any further broadening σ = 13321.1 eV × (0.47/7e+06) × 1673 Å³/(ħc = 1973.3 eV Å) = 0.0759 Mb, as 1 Å² is 100 Mb. The table's scale differs from the bands' by a constant, and on theirs that row is at 4.74 eV.

With the PAW file's arbitrary constant, the hole changes the energy by (-754.426) − (-1048.081) = 293.654 eV, and the lowest empty level is at 2.911 eV. So on the scale with that constant, which isn't the photon's energy, the transitions begin at 296.565 eV. This site stands for Br9, Br10, Br11, Br12.

A hole in Br13's 1s shell, on a 2×2×2 mesh. The settings with the hole are below, and then the last cycles without it and with it.

```
ENCUT = 450
LREAL = Auto
NBANDS = 201
ISMEAR = 0
SIGMA = 0.03
METAGGA = R2SCAN
ICORELEVEL = 2
CLNT = 2
CLN = 1
CLL = 0
CLZ = 1
NELECT = 384.0

       N       E                     dE             d eps       ncg     rms          rms(c)
DAV:   6    -0.104808060466E+04    0.29388E-03   -0.15465E-03  3720   0.822E-02    0.963E-02
DAV:   7    -0.104808063881E+04   -0.34149E-04   -0.42026E-04  3555   0.461E-02
   1 F= -.10480806E+04 E0= -.10480806E+04  d E =-.753721E-11
the core state eigenenergies are
   9-  1s -13386.4136  2s  -1751.9348  2p  -1548.9413  3s   -242.0837  3p   -176.7334
       3d    -68.1517

       N       E                     dE             d eps       ncg     rms          rms(c)
DAV:  12    -0.754756998789E+03   -0.28884E-04   -0.18258E-03  3720   0.888E-02    0.131E-01
DAV:  13    -0.754757052468E+03   -0.53679E-04   -0.19019E-04  2970   0.299E-02
   1 F= -.75475705E+03 E0= -.75475705E+03  d E =-.371975E-22
```

The transitions use 1140 bands on a 3×3×2 mesh, and are amplified 7e+06 times. These are VASP's rows round the strongest, with the energy in eV on its own scale and ε₂ along xx, yy and zz, cut of the off-diagonal columns, which aren't used:

```
  13320.740043835791      0.110570841590      0.028973457160      0.193294522769
  13320.764434842416      0.144727351837      0.046337768230      0.200603727727
  13320.788825849040      0.218890025454      0.077599479950      0.195883354491
  13320.813216855666      0.403386792135      0.140517713894      0.196840893317
  13320.837607862290      0.728559409997      0.242404631975      0.217023418618
  13320.861998868913      1.025673146197      0.330320616474      0.235243144602
  13320.886389875539      1.056920918778      0.327398530611      0.245581848864
  13320.910780882163      0.857068088566      0.245970622238      0.289665365507
  13320.935171888788      0.630116894081      0.160560024471      0.382844180730
  13320.959562895412      0.451712041145      0.102530564203      0.480687897128
  13320.983953902038      0.316967222667      0.066134266210      0.549822904922
  13321.008344908661      0.224137708408      0.044558012945      0.570657742182
  13321.032735915287      0.150905715010      0.029663376585      0.485451592299
```

In the strongest row the mean of xx, yy and zz is 0.543, so before any further broadening σ = 13320.9 eV × (0.543/7e+06) × 1673 Å³/(ħc = 1973.3 eV Å) = 0.0876 Mb, as 1 Å² is 100 Mb. The table's scale differs from the bands' by a constant, and on theirs that row is at 4.53 eV.

With the PAW file's arbitrary constant, the hole changes the energy by (-754.757) − (-1048.081) = 293.324 eV, and the lowest empty level is at 2.869 eV. So on the scale with that constant, which isn't the photon's energy, the transitions begin at 296.192 eV. This site stands for Br13, Br14, Br15, Br16.

A hole in Rb1's 1s shell, on a 2×2×2 mesh. The settings with the hole are below, and then the last cycles without it and with it.

```
ENCUT = 450
LREAL = Auto
NBANDS = 202
ISMEAR = 0
SIGMA = 0.03
NELECT = 386.0
METAGGA = R2SCAN
ICORELEVEL = 2
CLNT = 3
CLN = 1
CLL = 0
CLZ = 1

       N       E                     dE             d eps       ncg     rms          rms(c)
DAV:   8    -0.105035565503E+04    0.27836E-03   -0.14482E-03  3720   0.955E-02    0.676E-02
DAV:   9    -0.105035562452E+04    0.30504E-04   -0.30646E-04  3360   0.483E-02
   1 F= -.10503556E+04 E0= -.10503556E+04  d E =-.285992E-14
the core state eigenenergies are
  41-  1s -15108.0267  2s  -2030.0921  2p  -1803.7817  3s   -303.9527  3p   -230.0874
       3d   -107.5079

       N       E                     dE             d eps       ncg     rms          rms(c)
DAV:   4    -0.779768069118E+03   -0.48599E-04   -0.79830E-06  2160   0.644E-03    0.705E-02
DAV:   5    -0.779768070769E+03   -0.16510E-05   -0.96408E-07  2040   0.215E-03
   1 F= -.77976807E+03 E0= -.77976807E+03  d E =-.114590E-31
```

The transitions use 1140 bands on a 3×3×2 mesh, and are amplified 9e+06 times. These are VASP's rows round the strongest, with the energy in eV on its own scale and ε₂ along xx, yy and zz, cut of the off-diagonal columns, which aren't used:

```
  15039.840795697648      0.221019216720      0.172525523166      0.266863486082
  15039.865547485302      0.211842326061      0.166189845828      0.255369727721
  15039.890299272955      0.224826865950      0.143491402644      0.233520569222
  15039.915051060609      0.251720660880      0.125233575810      0.211732575437
  15039.939802848263      0.292256554482      0.143660023970      0.199566576725
  15039.964554635917      0.329745145091      0.209830383823      0.213394755532
  15039.989306423571      0.319248791885      0.276040940201      0.242362611605
  15040.014058211224      0.251299514337      0.271285260285      0.247905008307
  15040.038809998878      0.180294639054      0.201460615374      0.212693589343
  15040.063561786532      0.156313649375      0.141083782294      0.168583795630
  15040.088313574186      0.166565024144      0.119656466897      0.149039098093
  15040.113065361840      0.176457512750      0.110137567397      0.151456489858
  15040.137817149494      0.183312862556      0.093001756864      0.156605139537
```

In the strongest row the mean of xx, yy and zz is 0.279, so before any further broadening σ = 15040.0 eV × (0.279/9e+06) × 1673 Å³/(ħc = 1973.3 eV Å) = 0.0396 Mb, as 1 Å² is 100 Mb. The table's scale differs from the bands' by a constant, and on theirs that row is at 6.70 eV.

With the PAW file's arbitrary constant, the hole changes the energy by (-779.768) − (-1050.356) = 270.588 eV, and the lowest empty level is at 2.900 eV. So on the scale with that constant, which isn't the photon's energy, the transitions begin at 273.487 eV. This site stands for Rb1.

The K edge of Rb2 gave nothing, since the electrons didn't settle.

A hole in Rb3's 1s shell, on a 2×2×2 mesh. The settings with the hole are below, and then the last cycles without it and with it.

```
ENCUT = 450
LREAL = Auto
NBANDS = 202
ISMEAR = 0
SIGMA = 0.03
NELECT = 386.0
METAGGA = R2SCAN
ICORELEVEL = 2
CLNT = 3
CLN = 1
CLL = 0
CLZ = 1

       N       E                     dE             d eps       ncg     rms          rms(c)
DAV:   7    -0.105036231778E+04    0.15552E-03   -0.82235E-04  3870   0.557E-02    0.141E-01
DAV:   8    -0.105036228470E+04    0.33079E-04   -0.36108E-04  3720   0.511E-02
   1 F= -.10503623E+04 E0= -.10503623E+04  d E =-.106483E-26
the core state eigenenergies are
  41-  1s -15108.2345  2s  -2030.3016  2p  -1803.9909  3s   -304.1660  3p   -230.3009
       3d   -107.7214

       N       E                     dE             d eps       ncg     rms          rms(c)
DAV:   4    -0.779643390715E+03   -0.50530E-04   -0.81700E-06  2160   0.666E-03    0.696E-02
DAV:   5    -0.779643392294E+03   -0.15786E-05   -0.10952E-06  2040   0.231E-03
   1 F= -.77964339E+03 E0= -.77964339E+03  d E =-.296811E-12
```

The transitions use 1140 bands on a 3×3×2 mesh, and are amplified 9e+06 times. These are VASP's rows round the strongest, with the energy in eV on its own scale and ε₂ along xx, yy and zz, cut of the off-diagonal columns, which aren't used:

```
  15039.475046518715      0.202937193676      0.177253925378      0.063514796078
  15039.499798397006      0.193205342289      0.154833887398      0.056841300392
  15039.524550275297      0.162312400590      0.131237135123      0.067815342102
  15039.549302153589      0.159427746269      0.138979932816      0.104410115349
  15039.574054031880      0.200414899383      0.179403245660      0.145384349258
  15039.598805910173      0.245808917084      0.228833844544      0.157507901819
  15039.623557788464      0.258333257081      0.275985158810      0.138085109673
  15039.648309666756      0.235765322107      0.314468289407      0.110303588680
  15039.673061545047      0.191425627523      0.311800642171      0.085093392144
  15039.697813423340      0.146497315159      0.250704975505      0.064872415287
  15039.722565301630      0.121684252925      0.172035130637      0.062373287565
  15039.747317179923      0.123470223831      0.124461844568      0.085896621729
  15039.772069058214      0.145973473911      0.114011029838      0.115364640696
```

In the strongest row the mean of xx, yy and zz is 0.224, so before any further broadening σ = 15039.6 eV × (0.224/9e+06) × 1673 Å³/(ħc = 1973.3 eV Å) = 0.0317 Mb, as 1 Å² is 100 Mb. The table's scale differs from the bands' by a constant, and on theirs that row is at 6.34 eV.

With the PAW file's arbitrary constant, the hole changes the energy by (-779.643) − (-1050.362) = 270.719 eV, and the lowest empty level is at 2.763 eV. So on the scale with that constant, which isn't the photon's energy, the transitions begin at 273.482 eV. This site stands for Rb2, Rb3.

A hole in Rb4's 1s shell, on a 2×2×2 mesh. The settings with the hole are below, and then the last cycles without it and with it.

```
ENCUT = 450
LREAL = Auto
NBANDS = 202
ISMEAR = 0
SIGMA = 0.03
NELECT = 386.0
METAGGA = R2SCAN
ICORELEVEL = 2
CLNT = 3
CLN = 1
CLL = 0
CLZ = 1

       N       E                     dE             d eps       ncg     rms          rms(c)
DAV:   8    -0.105035386177E+04    0.24282E-03   -0.13310E-03  3720   0.858E-02    0.626E-02
DAV:   9    -0.105035383487E+04    0.26903E-04   -0.23144E-04  3135   0.430E-02
   1 F= -.10503538E+04 E0= -.10503538E+04  d E =-.403383E-17
the core state eigenenergies are
  41-  1s -15107.9112  2s  -2029.9769  2p  -1803.6664  3s   -303.8376  3p   -229.9723
       3d   -107.3929

       N       E                     dE             d eps       ncg     rms          rms(c)
DAV:  23    -0.779875626412E+03    0.46169E-04   -0.80533E-04  4350   0.828E-02    0.128E+00
DAV:  24    -0.779875669435E+03   -0.43023E-04   -0.26855E-04  3450   0.331E-02
   1 F= -.77987567E+03 E0= -.77987567E+03  d E =-.679738E-23
```

The transitions use 1140 bands on a 3×3×2 mesh, and are amplified 9e+06 times. These are VASP's rows round the strongest, with the energy in eV on its own scale and ε₂ along xx, yy and zz, cut of the off-diagonal columns, which aren't used:

```
  15041.075878916898      0.128840158051      0.172101900716      0.349724690823
  15041.100628636530      0.104569249378      0.169990550815      0.307580122549
  15041.125378356162      0.090088337143      0.195780316621      0.280389155096
  15041.150128075797      0.089967623531      0.256392618877      0.284464696951
  15041.174877795429      0.096494014631      0.329422747745      0.308827610914
  15041.199627515061      0.101995904679      0.384991025303      0.344746428228
  15041.224377234694      0.107179548828      0.386965598424      0.357689966093
  15041.249126954326      0.121339590555      0.324065511357      0.321141098357
  15041.273876673959      0.140633047388      0.241449850697      0.264058885994
  15041.298626393591      0.146254886452      0.193933026633      0.224583946429
  15041.323376113225      0.131821312168      0.189041865605      0.212302340344
  15041.348125832857      0.109778906037      0.199776588870      0.232877702443
  15041.372875552490      0.096461221478      0.211258046482      0.290577990163
```

In the strongest row the mean of xx, yy and zz is 0.284, so before any further broadening σ = 15041.2 eV × (0.284/9e+06) × 1673 Å³/(ħc = 1973.3 eV Å) = 0.0402 Mb, as 1 Å² is 100 Mb. The table's scale differs from the bands' by a constant, and on theirs that row is at 7.94 eV.

With the PAW file's arbitrary constant, the hole changes the energy by (-779.876) − (-1050.354) = 270.478 eV, and the lowest empty level is at 2.949 eV. So on the scale with that constant, which isn't the photon's energy, the transitions begin at 273.427 eV. This site stands for Rb4.

### RbMgBr3, a competing phase

Within 0.02 Å its space group is C2/m, and its cell of 10 atoms has these vectors in Å, which fix x, y and z: a₁ = (6.4781, -0.0300, -0.0135); a₂ = (0.7913, 7.3542, 0.0043); a₃ = (0.7788, 3.6207, 6.4034). Each atom's number in VASP's tables for this cell (a supercell has its own), its site and its fractional coordinates are:

(This output is printed above, under “Core-level photoemission of RbMgAuBr4, polymorph S3”.)

(This table is printed above, under “NMR shieldings of RbMgAuBr4, polymorph S3”.)

Its holes are made in a supercell of 40 atoms, in which a hole's images lie at least 9.8 Å away. The electron leaves the cell, whose charge a uniform background cancels.

With this electronic permittivity, from r²SCAN for independent particles, the images' energy is 0.596 eV.

(This output is printed above, under “Core-level photoemission of RbMgAuBr4, polymorph S3”.)

A hole in Mg1's 1s shell, on a 2×2×2 mesh. The settings with the hole are below, and then the last cycles without it and with it.

```
ENCUT = 450
LREAL = Auto
NBANDS = 132
ISMEAR = 0
SIGMA = 0.03
NELECT = 248.0
METAGGA = R2SCAN
ICORELEVEL = 2
CLNT = 1
CLN = 1
CLL = 0
CLZ = 1

       N       E                     dE             d eps       ncg     rms          rms(c)
DAV:  10    -0.550693398038E+03   -0.56781E-04   -0.66614E-04  2680   0.851E-02    0.632E-02
DAV:  11    -0.550693376759E+03    0.21279E-04   -0.47420E-05  1344   0.251E-02
   1 F= -.55069338E+03 E0= -.55069338E+03  d E =-.183185E-19
the core state eigenenergies are
   1-  1s  -1276.9287

       N       E                     dE             d eps       ncg     rms          rms(c)
DAV:  18    -0.880546149496E+03    0.44397E-03   -0.11129E-03  2176   0.726E-02    0.281E-01
DAV:  19    -0.880546123537E+03    0.25959E-04   -0.95306E-05  1560   0.271E-02
   1 F= -.88054612E+03 E0= -.88054612E+03  d E =-.569043E-63
```

The transitions use 816 bands on a 3×3×2 mesh, and are amplified 60000 times. These are VASP's rows round the strongest, with the energy in eV on its own scale and ε₂ along xx, yy and zz, cut of the off-diagonal columns, which aren't used:

```
   1277.303910436299      0.961742186935      1.325209764388      1.822652004780
   1277.336533918917      1.781951329031      2.369703887273      1.820961683610
   1277.369157401535      2.129088455708      3.420006434745      1.610001023729
   1277.401780884154      1.962281307904      3.130284976351      2.031938375333
   1277.434404366772      2.021967051654      2.256051768780      3.084042647785
   1277.467027849390      2.674367076683      2.346419619813      3.947456286362
   1277.499651332008      3.570462756970      2.908100061155      3.746806135118
   1277.532274814626      4.309704728276      2.879947957196      2.998284147214
   1277.564898297245      4.224517579632      2.331650586599      2.236222643817
   1277.597521779863      2.940062046687      1.523145053486      1.500141299272
   1277.630145262481      1.610231428806      0.738660421203      1.039211995403
   1277.662768745099      0.892592924607      0.346674234036      0.748468221997
   1277.695392227717      0.499013969794      0.464533490353      0.458000650761
```

In the strongest row the mean of xx, yy and zz is 3.41, so before any further broadening σ = 1277.5 eV × (3.41/60000) × 1221 Å³/(ħc = 1973.3 eV Å) = 4.49 Mb, as 1 Å² is 100 Mb. The table's scale differs from the bands' by a constant, and on theirs that row is at 4.86 eV.

With the PAW file's arbitrary constant, the hole changes the energy by (-880.546) − (-550.693) = -329.853 eV, and the lowest empty level is at 2.153 eV. So on the scale with that constant, which isn't the photon's energy, the transitions begin at -327.700 eV. This site stands for Mg1.

A hole in Mg2's 1s shell, on a 2×2×2 mesh. The settings with the hole are below, and then the last cycles without it and with it.

```
ENCUT = 450
LREAL = Auto
NBANDS = 132
ISMEAR = 0
SIGMA = 0.03
NELECT = 248.0
METAGGA = R2SCAN
ICORELEVEL = 2
CLNT = 1
CLN = 1
CLL = 0
CLZ = 1

       N       E                     dE             d eps       ncg     rms          rms(c)
DAV:  10    -0.550694399783E+03   -0.49541E-04   -0.56384E-04  2656   0.818E-02    0.640E-02
DAV:  11    -0.550694378052E+03    0.21731E-04   -0.47754E-05  1336   0.237E-02
   1 F= -.55069438E+03 E0= -.55069438E+03  d E =-.200955E-16
the core state eigenenergies are
   1-  1s  -1276.9478

       N       E                     dE             d eps       ncg     rms          rms(c)
DAV:  19    -0.880525425437E+03    0.14193E-03   -0.46930E-04  2224   0.504E-02    0.160E-01
DAV:  20    -0.880525402277E+03    0.23160E-04   -0.37583E-04  2248   0.459E-02
   1 F= -.88052540E+03 E0= -.88052540E+03  d E =-.449321E-60
```

The transitions use 816 bands on a 3×3×2 mesh, and are amplified 60000 times. These are VASP's rows round the strongest, with the energy in eV on its own scale and ε₂ along xx, yy and zz, cut of the off-diagonal columns, which aren't used:

```
   1277.215943172632      0.200349739524      0.206422154481      0.736615483262
   1277.248577181653      0.583183837167      0.429109489843      2.035376574179
   1277.281211190674      1.351055382653      0.940550714048      3.100914282496
   1277.313845199695      2.006643113343      1.453619956781      3.215921458711
   1277.346479208715      2.014850024928      2.010006728962      3.019398549451
   1277.379113217736      2.131898730922      2.961035826125      3.110873295329
   1277.411747226757      2.831697575432      3.594764269099      3.013284221173
   1277.444381235778      3.220514394192      3.138134207578      2.210669391954
   1277.477015244799      2.614370103236      2.325166716774      1.451698423893
   1277.509649253820      1.736260743978      1.780714705583      0.996433967979
   1277.542283262841      1.709429535539      1.564469282317      0.925369997763
   1277.574917271862      2.404670746036      2.014172867759      1.494810235772
   1277.607551280882      2.906631019188      2.450388679131      2.032642016987
```

In the strongest row the mean of xx, yy and zz is 3.15, so before any further broadening σ = 1277.4 eV × (3.15/60000) × 1221 Å³/(ħc = 1973.3 eV Å) = 4.14 Mb, as 1 Å² is 100 Mb. The table's scale differs from the bands' by a constant, and on theirs that row is at 4.77 eV.

With the PAW file's arbitrary constant, the hole changes the energy by (-880.525) − (-550.694) = -329.831 eV, and the lowest empty level is at 2.131 eV. So on the scale with that constant, which isn't the photon's energy, the transitions begin at -327.701 eV. This site stands for Mg2.

A hole in Br1's 1s shell, on a 2×2×2 mesh. The settings with the hole are below, and then the last cycles without it and with it.

```
ENCUT = 450
LREAL = Auto
NBANDS = 128
ISMEAR = 0
SIGMA = 0.03
METAGGA = R2SCAN
ICORELEVEL = 2
CLNT = 2
CLN = 1
CLL = 0
CLZ = 1
NELECT = 240.0

       N       E                     dE             d eps       ncg     rms          rms(c)
DAV:   5    -0.536548722265E+03    0.12577E-03   -0.21672E-03  1976   0.890E-02    0.569E-02
DAV:   6    -0.536548751860E+03   -0.29596E-04   -0.14637E-04  1552   0.292E-02
   1 F= -.53654875E+03 E0= -.53654875E+03  d E =-.789668E-15
the core state eigenenergies are
   9-  1s -13387.0021  2s  -1752.5218  2p  -1549.5285  3s   -242.6680  3p   -177.3176
       3d    -68.7358

       N       E                     dE             d eps       ncg     rms          rms(c)
DAV:  14    -0.242608084596E+03    0.15615E-04   -0.42071E-04  2120   0.598E-02    0.321E-02
DAV:  15    -0.242608079732E+03    0.48642E-05   -0.76524E-05  1216   0.237E-02
   1 F= -.24260808E+03 E0= -.24260808E+03  d E =-.541461E-15
```

The transitions use 816 bands on a 3×3×2 mesh, and are amplified 7e+06 times. These are VASP's rows round the strongest, with the energy in eV on its own scale and ε₂ along xx, yy and zz, cut of the off-diagonal columns, which aren't used:

```
  13320.457051118774      0.091554383733      0.001365770705      0.679085639142
  13320.481445420681      0.201579086041      0.002561573354      0.437719409395
  13320.505839722586      0.378346349102      0.003986028508      0.196910750210
  13320.530234024491      0.627877400777      0.004837749272      0.079113771068
  13320.554628326398      0.952879656580      0.005359349968      0.054180402104
  13320.579022628302      1.268341061613      0.006066667427      0.056785993166
  13320.603416930209      1.411902669260      0.006256975438      0.053917752281
  13320.627811232114      1.271992059787      0.005001663100      0.038551023921
  13320.652205534019      0.886849206123      0.002869524278      0.019662220823
  13320.676599835926      0.453271277090      0.001154748645      0.007134375326
  13320.700994137831      0.161991672248      0.000323717873      0.001870632871
  13320.725388439736      0.039095291160      0.000062743795      0.000354625279
  13320.749782741643      0.006217140232      0.000008482160      0.000047309431
```

In the strongest row the mean of xx, yy and zz is 0.491, so before any further broadening σ = 13320.6 eV × (0.491/7e+06) × 1221 Å³/(ħc = 1973.3 eV Å) = 0.0578 Mb, as 1 Å² is 100 Mb. The table's scale differs from the bands' by a constant, and on theirs that row is at 4.24 eV.

With the PAW file's arbitrary constant, the hole changes the energy by (-242.608) − (-536.549) = 293.941 eV, and the lowest empty level is at 3.493 eV. So on the scale with that constant, which isn't the photon's energy, the transitions begin at 297.433 eV. This site stands for Br1.

A hole in Br2's 1s shell, on a 2×2×2 mesh. The settings with the hole are below, and then the last cycles without it and with it.

```
ENCUT = 450
LREAL = Auto
NBANDS = 128
ISMEAR = 0
SIGMA = 0.03
METAGGA = R2SCAN
ICORELEVEL = 2
CLNT = 2
CLN = 1
CLL = 0
CLZ = 1
NELECT = 240.0

       N       E                     dE             d eps       ncg     rms          rms(c)
DAV:   5    -0.536548954156E+03    0.12517E-03   -0.21692E-03  1976   0.891E-02    0.569E-02
DAV:   6    -0.536548983298E+03   -0.29142E-04   -0.14549E-04  1552   0.292E-02
   1 F= -.53654898E+03 E0= -.53654898E+03  d E =-.276945E-14
the core state eigenenergies are
   9-  1s -13387.0140  2s  -1752.5352  2p  -1549.5417  3s   -242.6842  3p   -177.3339
       3d    -68.7523

       N       E                     dE             d eps       ncg     rms          rms(c)
DAV:  13    -0.242593467857E+03   -0.12353E-04   -0.53692E-04  2128   0.671E-02    0.806E-02
DAV:  14    -0.242593464260E+03    0.35969E-05   -0.26331E-04  2048   0.538E-02
   1 F= -.24259346E+03 E0= -.24259346E+03  d E =-.194439E-20
```

The transitions use 816 bands on a 3×3×2 mesh, and are amplified 7e+06 times. These are VASP's rows round the strongest, with the energy in eV on its own scale and ε₂ along xx, yy and zz, cut of the off-diagonal columns, which aren't used:

```
  13320.457810555514      0.094988354372      0.547258104646      0.187996253580
  13320.482204425787      0.212897525369      0.312374222204      0.107196233546
  13320.506598296060      0.427770442073      0.123326225739      0.041749758493
  13320.530992166334      0.720674200933      0.044892884650      0.014773951143
  13320.555386036609      1.063796547893      0.033415690389      0.012142682991
  13320.579779906882      1.392083871707      0.039579830078      0.016722866629
  13320.604173777156      1.556769005408      0.042605458690      0.019296614036
  13320.628567647429      1.414748650848      0.037436496178      0.016460931708
  13320.652961517704      0.983220887012      0.025566135282      0.010152727677
  13320.677355387978      0.490408628749      0.012717783606      0.004477805717
  13320.701749258251      0.166821360779      0.004344663119      0.001389206522
  13320.726143128524      0.037403128437      0.000986940006      0.000296246714
  13320.750536998799      0.005419263052      0.000265168454      0.000054352956
```

In the strongest row the mean of xx, yy and zz is 0.54, so before any further broadening σ = 13320.6 eV × (0.54/7e+06) × 1221 Å³/(ħc = 1973.3 eV Å) = 0.0635 Mb, as 1 Å² is 100 Mb. The table's scale differs from the bands' by a constant, and on theirs that row is at 4.25 eV.

With the PAW file's arbitrary constant, the hole changes the energy by (-242.593) − (-536.549) = 293.956 eV, and the lowest empty level is at 3.500 eV. So on the scale with that constant, which isn't the photon's energy, the transitions begin at 297.455 eV. This site stands for Br2.

A hole in Rb1's 1s shell, on a 2×2×2 mesh. The settings with the hole are below, and then the last cycles without it and with it.

```
ENCUT = 450
LREAL = Auto
NBANDS = 129
ISMEAR = 0
SIGMA = 0.03
NELECT = 242.0
METAGGA = R2SCAN
ICORELEVEL = 2
CLNT = 3
CLN = 1
CLL = 0
CLZ = 1

       N       E                     dE             d eps       ncg     rms          rms(c)
DAV:   7    -0.538812820332E+03    0.12514E-03   -0.79299E-04  2160   0.777E-02    0.543E-02
DAV:   8    -0.538812819787E+03    0.54488E-06   -0.69455E-05  1472   0.273E-02
   1 F= -.53881282E+03 E0= -.53881282E+03  d E =-.121209E-12
the core state eigenenergies are
  33-  1s -15108.8092  2s  -2030.8702  2p  -1804.5604  3s   -304.7208  3p   -230.8553
       3d   -108.2757

       N       E                     dE             d eps       ncg     rms          rms(c)
DAV:  20    -0.267355201822E+03    0.25419E-04   -0.62508E-04  1998   0.552E-02    0.729E-01
DAV:  21    -0.267355211861E+03   -0.10038E-04   -0.14221E-04  1560   0.262E-02
   1 F= -.26735521E+03 E0= -.26735521E+03  d E =-.907396E-28
```

The transitions use 816 bands on a 3×3×2 mesh, and are amplified 9e+06 times. These are VASP's rows round the strongest, with the energy in eV on its own scale and ε₂ along xx, yy and zz, cut of the off-diagonal columns, which aren't used:

```
  15039.247231147881      0.394773805250      0.405343259058      0.269862321416
  15039.271990252100      0.387029088758      0.466702141411      0.273207251279
  15039.296749356321      0.304524561679      0.477105672791      0.316502577954
  15039.321508460540      0.211414302277      0.423387533875      0.392850927926
  15039.346267564761      0.183133084655      0.380920693224      0.489464639007
  15039.371026668980      0.226678217619      0.400624774002      0.582284498167
  15039.395785773198      0.285404627526      0.412975787259      0.613689272522
  15039.420544877419      0.300215177678      0.357121596315      0.563686399685
  15039.445303981638      0.266565074666      0.302291175881      0.491256056899
  15039.470063085857      0.227632275380      0.334008063321      0.451227775105
  15039.494822190078      0.211581045951      0.425815541182      0.431797672222
  15039.519581294297      0.204800348130      0.501367661450      0.407371531686
  15039.544340398517      0.185863449763      0.527557404995      0.382625546865
```

In the strongest row the mean of xx, yy and zz is 0.437, so before any further broadening σ = 15039.4 eV × (0.437/9e+06) × 1221 Å³/(ħc = 1973.3 eV Å) = 0.0452 Mb, as 1 Å² is 100 Mb. The table's scale differs from the bands' by a constant, and on theirs that row is at 6.11 eV.

With the PAW file's arbitrary constant, the hole changes the energy by (-267.355) − (-538.813) = 271.458 eV, and the lowest empty level is at 3.392 eV. So on the scale with that constant, which isn't the photon's energy, the transitions begin at 274.850 eV. This site stands for Rb1.

### RbAuBr4, a competing phase

Within 0.02 Å its space group is P21/c, and its cell of 12 atoms has these vectors in Å, which fix x, y and z: a₁ = (0.0000, -6.0755, 0.0000); a₂ = (-7.4492, 0.0000, -0.0160); a₃ = (-1.8534, 0.0000, -8.6754). Each atom's number in VASP's tables for this cell (a supercell has its own), its site and its fractional coordinates are:

(This output is printed above, under “NMR shieldings of RbMgAuBr4, polymorph S3”.)

(This table is printed above, under “NMR shieldings of RbMgAuBr4, polymorph S3”.)

Its holes are made in a supercell of 48 atoms, in which a hole's images lie at least 12.0 Å away. The electron leaves the cell, whose charge a uniform background cancels.

With this electronic permittivity, from r²SCAN for independent particles, the images' energy is 0.342 eV.

(This output is printed above, under “Core-level photoemission of RbMgAuBr4, polymorph S3”.)

A hole in Br1's 1s shell, on a 2×2×2 mesh. The settings with the hole are below, and then the last cycles without it and with it.

```
ENCUT = 450
LREAL = Auto
NBANDS = 192
ISMEAR = 0
SIGMA = 0.03
METAGGA = R2SCAN
ICORELEVEL = 2
CLNT = 1
CLN = 1
CLL = 0
CLZ = 1
NELECT = 368.0

       N       E                     dE             d eps       ncg     rms          rms(c)
DAV:   5    -0.982273034281E+03   -0.70338E-03   -0.24688E-03  3360   0.170E-01    0.147E-01
DAV:   6    -0.982273062817E+03   -0.28536E-04   -0.29894E-04  3000   0.546E-02
   1 F= -.98227306E+03 E0= -.98227306E+03  d E =-.602276E-15
the core state eigenenergies are
   1-  1s -13387.4206  2s  -1752.9174  2p  -1549.9269  3s   -243.0377  3p   -177.6864
       3d    -69.1003

       N       E                     dE             d eps       ncg     rms          rms(c)
DAV:  12    -0.688430561361E+03   -0.25209E-03   -0.15737E-03  3360   0.904E-02    0.517E-02
DAV:  13    -0.688430588452E+03   -0.27091E-04   -0.17962E-04  2940   0.298E-02
   1 F= -.68843059E+03 E0= -.68843059E+03  d E =-.100641E-20
```

The transitions use 1080 bands on a 3×3×2 mesh, and are amplified 7e+06 times. These are VASP's rows round the strongest, with the energy in eV on its own scale and ε₂ along xx, yy and zz, cut of the off-diagonal columns, which aren't used:

```
  13315.934490046258      0.004388122776      0.000007442129      0.000969416663
  13315.958876128327      0.042805661137      0.000071890530      0.009446378535
  13315.983262210397      0.263107244541      0.000436904563      0.057987180659
  13316.007648292465      1.023792631461      0.001677684529      0.225278788409
  13316.032034374535      2.536935256811      0.004093381373      0.557155187812
  13316.056420456604      4.030648707242      0.006389101648      0.883162287522
  13316.080806538674      4.133734457709      0.006425610640      0.903374042442
  13316.105192620742      2.751135912917      0.004190414247      0.599535366007
  13316.129578702812      1.190995256065      0.001778799683      0.258818238574
  13316.153964784880      0.334928184924      0.000491548506      0.072595915979
  13316.178350866950      0.060898518417      0.000088097778      0.013170454611
  13316.202736949019      0.007111622132      0.000010175185      0.001535253247
  13316.227123031089      0.000529562026      0.000000751725      0.000114161963
```

In the strongest row the mean of xx, yy and zz is 1.68, so before any further broadening σ = 13316.1 eV × (1.68/7e+06) × 1570 Å³/(ħc = 1973.3 eV Å) = 0.254 Mb, as 1 Å² is 100 Mb. The table's scale differs from the bands' by a constant, and on theirs that row is at -0.28 eV.

With the PAW file's arbitrary constant, the hole changes the energy by (-688.431) − (-982.273) = 293.842 eV, and the lowest empty level is at -0.300 eV. So on the scale with that constant, which isn't the photon's energy, the transitions begin at 293.543 eV. This site stands for Br1.

A hole in Br2's 1s shell, on a 2×2×2 mesh. The settings with the hole are below, and then the last cycles without it and with it.

```
ENCUT = 450
LREAL = Auto
NBANDS = 192
ISMEAR = 0
SIGMA = 0.03
METAGGA = R2SCAN
ICORELEVEL = 2
CLNT = 1
CLN = 1
CLL = 0
CLZ = 1
NELECT = 368.0

       N       E                     dE             d eps       ncg     rms          rms(c)
DAV:   5    -0.982273183262E+03   -0.70484E-03   -0.24854E-03  3360   0.171E-01    0.147E-01
DAV:   6    -0.982273211142E+03   -0.27880E-04   -0.30033E-04  3000   0.547E-02
   1 F= -.98227321E+03 E0= -.98227321E+03  d E =-.622546E-15
the core state eigenenergies are
   1-  1s -13387.4594  2s  -1752.9465  2p  -1549.9574  3s   -243.0491  3p   -177.6972
       3d    -69.1096

       N       E                     dE             d eps       ncg     rms          rms(c)
DAV:  14    -0.688498555787E+03   -0.59008E-05   -0.49229E-04  3435   0.682E-02    0.368E-02
DAV:  15    -0.688498547899E+03    0.78873E-05   -0.27080E-04  3120   0.443E-02
   1 F= -.68849855E+03 E0= -.68849855E+03  d E =-.113522E-11
```

The transitions use 1080 bands on a 3×3×2 mesh, and are amplified 7e+06 times. These are VASP's rows round the strongest, with the energy in eV on its own scale and ε₂ along xx, yy and zz, cut of the off-diagonal columns, which aren't used:

```
  13315.894644473301      0.000325854752      0.002560474805      0.001577886681
  13315.919026252308      0.003440097193      0.026996277655      0.016648356220
  13315.943408031317      0.022703682530      0.177897494107      0.109804526335
  13315.967789810324      0.093703960688      0.732950569193      0.452876511949
  13315.992171589332      0.241937859527      1.888724404673      1.168420554700
  13316.016553368341      0.390902041447      3.045022406634      1.886314852805
  13316.040935147348      0.395334417539      3.072294845210      1.906082875574
  13316.065316926357      0.250313084061      1.940379528804      1.205799391508
  13316.089698705364      0.099239666056      0.767249241906      0.477615846940
  13316.114080484373      0.024637583840      0.189957636646      0.118463808706
  13316.138462263381      0.003830153428      0.029448246895      0.018399035875
  13316.162844042388      0.000372820147      0.002858398525      0.001789253133
  13316.187225821397      0.000022718252      0.000173696857      0.000108930094
```

In the strongest row the mean of xx, yy and zz is 1.79, so before any further broadening σ = 13316.0 eV × (1.79/7e+06) × 1570 Å³/(ħc = 1973.3 eV Å) = 0.271 Mb, as 1 Å² is 100 Mb. The table's scale differs from the bands' by a constant, and on theirs that row is at -0.32 eV.

With the PAW file's arbitrary constant, the hole changes the energy by (-688.499) − (-982.273) = 293.775 eV, and the lowest empty level is at -0.335 eV. So on the scale with that constant, which isn't the photon's energy, the transitions begin at 293.439 eV. This site stands for Br2.

A hole in Rb1's 1s shell, on a 2×2×2 mesh. The settings with the hole are below, and then the last cycles without it and with it.

```
ENCUT = 450
LREAL = Auto
NBANDS = 193
ISMEAR = 0
SIGMA = 0.03
NELECT = 370.0
METAGGA = R2SCAN
ICORELEVEL = 2
CLNT = 2
CLN = 1
CLL = 0
CLZ = 1

       N       E                     dE             d eps       ncg     rms          rms(c)
DAV:   7    -0.984544679484E+03    0.59193E-05   -0.50719E-04  3360   0.496E-02    0.672E-02
DAV:   8    -0.984544687287E+03   -0.78024E-05   -0.45755E-05  2115   0.214E-02
   1 F= -.98454469E+03 E0= -.98454469E+03  d E =-.583573E-26
the core state eigenenergies are
  33-  1s -15108.2559  2s  -2030.3217  2p  -1804.0112  3s   -304.1822  3p   -230.3169
       3d   -107.7375

       N       E                     dE             d eps       ncg     rms          rms(c)
DAV:   4    -0.713717358947E+03   -0.33216E-04   -0.69561E-06  2025   0.565E-03    0.102E-01
DAV:   5    -0.713717361159E+03   -0.22119E-05   -0.11696E-06  1920   0.204E-03
   1 F= -.71371736E+03 E0= -.71371736E+03  d E =-.676996E-15
```

The transitions use 1080 bands on a 3×3×2 mesh, and are amplified 9e+06 times. These are VASP's rows round the strongest, with the energy in eV on its own scale and ε₂ along xx, yy and zz, cut of the off-diagonal columns, which aren't used:

```
  15039.569304904135      0.483080339353      0.150557319034      0.091526448006
  15039.594059545721      0.543984703929      0.174765630472      0.134727226365
  15039.618814187308      0.741327421717      0.201324346423      0.169136586354
  15039.643568828895      0.898020792088      0.226541573223      0.186553172147
  15039.668323470481      0.982934672950      0.280765604471      0.194283218336
  15039.693078112068      1.105170019352      0.370866577584      0.198362718953
  15039.717832753655      1.221516869935      0.433628711621      0.200014010142
  15039.742587395242      1.188638933343      0.415601552317      0.203891975528
  15039.767342036828      1.019312963221      0.350570494917      0.206891898073
  15039.792096678415      0.801607711237      0.285384875602      0.191151341671
  15039.816851320002      0.566874989678      0.221232105446      0.172238681152
  15039.841605961587      0.347596736072      0.160499705986      0.220601490062
  15039.866360603173      0.206670587764      0.135177481140      0.373727122058
```

In the strongest row the mean of xx, yy and zz is 0.618, so before any further broadening σ = 15039.7 eV × (0.618/9e+06) × 1570 Å³/(ħc = 1973.3 eV Å) = 0.0822 Mb, as 1 Å² is 100 Mb. The table's scale differs from the bands' by a constant, and on theirs that row is at 6.43 eV.

With the PAW file's arbitrary constant, the hole changes the energy by (-713.717) − (-984.545) = 270.827 eV, and the lowest empty level is at 0.780 eV. So on the scale with that constant, which isn't the photon's energy, the transitions begin at 271.607 eV. This site stands for Rb1.

### MgBr2, a competing phase

Within 0.02 Å its space group is R-3m, and its cell of 3 atoms has these vectors in Å, which fix x, y and z: a₁ = (-1.9116, 3.3110, 0.0000); a₂ = (1.9116, 3.3110, 0.0000); a₃ = (-1.9116, -1.1037, -6.2911). Each atom's number in VASP's tables for this cell (a supercell has its own), its site and its fractional coordinates are:

```
  1 Mg1   0.00000 0.00000 0.00000
  2 Br1   0.74601 0.50798 0.76197
  3 Br1   0.25399 0.49202 0.23804
```

| Site | Atoms in the cell | Neighbours (within 1.2 times either atom's nearest, as they are or scaled by covalent radii, with no atom but hydrogen between; a cation among anions lists only those) |
| --- | --- | --- |
| Mg1 | 1 | 6 Br at 2.67 Å |
| Br1 | 2 | 3 Mg at 2.67 Å |

Its holes are made in a supercell of 33 atoms, in which a hole's images lie at least 10.1 Å away. The electron leaves the cell, whose charge a uniform background cancels.

With this electronic permittivity, from r²SCAN for independent particles, the images' energy is 0.626 eV.

(This output is printed above, under “Core-level photoemission of RbMgAuBr4, polymorph S3”.)

A hole in Mg1's 1s shell, on a 2×2×2 mesh. The settings with the hole are below, and then the last cycles without it and with it.

```
ENCUT = 450
LREAL = Auto
NBANDS = 100
ISMEAR = 0
SIGMA = 0.03
NELECT = 184.0
METAGGA = R2SCAN
ICORELEVEL = 2
CLNT = 1
CLN = 1
CLL = 0
CLZ = 1

       N       E                     dE             d eps       ncg     rms          rms(c)
DAV:   9    -0.408068997690E+03   -0.11721E-04   -0.79263E-04  1804   0.840E-02    0.377E-02
DAV:  10    -0.408068994305E+03    0.33844E-05   -0.64869E-05  1268   0.390E-02
   1 F= -.40806899E+03 E0= -.40806899E+03  d E =-.492803E-17
the core state eigenenergies are
   1-  1s  -1275.8480

       N       E                     dE             d eps       ncg     rms          rms(c)
DAV:  15    -0.739084481915E+03    0.14784E-03   -0.26038E-04  1720   0.471E-02    0.110E-01
DAV:  16    -0.739084476620E+03    0.52949E-05   -0.50930E-05  1200   0.233E-02
   1 F= -.73908448E+03 E0= -.73908448E+03  d E =-.118253E-29
```

The transitions use 592 bands on a 3×3×3 mesh, and are amplified 60000 times. These are VASP's rows round the strongest, with the energy in eV on its own scale and ε₂ along xx, yy and zz, cut of the off-diagonal columns, which aren't used:

```
   1278.682414722546      1.090748683477      0.755369355369      2.638447775654
   1278.715048227563      1.848010036135      0.912882043722      3.670410484884
   1278.747681732580      1.899108090459      1.194177221593      3.548377428963
   1278.780315237597      1.469122219551      1.718602323947      2.794440156299
   1278.812948742614      1.774816555999      2.622295799042      3.745417493816
   1278.845582247631      2.604724942428      3.968532983935      5.936859186572
   1278.878215752648      3.440360477806      4.887286919197      6.491698346040
   1278.910849257665      4.455621081846      4.492814583262      4.952429816308
   1278.943482762682      5.588736903698      3.646407235833      2.744060238403
   1278.976116267699      5.970859447879      2.935953808235      1.200608341664
   1279.008749772716      4.755664455036      2.953017482710      0.566908773181
   1279.041383277732      3.065345625770      3.646958172675      0.466316466082
   1279.074016782749      1.487037813514      3.190678192404      0.422413826628
```

In the strongest row the mean of xx, yy and zz is 4.94, so before any further broadening σ = 1278.9 eV × (4.94/60000) × 876 Å³/(ħc = 1973.3 eV Å) = 4.67 Mb, as 1 Å² is 100 Mb. The table's scale differs from the bands' by a constant, and on theirs that row is at 6.24 eV.

With the PAW file's arbitrary constant, the hole changes the energy by (-739.084) − (-408.069) = -331.015 eV, and the lowest empty level is at 3.457 eV. So on the scale with that constant, which isn't the photon's energy, the transitions begin at -327.558 eV. This site stands for Mg1.

A hole in Br1's 1s shell, on a 2×2×2 mesh. The settings with the hole are below, and then the last cycles without it and with it.

```
ENCUT = 450
LREAL = Auto
NBANDS = 96
ISMEAR = 0
SIGMA = 0.03
METAGGA = R2SCAN
ICORELEVEL = 2
CLNT = 2
CLN = 1
CLL = 0
CLZ = 1
NELECT = 176.0

       N       E                     dE             d eps       ncg     rms          rms(c)
DAV:   5    -0.393920741342E+03    0.22366E-03   -0.19499E-03  1648   0.106E-01    0.579E-02
DAV:   6    -0.393920739142E+03    0.21994E-05   -0.22789E-04  1568   0.397E-02
   1 F= -.39392074E+03 E0= -.39392074E+03  d E =-.643399E-15
the core state eigenenergies are
  12-  1s -13386.0392  2s  -1751.5597  2p  -1548.5662  3s   -241.7106  3p   -176.3604
       3d    -67.7787

       N       E                     dE             d eps       ncg     rms          rms(c)
DAV:  14    -0.101031254758E+03   -0.11121E-03   -0.42323E-04  1720   0.740E-02    0.728E-02
DAV:  15    -0.101031256848E+03   -0.20900E-05   -0.11626E-04  1296   0.310E-02
   1 F= -.10103126E+03 E0= -.10103126E+03  d E =-.760341E-13
```

The transitions use 592 bands on a 3×3×3 mesh, and are amplified 7e+06 times. These are VASP's rows round the strongest, with the energy in eV on its own scale and ε₂ along xx, yy and zz, cut of the off-diagonal columns, which aren't used:

```
  13322.000449477144      1.081630316389      0.889961610605      0.274727159620
  13322.024844343676      1.312554171084      0.886520756471      0.249380949174
  13322.049239210206      1.251551050095      0.912519519279      0.195940759965
  13322.073634076738      1.144419692226      1.112068279149      0.137942800731
  13322.098028943268      1.232020907381      1.394211642026      0.105901227232
  13322.122423809800      1.458651983376      1.554816747821      0.101028589025
  13322.146818676330      1.644589751930      1.584423285445      0.101663416902
  13322.171213542862      1.610839841252      1.518560171578      0.088374461136
  13322.195608409394      1.292315157733      1.357177694089      0.060287554507
  13322.220003275925      0.856736850956      1.148440950624      0.032671118593
  13322.244398142457      0.502146435654      0.873342446712      0.016145741466
  13322.268793008987      0.267630981348      0.529125056821      0.008454945797
  13322.293187875519      0.120686006518      0.235633880921      0.004261467565
```

In the strongest row the mean of xx, yy and zz is 1.11, so before any further broadening σ = 13322.1 eV × (1.11/7e+06) × 876 Å³/(ħc = 1973.3 eV Å) = 0.0938 Mb, as 1 Å² is 100 Mb. The table's scale differs from the bands' by a constant, and on theirs that row is at 5.79 eV.

With the PAW file's arbitrary constant, the hole changes the energy by (-101.031) − (-393.921) = 292.889 eV, and the lowest empty level is at 4.825 eV. So on the scale with that constant, which isn't the photon's energy, the transitions begin at 297.715 eV. This site stands for Br1.

### Au, a competing phase

Within 0.02 Å its space group is Fm-3m, and its cell of 1 atom has these vectors in Å, which fix x, y and z: a₁ = (0.0000, 2.0514, 2.0514); a₂ = (2.0514, 0.0000, 2.0514); a₃ = (2.0514, 2.0514, 0.0000). Each atom's number in VASP's tables for this cell (a supercell has its own), its site and its fractional coordinates are:

```
  1 Au1   0.50000 0.50000 0.50000
```

| Site | Atoms in the cell | Neighbours (within 1.2 times either atom's nearest, as they are or scaled by covalent radii, with no atom but hydrogen between; a cation among anions lists only those) |
| --- | --- | --- |
| Au1 | 1 | 12 Au at 2.90 Å |

Its holes are made in a supercell of 27 atoms, in which a hole's images lie at least 8.7 Å away. It has no gap, so the electron stays in the cell, at the Fermi level.

The K edge of Au1 gave nothing, since it stopped with an error.

### The spectra

Each is the mean over directions and sites, broadened by a Gaussian of 0.7 eV and a Lorentzian of 0.4 eV. Energies are counted from where the reference's curve first reaches half its greatest height. Two crystals' maxima need not be the same features. So the reference's whole curve is moved, in steps of 0.01 eV up to 4 either way, and scaled, until it fits the other best by least squares, leaving out the last 4 eV. The misfit is the root mean square of what is left, as a share of the curve's own, and the shift is given only where that is under 15%. Transitions are kept up to 20 eV above the lowest empty level, or until bands run out, so an edge with weak low states ends soon after its main peak. A charged cell's images would raise a tightly bound final state by their energy and lower a free one by as much, so they aren't corrected for. The error bar is the largest of the difference between two crystals' image energies, the fit's own uncertainty, taken as half the range of shifts whose misfit is within a tenth of the best, and the spectra's step of 0.05 eV. Au's edge in RbMgAuBr4 wasn't calculated. Rb's curve in S3 rests only on Rb1, Rb3 and Rb4 (of 4 sites). No edge came from Rb2, which may differ. In S3 these sites' edges stand in for their element's other sites: Mg1, Mg3 and Mg4 (of 4 sites); Br1, Br3, Br5, Br7, Br12 and Br13 (of 16 sites).

#### Mg

The curves' zero, the half height of RbMgBr3's, lies at -325.51 eV on the scale with the file's constant. The cross-sections are in Mb per atom.

| Energy (eV) | RbMgAuBr4 (S3) | RbMgBr3 | MgBr2 |
| --- | --- | --- | --- |
| -5.35 | 0.00156 | 0.00182 | 0 |
| -5.10 | 0.00225 | 0.00266 | 0.0018 |
| -4.85 | 0.00294 | 0.00318 | 0.00274 |
| -4.60 | 0.00355 | 0.00362 | 0.00334 |
| -4.35 | 0.00419 | 0.00409 | 0.00381 |
| -4.10 | 0.00488 | 0.00465 | 0.00433 |
| -3.85 | 0.0057 | 0.00532 | 0.00493 |
| -3.60 | 0.00671 | 0.00612 | 0.00562 |
| -3.35 | 0.00804 | 0.0071 | 0.00648 |
| -3.10 | 0.0101 | 0.00825 | 0.0075 |
| -2.85 | 0.0136 | 0.00963 | 0.0087 |
| -2.60 | 0.0191 | 0.0113 | 0.0102 |
| -2.35 | 0.025 | 0.0135 | 0.012 |
| -2.10 | 0.0282 | 0.0162 | 0.0143 |
| -1.85 | 0.03 | 0.0199 | 0.0172 |
| -1.60 | 0.0349 | 0.0251 | 0.0211 |
| -1.35 | 0.0455 | 0.0327 | 0.0265 |
| -1.10 | 0.0639 | 0.0448 | 0.0344 |
| -0.85 | 0.0962 | 0.0664 | 0.0471 |
| -0.60 | 0.159 | 0.112 | 0.0699 |
| -0.35 | 0.281 | 0.219 | 0.118 |
| -0.10 | 0.466 | 0.452 | 0.231 |
| +0.15 | 0.66 | 0.812 | 0.471 |
| +0.40 | 0.788 | 1.11 | 0.841 |
| +0.65 | 0.819 | 1.09 | 1.15 |
| +0.90 | 0.757 | 0.796 | 1.15 |
| +1.15 | 0.635 | 0.497 | 0.861 |
| +1.40 | 0.51 | 0.333 | 0.554 |
| +1.65 | 0.419 | 0.277 | 0.376 |
| +1.90 | 0.358 | 0.27 | 0.307 |
| +2.15 | 0.317 | 0.277 | 0.292 |
| +2.40 | 0.286 | 0.281 | 0.294 |
| +2.65 | 0.264 | 0.272 | 0.295 |
| +2.90 | 0.247 | 0.25 | 0.288 |
| +3.15 | 0.231 | 0.222 | 0.274 |
| +3.40 | 0.215 | 0.193 | 0.248 |
| +3.65 | 0.201 | 0.167 | 0.214 |
| +3.90 | 0.189 | 0.148 | 0.179 |
| +4.15 | 0.179 | 0.138 | 0.149 |
| +4.40 | 0.17 | 0.134 | 0.123 |
| +4.65 | 0.16 | 0.132 | 0.1 |
| +4.90 | 0.15 | 0.127 | 0.0842 |
| +5.15 | 0.14 | 0.12 | 0.0761 |
| +5.40 | 0.13 | 0.116 | 0.0748 |
| +5.65 | 0.122 | 0.116 | 0.0777 |
| +5.90 | 0.114 | 0.12 | 0.0836 |
| +6.15 | 0.107 | 0.128 | 0.0915 |
| +6.40 | 0.103 | 0.141 | 0.0979 |
| +6.65 | 0.101 | 0.152 | 0.1 |
| +6.90 | 0.102 | 0.162 | 0.0994 |
| +7.15 | 0.105 | 0.173 | 0.0995 |
| +7.40 | 0.109 | 0.182 | 0.101 |
| +7.65 | 0.114 | 0.185 | 0.107 |
| +7.90 | 0.121 | 0.177 | 0.117 |
| +8.15 | 0.127 | 0.16 | 0.13 |
| +8.40 | 0.134 | 0.143 | 0.143 |
| +8.65 | 0.14 | 0.131 | 0.156 |
| +8.90 | 0.146 | 0.125 | 0.166 |
| +9.15 | 0.153 | 0.123 | 0.17 |
| +9.40 | 0.157 | 0.121 | 0.167 |
| +9.65 | 0.157 | 0.117 | 0.16 |
| +9.90 | 0.155 | 0.113 | 0.153 |
| +10.15 | 0.153 | 0.113 | 0.148 |
| +10.40 | 0.151 | 0.117 | 0.147 |
| +10.65 | 0.148 | 0.122 | 0.148 |
| +10.90 | 0.146 | 0.125 | 0.15 |
| +11.15 | 0.146 | 0.128 | 0.152 |
| +11.40 | 0.149 | 0.132 | 0.156 |
| +11.65 | 0.152 | 0.139 | 0.161 |
| +11.90 | 0.154 | 0.15 | 0.165 |
| +12.15 | 0.155 | 0.162 | 0.167 |
| +12.40 | 0.156 | 0.176 | 0.168 |
| +12.65 | 0.156 | 0.188 | 0.168 |
| +12.90 | 0.155 | 0.195 | 0.166 |
| +13.15 | 0.155 | 0.198 | 0.161 |
| +13.40 | 0.155 | 0.198 | 0.154 |
| +13.65 | 0.155 | 0.196 | 0.149 |
| +13.90 | 0.155 | 0.193 | 0.147 |
| +14.15 | 0.156 | 0.187 | 0.148 |
| +14.40 | 0.158 | 0.178 | 0.153 |
| +14.65 | 0.16 | 0.171 | 0.156 |
| +14.90 | 0.161 | 0.165 | 0.153 |
| +15.15 | 0.16 | 0.162 | 0.147 |
| +15.40 | 0.158 | 0.161 | 0.143 |
| +15.65 | 0.156 | 0.161 | 0.14 |
| +15.90 | 0.154 | 0.159 | 0.138 |
| +16.15 | 0.152 | 0.155 | 0.137 |
| +16.40 | 0.15 | 0.148 | 0.142 |
| +16.65 |  | 0.139 | 0.149 |

#### Br

The curves' zero, the half height of RbMgBr3's, lies at 298.05 eV on the scale with the file's constant. The cross-sections are in Mb per atom.

| Energy (eV) | RbMgAuBr4 (S3) | RbMgBr3 | RbAuBr4 | MgBr2 |
| --- | --- | --- | --- | --- |
| -7.60 | 0 | 0 | 0.000185 | 0 |
| -7.35 | 0.0000312 | 0 | 0.00022 | 0 |
| -7.10 | 0.000036 | 0 | 0.000267 | 0 |
| -6.85 | 0.0000452 | 0 | 0.000341 | 0 |
| -6.60 | 0.0000532 | 0 | 0.000444 | 0 |
| -6.35 | 0.0000622 | 0 | 0.000586 | 0 |
| -6.10 | 0.0000767 | 0 | 0.000811 | 0 |
| -5.85 | 0.0000918 | 0 | 0.00121 | 0 |
| -5.60 | 0.000111 | 0 | 0.00206 | 0 |
| -5.35 | 0.000138 | 0.0000404 | 0.00414 | 0.0000417 |
| -5.10 | 0.000168 | 0.0000512 | 0.00887 | 0.0000654 |
| -4.85 | 0.000204 | 0.0000679 | 0.0162 | 0.0000827 |
| -4.60 | 0.000248 | 0.0000881 | 0.0213 | 0.000106 |
| -4.35 | 0.000308 | 0.00011 | 0.0189 | 0.00013 |
| -4.10 | 0.000391 | 0.000138 | 0.0117 | 0.000155 |
| -3.85 | 0.000516 | 0.000172 | 0.00607 | 0.00018 |
| -3.60 | 0.000729 | 0.00021 | 0.00352 | 0.00021 |
| -3.35 | 0.00116 | 0.000255 | 0.00249 | 0.000246 |
| -3.10 | 0.00212 | 0.000305 | 0.00184 | 0.000291 |
| -2.85 | 0.00403 | 0.000367 | 0.00136 | 0.000346 |
| -2.60 | 0.00667 | 0.00044 | 0.00112 | 0.000417 |
| -2.35 | 0.00884 | 0.000531 | 0.0011 | 0.000501 |
| -2.10 | 0.00952 | 0.000647 | 0.00129 | 0.000604 |
| -1.85 | 0.00878 | 0.0008 | 0.00184 | 0.000737 |
| -1.60 | 0.00765 | 0.00102 | 0.00327 | 0.000921 |
| -1.35 | 0.00718 | 0.00136 | 0.00634 | 0.00118 |
| -1.10 | 0.00746 | 0.00199 | 0.0106 | 0.00158 |
| -0.85 | 0.00796 | 0.0033 | 0.0131 | 0.00229 |
| -0.60 | 0.00879 | 0.00604 | 0.0119 | 0.00373 |
| -0.35 | 0.0103 | 0.0105 | 0.00944 | 0.00684 |
| -0.10 | 0.0123 | 0.0152 | 0.0081 | 0.0129 |
| +0.15 | 0.0141 | 0.0176 | 0.00768 | 0.0215 |
| +0.40 | 0.0156 | 0.0181 | 0.00754 | 0.0291 |
| +0.65 | 0.016 | 0.0191 | 0.00761 | 0.0312 |
| +0.90 | 0.0156 | 0.0213 | 0.00783 | 0.0288 |
| +1.15 | 0.0154 | 0.024 | 0.00816 | 0.0262 |
| +1.40 | 0.0159 | 0.0266 | 0.00886 | 0.0245 |
| +1.65 | 0.017 | 0.0291 | 0.0102 | 0.0226 |
| +1.90 | 0.0189 | 0.0312 | 0.0122 | 0.0206 |
| +2.15 | 0.0214 | 0.0324 | 0.014 | 0.02 |
| +2.40 | 0.0241 | 0.0328 | 0.0154 | 0.0213 |
| +2.65 | 0.0264 | 0.0328 | 0.0168 | 0.024 |
| +2.90 | 0.028 | 0.0327 | 0.0186 | 0.0269 |
| +3.15 | 0.029 | 0.0324 | 0.0207 | 0.0287 |
| +3.40 | 0.0294 | 0.0316 | 0.0224 | 0.0291 |
| +3.65 | 0.0294 | 0.0305 | 0.023 | 0.0286 |
| +3.90 | 0.0289 | 0.029 | 0.0232 | 0.0284 |
| +4.15 | 0.0278 | 0.0273 | 0.0232 | 0.0286 |
| +4.40 | 0.0263 | 0.0257 | 0.0232 | 0.0283 |
| +4.65 | 0.0248 | 0.0241 | 0.023 | 0.0275 |
| +4.90 | 0.0233 | 0.0221 | 0.0227 | 0.0265 |
| +5.15 | 0.0218 | 0.0196 | 0.0227 | 0.0258 |
| +5.40 | 0.0205 | 0.0173 | 0.0231 | 0.0252 |
| +5.65 | 0.0193 | 0.0156 | 0.0238 | 0.0242 |
| +5.90 | 0.0182 | 0.0144 | 0.0241 | 0.0227 |
| +6.15 | 0.0172 | 0.0132 | 0.0239 | 0.0211 |
| +6.40 | 0.0165 | 0.012 | 0.0231 | 0.0195 |
| +6.65 | 0.0161 | 0.0111 | 0.022 | 0.0173 |
| +6.90 | 0.0157 | 0.0104 | 0.0211 | 0.0148 |
| +7.15 | 0.0154 | 0.00993 | 0.0206 | 0.0127 |
| +7.40 | 0.015 | 0.00962 | 0.0202 | 0.0115 |
| +7.65 | 0.0146 | 0.00968 | 0.0195 | 0.0109 |
| +7.90 | 0.0142 | 0.0101 | 0.0183 | 0.0107 |
| +8.15 | 0.0139 | 0.0108 | 0.0171 | 0.0108 |
| +8.40 | 0.0137 | 0.0114 | 0.016 | 0.011 |
| +8.65 | 0.0136 | 0.0119 | 0.0151 | 0.0114 |
| +8.90 | 0.0135 | 0.0124 | 0.0142 | 0.0122 |
| +9.15 | 0.0135 | 0.0129 | 0.0136 | 0.013 |
| +9.40 | 0.0136 | 0.0136 | 0.0133 | 0.0138 |
| +9.65 | 0.0137 | 0.0146 | 0.0133 | 0.0146 |
| +9.90 | 0.0137 | 0.0156 | 0.0136 | 0.0152 |
| +10.15 | 0.0138 | 0.0163 | 0.0141 | 0.0156 |
| +10.40 | 0.014 | 0.0168 | 0.0144 | 0.0154 |
| +10.65 | 0.0143 | 0.0171 | 0.0144 | 0.015 |
| +10.90 | 0.0148 | 0.0171 | 0.0143 | 0.015 |
| +11.15 | 0.0156 | 0.0169 | 0.0142 | 0.0154 |
| +11.40 | 0.0165 | 0.0168 | 0.0141 | 0.016 |
| +11.65 | 0.0175 | 0.0171 | 0.014 | 0.0164 |
| +11.90 | 0.0185 | 0.0178 | 0.014 | 0.0165 |
| +12.15 | 0.0191 | 0.0185 | 0.0144 | 0.0163 |
| +12.40 | 0.0195 | 0.0191 | 0.0148 | 0.0161 |
| +12.65 | 0.0198 | 0.0199 | 0.0152 | 0.0167 |
| +12.90 | 0.0202 | 0.0208 | 0.0155 | 0.0182 |
| +13.15 | 0.0207 | 0.0216 | 0.0159 | 0.0201 |
| +13.40 | 0.021 | 0.0222 | 0.0163 | 0.0215 |
| +13.65 | 0.0212 | 0.0227 | 0.0166 | 0.0224 |
| +13.90 | 0.0213 | 0.0234 | 0.0171 | 0.0232 |
| +14.15 | 0.0214 | 0.0239 | 0.0175 | 0.0239 |
| +14.40 | 0.0214 | 0.0242 |  | 0.0242 |
| +14.65 | 0.0215 | 0.0244 |  | 0.0239 |
| +14.90 | 0.0215 | 0.0245 |  | 0.0235 |
| +15.15 | 0.0215 | 0.0245 |  | 0.0229 |
| +15.40 | 0.0215 | 0.0247 |  | 0.0222 |
| +15.65 | 0.0214 | 0.0254 |  | 0.0219 |
| +15.90 | 0.0211 | 0.0257 |  | 0.0221 |
| +16.15 | 0.0206 | 0.0252 |  | 0.0225 |
| +16.40 |  | 0.0242 |  | 0.0229 |
| +16.65 |  | 0.0231 |  | 0.0231 |
| +16.90 |  | 0.0223 |  | 0.0232 |
| +17.15 |  | 0.0216 |  | 0.023 |
| +17.40 |  | 0.0209 |  | 0.0223 |
| +17.65 |  | 0.0202 |  | 0.0214 |
| +17.90 |  | 0.0198 |  | 0.0205 |
| +18.15 |  | 0.0195 |  | 0.0197 |
| +18.40 |  |  |  | 0.0188 |

#### Rb

The curves' zero, the half height of RbMgBr3's, lies at 276.45 eV on the scale with the file's constant. The cross-sections are in Mb per atom.

| Energy (eV) | RbMgAuBr4 (S3) | RbMgBr3 | RbAuBr4 |
| --- | --- | --- | --- |
| -7.85 | 0 | 0 | 0 |
| -7.60 | 0 | 0 | 0 |
| -7.35 | 0 | 0 | 0 |
| -7.10 | 0 | 0 | 0 |
| -6.85 | 0 | 0 | 0 |
| -6.60 | 0 | 0 | 0 |
| -6.35 | 0.000026 | 0 | 0 |
| -6.10 | 0.0000341 | 0 | 0 |
| -5.85 | 0.0000457 | 0 | 0 |
| -5.60 | 0.0000596 | 0 | 0 |
| -5.35 | 0.000078 | 0.0000379 | 0.0000596 |
| -5.10 | 0.0001 | 0.0000572 | 0.000124 |
| -4.85 | 0.000126 | 0.0000804 | 0.000187 |
| -4.60 | 0.000158 | 0.000106 | 0.000214 |
| -4.35 | 0.000197 | 0.000131 | 0.000215 |
| -4.10 | 0.00025 | 0.00016 | 0.000205 |
| -3.85 | 0.00033 | 0.000192 | 0.000211 |
| -3.60 | 0.000471 | 0.000229 | 0.000232 |
| -3.35 | 0.000746 | 0.000269 | 0.000266 |
| -3.10 | 0.00121 | 0.000315 | 0.00031 |
| -2.85 | 0.00179 | 0.000371 | 0.000364 |
| -2.60 | 0.00234 | 0.000438 | 0.000432 |
| -2.35 | 0.00287 | 0.000524 | 0.000524 |
| -2.10 | 0.00335 | 0.000641 | 0.000658 |
| -1.85 | 0.00365 | 0.000804 | 0.000865 |
| -1.60 | 0.00377 | 0.00105 | 0.00117 |
| -1.35 | 0.004 | 0.00144 | 0.00156 |
| -1.10 | 0.00468 | 0.00211 | 0.00197 |
| -0.85 | 0.00601 | 0.00333 | 0.00244 |
| -0.60 | 0.00799 | 0.00556 | 0.00321 |
| -0.35 | 0.0105 | 0.00907 | 0.0047 |
| -0.10 | 0.0133 | 0.0135 | 0.00748 |
| +0.15 | 0.016 | 0.0182 | 0.0124 |
| +0.40 | 0.0184 | 0.0227 | 0.0198 |
| +0.65 | 0.0203 | 0.0266 | 0.0283 |
| +0.90 | 0.0213 | 0.0291 | 0.0343 |
| +1.15 | 0.0217 | 0.0298 | 0.0366 |
| +1.40 | 0.0218 | 0.0289 | 0.0362 |
| +1.65 | 0.0222 | 0.0275 | 0.0336 |
| +1.90 | 0.0226 | 0.0263 | 0.0293 |
| +2.15 | 0.0228 | 0.0247 | 0.0255 |
| +2.40 | 0.0227 | 0.0226 | 0.0235 |
| +2.65 | 0.0223 | 0.0206 | 0.0227 |
| +2.90 | 0.0215 | 0.0192 | 0.0218 |
| +3.15 | 0.0206 | 0.0187 | 0.0205 |
| +3.40 | 0.0197 | 0.0189 | 0.0194 |
| +3.65 | 0.0189 | 0.0197 | 0.0189 |
| +3.90 | 0.018 | 0.0202 | 0.0188 |
| +4.15 | 0.017 | 0.0199 | 0.0184 |
| +4.40 | 0.0161 | 0.0189 | 0.0174 |
| +4.65 | 0.0154 | 0.0175 | 0.0157 |
| +4.90 | 0.0149 | 0.0159 | 0.014 |
| +5.15 | 0.0143 | 0.0144 | 0.0125 |
| +5.40 | 0.0137 | 0.0131 | 0.0112 |
| +5.65 | 0.013 | 0.0119 | 0.0103 |
| +5.90 | 0.0126 | 0.0108 | 0.00989 |
| +6.15 | 0.0125 | 0.00961 | 0.00971 |
| +6.40 | 0.0127 | 0.00848 | 0.00966 |
| +6.65 | 0.013 | 0.00778 | 0.00953 |
| +6.90 | 0.0131 | 0.00759 | 0.0093 |
| +7.15 | 0.013 | 0.00777 | 0.00908 |
| +7.40 | 0.013 | 0.00803 | 0.00885 |
| +7.65 | 0.0132 | 0.00823 | 0.00863 |
| +7.90 | 0.0137 | 0.00842 | 0.00862 |
| +8.15 | 0.0139 | 0.00876 | 0.00884 |
| +8.40 | 0.0136 | 0.0092 | 0.00917 |
| +8.65 | 0.013 | 0.00967 | 0.00957 |
| +8.90 | 0.0125 | 0.0103 | 0.01 |
| +9.15 | 0.0125 | 0.0112 | 0.0103 |
| +9.40 | 0.0127 | 0.0122 | 0.0105 |
| +9.65 | 0.0128 | 0.0131 | 0.0108 |
| +9.90 | 0.0129 | 0.0137 | 0.0114 |
| +10.15 | 0.0131 | 0.0142 | 0.0121 |
| +10.40 | 0.0134 | 0.0144 | 0.0131 |
| +10.65 | 0.0136 | 0.0147 | 0.0145 |
| +10.90 | 0.0137 | 0.0153 | 0.0157 |
| +11.15 | 0.0138 | 0.0159 | 0.0162 |
| +11.40 | 0.0139 | 0.0165 | 0.0163 |
| +11.65 | 0.0141 | 0.0172 | 0.0163 |
| +11.90 | 0.0144 | 0.018 | 0.0164 |
| +12.15 | 0.0148 | 0.0184 | 0.0167 |
| +12.40 | 0.015 | 0.0181 | 0.0169 |
| +12.65 | 0.0152 | 0.0176 | 0.0168 |
| +12.90 | 0.0154 | 0.0174 | 0.0165 |
| +13.15 | 0.0156 | 0.0172 | 0.0161 |
| +13.40 | 0.0157 | 0.017 | 0.0162 |
| +13.65 | 0.0157 | 0.0166 | 0.0167 |
| +13.90 | 0.0155 | 0.0161 | 0.017 |
| +14.15 | 0.0154 | 0.0155 |  |
| +14.40 | 0.0154 | 0.0149 |  |
| +14.65 | 0.0154 | 0.0147 |  |
| +14.90 | 0.0153 | 0.0152 |  |
| +15.15 | 0.0152 | 0.0159 |  |
| +15.40 | 0.0151 | 0.0162 |  |
| +15.65 | 0.015 | 0.0164 |  |
| +15.90 |  | 0.0167 |  |
| +16.15 |  | 0.0171 |  |
| +16.40 |  | 0.0172 |  |
| +16.65 |  | 0.0169 |  |
| +16.90 |  | 0.0163 |  |
| +17.15 |  | 0.0156 |  |

| Element | Phase | Fitted shift (eV) | The fit's uncertainty (eV) | Difference of image energies (eV) |
| --- | --- | --- | --- | --- |
| Mg | MgBr2 | +0.26 | 0.03 | 0.03 |
| Rb | RbAuBr4 | +0.15 | 0.14 | 0.25 |

| Element | Phase | Reference | Up to five most prominent maxima, in eV (height in Mb) | Misfit to the reference (%) | Shift that aligns them (eV) |
| --- | --- | --- | --- | --- | --- |
| Mg | RbMgAuBr4 (S3) | RbMgBr3 | +0.6 (0.821) | 22.9 | shapes differ |
| Mg | RbMgBr3 | RbMgBr3 | +0.5 (1.14), +7.6 (0.185), +13.2 (0.198) | the reference |  |
| Mg | MgBr2 | RbMgBr3 | +0.8 (1.19) | 10.1 | +0.26 ± 0.05 |
| Br | RbMgAuBr4 (S3) | RbMgBr3 | -2.1 (0.00952), +3.6 (0.0295), +15.2 (0.0215) | 22.2 | shapes differ |
| Br | RbMgBr3 | RbMgBr3 | +2.6 (0.0328), +15.9 (0.0257) | the reference |  |
| Br | RbAuBr4 | RbMgBr3 | -4.5 (0.0215), -0.8 (0.0131), +5.9 (0.0241) | 38.2 | shapes differ |
| Br | MgBr2 | RbMgBr3 | +0.6 (0.0313), +3.3 (0.0291), +14.3 (0.0242), +16.8 (0.0232) | 22.4 | shapes differ |
| Rb | RbMgAuBr4 (S3) | RbMgBr3 | +2.2 (0.0228), +8.1 (0.0139), +13.4 (0.0157) | 20.6 | shapes differ |
| Rb | RbMgBr3 | RbMgBr3 | +1.1 (0.0298), +3.9 (0.0202), +12.1 (0.0184), +16.3 (0.0172) | the reference |  |
| Rb | RbAuBr4 | RbMgBr3 | +1.2 (0.0367) | 12.9 | +0.15 ± 0.25 |

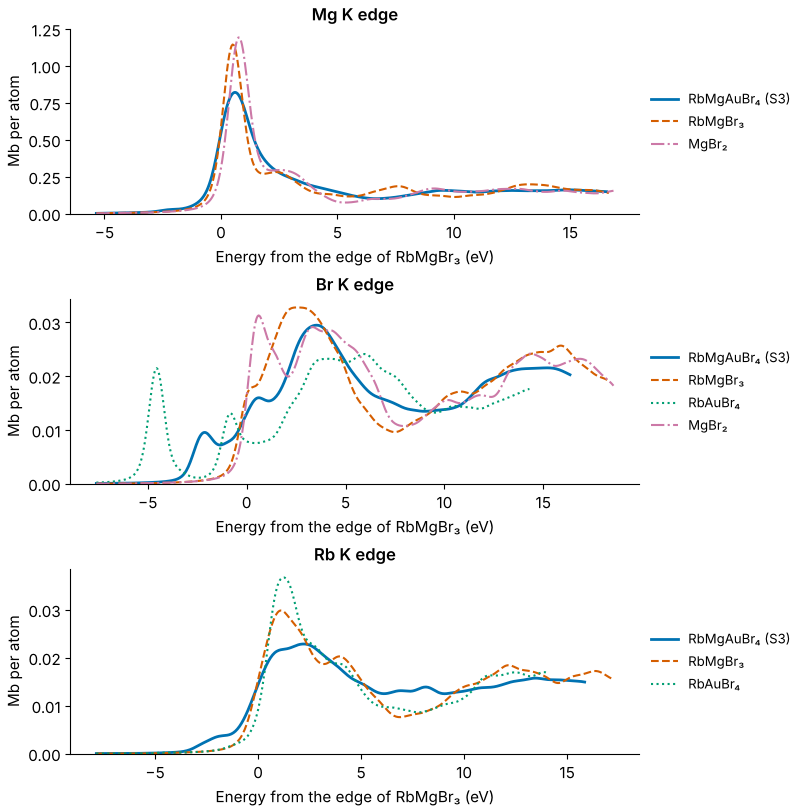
The K edges of a powder of RbMgAuBr4 (S3) and of its competing phases, with a whole core hole, in r²SCAN. Lines are broadened by a Gaussian of 0.7 eV and a Lorentzian of 0.4 eV. The hole's lifetime isn't included, and would blur a heavy element's edge much more.

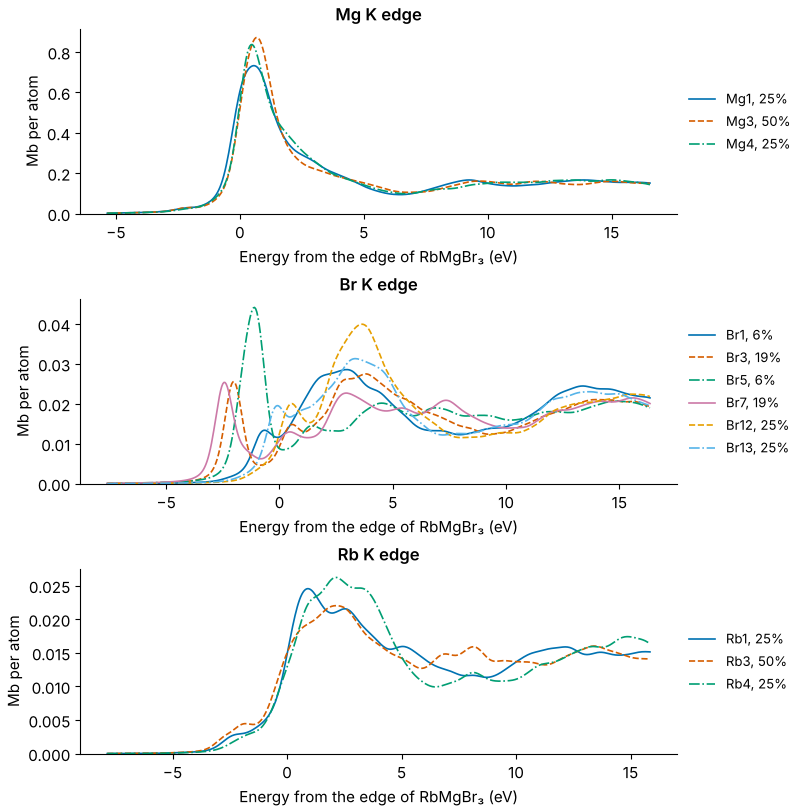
The K edges of single sites of RbMgAuBr4 (S3), each with the share of the element's atoms that it stands for.


Each is the whole time from the start to the converged result. Like runs can differ several times over from one machine to another.

```
```
